# Simulated properties of Ti2Sn3S7O28, polymorph F1 (part 3 of 4)

The nominal charges in Ti2Sn3S7O28 are Ti +4, Sn +2, S +6 and O -2. A structure search gave the polymorphs and their orderings their names. “The learned potential” is the interatomic potential of that search. PET-MAD and PET-OMat are open learned potentials, and are named wherever they're used. Our DFT code, like VASP, is a plane-wave DFT code. These logs supplement a report on the compound, whose other calculations supply the inputs that aren't derived here.

F1-1, one ordering of polymorph F1, as relaxed in r²SCAN+rVV10 with no U, in fractional coordinates:
P1; a 4.930, b 9.474, c 12.263, α 104.1, β 95.9, γ 94.8
Ti 0.515 0.470 0.739
Ti 0.125 0.633 0.410
Sn 0.358 0.546 0.145
Sn 0.139 0.199 0.488
Sn 0.751 0.008 0.888
S 0.623 0.826 0.360
S 0.311 0.280 0.923
S 0.055 0.680 0.695
S 0.704 0.144 0.660
S 0.842 0.651 0.008
S 0.590 0.409 0.358
S 0.154 0.031 0.163
O 0.584 0.238 0.946
O 0.153 0.681 0.585
O 0.722 0.974 0.367
O 0.371 0.813 0.416
O 0.988 0.823 0.752
O 0.113 0.152 0.868
O 0.700 0.544 0.064
O 0.503 0.261 0.361
O 0.515 0.124 0.555
O 0.599 0.043 0.724
O 0.880 0.451 0.410
O 0.766 0.796 0.045
O 0.284 0.638 0.767
O 0.825 0.752 0.419
O 0.311 0.388 0.854
O 0.810 0.567 0.670
O 0.207 0.351 0.033
O 0.568 0.744 0.239
O 0.566 0.421 0.239
O 0.978 0.112 0.630
O 0.146 0.652 0.043
O 0.430 0.517 0.427
O 0.789 0.589 0.886
O 0.727 0.298 0.730
O 0.306 0.388 0.618
O 0.102 0.576 0.262
O 0.943 0.128 0.172
O 0.281 0.008 0.060
Ti has 6 O at 1.69–2.15 Å; Sn has 3 to 6 O at 1.99–2.56 Å (uncounted ones from 2.61); S has 2 or 4 O at 1.42–1.52 Å.
By those neighbours, no two Ti share an anion; no two Sn share an anion; no two S share an anion. All the bonds between cations and anions together form isolated groups and a three-dimensional network.

F1-2, an ordering of polymorph F1, as relaxed in r²SCAN+rVV10 with no U, in fractional coordinates:
P1; a 4.927, b 9.498, c 12.148, α 103.6, β 95.5, γ 95.3
Ti 0.516 0.465 0.739
Ti 0.335 0.549 0.145
Sn 0.155 0.188 0.490
Sn 0.729 0.016 0.900
Sn 0.112 0.634 0.414
S 0.611 0.827 0.355
S 0.310 0.280 0.929
S 0.055 0.678 0.696
S 0.720 0.146 0.664
S 0.838 0.649 0.006
S 0.578 0.407 0.353
S 0.146 0.029 0.163
O 0.587 0.241 0.952
O 0.172 0.689 0.587
O 0.705 0.971 0.350
O 0.348 0.824 0.410
O 0.988 0.817 0.755
O 0.116 0.148 0.881
O 0.672 0.552 0.060
O 0.487 0.259 0.353
O 0.545 0.127 0.555
O 0.601 0.047 0.728
O 0.874 0.440 0.405
O 0.793 0.800 0.043
O 0.282 0.632 0.766
O 0.804 0.765 0.430
O 0.309 0.379 0.851
O 0.813 0.564 0.664
O 0.215 0.357 0.038
O 0.567 0.727 0.240
O 0.558 0.432 0.238
O 0.997 0.115 0.640
O 0.138 0.637 0.040
O 0.434 0.513 0.431
O 0.785 0.592 0.883
O 0.738 0.300 0.733
O 0.313 0.383 0.616
O 0.102 0.570 0.245
O 0.938 0.119 0.140
O 0.336 0.998 0.080
Ti has 6 O at 1.69–2.13 Å; Sn has 3 or 6 O at 2.00–2.28 Å; S has 2 or 4 O at 1.42–1.52 Å.
By those neighbours, no two Ti share an anion; no two Sn share an anion; no two S share an anion. All the bonds between cations and anions together form isolated groups and sheets.

A calculation below may use another cell or other axes, or relax the structure again.

## Thermal expansion and heat capacity of polymorph F1

The phonons here are calculated in the learned interatomic potential that was used for the structure search.

A harmonic crystal doesn't expand. A real one does because its frequencies change with strain, so that straining it can lower the phonons' free energy at the cost of some elastic energy. Two routes are taken. The first expands to first order about the static structure, which gives every direction. The second finds the least of the free energy over several volumes, which also gives the bulk modulus against temperature, but it keeps the static shape of the cell at each volume. Neither includes the change of frequency that the phonons' own amplitudes bring.

Polymorph F1 is an ensemble of orderings. The values are for ordering F1-1 (P1, 40 atoms) and ordering F1-2 (P1, 40 atoms), which stand for 59% and 41% of its weight at 300 K, each for itself and for any uncalculated orderings that are assigned to it. Its values are their averages with those weights, scaled to add up to one, at every temperature, and a spread is their weighted standard deviation. Each is a periodic ordering, so disorder within a crystal isn't included.

### Ordering F1-1

The ordering (P1, 40 atoms) was taken from DFT and relaxed again in the learned potential, since phonons need a structure at rest in the forces that are used. Its volume went from 13.726 to 13.766 Å³ per atom, a change of 0.3%, and the furthest that an atom moved within the cell was 0.107 Å. The conventional cell is then a = 4.936, b = 9.520 and c = 12.227 Å, with α = 104.0°, β = 96.1° and γ = 94.9°.

The force constants come from moving each of the 40 atoms of the primitive cell by ±0.02 Å along three axes, in a supercell of 2920 atoms whose shortest repeat is 36.4 Å. On a mesh of 12×6×6 wave vectors, which avoids Γ, the frequencies reach 41.23 THz and average 15.00 THz. As interpolated, the lowest is imaginary, at 0.21i THz, and the 0.00% of the modes that are imaginary or under 0.1 THz are left out of every sum.

The softest interpolated modes were calculated again in supercells that hold their wave vectors, which are given in the conventional cell's reciprocal axes.

| q | Atoms in the supercell | Lowest mode as interpolated (THz) | Calculated directly (THz) |
| --- | --- | --- | --- |
| (−1/30, 1/10, −1/15) | 1200 | 0.23i | 0.26 |

The mesh's modes are spread as follows, per atom of the crystal. Each mode is divided among the elements by their shares of its kinetic energy.

| Frequency (THz) | All | O | S | Ti | Sn |
| --- | --- | --- | --- | --- | --- |
| 0.00 to 1.37 | 0.0756 | 0.0324 | 0.0186 | 0.0036 | 0.0211 |
| 1.37 to 2.75 | 0.2737 | 0.1326 | 0.0473 | 0.0109 | 0.0830 |
| 2.75 to 4.12 | 0.2118 | 0.1354 | 0.0277 | 0.0079 | 0.0407 |
| 4.12 to 5.50 | 0.2737 | 0.1953 | 0.0392 | 0.0098 | 0.0293 |
| 5.50 to 6.87 | 0.1979 | 0.1483 | 0.0228 | 0.0113 | 0.0155 |
| 6.87 to 8.25 | 0.1752 | 0.1360 | 0.0194 | 0.0092 | 0.0107 |
| 8.25 to 9.62 | 0.1476 | 0.1028 | 0.0128 | 0.0258 | 0.0061 |
| 9.62 to 11.00 | 0.0914 | 0.0543 | 0.0063 | 0.0221 | 0.0087 |
| 11.00 to 12.37 | 0.0479 | 0.0245 | 0.0017 | 0.0196 | 0.0021 |
| 12.37 to 13.74 | 0.1207 | 0.1121 | 0.0021 | 0.0052 | 0.0012 |
| 13.74 to 15.12 | 0.1802 | 0.1666 | 0.0043 | 0.0063 | 0.0031 |
| 15.12 to 16.49 | 0.0541 | 0.0452 | 0.0077 | 0.0008 | 0.0004 |
| 16.49 to 17.87 | 0.0500 | 0.0377 | 0.0116 | 0.0006 | 0.0001 |
| 17.87 to 19.24 | 0.2000 | 0.1494 | 0.0481 | 0.0016 | 0.0009 |
| 19.24 to 20.62 | 0.1749 | 0.1273 | 0.0428 | 0.0033 | 0.0014 |
| 20.62 to 21.99 | 0.0251 | 0.0169 | 0.0066 | 0.0014 | 0.0002 |
| 23.37 to 24.74 | 0.0248 | 0.0204 | 0.0011 | 0.0032 | 0.0001 |
| 24.74 to 26.12 | 0.0002 | 0.0002 | 0.0000 | 0.0000 | 0.0000 |
| 26.12 to 27.49 | 0.0250 | 0.0188 | 0.0010 | 0.0052 | 0.0000 |
| 28.86 to 30.24 | 0.0657 | 0.0447 | 0.0206 | 0.0004 | 0.0000 |
| 30.24 to 31.61 | 0.1343 | 0.1054 | 0.0282 | 0.0006 | 0.0001 |
| 31.61 to 32.99 | 0.1056 | 0.0840 | 0.0210 | 0.0004 | 0.0001 |
| 32.99 to 34.36 | 0.0713 | 0.0447 | 0.0264 | 0.0002 | 0.0000 |
| 34.36 to 35.74 | 0.0956 | 0.0617 | 0.0336 | 0.0002 | 0.0000 |
| 35.74 to 37.11 | 0.0481 | 0.0293 | 0.0186 | 0.0002 | 0.0000 |
| 37.11 to 38.49 | 0.0387 | 0.0221 | 0.0165 | 0.0001 | 0.0000 |
| 38.49 to 39.86 | 0.0353 | 0.0200 | 0.0153 | 0.0000 | 0.0000 |
| 39.86 to 41.23 | 0.0554 | 0.0317 | 0.0237 | 0.0000 | 0.0000 |

#### Heat capacity and entropy

With x = hν/kT, a mode adds k·x²eˣ/(eˣ − 1)² to the heat capacity, k[x/(eˣ − 1) − ln(1 − e⁻ˣ)] to the entropy, and hν/2 + kT ln(1 − e⁻ˣ) to the free energy. These are averaged over the mesh, and given per atom. The mean square frequency is 360.63 THz², which corresponds to a Debye temperature of (h/k)·√(5⟨ν²⟩/3) = 1177 K.

| T (K) | Free energy (meV) | Energy (meV) | Entropy (k) | Cv (k) | Cv (J/(g K)) |
| --- | --- | --- | --- | --- | --- |
| 0 | 93.05 | 93.05 | 0.0000 | 0.0000 | 0.0000 |
| 30 | 92.97 | 93.25 | 0.1074 | 0.2224 | 0.0658 |
| 40 | 92.84 | 93.49 | 0.1875 | 0.3402 | 0.1006 |
| 50 | 92.64 | 93.83 | 0.2759 | 0.4549 | 0.1346 |
| 75 | 91.80 | 95.10 | 0.5107 | 0.7132 | 0.2110 |
| 100 | 90.44 | 96.87 | 0.7462 | 0.9278 | 0.2745 |
| 125 | 88.59 | 99.07 | 0.9733 | 1.1100 | 0.3284 |
| 150 | 86.26 | 101.64 | 1.1901 | 1.2693 | 0.3755 |
| 200 | 80.25 | 107.71 | 1.5935 | 1.5385 | 0.4551 |
| 250 | 72.58 | 114.83 | 1.9612 | 1.7589 | 0.5203 |
| 300 | 63.39 | 122.82 | 2.2986 | 1.9425 | 0.5746 |
| 350 | 52.81 | 131.53 | 2.6100 | 2.0961 | 0.6201 |
| 400 | 40.93 | 140.84 | 2.8985 | 2.2244 | 0.6580 |
| 450 | 27.86 | 150.66 | 3.1669 | 2.3312 | 0.6896 |
| 500 | 13.67 | 160.90 | 3.4172 | 2.4202 | 0.7159 |
| 600 | −17.78 | 182.38 | 3.8713 | 2.5565 | 0.7563 |
| 700 | −52.90 | 204.85 | 4.2730 | 2.6529 | 0.7848 |
| 800 | −91.30 | 228.03 | 4.6320 | 2.7224 | 0.8054 |
| 900 | −132.63 | 251.72 | 4.9558 | 2.7738 | 0.8205 |
| 1000 | −176.63 | 275.80 | 5.2501 | 2.8125 | 0.8320 |

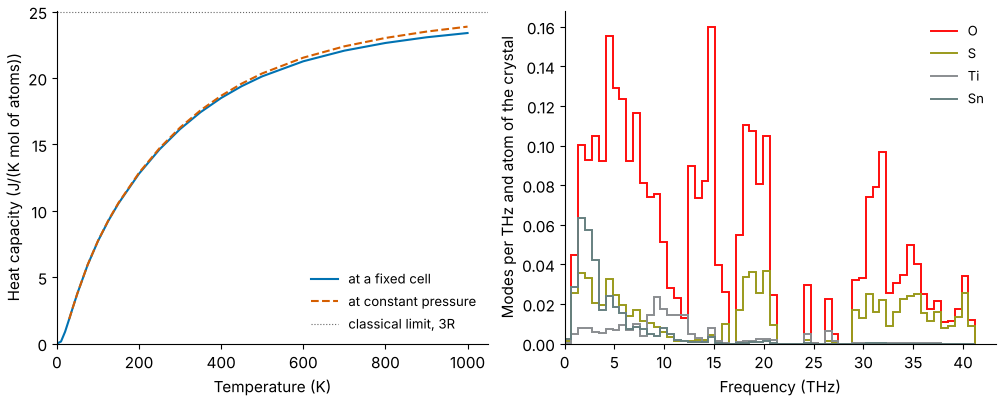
The lattice's heat capacity in ordering F1-1 (left), and the density of the phonons from which it comes, divided among the elements by their shares of each mode's kinetic energy (right).

#### Stiffness

The cell was strained by ±0.6% in each of the six Voigt directions, with shears as engineering strains, and its atoms were relaxed each time. x, y and z are the Cartesian axes in which the conventional cell's unit vectors are a = (1.000, 0.000, 0.000), b = (−0.084, 0.996, 0.000), c = (−0.106, −0.252, 0.962). Stresses are in GPa, and positive in tension.

| Strain | xx | yy | zz | yz | xz | xy | Energy (meV/atom) | Largest shift (Å) |
| --- | --- | --- | --- | --- | --- | --- | --- | --- |
| +xx | 0.423 | 0.082 | 0.118 | −0.003 | 0.016 | 0.013 | 0.110 | 0.026 |
| −xx | −0.431 | −0.083 | −0.120 | 0.005 | −0.016 | −0.015 | 0.112 | 0.024 |
| +yy | 0.079 | 0.204 | 0.122 | −0.017 | 0.025 | 0.015 | 0.055 | 0.030 |
| −yy | −0.086 | −0.228 | −0.134 | 0.017 | −0.026 | −0.010 | 0.059 | 0.029 |
| +zz | 0.115 | 0.122 | 0.471 | −0.009 | −0.026 | 0.002 | 0.123 | 0.029 |
| −zz | −0.123 | −0.133 | −0.491 | 0.009 | 0.027 | 0.000 | 0.127 | 0.028 |
| +yz | −0.004 | −0.020 | −0.011 | 0.089 | −0.016 | −0.004 | 0.024 | 0.042 |
| −yz | 0.003 | 0.015 | 0.007 | −0.092 | 0.015 | 0.007 | 0.024 | 0.040 |
| +xz | 0.016 | 0.025 | −0.027 | −0.016 | 0.160 | −0.023 | 0.042 | 0.017 |
| −xz | −0.017 | −0.027 | 0.025 | 0.016 | −0.163 | 0.023 | 0.043 | 0.016 |
| +xy | 0.014 | 0.009 | −0.001 | −0.006 | −0.023 | 0.092 | 0.025 | 0.026 |
| −xy | −0.014 | −0.016 | −0.002 | 0.004 | 0.023 | −0.086 | 0.024 | 0.028 |

Each column of the stiffness is the difference between two such stresses over 0.012. So C₁₁ = (0.423 − (−0.431))/0.012 = 71.1 GPa. Making the matrix symmetric and giving it the relaxed structure's symmetry changes no entry by more than 0.1 GPa.

| C (GPa) | xx | yy | zz | yz | xz | xy |
| --- | --- | --- | --- | --- | --- | --- |
| xx | 71.1 | 13.7 | 19.9 | −0.7 | 2.7 | 2.3 |
| yy | 13.7 | 36.0 | 21.3 | −2.9 | 4.3 | 2.1 |
| zz | 19.9 | 21.3 | 80.1 | −1.5 | −4.4 | 0.1 |
| yz | −0.7 | −2.9 | −1.5 | 15.1 | −2.6 | −0.8 |
| xz | 2.7 | 4.3 | −4.4 | −2.6 | 26.9 | −3.8 |
| xy | 2.3 | 2.1 | 0.1 | −0.8 | −3.8 | 14.8 |

Its least eigenvalue is 12.2 GPa, so it resists every strain. Its inverse is the compliance S, and one over the sum of S's upper left nine entries is the static bulk modulus under even pressure, 27.7 GPa.

#### Grüneisen parameters

The force constants were calculated again in each of the twelve strained cells. A mode with eigenvector e and angular frequency ω then has γᵢ = −⟨e|∂D/∂εᵢ|e⟩/(2ω²) = −∂ln ω/∂εᵢ, where D is the dynamical matrix, and its volume parameter is the mean of γ along x, y and z. The optical modes at Γ are these. Modes within 0.005 THz share their mean. No separate long-range electric term is added to the phonons, so the splitting of longitudinal from transverse optical modes is missing at Γ and rough near it.

| Mode | THz | Mostly | γ xx | γ yy | γ zz | γ volume |
| --- | --- | --- | --- | --- | --- | --- |
| 4 | 1.11 | O 42% | 3.60 | 3.21 | 4.72 | 3.84 |
| 5 | 1.38 | Sn 45% | 2.66 | 0.08 | 0.28 | 1.01 |
| 6 | 1.48 | O 60% | −0.03 | 0.12 | −0.77 | −0.23 |
| 7 | 1.53 | O 42% | 2.91 | 0.80 | 5.14 | 2.95 |
| 8 | 1.57 | Sn 44% | 0.58 | −0.23 | 1.79 | 0.71 |
| 9 | 1.64 | O 62% | 2.45 | 3.47 | 1.50 | 2.48 |
| 10 | 1.88 | O 60% | 0.89 | 1.89 | 4.60 | 2.46 |
| 11 | 2.10 | O 45% | 0.88 | 2.93 | 0.47 | 1.43 |
| 12 | 2.25 | O 49% | 0.45 | 1.51 | 1.65 | 1.20 |
| 13 | 2.32 | O 43% | 0.43 | 0.73 | 0.13 | 0.43 |
| 14 | 2.48 | O 41% | 0.70 | 0.68 | 0.58 | 0.65 |
| 15 | 2.60 | O 69% | −0.19 | 0.18 | −0.79 | −0.27 |
| 16 | 2.80 | O 60% | 1.67 | 0.72 | 0.19 | 0.86 |
| 17 | 3.06 | O 72% | 0.38 | 0.61 | 0.52 | 0.50 |
| 18 | 3.10 | O 72% | 1.00 | 1.52 | 0.71 | 1.08 |
| 19 | 3.29 | O 55% | 0.39 | 1.12 | 0.66 | 0.72 |
| 20 | 3.38 | O 60% | 1.31 | 0.43 | 0.00 | 0.58 |
| 21 | 3.44 | O 65% | 1.19 | 0.30 | 0.62 | 0.70 |
| 22 | 3.93 | O 77% | 0.54 | 0.56 | 0.36 | 0.49 |
| 23 | 4.10 | O 83% | 1.02 | 0.40 | 0.35 | 0.59 |
| 24 | 4.21 | O 56% | 0.19 | 0.32 | 0.20 | 0.24 |
| 25 | 4.30 | O 75% | 1.01 | 0.30 | 0.68 | 0.66 |
| 26 | 4.42 | O 88% | 1.42 | 0.39 | 0.60 | 0.80 |
| 27 | 4.46 | O 78% | 0.78 | 0.74 | 0.37 | 0.63 |
| 28 | 4.66 | O 69% | 0.68 | 0.98 | 0.74 | 0.80 |
| 29 | 4.68 | O 65% | 0.42 | 0.60 | 0.97 | 0.66 |
| 30 | 4.79 | O 72% | 0.10 | 0.32 | 0.25 | 0.22 |
| 31 | 4.98 | O 69% | 0.67 | 0.41 | 0.57 | 0.55 |
| 32 | 5.00 | O 76% | 0.39 | 1.24 | 1.12 | 0.92 |
| 33 | 5.26 | O 62% | 0.51 | 0.36 | 0.82 | 0.56 |
| 34 | 5.40 | O 74% | 0.66 | 0.18 | 0.57 | 0.47 |
| 35 | 5.50 | O 85% | 0.59 | 0.33 | 0.01 | 0.31 |
| 36 | 5.60 | O 68% | 0.26 | 0.30 | −0.09 | 0.16 |
| 37 | 5.98 | O 77% | 0.02 | 0.54 | 0.70 | 0.42 |
| 38 | 6.14 | O 74% | 0.48 | 0.32 | 0.47 | 0.42 |
| 39 | 6.24 | O 74% | 0.70 | 0.14 | 0.40 | 0.41 |
| 40 | 6.45 | O 75% | 0.60 | 0.21 | 0.46 | 0.42 |
| 41 | 6.59 | O 77% | 0.92 | 0.69 | 0.52 | 0.71 |
| 42 | 6.84 | O 77% | 0.74 | 0.18 | 0.28 | 0.40 |
| 43 | 7.12 | O 73% | 0.51 | 0.22 | 0.42 | 0.38 |
| 44 | 7.24 | O 74% | 0.17 | 0.24 | 0.54 | 0.32 |
| 45 | 7.36 | O 91% | 0.08 | −0.01 | 1.51 | 0.53 |
| 46 | 7.66 | O 75% | 0.40 | 0.05 | 0.62 | 0.36 |
| 47 | 7.76 | O 73% | 0.58 | 0.39 | 0.52 | 0.50 |
| 48 | 8.17 | O 87% | 0.12 | 0.46 | 0.63 | 0.40 |
| 49 | 8.45 | O 73% | 0.20 | −0.05 | 0.25 | 0.13 |
| 50 | 8.57 | O 57% | 0.35 | 0.04 | −0.19 | 0.06 |
| 51 | 8.82 | O 72% | 0.31 | 0.24 | 0.16 | 0.24 |
| 52 | 8.89 | O 73% | 0.57 | 0.07 | −0.21 | 0.14 |
| 53 | 9.09 | O 55% | 0.45 | 0.53 | 0.31 | 0.43 |
| 54 | 9.28 | O 74% | 0.40 | 0.26 | 0.41 | 0.35 |
| 55 | 9.71 | O 61% | 0.39 | 0.53 | 0.77 | 0.56 |
| 56 | 9.83 | O 57% | 0.64 | 0.41 | 0.41 | 0.49 |
| 57 | 10.31 | O 54% | 0.51 | 0.25 | 0.46 | 0.41 |
| 58 | 10.50 | O 65% | 0.78 | 0.10 | 0.67 | 0.52 |
| 59 | 11.34 | O 62% | 0.11 | −0.01 | 0.04 | 0.05 |
| 60 | 12.43 | Ti 49% | 1.02 | −0.01 | −0.25 | 0.25 |
| 61 | 12.79 | O 93% | 0.21 | −0.04 | 0.14 | 0.10 |
| 62 | 12.90 | O 89% | 0.21 | −0.05 | 0.14 | 0.10 |
| 63 | 13.04 | O 94% | 0.13 | 0.06 | 0.07 | 0.09 |
| 64 | 13.36 | O 93% | 0.35 | 0.12 | 0.14 | 0.20 |
| 65 | 13.58 | O 97% | 0.53 | 0.14 | 0.44 | 0.37 |
| 66 | 13.92 | O 98% | 0.29 | 0.08 | −0.13 | 0.08 |
| 67 | 14.23 | O 94% | 0.44 | 0.16 | 0.27 | 0.29 |
| 68 | 14.61 | O 83% | 0.48 | 0.04 | 0.48 | 0.34 |
| 69 | 14.63 | O 94% | 0.50 | 0.13 | 0.26 | 0.30 |
| 70 | 14.83 | O 93% | 0.38 | 0.20 | 0.43 | 0.34 |
| 71 | 14.93 | O 94% | 0.41 | 0.11 | 0.44 | 0.32 |
| 72 | 15.02 | O 96% | 0.07 | 0.12 | 0.17 | 0.12 |
| 73 | 15.72 | O 95% | 0.07 | 0.06 | 0.32 | 0.15 |
| 74 | 15.95 | O 72% | 0.03 | −0.04 | 0.06 | 0.02 |
| 75 | 17.57 | O 75% | 0.26 | −0.02 | 0.10 | 0.11 |
| 76 | 17.71 | O 74% | 0.05 | 0.10 | 0.16 | 0.10 |
| 77 | 17.93 | O 75% | 0.15 | 0.11 | 0.23 | 0.16 |
| 78 | 18.04 | O 75% | 0.15 | 0.08 | 0.18 | 0.14 |
| 79 | 18.21 | O 75% | 0.09 | 0.08 | 0.09 | 0.08 |
| 80 | 18.23 | O 76% | 0.08 | 0.04 | 0.05 | 0.06 |
| 81 | 18.68 | O 73% | 0.10 | 0.02 | 0.11 | 0.08 |
| 82 | 18.70 | O 70% | 0.13 | −0.03 | 0.33 | 0.14 |
| 83 | 18.81 | O 72% | 0.09 | 0.08 | 0.16 | 0.11 |
| 84 | 19.02 | O 76% | 0.23 | 0.01 | 0.11 | 0.12 |
| 85 | 19.37 | O 74% | 0.24 | 0.10 | 0.03 | 0.12 |
| 86 | 19.60 | O 75% | 0.14 | 0.12 | 0.17 | 0.15 |
| 87 | 19.70 | O 74% | 0.04 | 0.22 | 0.37 | 0.21 |
| 88 | 19.97 | O 74% | 0.25 | 0.07 | 0.05 | 0.12 |
| 89 | 20.18 | O 74% | 0.10 | 0.09 | 0.06 | 0.08 |
| 90 | 20.44 | O 72% | 0.40 | 0.04 | 0.22 | 0.22 |
| 91 | 20.57 | O 70% | 0.31 | 0.13 | 0.22 | 0.22 |
| 92 | 20.69 | O 67% | 0.39 | 0.08 | 0.13 | 0.20 |
| 93 | 24.41 | O 82% | 0.07 | 0.15 | 0.56 | 0.26 |
| 94 | 26.75 | O 76% | 0.18 | 0.20 | 0.29 | 0.22 |
| 95 | 28.98 | O 65% | 0.18 | 0.28 | 0.56 | 0.34 |
| 96 | 29.20 | O 62% | 0.27 | 0.49 | 0.88 | 0.55 |
| 97 | 29.72 | O 72% | 0.09 | −0.04 | 0.29 | 0.11 |
| 98 | 30.22 | O 60% | 0.22 | 0.13 | 0.24 | 0.20 |
| 99 | 30.46 | O 75% | 0.22 | 0.20 | 0.04 | 0.15 |
| 100 | 30.78 | O 84% | 0.08 | 0.09 | 0.27 | 0.15 |
| 101 | 30.96 | O 68% | 0.33 | 0.09 | 0.47 | 0.30 |
| 102 | 31.37 | O 98% | −0.04 | 0.03 | 0.07 | 0.02 |
| 103 | 31.72 | O 87% | 0.21 | 0.14 | 0.31 | 0.22 |
| 104 | 31.88 | O 80% | 0.25 | 0.03 | 0.17 | 0.15 |
| 105 | 32.13 | O 80% | 0.17 | 0.08 | 0.14 | 0.13 |
| 106 | 32.27 | O 80% | 0.25 | 0.16 | 0.37 | 0.26 |
| 107 | 32.73 | O 73% | 0.09 | −0.01 | 0.04 | 0.04 |
| 108 | 33.28 | O 71% | 0.15 | 0.14 | 0.18 | 0.16 |
| 109 | 33.81 | O 56% | 0.03 | 0.16 | 0.37 | 0.19 |
| 110 | 34.12 | O 64% | 0.18 | 0.06 | 0.22 | 0.16 |
| 111 | 34.88 | O 65% | 0.09 | 0.13 | 0.16 | 0.13 |
| 112 | 35.08 | O 65% | 0.00 | 0.35 | 0.25 | 0.20 |
| 113 | 35.26 | O 61% | 0.06 | 0.13 | 0.13 | 0.11 |
| 114 | 35.76 | O 60% | 0.14 | 0.04 | 0.15 | 0.11 |
| 115 | 36.70 | O 63% | 0.15 | 0.00 | 0.19 | 0.12 |
| 116 | 37.78 | O 57% | 0.09 | −0.23 | −0.08 | −0.07 |
| 117 | 38.50 | O 57% | 0.09 | 0.12 | −0.12 | 0.03 |
| 118 | 39.80 | O 57% | 0.09 | −0.08 | 0.08 | 0.03 |
| 119 | 40.25 | O 57% | 0.03 | 0.03 | 0.02 | 0.03 |
| 120 | 40.78 | O 57% | 0.03 | 0.07 | −0.03 | 0.02 |

Over the whole mesh, with the branches numbered by frequency at each wave vector:

| Branch | Range (THz) | Mean γ | Its standard deviation | Heat capacity at 300 K (k) | Mostly |
| --- | --- | --- | --- | --- | --- |
| 1 | 0.21i to 1.05 | 3.08 | 1.19 | 0.994 | O 45% |
| 2 | 0.26 to 1.45 | 1.83 | 1.02 | 0.997 | O 40% |
| 3 | 0.49 to 1.53 | 2.22 | 0.76 | 0.996 | O 41% |
| 4 | 1.09 to 1.68 | 1.89 | 0.78 | 0.996 | O 47% |
| 5 | 1.24 to 1.86 | 2.06 | 0.84 | 0.995 | O 50% |
| 6 | 1.40 to 1.95 | 1.86 | 0.81 | 0.994 | O 49% |
| 7 | 1.54 to 2.07 | 1.65 | 0.99 | 0.993 | O 50% |
| 8 | 1.60 to 2.15 | 1.41 | 0.81 | 0.992 | O 48% |
| 9 | 1.65 to 2.22 | 1.25 | 0.75 | 0.991 | O 47% |
| 10 | 1.83 to 2.35 | 0.91 | 0.48 | 0.990 | O 48% |
| 11 | 1.97 to 2.46 | 0.92 | 0.32 | 0.989 | O 44% |
| 12 | 2.14 to 2.64 | 0.71 | 0.27 | 0.988 | O 45% |
| 13 | 2.28 to 2.72 | 0.60 | 0.27 | 0.987 | O 51% |
| 14 | 2.40 to 2.88 | 0.54 | 0.28 | 0.985 | O 54% |
| 15 | 2.51 to 2.99 | 0.59 | 0.40 | 0.983 | O 61% |
| 16 | 2.83 to 3.18 | 0.75 | 0.17 | 0.981 | O 58% |
| 17 | 2.96 to 3.24 | 0.78 | 0.24 | 0.980 | O 64% |
| 18 | 3.04 to 3.48 | 0.61 | 0.21 | 0.978 | O 64% |
| 19 | 3.19 to 3.63 | 0.52 | 0.21 | 0.976 | O 53% |
| 20 | 3.34 to 3.90 | 0.54 | 0.11 | 0.973 | O 66% |
| 21 | 3.45 to 3.98 | 0.56 | 0.14 | 0.970 | O 69% |
| 22 | 3.85 to 4.12 | 0.54 | 0.13 | 0.967 | O 73% |
| 23 | 3.98 to 4.29 | 0.48 | 0.13 | 0.964 | O 72% |
| 24 | 4.08 to 4.39 | 0.50 | 0.14 | 0.962 | O 68% |
| 25 | 4.19 to 4.54 | 0.61 | 0.17 | 0.960 | O 69% |
| 26 | 4.36 to 4.67 | 0.61 | 0.16 | 0.958 | O 73% |
| 27 | 4.47 to 4.75 | 0.63 | 0.20 | 0.956 | O 75% |
| 28 | 4.57 to 4.85 | 0.77 | 0.15 | 0.954 | O 72% |
| 29 | 4.68 to 4.95 | 0.58 | 0.17 | 0.952 | O 69% |
| 30 | 4.79 to 5.10 | 0.53 | 0.11 | 0.949 | O 71% |
| 31 | 4.96 to 5.20 | 0.62 | 0.18 | 0.947 | O 74% |
| 32 | 5.00 to 5.27 | 0.48 | 0.13 | 0.945 | O 74% |
| 33 | 5.20 to 5.50 | 0.45 | 0.15 | 0.941 | O 69% |
| 34 | 5.33 to 5.64 | 0.36 | 0.11 | 0.938 | O 74% |
| 35 | 5.49 to 5.76 | 0.35 | 0.12 | 0.935 | O 74% |
| 36 | 5.62 to 5.88 | 0.38 | 0.12 | 0.932 | O 74% |
| 37 | 5.80 to 6.09 | 0.41 | 0.13 | 0.929 | O 73% |
| 38 | 5.99 to 6.18 | 0.44 | 0.07 | 0.924 | O 75% |
| 39 | 6.18 to 6.33 | 0.45 | 0.09 | 0.921 | O 77% |
| 40 | 6.34 to 6.57 | 0.44 | 0.09 | 0.915 | O 78% |
| 41 | 6.57 to 6.87 | 0.51 | 0.11 | 0.909 | O 76% |
| 42 | 6.78 to 7.07 | 0.42 | 0.09 | 0.904 | O 75% |
| 43 | 7.07 to 7.22 | 0.42 | 0.08 | 0.898 | O 79% |
| 44 | 7.16 to 7.35 | 0.38 | 0.08 | 0.895 | O 76% |
| 45 | 7.28 to 7.49 | 0.42 | 0.09 | 0.892 | O 77% |
| 46 | 7.48 to 7.72 | 0.44 | 0.09 | 0.886 | O 76% |
| 47 | 7.73 to 7.92 | 0.41 | 0.06 | 0.879 | O 79% |
| 48 | 7.89 to 8.19 | 0.30 | 0.12 | 0.873 | O 79% |
| 49 | 8.09 to 8.51 | 0.34 | 0.19 | 0.866 | O 78% |
| 50 | 8.32 to 8.75 | 0.33 | 0.11 | 0.858 | O 71% |
| 51 | 8.65 to 8.88 | 0.29 | 0.05 | 0.851 | O 69% |
| 52 | 8.90 to 9.09 | 0.25 | 0.11 | 0.844 | O 68% |
| 53 | 9.06 to 9.36 | 0.28 | 0.08 | 0.838 | O 66% |
| 54 | 9.11 to 9.63 | 0.33 | 0.08 | 0.831 | O 68% |
| 55 | 9.53 to 9.91 | 0.48 | 0.10 | 0.821 | O 64% |
| 56 | 9.68 to 10.18 | 0.44 | 0.07 | 0.812 | O 62% |
| 57 | 10.12 to 10.59 | 0.43 | 0.06 | 0.800 | O 59% |
| 58 | 10.29 to 11.28 | 0.36 | 0.10 | 0.790 | O 54% |
| 59 | 11.02 to 11.80 | 0.11 | 0.04 | 0.766 | O 58% |
| 60 | 11.62 to 12.79 | 0.22 | 0.04 | 0.741 | Ti 46% |
| 61 | 12.57 to 12.88 | 0.13 | 0.01 | 0.717 | O 97% |
| 62 | 12.86 to 12.98 | 0.10 | 0.01 | 0.709 | O 95% |
| 63 | 13.01 to 13.17 | 0.11 | 0.02 | 0.703 | O 93% |
| 64 | 13.36 to 13.68 | 0.27 | 0.04 | 0.685 | O 93% |
| 65 | 13.59 to 13.78 | 0.32 | 0.03 | 0.680 | O 96% |
| 66 | 13.87 to 13.94 | 0.09 | 0.01 | 0.673 | O 98% |
| 67 | 14.09 to 14.27 | 0.33 | 0.03 | 0.662 | O 94% |
| 68 | 14.45 to 14.61 | 0.26 | 0.04 | 0.650 | O 86% |
| 69 | 14.63 to 14.77 | 0.32 | 0.01 | 0.643 | O 92% |
| 70 | 14.74 to 14.87 | 0.32 | 0.01 | 0.639 | O 93% |
| 71 | 14.91 to 15.09 | 0.27 | 0.05 | 0.632 | O 90% |
| 72 | 15.01 to 15.14 | 0.15 | 0.04 | 0.629 | O 93% |
| 73 | 15.72 to 15.78 | 0.15 | 0.00 | 0.605 | O 94% |
| 74 | 15.93 to 16.01 | 0.01 | 0.01 | 0.597 | O 72% |
| 75 | 17.57 to 17.68 | 0.12 | 0.00 | 0.536 | O 76% |
| 76 | 17.70 to 17.82 | 0.10 | 0.00 | 0.531 | O 75% |
| 77 | 17.92 to 17.97 | 0.17 | 0.01 | 0.525 | O 75% |
| 78 | 18.05 to 18.14 | 0.10 | 0.03 | 0.519 | O 77% |
| 79 | 18.20 to 18.28 | 0.06 | 0.01 | 0.514 | O 76% |
| 80 | 18.23 to 18.32 | 0.09 | 0.01 | 0.513 | O 76% |
| 81 | 18.65 to 18.80 | 0.08 | 0.02 | 0.497 | O 73% |
| 82 | 18.71 to 18.86 | 0.12 | 0.01 | 0.495 | O 72% |
| 83 | 18.81 to 18.91 | 0.12 | 0.01 | 0.492 | O 74% |
| 84 | 19.00 to 19.05 | 0.13 | 0.02 | 0.487 | O 75% |
| 85 | 19.28 to 19.47 | 0.12 | 0.01 | 0.475 | O 72% |
| 86 | 19.56 to 19.74 | 0.17 | 0.02 | 0.466 | O 75% |
| 87 | 19.70 to 19.81 | 0.19 | 0.02 | 0.462 | O 74% |
| 88 | 19.95 to 20.07 | 0.11 | 0.01 | 0.454 | O 74% |
| 89 | 20.15 to 20.27 | 0.10 | 0.01 | 0.447 | O 73% |
| 90 | 20.25 to 20.48 | 0.17 | 0.02 | 0.442 | O 72% |
| 91 | 20.51 to 20.62 | 0.24 | 0.01 | 0.435 | O 70% |
| 92 | 20.70 to 20.79 | 0.22 | 0.01 | 0.429 | O 67% |
| 93 | 24.43 to 24.75 | 0.25 | 0.02 | 0.316 | O 82% |
| 94 | 26.46 to 27.01 | 0.26 | 0.03 | 0.263 | O 75% |
| 95 | 28.98 to 29.22 | 0.25 | 0.06 | 0.210 | O 66% |
| 96 | 29.21 to 29.79 | 0.39 | 0.09 | 0.201 | O 68% |
| 97 | 29.74 to 30.38 | 0.18 | 0.04 | 0.191 | O 73% |
| 98 | 30.25 to 30.62 | 0.20 | 0.02 | 0.184 | O 71% |
| 99 | 30.48 to 30.82 | 0.12 | 0.04 | 0.180 | O 77% |
| 100 | 30.78 to 31.08 | 0.25 | 0.04 | 0.176 | O 74% |
| 101 | 30.97 to 31.52 | 0.17 | 0.05 | 0.170 | O 84% |
| 102 | 31.33 to 31.60 | 0.12 | 0.07 | 0.167 | O 89% |
| 103 | 31.63 to 31.83 | 0.22 | 0.02 | 0.163 | O 84% |
| 104 | 31.88 to 32.06 | 0.14 | 0.03 | 0.159 | O 84% |
| 105 | 32.13 to 32.27 | 0.16 | 0.05 | 0.156 | O 77% |
| 106 | 32.24 to 32.64 | 0.19 | 0.05 | 0.153 | O 75% |
| 107 | 32.76 to 33.35 | 0.06 | 0.02 | 0.142 | O 65% |
| 108 | 33.25 to 33.90 | 0.21 | 0.05 | 0.134 | O 64% |
| 109 | 33.82 to 34.33 | 0.19 | 0.02 | 0.129 | O 61% |
| 110 | 34.14 to 34.99 | 0.15 | 0.03 | 0.121 | O 62% |
| 111 | 34.66 to 35.06 | 0.08 | 0.06 | 0.117 | O 72% |
| 112 | 35.04 to 35.43 | 0.12 | 0.04 | 0.115 | O 63% |
| 113 | 35.13 to 35.83 | 0.11 | 0.07 | 0.111 | O 61% |
| 114 | 35.72 to 36.34 | 0.13 | 0.04 | 0.104 | O 62% |
| 115 | 36.40 to 37.49 | 0.08 | 0.06 | 0.097 | O 60% |
| 116 | 37.59 to 38.09 | −0.02 | 0.02 | 0.088 | O 57% |
| 117 | 38.31 to 39.33 | 0.05 | 0.02 | 0.079 | O 57% |
| 118 | 39.50 to 40.13 | 0.04 | 0.00 | 0.071 | O 56% |
| 119 | 40.05 to 40.36 | 0.01 | 0.02 | 0.067 | O 57% |
| 120 | 40.45 to 41.23 | 0.03 | 0.00 | 0.063 | O 57% |

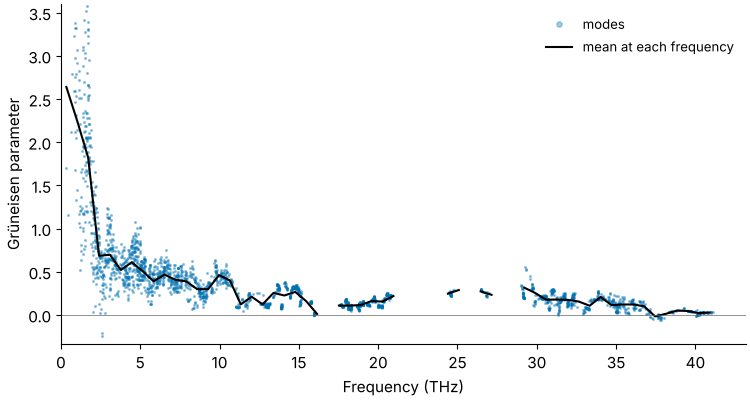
The volume Grüneisen parameters of 2,500 modes of ordering F1-1 picked at random from the mesh, of which 16 lie outside the plot. A positive one softens as the crystal swells. Modes with a negative one hold 0.4% of the heat capacity at 300 K.

#### Expansion to first order

Warming at a fixed cell builds up a thermal pressure, positive in compression, whose slope with temperature is Σ c·γᵢ/V over the modes, where c is a mode's heat capacity. Letting the cell yield turns that into α = S·Σ c·γ/V. At 300 K, Cv = 1.9425 k per atom and V = 13.766 Å³ per atom, so Cv/V = 1.9483 MPa/K.

| Direction | γ, weighted by heat capacity | Thermal pressure's slope (MPa/K) | α (10⁻⁶/K) |
| --- | --- | --- | --- |
| xx | 0.598 | 1.165 | 11.03 |
| yy | 0.512 | 0.998 | 22.72 |
| zz | 0.590 | 1.149 | 5.65 |
| yz | 0.113 | 0.221 | 18.63 |
| xz | −0.032 | −0.062 | −5.30 |
| xy | −0.016 | −0.031 | −7.35 |

The first three add up to a volume coefficient of 39.4×10⁻⁶/K, and the shears are engineering strains. The tensor's principal values are 1.4, 10.0, 28.0×10⁻⁶/K. Zero-point motion alone swells the static cell by 0.70% in volume. The heat capacity at constant pressure adds T·V·α·C·α, which is 0.0140 k per atom at 300 K.

| T (K) | γ = αBV/Cv | α along a (10⁻⁶/K) | along b | along c | α volume | Volume over the static one (%) | Cp (J/(K mol of atoms)) |
| --- | --- | --- | --- | --- | --- | --- | --- |
| 30 | 1.613 | 2.16 | 9.47 | 0.96 | 12.97 | 0.714 | 1.851 |
| 40 | 1.388 | 3.11 | 12.26 | 0.74 | 17.07 | 0.729 | 2.831 |
| 50 | 1.233 | 3.95 | 14.34 | 0.59 | 20.28 | 0.747 | 3.788 |
| 75 | 1.006 | 5.67 | 17.66 | 0.59 | 25.94 | 0.806 | 5.943 |
| 100 | 0.882 | 6.93 | 19.53 | 0.82 | 29.57 | 0.875 | 7.737 |
| 125 | 0.800 | 7.90 | 20.68 | 1.11 | 32.08 | 0.953 | 9.262 |
| 150 | 0.739 | 8.65 | 21.44 | 1.39 | 33.92 | 1.035 | 10.597 |
| 200 | 0.656 | 9.75 | 22.35 | 1.87 | 36.45 | 1.212 | 12.859 |
| 250 | 0.600 | 10.50 | 22.89 | 2.28 | 38.15 | 1.398 | 14.716 |
| 300 | 0.561 | 11.03 | 23.25 | 2.62 | 39.39 | 1.593 | 16.267 |
| 350 | 0.532 | 11.42 | 23.51 | 2.90 | 40.34 | 1.792 | 17.570 |
| 400 | 0.511 | 11.72 | 23.71 | 3.14 | 41.08 | 1.996 | 18.662 |
| 450 | 0.494 | 11.94 | 23.87 | 3.33 | 41.66 | 2.202 | 19.577 |
| 500 | 0.482 | 12.12 | 24.00 | 3.50 | 42.13 | 2.412 | 20.343 |
| 600 | 0.463 | 12.38 | 24.18 | 3.75 | 42.83 | 2.837 | 21.529 |
| 700 | 0.452 | 12.56 | 24.30 | 3.92 | 43.30 | 3.268 | 22.383 |
| 800 | 0.443 | 12.68 | 24.39 | 4.04 | 43.63 | 3.703 | 23.013 |
| 900 | 0.438 | 12.76 | 24.46 | 4.14 | 43.88 | 4.140 | 23.492 |
| 1000 | 0.433 | 12.83 | 24.50 | 4.20 | 44.06 | 4.580 | 23.866 |

Under 30 K the mesh is too coarse for the few modes that count.

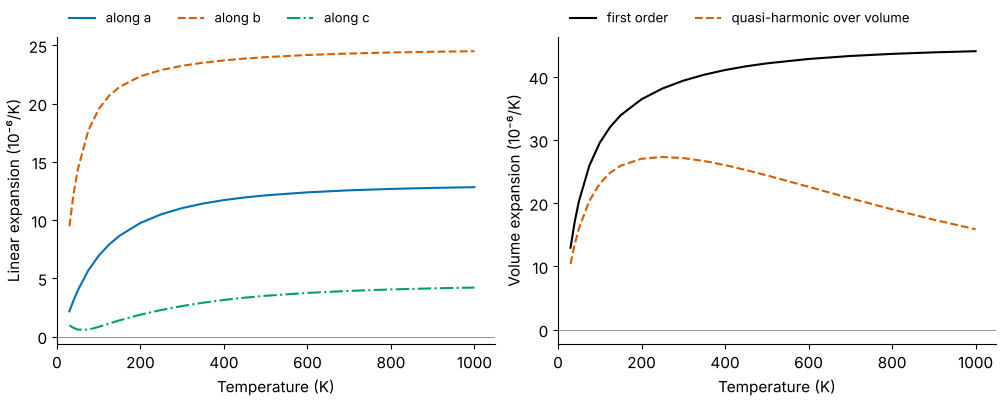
The coefficients of thermal expansion of ordering F1-1, along the conventional cell's axes to first order (left) and of its volume (right). The quasi-harmonic curve ends where its least free energy leaves the volumes in the fit, or at 1,000 K.

#### The quasi-harmonic approximation over volume

At each of these volumes the cell's shape and the atoms were relaxed in the static potential, and the phonons were calculated again. Energies are in meV per atom, the static one being measured from the static minimum.

| Change (%) | Volume (Å³/atom) | Static energy | Static pressure (GPa) | Lowest mode (THz) | Mean (THz) | Phonons' free energy at 0 K | 300 K | 600 K | 900 K | In the fit |
| --- | --- | --- | --- | --- | --- | --- | --- | --- | --- | --- |
| −3.5 | 13.284 | 1.66 | 1.161 | 0.15i | 15.109 | 93.73 | 64.83 | −15.24 | −128.93 | yes |
| −2.0 | 13.490 | 0.52 | 0.620 | 0.18i | 15.059 | 93.42 | 64.19 | −16.37 | −130.58 | yes |
| −1.0 | 13.628 | 0.12 | 0.295 | 0.20i | 15.028 | 93.23 | 63.78 | −17.09 | −131.63 | yes |
| 0.0 | 13.766 | 0.00 | 0.000 | 0.21i | 15.000 | 93.05 | 63.39 | −17.78 | −132.64 | yes |
| 1.0 | 13.903 | 0.11 | −0.258 | 0.24i | 14.975 | 92.90 | 63.02 | −18.45 | −133.61 | yes |
| 2.0 | 14.041 | 0.43 | −0.468 | 0.22i | 14.954 | 92.77 | 62.68 | −19.05 | −134.50 | yes |
| 3.5 | 14.247 | 1.20 | −0.730 | 0.32i | 14.932 | 92.63 | 62.41 | −19.53 | −135.20 | yes |
| 5.0 | 14.454 | 2.18 | −0.791 | 0.31i | 14.926 | 92.59 | 62.40 | −19.52 | −135.15 | yes |
| 7.0 | 14.729 | 2.53 | −0.433 | 0.27i | 14.987 | 92.97 | 63.51 | −17.45 | −132.12 | no |
| 9.5 | 15.073 | 3.84 | −0.787 | 0.27i | 14.952 | 92.75 | 63.05 | −18.28 | −133.32 | no |

Modes that are imaginary or under 0.1 THz are left out of the sums, and take their entropy with them. So the fit uses the longest run of volumes round the static one in which a real lowest mode keeps a third of its frequency, the share that is left out changes by under 0.05%, the cell relaxed, and the results lie on smooth curves.

The static energy is fitted by a third-order Birch–Murnaghan curve, which gives the calculated pressures within 0.07 GPa, and the phonons' free energy by a parabola, which misses it at 300 K by at most 0.083 meV per atom. Their sum F is least at the equilibrium volume. There B = V·∂²F/∂V², α = (∂s/∂V)/B with s the entropy, and Cp = Cv + T·V·B·α².

| T (K) | Volume (Å³/atom) | B (GPa) | α volume (10⁻⁶/K) | The same to first order | Cp (J/(K mol of atoms)) |
| --- | --- | --- | --- | --- | --- |
| 0 | 13.8504 | 26.9 | 0.0 | 0.0 | 0.000 |
| 50 | 13.8559 | 26.9 | 16.0 | 20.3 | 3.808 |
| 75 | 13.8624 | 27.0 | 20.4 | 25.9 | 5.958 |
| 100 | 13.8700 | 27.1 | 23.1 | 29.6 | 7.746 |
| 125 | 13.8782 | 27.2 | 24.8 | 32.1 | 9.266 |
| 150 | 13.8870 | 27.3 | 25.9 | 33.9 | 10.595 |
| 200 | 13.9057 | 27.5 | 27.0 | 36.5 | 12.843 |
| 250 | 13.9244 | 27.8 | 27.3 | 38.2 | 14.685 |
| 300 | 13.9434 | 28.1 | 27.1 | 39.4 | 16.221 |
| 350 | 13.9621 | 28.5 | 26.7 | 40.3 | 17.505 |
| 400 | 13.9806 | 28.9 | 26.0 | 41.1 | 18.577 |
| 450 | 13.9987 | 29.3 | 25.3 | 41.7 | 19.469 |
| 500 | 14.0160 | 29.7 | 24.4 | 42.1 | 20.212 |
| 600 | 14.0490 | 30.7 | 22.6 | 42.8 | 21.349 |
| 700 | 14.0794 | 31.9 | 20.8 | 43.3 | 22.150 |
| 800 | 14.1075 | 33.1 | 19.0 | 43.6 | 22.727 |
| 900 | 14.1333 | 34.4 | 17.4 | 43.9 | 23.150 |
| 1000 | 14.1569 | 35.7 | 15.9 | 44.1 | 23.469 |

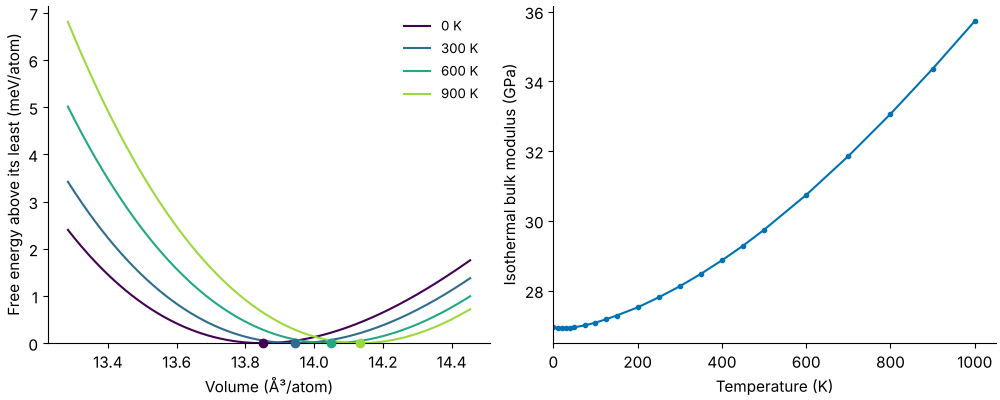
The fitted quasi-harmonic free energy of ordering F1-1 against volume, each curve measured from its own lowest value, with a dot on each minimum that lies inside the range (left). The bulk modulus is the curvature at the minimum (right).

#### Error bars

The first-order calculation was repeated with a supercell of 1320 atoms, a mesh of 10×4×4 and strains of ±1.0%. Its lowest mode is 0.19i THz. At 300 K the two runs give the following.

| Run | α along a (10⁻⁶/K) | along b | along c | α volume | γ = αBV/Cv | Static B (GPa) | Cp (J/(K mol of atoms)) | Entropy (J/(K mol of atoms)) |
| --- | --- | --- | --- | --- | --- | --- | --- | --- |
| Main | 11.03 | 23.25 | 2.62 | 39.39 | 0.56 | 27.75 | 16.27 | 19.11 |
| Repeated | 10.94 | 22.02 | 5.68 | 39.03 | 0.56 | 27.74 | 16.26 | 19.12 |

The fit over volume was repeated without an outer volume.

| Fit | B (GPa) | α volume (10⁻⁶/K) |
| --- | --- | --- |
| All volumes | 28.12 | 27.15 |
| Without the smallest | 30.17 | 26.53 |
| Without the largest | 26.68 | 32.40 |

The potential was tested against r²SCAN+rVV10 in a cell of 40 atoms of ordering F1-1, at rest and with every atom moved at random by about 0.06 Å along each axis, one way and then the opposite way. The part of the forces that changes sign is harmonic, and the part that keeps its sign is anharmonic.

| Part | DFT's rms force (eV/Å) | The potential's over DFT's, by least squares | Rms miss |
| --- | --- | --- | --- |
| Harmonic | 2.7914 | 1.02 | 3% |
| Anharmonic | 1.0429 | 1.01 | 2% |

Scaling each set of constants to match DFT gives a further row. The expansion goes as the cubic constants over the square of the harmonic ones, γ as their plain ratio, B as the harmonic ones, and the entropy as −1.5R times their logarithm.

| Value | Source | Arithmetic | Change |
| --- | --- | --- | --- |
| Volume expansion, first order (10⁻⁶/K) | supercell, mesh and strain | 39.03 − 39.39 | −0.36 |
| Volume expansion, first order (10⁻⁶/K) | the two theories | 27.15 − 39.39 | −12.24 |
| Volume expansion, first order (10⁻⁶/K) | the potential against DFT | 39.39 × (1.02²/1.01 − 1) | 1.19 |
| Volume expansion, quasi-harmonic over volume (10⁻⁶/K) | the two theories | 39.39 − 27.15 | 12.24 |
| Volume expansion, quasi-harmonic over volume (10⁻⁶/K) | the fit's range | 32.40 − 27.15 | 5.25 |
| Volume expansion, quasi-harmonic over volume (10⁻⁶/K) | the potential against DFT | 27.15 × (1.02²/1.01 − 1) | 0.82 |
| Grüneisen parameter, αBV/Cv | supercell, mesh and strain | 0.56 − 0.56 | 0.00 |
| Grüneisen parameter, αBV/Cv | the two theories | −12.24 × 0.0142, which is BV/Cv in 10⁶ K | −0.17 |
| Grüneisen parameter, αBV/Cv | the potential against DFT | 0.56 × (1.02/1.01 − 1) | 0.01 |
| Cp (J/(K mol of atoms)) | supercell, mesh and strain | 16.26 − 16.27 | −0.01 |
| Cp (J/(K mol of atoms)) | the expansion's bar | 2 × 12.30/39.39 × 0.12, which is Cp − Cv | 0.07 |
| Vibrational entropy (J/(K mol of atoms)) | supercell, mesh and strain | 19.12 − 19.11 | 0.01 |
| Vibrational entropy (J/(K mol of atoms)) | the potential against DFT | 1.5R × ln 1.02 | 0.25 |
| Static bulk modulus (GPa) | supercell, mesh and strain | 27.74 − 27.75 | −0.01 |
| Static bulk modulus (GPa) | the potential against DFT | 27.75 × (1/1.02 − 1) | −0.54 |
| Bulk modulus, quasi-harmonic over volume (GPa) | the fit's range | 30.17 − 28.12 | 2.05 |
| Bulk modulus, quasi-harmonic over volume (GPa) | the potential against DFT | 28.12 × (1/1.02 − 1) | −0.55 |

A value's bar is the root of the sum of the squares of its changes, and at least one in the last place that is printed.

### Ordering F1-2

The ordering (P1, 40 atoms) was taken from DFT and relaxed again in the learned potential, since phonons need a structure at rest in the forces that are used. Its volume went from 13.655 to 13.772 Å³ per atom, a change of 0.9%, and the furthest that an atom moved within the cell was 0.177 Å. The conventional cell is then a = 4.932, b = 9.585 and c = 12.130 Å, with α = 103.4°, β = 95.6° and γ = 95.7°.

The force constants come from moving each of the 40 atoms of the primitive cell by ±0.02 Å along three axes, in a supercell of 2920 atoms whose shortest repeat is 36.4 Å. On a mesh of 12×6×6 wave vectors, which avoids Γ, the frequencies reach 41.33 THz and average 15.02 THz. As interpolated, the lowest is imaginary, at 0.29i THz, and the 0.00% of the modes that are imaginary or under 0.1 THz are left out of every sum.

The softest interpolated modes were calculated again in supercells that hold their wave vectors, which are given in the conventional cell's reciprocal axes.

| q | Atoms in the supercell | Lowest mode as interpolated (THz) | Calculated directly (THz) |
| --- | --- | --- | --- |
| (−1/19, 2/19, −2/19) | 760 | 0.30i | 0.30 |
| (0, 1/8, −1/8) | 320 | 0.13i | 0.32 |

The mesh's modes are spread as follows, per atom of the crystal. Each mode is divided among the elements by their shares of its kinetic energy.

| Frequency (THz) | All | O | S | Ti | Sn |
| --- | --- | --- | --- | --- | --- |
| 0.00 to 1.38 | 0.0734 | 0.0343 | 0.0111 | 0.0031 | 0.0248 |
| 1.38 to 2.76 | 0.2605 | 0.1260 | 0.0513 | 0.0098 | 0.0734 |
| 2.76 to 4.13 | 0.2417 | 0.1507 | 0.0323 | 0.0098 | 0.0489 |
| 4.13 to 5.51 | 0.2412 | 0.1730 | 0.0313 | 0.0099 | 0.0270 |
| 5.51 to 6.89 | 0.2134 | 0.1563 | 0.0306 | 0.0134 | 0.0131 |
| 6.89 to 8.27 | 0.1897 | 0.1489 | 0.0187 | 0.0110 | 0.0111 |
| 8.27 to 9.64 | 0.1427 | 0.1003 | 0.0120 | 0.0211 | 0.0093 |
| 9.64 to 11.02 | 0.0753 | 0.0412 | 0.0064 | 0.0212 | 0.0066 |
| 11.02 to 12.40 | 0.0703 | 0.0417 | 0.0027 | 0.0221 | 0.0037 |
| 12.40 to 13.78 | 0.1042 | 0.0986 | 0.0015 | 0.0032 | 0.0009 |
| 13.78 to 15.16 | 0.1875 | 0.1727 | 0.0044 | 0.0077 | 0.0027 |
| 15.16 to 16.53 | 0.0500 | 0.0416 | 0.0079 | 0.0001 | 0.0004 |
| 16.53 to 17.91 | 0.0550 | 0.0419 | 0.0126 | 0.0004 | 0.0001 |
| 17.91 to 19.29 | 0.1822 | 0.1350 | 0.0447 | 0.0018 | 0.0007 |
| 19.29 to 20.67 | 0.1907 | 0.1391 | 0.0466 | 0.0032 | 0.0019 |
| 20.67 to 22.04 | 0.0221 | 0.0151 | 0.0056 | 0.0014 | 0.0000 |
| 23.42 to 24.80 | 0.0125 | 0.0102 | 0.0007 | 0.0016 | 0.0000 |
| 24.80 to 26.18 | 0.0207 | 0.0163 | 0.0008 | 0.0036 | 0.0000 |
| 26.18 to 27.56 | 0.0168 | 0.0127 | 0.0008 | 0.0033 | 0.0000 |
| 27.56 to 28.93 | 0.0164 | 0.0111 | 0.0050 | 0.0003 | 0.0000 |
| 28.93 to 30.31 | 0.0529 | 0.0341 | 0.0184 | 0.0004 | 0.0000 |
| 30.31 to 31.69 | 0.1461 | 0.1219 | 0.0236 | 0.0004 | 0.0002 |
| 31.69 to 33.07 | 0.0927 | 0.0692 | 0.0230 | 0.0005 | 0.0000 |
| 33.07 to 34.44 | 0.0900 | 0.0562 | 0.0336 | 0.0002 | 0.0001 |
| 34.44 to 35.82 | 0.0780 | 0.0507 | 0.0270 | 0.0003 | 0.0000 |
| 35.82 to 37.20 | 0.0455 | 0.0279 | 0.0175 | 0.0001 | 0.0000 |
| 37.20 to 38.58 | 0.0270 | 0.0154 | 0.0115 | 0.0000 | 0.0000 |
| 38.58 to 39.96 | 0.0514 | 0.0291 | 0.0222 | 0.0000 | 0.0000 |
| 39.96 to 41.33 | 0.0500 | 0.0286 | 0.0214 | 0.0000 | 0.0000 |

#### Heat capacity and entropy

With x = hν/kT, a mode adds k·x²eˣ/(eˣ − 1)² to the heat capacity, k[x/(eˣ − 1) − ln(1 − e⁻ˣ)] to the entropy, and hν/2 + kT ln(1 − e⁻ˣ) to the free energy. These are averaged over the mesh, and given per atom. The mean square frequency is 360.73 THz², which corresponds to a Debye temperature of (h/k)·√(5⟨ν²⟩/3) = 1177 K.

| T (K) | Free energy (meV) | Energy (meV) | Entropy (k) | Cv (k) | Cv (J/(g K)) |
| --- | --- | --- | --- | --- | --- |
| 0 | 93.17 | 93.17 | 0.0000 | 0.0000 | 0.0000 |
| 30 | 93.09 | 93.36 | 0.1026 | 0.2145 | 0.0635 |
| 40 | 92.97 | 93.59 | 0.1804 | 0.3319 | 0.0982 |
| 50 | 92.78 | 93.93 | 0.2669 | 0.4467 | 0.1321 |
| 75 | 91.95 | 95.18 | 0.4985 | 0.7058 | 0.2088 |
| 100 | 90.63 | 96.94 | 0.7321 | 0.9220 | 0.2728 |
| 125 | 88.81 | 99.13 | 0.9581 | 1.1056 | 0.3271 |
| 150 | 86.51 | 101.68 | 1.1741 | 1.2659 | 0.3745 |
| 200 | 80.57 | 107.74 | 1.5768 | 1.5364 | 0.4545 |
| 250 | 72.97 | 114.85 | 1.9441 | 1.7576 | 0.5199 |
| 300 | 63.86 | 122.83 | 2.2813 | 1.9416 | 0.5744 |
| 350 | 53.35 | 131.54 | 2.5926 | 2.0955 | 0.6199 |
| 400 | 41.55 | 140.86 | 2.8810 | 2.2239 | 0.6579 |
| 450 | 28.55 | 150.67 | 3.1493 | 2.3309 | 0.6895 |
| 500 | 14.44 | 160.92 | 3.3996 | 2.4199 | 0.7159 |
| 600 | −16.86 | 182.39 | 3.8536 | 2.5563 | 0.7562 |
| 700 | −51.83 | 204.86 | 4.2554 | 2.6528 | 0.7847 |
| 800 | −90.08 | 228.03 | 4.6144 | 2.7223 | 0.8053 |
| 900 | −131.26 | 251.73 | 4.9381 | 2.7737 | 0.8205 |
| 1000 | −175.10 | 275.80 | 5.2325 | 2.8125 | 0.8320 |

#### Stiffness

The cell was strained by ±0.6% in each of the six Voigt directions, with shears as engineering strains, and its atoms were relaxed each time. x, y and z are the Cartesian axes in which the conventional cell's unit vectors are a = (1.000, 0.001, 0.000), b = (−0.099, 0.995, 0.000), c = (−0.098, −0.242, 0.965). Stresses are in GPa, and positive in tension.

| Strain | xx | yy | zz | yz | xz | xy | Energy (meV/atom) | Largest shift (Å) |
| --- | --- | --- | --- | --- | --- | --- | --- | --- |
| +xx | 0.402 | 0.057 | 0.099 | −0.012 | 0.024 | 0.022 | 0.105 | 0.025 |
| −xx | −0.410 | −0.058 | −0.099 | 0.012 | −0.023 | −0.025 | 0.106 | 0.025 |
| +yy | 0.055 | 0.191 | 0.100 | −0.001 | 0.032 | 0.021 | 0.051 | 0.037 |
| −yy | −0.059 | −0.203 | −0.104 | 0.002 | −0.034 | −0.021 | 0.052 | 0.038 |
| +zz | 0.095 | 0.098 | 0.449 | −0.026 | −0.028 | 0.016 | 0.118 | 0.034 |
| −zz | −0.102 | −0.106 | −0.468 | 0.028 | 0.030 | −0.016 | 0.121 | 0.033 |
| +yz | −0.013 | −0.004 | −0.028 | 0.094 | −0.008 | 0.003 | 0.025 | 0.037 |
| −yz | 0.012 | 0.000 | 0.025 | −0.092 | 0.008 | −0.003 | 0.024 | 0.040 |
| +xz | 0.022 | 0.032 | −0.030 | −0.009 | 0.155 | −0.028 | 0.041 | 0.022 |
| −xz | −0.024 | −0.034 | 0.028 | 0.008 | −0.159 | 0.029 | 0.042 | 0.019 |
| +xy | 0.023 | 0.019 | 0.015 | 0.004 | −0.029 | 0.069 | 0.018 | 0.034 |
| −xy | −0.023 | −0.023 | −0.016 | −0.002 | 0.029 | −0.069 | 0.019 | 0.035 |

Each column of the stiffness is the difference between two such stresses over 0.012. So C₁₁ = (0.402 − (−0.410))/0.012 = 67.7 GPa. Making the matrix symmetric and giving it the relaxed structure's symmetry changes no entry by more than 0.1 GPa.

| C (GPa) | xx | yy | zz | yz | xz | xy |
| --- | --- | --- | --- | --- | --- | --- |
| xx | 67.7 | 9.5 | 16.4 | −2.0 | 3.9 | 3.9 |
| yy | 9.5 | 32.8 | 17.0 | −0.3 | 5.5 | 3.5 |
| zz | 16.4 | 17.0 | 76.5 | −4.5 | −4.8 | 2.6 |
| yz | −2.0 | −0.3 | −4.5 | 15.5 | −1.4 | 0.5 |
| xz | 3.9 | 5.5 | −4.8 | −1.4 | 26.2 | −4.8 |
| xy | 3.9 | 3.5 | 2.6 | 0.5 | −4.8 | 11.5 |

Its least eigenvalue is 8.7 GPa, so it resists every strain. Its inverse is the compliance S, and one over the sum of S's upper left nine entries is the static bulk modulus under even pressure, 22.6 GPa.

#### Grüneisen parameters

The force constants were calculated again in each of the twelve strained cells. A mode with eigenvector e and angular frequency ω then has γᵢ = −⟨e|∂D/∂εᵢ|e⟩/(2ω²) = −∂ln ω/∂εᵢ, where D is the dynamical matrix, and its volume parameter is the mean of γ along x, y and z. The optical modes at Γ are these. Modes within 0.005 THz share their mean. No separate long-range electric term is added to the phonons, so the splitting of longitudinal from transverse optical modes is missing at Γ and rough near it.

| Mode | THz | Mostly | γ xx | γ yy | γ zz | γ volume |
| --- | --- | --- | --- | --- | --- | --- |
| 4 | 1.07 | O 47% | −3.73 | −5.44 | 1.27 | −2.63 |
| 5 | 1.28 | O 64% | −2.12 | 1.34 | 6.71 | 1.98 |
| 6 | 1.35 | O 44% | 0.45 | 0.31 | −0.85 | −0.03 |
| 7 | 1.47 | O 62% | 0.55 | 1.79 | 1.71 | 1.35 |
| 8 | 1.66 | O 41% | 1.68 | 0.26 | 1.15 | 1.03 |
| 9 | 1.90 | O 41% | 1.25 | 1.84 | 0.78 | 1.29 |
| 10 | 2.04 | O 52% | −1.25 | −0.77 | 0.21 | −0.60 |
| 11 | 2.23 | O 46% | 1.26 | 2.12 | 2.51 | 1.96 |
| 12 | 2.27 | O 73% | −0.99 | −0.78 | −1.52 | −1.10 |
| 13 | 2.36 | O 50% | −0.30 | 0.21 | 1.42 | 0.44 |
| 14 | 2.40 | Sn 43% | 0.38 | 0.96 | 1.19 | 0.84 |
| 15 | 2.66 | O 50% | 0.74 | 0.24 | 0.09 | 0.36 |
| 16 | 2.92 | Sn 48% | 1.55 | 0.37 | 0.56 | 0.82 |
| 17 | 3.00 | O 62% | 0.12 | 0.55 | 0.48 | 0.38 |
| 18 | 3.12 | O 65% | 0.86 | 0.78 | 0.00 | 0.55 |
| 19 | 3.39 | O 61% | 1.18 | 0.51 | −0.03 | 0.55 |
| 20 | 3.51 | O 64% | 0.66 | 0.95 | 0.66 | 0.76 |
| 21 | 3.72 | O 80% | 0.62 | 0.46 | −0.09 | 0.33 |
| 22 | 3.81 | O 78% | 0.88 | 0.43 | 0.12 | 0.47 |
| 23 | 4.03 | O 77% | 0.75 | 1.15 | 0.36 | 0.75 |
| 24 | 4.21 | O 73% | 0.41 | 0.73 | 1.69 | 0.94 |
| 25 | 4.30 | O 54% | 0.40 | 0.37 | −0.13 | 0.21 |
| 26 | 4.47 | O 85% | 2.02 | 0.85 | 0.83 | 1.23 |
| 27 | 4.57 | O 68% | 0.46 | 0.41 | 0.29 | 0.38 |
| 28 | 4.60 | O 80% | 1.74 | 0.47 | 0.22 | 0.81 |
| 29 | 4.74 | O 73% | 0.89 | 0.84 | 0.63 | 0.79 |
| 30 | 4.82 | O 78% | 0.56 | 0.54 | 0.75 | 0.62 |
| 31 | 5.07 | O 71% | 0.72 | 0.04 | 0.67 | 0.48 |
| 32 | 5.28 | O 67% | 0.25 | 0.18 | 0.14 | 0.19 |
| 33 | 5.40 | O 68% | 0.53 | 0.13 | 0.36 | 0.34 |
| 34 | 5.60 | O 67% | −0.15 | 0.54 | 0.15 | 0.18 |
| 35 | 5.66 | O 71% | 0.22 | 0.43 | 0.42 | 0.36 |
| 36 | 5.73 | O 73% | 0.39 | 0.22 | 0.14 | 0.25 |
| 37 | 5.98 | O 80% | −0.12 | 0.31 | 0.74 | 0.31 |
| 38 | 6.15 | O 71% | 0.42 | 0.26 | 0.37 | 0.35 |
| 39 | 6.33 | O 76% | 0.85 | 0.12 | 0.44 | 0.47 |
| 40 | 6.50 | O 73% | 0.79 | 0.29 | 0.27 | 0.45 |
| 41 | 6.72 | O 81% | 0.14 | 0.27 | 0.55 | 0.32 |
| 42 | 6.86 | O 76% | 0.50 | 0.43 | 0.88 | 0.60 |
| 43 | 7.23 | O 81% | 0.36 | 0.09 | 0.47 | 0.30 |
| 44 | 7.28 | O 80% | 0.70 | 0.26 | 0.79 | 0.58 |
| 45 | 7.44 | O 81% | 0.72 | 0.25 | 0.78 | 0.58 |
| 46 | 7.64 | O 74% | 0.76 | 0.16 | 0.30 | 0.41 |
| 47 | 7.82 | O 76% | 0.44 | 0.34 | 0.59 | 0.45 |
| 48 | 7.97 | O 66% | −0.14 | −0.05 | 0.08 | −0.04 |
| 49 | 8.09 | O 74% | 0.31 | 0.22 | 0.09 | 0.21 |
| 50 | 8.39 | O 64% | 0.23 | 0.01 | −0.28 | −0.02 |
| 51 | 8.84 | O 75% | 0.44 | 0.23 | 0.41 | 0.36 |
| 52 | 8.93 | O 68% | 0.63 | 0.05 | 0.58 | 0.42 |
| 53 | 9.20 | O 69% | 0.43 | 0.09 | 0.47 | 0.33 |
| 54 | 9.28 | O 72% | 0.63 | 0.16 | 0.38 | 0.39 |
| 55 | 9.37 | O 76% | 0.56 | 0.19 | 0.39 | 0.38 |
| 56 | 10.10 | O 59% | 0.49 | 0.20 | 0.42 | 0.37 |
| 57 | 10.39 | O 47% | 0.81 | 0.01 | 0.46 | 0.43 |
| 58 | 11.13 | O 57% | 0.57 | 0.01 | 0.18 | 0.25 |
| 59 | 11.53 | O 60% | 0.15 | 0.07 | 0.16 | 0.13 |
| 60 | 11.60 | O 45% | 0.37 | 0.44 | 0.39 | 0.40 |
| 61 | 12.62 | O 97% | 0.30 | −0.09 | 0.17 | 0.13 |
| 62 | 13.00 | O 98% | 0.13 | 0.08 | 0.03 | 0.08 |
| 63 | 13.18 | O 95% | 0.19 | 0.08 | 0.07 | 0.11 |
| 64 | 13.47 | O 87% | 0.33 | 0.27 | 0.45 | 0.35 |
| 65 | 13.73 | O 94% | 0.18 | 0.08 | 0.50 | 0.25 |
| 66 | 13.95 | O 97% | 0.30 | 0.15 | 0.03 | 0.16 |
| 67 | 14.03 | O 90% | 0.30 | 0.34 | 0.42 | 0.36 |
| 68 | 14.47 | O 96% | 0.76 | −0.02 | 0.09 | 0.28 |
| 69 | 14.58 | O 95% | 0.44 | 0.24 | 0.30 | 0.33 |
| 70 | 14.87 | O 95% | 0.05 | 0.01 | 0.20 | 0.09 |
| 71 | 14.97 | O 94% | 0.42 | 0.05 | 0.40 | 0.29 |
| 72 | 15.07 | O 81% | 0.49 | 0.05 | 0.59 | 0.38 |
| 73 | 15.70 | O 95% | −0.01 | 0.02 | 0.19 | 0.07 |
| 74 | 16.06 | O 72% | 0.04 | −0.04 | −0.04 | −0.01 |
| 75 | 17.27 | O 75% | 0.07 | 0.03 | 0.11 | 0.07 |
| 76 | 17.81 | O 76% | 0.05 | 0.00 | 0.08 | 0.04 |
| 77 | 17.89 | O 76% | 0.01 | 0.02 | 0.13 | 0.05 |
| 78 | 18.20 | O 75% | 0.13 | 0.07 | 0.05 | 0.08 |
| 79 | 18.32 | O 76% | 0.09 | 0.10 | 0.24 | 0.15 |
| 80 | 18.50 | O 76% | 0.03 | 0.03 | 0.04 | 0.03 |
| 81 | 18.68 | O 70% | 0.09 | 0.03 | 0.12 | 0.08 |
| 82 | 18.72 | O 72% | 0.12 | 0.00 | 0.10 | 0.07 |
| 83 | 18.99 | O 76% | 0.30 | 0.01 | 0.08 | 0.13 |
| 84 | 19.18 | O 66% | 0.16 | 0.01 | 0.32 | 0.16 |
| 85 | 19.58 | O 76% | 0.18 | 0.23 | 0.22 | 0.21 |
| 86 | 19.61 | O 73% | 0.14 | 0.12 | 0.09 | 0.12 |
| 87 | 19.79 | O 73% | 0.19 | 0.01 | 0.01 | 0.07 |
| 88 | 19.84 | O 75% | 0.33 | 0.14 | 0.23 | 0.24 |
| 89 | 20.13 | O 75% | 0.09 | 0.05 | 0.02 | 0.05 |
| 90 | 20.18 | O 74% | 0.20 | 0.04 | 0.07 | 0.10 |
| 91 | 20.38 | O 70% | 0.38 | 0.15 | 0.27 | 0.26 |
| 92 | 20.63 | O 68% | 0.20 | 0.05 | 0.32 | 0.19 |
| 93 | 25.36 | O 81% | 0.19 | −0.04 | 0.35 | 0.17 |
| 94 | 26.46 | O 76% | 0.11 | 0.10 | 0.24 | 0.15 |
| 95 | 27.97 | O 68% | 0.35 | 0.30 | 0.52 | 0.39 |
| 96 | 29.22 | O 62% | 0.36 | 0.07 | 0.42 | 0.28 |
| 97 | 29.87 | O 64% | 0.18 | 0.03 | 0.21 | 0.14 |
| 98 | 30.12 | O 66% | 0.23 | 0.07 | 0.37 | 0.22 |
| 99 | 30.72 | O 76% | 0.15 | 0.16 | 0.53 | 0.28 |
| 100 | 30.90 | O 78% | 0.10 | 0.14 | 0.02 | 0.08 |
| 101 | 31.15 | O 89% | −0.04 | −0.05 | 0.12 | 0.01 |
| 102 | 31.30 | O 91% | −0.01 | 0.02 | 0.00 | 0.01 |
| 103 | 31.59 | O 86% | 0.11 | −0.03 | 0.23 | 0.10 |
| 104 | 32.05 | O 88% | 0.07 | 0.01 | 0.16 | 0.08 |
| 105 | 32.14 | O 81% | −0.05 | 0.03 | 0.10 | 0.03 |
| 106 | 32.52 | O 78% | −0.01 | −0.03 | 0.03 | −0.01 |
| 107 | 32.87 | O 73% | 0.09 | 0.04 | 0.16 | 0.10 |
| 108 | 33.27 | O 58% | 0.05 | 0.16 | 0.46 | 0.23 |
| 109 | 33.45 | O 65% | 0.23 | 0.20 | 0.36 | 0.26 |
| 110 | 33.84 | O 56% | 0.03 | 0.46 | 0.44 | 0.31 |
| 111 | 34.08 | O 60% | 0.19 | 0.11 | 0.22 | 0.17 |
| 112 | 35.03 | O 74% | 0.07 | 0.05 | 0.01 | 0.04 |
| 113 | 35.67 | O 61% | 0.15 | −0.05 | 0.10 | 0.07 |
| 114 | 35.70 | O 60% | 0.13 | 0.09 | 0.04 | 0.09 |
| 115 | 36.90 | O 62% | 0.14 | 0.05 | 0.18 | 0.12 |
| 116 | 38.50 | O 57% | 0.07 | −0.15 | −0.05 | −0.04 |
| 117 | 38.84 | O 57% | 0.02 | 0.02 | −0.15 | −0.04 |
| 118 | 39.50 | O 57% | 0.07 | −0.12 | −0.05 | −0.03 |
| 119 | 40.06 | O 58% | 0.04 | 0.03 | 0.06 | 0.04 |
| 120 | 40.87 | O 56% | 0.06 | 0.11 | 0.00 | 0.05 |

Over the whole mesh, with the branches numbered by frequency at each wave vector:

| Branch | Range (THz) | Mean γ | Its standard deviation | Heat capacity at 300 K (k) | Mostly |
| --- | --- | --- | --- | --- | --- |
| 1 | 0.29i to 1.37 | −0.48 | 3.12 | 0.993 | O 44% |
| 2 | 0.30 to 1.47 | 0.21 | 1.21 | 0.997 | O 48% |
| 3 | 0.45 to 1.62 | 0.00 | 1.13 | 0.996 | O 50% |
| 4 | 1.04 to 1.81 | 0.31 | 1.00 | 0.995 | O 53% |
| 5 | 1.26 to 1.92 | 0.93 | 0.56 | 0.994 | O 53% |
| 6 | 1.36 to 1.99 | 0.99 | 0.47 | 0.994 | O 48% |
| 7 | 1.49 to 2.11 | 1.01 | 0.45 | 0.993 | O 48% |
| 8 | 1.62 to 2.22 | 0.76 | 0.39 | 0.992 | O 46% |
| 9 | 1.81 to 2.37 | 0.56 | 0.54 | 0.991 | O 46% |
| 10 | 1.93 to 2.46 | 0.41 | 0.49 | 0.989 | O 46% |
| 11 | 2.05 to 2.59 | 0.33 | 0.61 | 0.988 | O 48% |
| 12 | 2.21 to 2.69 | 0.25 | 0.45 | 0.987 | O 49% |
| 13 | 2.28 to 2.83 | 0.39 | 0.37 | 0.986 | O 45% |
| 14 | 2.42 to 3.00 | 0.36 | 0.31 | 0.984 | O 50% |
| 15 | 2.66 to 3.08 | 0.27 | 0.45 | 0.982 | O 49% |
| 16 | 2.93 to 3.22 | 0.49 | 0.23 | 0.980 | O 56% |
| 17 | 3.01 to 3.36 | 0.55 | 0.20 | 0.979 | O 56% |
| 18 | 3.12 to 3.48 | 0.64 | 0.36 | 0.977 | O 63% |
| 19 | 3.33 to 3.60 | 0.50 | 0.15 | 0.975 | O 67% |
| 20 | 3.50 to 3.68 | 0.58 | 0.12 | 0.973 | O 66% |
| 21 | 3.62 to 3.80 | 0.47 | 0.12 | 0.971 | O 71% |
| 22 | 3.77 to 3.94 | 0.43 | 0.22 | 0.969 | O 70% |
| 23 | 3.91 to 4.14 | 0.48 | 0.18 | 0.966 | O 71% |
| 24 | 4.09 to 4.32 | 0.68 | 0.20 | 0.963 | O 71% |
| 25 | 4.26 to 4.47 | 0.60 | 0.25 | 0.960 | O 66% |
| 26 | 4.34 to 4.61 | 0.65 | 0.22 | 0.958 | O 72% |
| 27 | 4.45 to 4.75 | 0.50 | 0.17 | 0.956 | O 73% |
| 28 | 4.57 to 4.88 | 0.62 | 0.17 | 0.954 | O 74% |
| 29 | 4.69 to 4.95 | 0.57 | 0.18 | 0.952 | O 74% |
| 30 | 4.82 to 5.25 | 0.58 | 0.19 | 0.949 | O 75% |
| 31 | 4.98 to 5.39 | 0.57 | 0.16 | 0.945 | O 73% |
| 32 | 5.19 to 5.47 | 0.40 | 0.12 | 0.942 | O 70% |
| 33 | 5.39 to 5.60 | 0.25 | 0.10 | 0.938 | O 68% |
| 34 | 5.54 to 5.69 | 0.18 | 0.15 | 0.936 | O 66% |
| 35 | 5.63 to 5.86 | 0.17 | 0.09 | 0.932 | O 71% |
| 36 | 5.75 to 6.02 | 0.33 | 0.09 | 0.929 | O 74% |
| 37 | 5.94 to 6.16 | 0.34 | 0.08 | 0.926 | O 75% |
| 38 | 6.04 to 6.36 | 0.35 | 0.09 | 0.921 | O 74% |
| 39 | 6.30 to 6.53 | 0.41 | 0.10 | 0.916 | O 75% |
| 40 | 6.48 to 6.67 | 0.45 | 0.09 | 0.913 | O 75% |
| 41 | 6.61 to 6.88 | 0.37 | 0.15 | 0.908 | O 77% |
| 42 | 6.82 to 7.08 | 0.47 | 0.08 | 0.903 | O 76% |
| 43 | 7.02 to 7.34 | 0.43 | 0.09 | 0.896 | O 79% |
| 44 | 7.24 to 7.42 | 0.44 | 0.08 | 0.893 | O 79% |
| 45 | 7.41 to 7.68 | 0.43 | 0.09 | 0.888 | O 77% |
| 46 | 7.59 to 7.78 | 0.44 | 0.09 | 0.883 | O 81% |
| 47 | 7.75 to 7.93 | 0.36 | 0.11 | 0.879 | O 80% |
| 48 | 7.87 to 8.06 | 0.28 | 0.14 | 0.875 | O 78% |
| 49 | 8.02 to 8.33 | 0.31 | 0.07 | 0.868 | O 77% |
| 50 | 8.35 to 8.75 | 0.23 | 0.14 | 0.860 | O 68% |
| 51 | 8.59 to 8.90 | 0.33 | 0.07 | 0.852 | O 71% |
| 52 | 8.76 to 9.14 | 0.30 | 0.07 | 0.844 | O 71% |
| 53 | 9.02 to 9.28 | 0.37 | 0.04 | 0.839 | O 71% |
| 54 | 9.19 to 9.45 | 0.30 | 0.05 | 0.834 | O 72% |
| 55 | 9.37 to 9.89 | 0.29 | 0.07 | 0.825 | O 62% |
| 56 | 9.87 to 10.15 | 0.31 | 0.05 | 0.811 | O 63% |
| 57 | 10.21 to 10.72 | 0.38 | 0.04 | 0.798 | O 46% |
| 58 | 10.59 to 11.46 | 0.34 | 0.08 | 0.778 | O 53% |
| 59 | 11.05 to 11.78 | 0.14 | 0.09 | 0.766 | O 58% |
| 60 | 11.32 to 12.26 | 0.34 | 0.08 | 0.755 | O 50% |
| 61 | 12.33 to 12.74 | 0.12 | 0.02 | 0.725 | O 98% |
| 62 | 12.89 to 13.00 | 0.10 | 0.01 | 0.708 | O 98% |
| 63 | 13.16 to 13.25 | 0.14 | 0.01 | 0.699 | O 96% |
| 64 | 13.38 to 13.64 | 0.33 | 0.01 | 0.687 | O 88% |
| 65 | 13.72 to 13.86 | 0.19 | 0.03 | 0.677 | O 94% |
| 66 | 13.92 to 14.03 | 0.22 | 0.04 | 0.671 | O 93% |
| 67 | 14.02 to 14.17 | 0.33 | 0.02 | 0.666 | O 91% |
| 68 | 14.41 to 14.48 | 0.31 | 0.02 | 0.652 | O 96% |
| 69 | 14.48 to 14.66 | 0.32 | 0.01 | 0.649 | O 94% |
| 70 | 14.83 to 14.94 | 0.21 | 0.09 | 0.636 | O 89% |
| 71 | 14.94 to 15.04 | 0.22 | 0.08 | 0.633 | O 93% |
| 72 | 14.98 to 15.09 | 0.31 | 0.06 | 0.631 | O 89% |
| 73 | 15.70 to 15.77 | 0.08 | 0.01 | 0.605 | O 95% |
| 74 | 16.00 to 16.11 | −0.02 | 0.01 | 0.594 | O 72% |
| 75 | 17.25 to 17.41 | 0.06 | 0.05 | 0.547 | O 76% |
| 76 | 17.77 to 17.87 | 0.06 | 0.01 | 0.529 | O 77% |
| 77 | 17.89 to 17.99 | 0.06 | 0.01 | 0.525 | O 77% |
| 78 | 18.20 to 18.28 | 0.11 | 0.03 | 0.514 | O 76% |
| 79 | 18.30 to 18.41 | 0.10 | 0.04 | 0.511 | O 77% |
| 80 | 18.51 to 18.64 | 0.07 | 0.02 | 0.502 | O 75% |
| 81 | 18.68 to 18.81 | 0.07 | 0.01 | 0.496 | O 73% |
| 82 | 18.72 to 18.90 | 0.08 | 0.01 | 0.493 | O 72% |
| 83 | 18.96 to 19.07 | 0.12 | 0.01 | 0.488 | O 74% |
| 84 | 19.17 to 19.40 | 0.17 | 0.00 | 0.478 | O 68% |
| 85 | 19.51 to 19.61 | 0.18 | 0.02 | 0.468 | O 74% |
| 86 | 19.58 to 19.71 | 0.14 | 0.03 | 0.466 | O 74% |
| 87 | 19.79 to 19.87 | 0.11 | 0.05 | 0.459 | O 73% |
| 88 | 19.85 to 20.05 | 0.16 | 0.05 | 0.455 | O 75% |
| 89 | 20.02 to 20.16 | 0.10 | 0.04 | 0.450 | O 73% |
| 90 | 20.15 to 20.22 | 0.09 | 0.02 | 0.448 | O 75% |
| 91 | 20.35 to 20.43 | 0.24 | 0.02 | 0.441 | O 69% |
| 92 | 20.63 to 20.76 | 0.19 | 0.00 | 0.430 | O 68% |
| 93 | 24.15 to 25.90 | 0.24 | 0.04 | 0.310 | O 81% |
| 94 | 26.12 to 26.62 | 0.15 | 0.01 | 0.272 | O 76% |
| 95 | 28.01 to 29.15 | 0.32 | 0.03 | 0.219 | O 67% |
| 96 | 29.24 to 29.64 | 0.24 | 0.02 | 0.204 | O 64% |
| 97 | 29.77 to 30.53 | 0.22 | 0.03 | 0.190 | O 69% |
| 98 | 30.19 to 30.75 | 0.17 | 0.03 | 0.182 | O 79% |
| 99 | 30.71 to 30.91 | 0.12 | 0.08 | 0.179 | O 83% |
| 100 | 30.91 to 31.11 | 0.04 | 0.04 | 0.175 | O 88% |
| 101 | 31.12 to 31.35 | 0.01 | 0.03 | 0.172 | O 87% |
| 102 | 31.25 to 31.67 | 0.10 | 0.04 | 0.167 | O 82% |
| 103 | 31.54 to 31.81 | 0.11 | 0.03 | 0.164 | O 80% |
| 104 | 31.97 to 32.16 | 0.04 | 0.02 | 0.158 | O 79% |
| 105 | 32.15 to 32.54 | 0.10 | 0.03 | 0.152 | O 78% |
| 106 | 32.53 to 32.97 | 0.08 | 0.05 | 0.146 | O 66% |
| 107 | 32.78 to 33.33 | 0.18 | 0.08 | 0.141 | O 71% |
| 108 | 33.26 to 33.83 | 0.18 | 0.04 | 0.136 | O 63% |
| 109 | 33.46 to 34.02 | 0.21 | 0.03 | 0.132 | O 60% |
| 110 | 33.85 to 34.66 | 0.19 | 0.07 | 0.127 | O 60% |
| 111 | 34.09 to 35.04 | 0.12 | 0.04 | 0.120 | O 62% |
| 112 | 34.91 to 35.39 | 0.07 | 0.03 | 0.116 | O 70% |
| 113 | 35.13 to 35.75 | 0.09 | 0.03 | 0.112 | O 63% |
| 114 | 35.79 to 36.66 | 0.15 | 0.02 | 0.104 | O 61% |
| 115 | 36.05 to 37.46 | 0.09 | 0.01 | 0.098 | O 61% |
| 116 | 38.43 to 38.62 | −0.04 | 0.03 | 0.080 | O 57% |
| 117 | 38.67 to 39.51 | −0.04 | 0.01 | 0.077 | O 56% |
| 118 | 38.74 to 39.85 | −0.06 | 0.03 | 0.075 | O 57% |
| 119 | 40.08 to 40.36 | 0.03 | 0.01 | 0.067 | O 58% |
| 120 | 40.53 to 41.33 | 0.06 | 0.00 | 0.063 | O 57% |

#### Expansion to first order

Warming at a fixed cell builds up a thermal pressure, positive in compression, whose slope with temperature is Σ c·γᵢ/V over the modes, where c is a mode's heat capacity. Letting the cell yield turns that into α = S·Σ c·γ/V. At 300 K, Cv = 1.9416 k per atom and V = 13.772 Å³ per atom, so Cv/V = 1.9464 MPa/K.

| Direction | γ, weighted by heat capacity | Thermal pressure's slope (MPa/K) | α (10⁻⁶/K) |
| --- | --- | --- | --- |
| xx | 0.350 | 0.681 | 4.75 |
| yy | 0.266 | 0.518 | 5.46 |
| zz | 0.419 | 0.816 | 6.77 |
| yz | −0.036 | −0.070 | −3.02 |
| xz | −0.079 | −0.154 | 2.00 |
| xy | 0.303 | 0.590 | 47.31 |

The first three add up to a volume coefficient of 17.0×10⁻⁶/K, and the shears are engineering strains. The tensor's principal values are −18.7, 6.9, 28.8×10⁻⁶/K. Zero-point motion alone swells the static cell by 0.59% in volume. The heat capacity at constant pressure adds T·V·α·C·α, which is 0.0118 k per atom at 300 K.

| T (K) | γ = αBV/Cv | α along a (10⁻⁶/K) | along b | along c | α volume | Volume over the static one (%) | Cp (J/(K mol of atoms)) |
| --- | --- | --- | --- | --- | --- | --- | --- |
| 30 | −0.144 | −2.75 | −3.40 | 4.09 | −1.37 | 0.585 | 1.786 |
| 40 | −0.023 | −2.62 | −3.77 | 4.84 | −0.34 | 0.584 | 2.764 |
| 50 | 0.054 | −2.19 | −3.62 | 5.27 | 1.08 | 0.585 | 3.722 |
| 75 | 0.151 | −0.79 | −2.65 | 5.86 | 4.71 | 0.592 | 5.884 |
| 100 | 0.187 | 0.48 | −1.73 | 6.29 | 7.66 | 0.607 | 7.690 |
| 125 | 0.202 | 1.50 | −1.04 | 6.66 | 9.91 | 0.630 | 9.225 |
| 150 | 0.207 | 2.30 | −0.53 | 6.98 | 11.64 | 0.657 | 10.567 |
| 200 | 0.207 | 3.46 | 0.14 | 7.52 | 14.12 | 0.721 | 12.834 |
| 250 | 0.203 | 4.23 | 0.54 | 7.96 | 15.79 | 0.796 | 14.692 |
| 300 | 0.197 | 4.78 | 0.80 | 8.31 | 16.99 | 0.879 | 16.241 |
| 350 | 0.192 | 5.17 | 0.97 | 8.60 | 17.88 | 0.966 | 17.541 |
| 400 | 0.188 | 5.47 | 1.10 | 8.84 | 18.57 | 1.057 | 18.629 |
| 450 | 0.185 | 5.70 | 1.19 | 9.03 | 19.12 | 1.151 | 19.538 |
| 500 | 0.182 | 5.88 | 1.27 | 9.20 | 19.55 | 1.248 | 20.299 |
| 600 | 0.178 | 6.13 | 1.38 | 9.44 | 20.18 | 1.447 | 21.475 |
| 700 | 0.175 | 6.30 | 1.45 | 9.61 | 20.60 | 1.651 | 22.317 |
| 800 | 0.173 | 6.41 | 1.50 | 9.73 | 20.90 | 1.858 | 22.936 |
| 900 | 0.172 | 6.50 | 1.53 | 9.82 | 21.11 | 2.068 | 23.404 |
| 1000 | 0.171 | 6.56 | 1.56 | 9.88 | 21.27 | 2.280 | 23.766 |

Under 30 K the mesh is too coarse for the few modes that count.

#### The quasi-harmonic approximation over volume

At each of these volumes the cell's shape and the atoms were relaxed in the static potential, and the phonons were calculated again. Energies are in meV per atom, the static one being measured from the static minimum.

| Change (%) | Volume (Å³/atom) | Static energy | Static pressure (GPa) | Lowest mode (THz) | Mean (THz) | Phonons' free energy at 0 K | 300 K | 600 K | 900 K | In the fit |
| --- | --- | --- | --- | --- | --- | --- | --- | --- | --- | --- |
| −3.5 | 13.290 | 1.23 | 0.873 | 0.09i | 15.102 | 93.68 | 64.93 | −14.96 | −128.49 | yes |
| −2.0 | 13.497 | 0.39 | 0.453 | 0.17i | 15.059 | 93.42 | 64.30 | −16.10 | −130.16 | yes |
| −1.0 | 13.635 | 0.10 | 0.226 | 0.17i | 15.037 | 93.28 | 64.01 | −16.61 | −130.90 | yes |
| 0.0 | 13.772 | 0.00 | 0.000 | 0.28i | 15.019 | 93.17 | 63.86 | −16.86 | −131.26 | yes |
| 1.0 | 13.910 | 0.10 | −0.219 | 0.21i | 15.000 | 93.05 | 63.67 | −17.17 | −131.70 | yes |
| 2.0 | 14.048 | 0.35 | −0.380 | 0.23i | 14.986 | 92.96 | 63.55 | −17.36 | −131.98 | yes |
| 3.5 | 14.254 | 1.00 | −0.620 | 0.26i | 14.962 | 92.82 | 63.24 | −17.90 | −132.76 | yes |
| 5.0 | 14.461 | 1.93 | −0.802 | 0.27i | 14.945 | 92.71 | 63.01 | −18.30 | −133.34 | yes |
| 7.0 | 14.736 | 3.46 | −0.972 | 0.29i | 14.930 | 92.62 | 62.84 | −18.60 | −133.77 | yes |
| 9.5 | 15.081 | 4.49 | −0.722 | 0.23i | 14.969 | 92.86 | 63.11 | −18.21 | −133.23 | no |

Modes that are imaginary or under 0.1 THz are left out of the sums, and take their entropy with them. So the fit uses the longest run of volumes round the static one in which a real lowest mode keeps a third of its frequency, the share that is left out changes by under 0.05%, the cell relaxed, and the results lie on smooth curves.

The static energy is fitted by a third-order Birch–Murnaghan curve, which gives the calculated pressures within 0.03 GPa, and the phonons' free energy by a parabola, which misses it at 300 K by at most 0.102 meV per atom. Their sum F is least at the equilibrium volume. There B = V·∂²F/∂V², α = (∂s/∂V)/B with s the entropy, and Cp = Cv + T·V·B·α².

| T (K) | Volume (Å³/atom) | B (GPa) | α volume (10⁻⁶/K) | The same to first order | Cp (J/(K mol of atoms)) |
| --- | --- | --- | --- | --- | --- |
| 0 | 13.8561 | 21.2 | 0.0 | 0.0 | 0.000 |
| 50 | 13.8586 | 21.2 | 9.2 | 1.1 | 3.726 |
| 75 | 13.8626 | 21.2 | 13.8 | 4.7 | 5.885 |
| 100 | 13.8680 | 21.2 | 17.1 | 7.7 | 7.686 |
| 125 | 13.8745 | 21.2 | 19.4 | 9.9 | 9.215 |
| 150 | 13.8814 | 21.3 | 21.1 | 11.6 | 10.551 |
| 200 | 13.8969 | 21.3 | 23.2 | 14.1 | 12.807 |
| 250 | 13.9135 | 21.4 | 24.3 | 15.8 | 14.653 |
| 300 | 13.9305 | 21.5 | 24.9 | 17.0 | 16.190 |
| 350 | 13.9482 | 21.6 | 25.2 | 17.9 | 17.475 |
| 400 | 13.9656 | 21.8 | 25.2 | 18.6 | 18.549 |
| 450 | 13.9833 | 21.9 | 25.1 | 19.1 | 19.443 |
| 500 | 14.0007 | 22.1 | 24.8 | 19.5 | 20.188 |
| 600 | 14.0350 | 22.4 | 24.1 | 20.2 | 21.330 |
| 700 | 14.0683 | 22.7 | 23.2 | 20.6 | 22.137 |
| 800 | 14.1001 | 23.1 | 22.2 | 20.9 | 22.719 |
| 900 | 14.1308 | 23.6 | 21.2 | 21.1 | 23.149 |
| 1000 | 14.1601 | 24.0 | 20.1 | 21.3 | 23.472 |

#### Error bars

The first-order calculation was repeated with a supercell of 1320 atoms, a mesh of 10×4×4 and strains of ±1.0%. Its lowest mode is 0.17i THz. At 300 K the two runs give the following.

| Run | α along a (10⁻⁶/K) | along b | along c | α volume | γ = αBV/Cv | Static B (GPa) | Cp (J/(K mol of atoms)) | Entropy (J/(K mol of atoms)) |
| --- | --- | --- | --- | --- | --- | --- | --- | --- |
| Main | 4.78 | 0.80 | 8.31 | 16.99 | 0.20 | 22.61 | 16.24 | 18.97 |
| Repeated | 6.09 | 10.04 | 10.54 | 23.39 | 0.27 | 22.52 | 16.32 | 18.97 |

The fit over volume was repeated without an outer volume.

| Fit | B (GPa) | α volume (10⁻⁶/K) |
| --- | --- | --- |
| All volumes | 21.53 | 24.92 |
| Without the smallest | 20.76 | 21.90 |
| Without the largest | 22.21 | 23.42 |

The potential was tested against r²SCAN+rVV10 in a cell of 40 atoms of ordering F1-2, at rest and with every atom moved at random by about 0.06 Å along each axis, one way and then the opposite way. The part of the forces that changes sign is harmonic, and the part that keeps its sign is anharmonic.

| Part | DFT's rms force (eV/Å) | The potential's over DFT's, by least squares | Rms miss |
| --- | --- | --- | --- |
| Harmonic | 2.7248 | 1.02 | 3% |
| Anharmonic | 0.9705 | 1.01 | 2% |

Scaling each set of constants to match DFT gives a further row. The expansion goes as the cubic constants over the square of the harmonic ones, γ as their plain ratio, B as the harmonic ones, and the entropy as −1.5R times their logarithm.

| Value | Source | Arithmetic | Change |
| --- | --- | --- | --- |
| Volume expansion, first order (10⁻⁶/K) | supercell, mesh and strain | 23.39 − 16.99 | 6.40 |
| Volume expansion, first order (10⁻⁶/K) | the two theories | 24.92 − 16.99 | 7.93 |
| Volume expansion, first order (10⁻⁶/K) | the potential against DFT | 16.99 × (1.02²/1.01 − 1) | 0.51 |
| Volume expansion, quasi-harmonic over volume (10⁻⁶/K) | the two theories | 16.99 − 24.92 | −7.93 |
| Volume expansion, quasi-harmonic over volume (10⁻⁶/K) | the fit's range | 21.90 − 24.92 | −3.02 |
| Volume expansion, quasi-harmonic over volume (10⁻⁶/K) | the potential against DFT | 24.92 × (1.02²/1.01 − 1) | 0.75 |
| Grüneisen parameter, αBV/Cv | supercell, mesh and strain | 0.27 − 0.20 | 0.07 |
| Grüneisen parameter, αBV/Cv | the two theories | 7.93 × 0.0116, which is BV/Cv in 10⁶ K | 0.09 |
| Grüneisen parameter, αBV/Cv | the potential against DFT | 0.20 × (1.02/1.01 − 1) | 0.00 |
| Cp (J/(K mol of atoms)) | supercell, mesh and strain | 16.32 − 16.24 | 0.08 |
| Cp (J/(K mol of atoms)) | the expansion's bar | 2 × 10.20/54.34 × 0.10, which is Cp − Cv; 54.34 is the sum of the principal expansions without their signs | 0.04 |
| Vibrational entropy (J/(K mol of atoms)) | supercell, mesh and strain | 18.97 − 18.97 | 0.00 |
| Vibrational entropy (J/(K mol of atoms)) | the potential against DFT | 1.5R × ln 1.02 | 0.25 |
| Static bulk modulus (GPa) | supercell, mesh and strain | 22.52 − 22.61 | −0.09 |
| Static bulk modulus (GPa) | the potential against DFT | 22.61 × (1/1.02 − 1) | −0.44 |
| Bulk modulus, quasi-harmonic over volume (GPa) | the fit's range | 20.76 − 21.53 | −0.77 |
| Bulk modulus, quasi-harmonic over volume (GPa) | the potential against DFT | 21.53 × (1/1.02 − 1) | −0.42 |

A value's bar is the root of the sum of the squares of its changes, and at least one in the last place that is printed.

### The polymorph's values

| At 300 K | Value | Error bar | The bar covers | Spread among orderings |
| --- | --- | --- | --- | --- |
| Volume expansion, first order (10⁻⁶/K) | 30.2 | ±11.4 | supercell, mesh and strain; the two theories; the potential against DFT | 11.0 |
| Volume expansion, quasi-harmonic over volume (10⁻⁶/K) | 26.2 | ±11.4 | the two theories; the fit's range; the potential against DFT | 1.1 |
| Grüneisen parameter, αBV/Cv | 0.41 | ±0.15 | supercell, mesh and strain; the two theories; the potential against DFT | 0.18 |
| Cp (J/(K mol of atoms)) | 16.26 | ±0.08 | supercell, mesh and strain; the expansion's bar | 0.01 |
| Vibrational entropy (J/(K mol of atoms)) | 19.05 | ±0.25 | supercell, mesh and strain; the potential against DFT | 0.07 |
| Static bulk modulus (GPa) | 25.6 | ±0.5 | supercell, mesh and strain; the potential against DFT | 2.5 |
| Bulk modulus, quasi-harmonic over volume (GPa) | 25.4 | ±1.6 | the fit's range; the potential against DFT | 3.2 |
| Cp (J/(g K)) | 0.578 | ±0.003 | supercell, mesh and strain; the expansion's bar | 0.000 |
| Debye temperature of the hot limit, from the mean square frequency (K) | 1177 | not calculated | nothing | 0 |

The linear expansion of ordering F1-1 at 300 K, to first order and in 10⁻⁶/K, is:

| Run | Along a | Along b | Along c | Least principal value | Middle | Greatest |
| --- | --- | --- | --- | --- | --- | --- |
| Main | 11.0 | 23.3 | 2.6 | 1.4 | 10.0 | 28.0 |
| Repeated with other settings | 10.9 | 22.0 | 5.7 | 4.1 | 11.3 | 23.6 |

As a test, six supercells were drawn from the harmonic phonons' own distribution of displacements, with zero-point motion. This is the rms force that the harmonic constants miss in them, as a share of the whole, at the first of 100, 300 and 600 K where it passes 40%. The test's supercell is smaller than the phonons', and has harmonic constants of its own. A large share need not shift an element's mean frequency much.

| T (K) | All atoms of ordering F1-1 | O | S | Ti | Sn |
| --- | --- | --- | --- | --- | --- |
| 300 | 42% | 46% | 38% | 22% | 28% |

| T (K) | All atoms of ordering F1-2 | O | S | Ti | Sn |
| --- | --- | --- | --- | --- | --- |
| 300 | 40% | 44% | 36% | 24% | 25% |
| 600 | 54% | 60% | 47% | 29% | 50% |

Each error bar is the weighted mean of the orderings' own. No bar covers anharmonicity beyond the quasi-harmonic level or the functional's error. The test against DFT enters only as overall ratios of the forces in a fixed cell, and strains nothing, so the potential's error can be far over these bars, most of all in the bulk modulus. Even at 100 K the two routes give 7.7 and 17.1 × 10⁻⁶/K for ordering F1-2, so their difference may be partly numerical. With the force constants interpolated between the supercell's own wave vectors, ordering F1-1 has imaginary modes down to 0.23i THz, which are left out of any sum that meets them. At q = (−1/30, 1/10, −1/15) in the conventional cell's reciprocal axes, interpolation gives 0.23i THz, and a supercell that holds that wave vector gives 0.26 THz. So that mode is an artefact of the interpolation. With the force constants interpolated between the supercell's own wave vectors, ordering F1-2 has imaginary modes down to 0.30i THz, which are left out of any sum that meets them. At q = (−1/19, 2/19, −2/19) in the conventional cell's reciprocal axes, interpolation gives 0.30i THz, and a supercell that holds that wave vector gives 0.30 THz. So that mode is an artefact of the interpolation. False softness tends to overstate the atoms' thermal motion, and makes other values that hang on the lowest modes less sure. In ordering F1-1 42% of the rms force at 300 K isn't harmonic, so its values at that temperature and above are rough. In ordering F1-2 54% of the rms force at 600 K isn't harmonic, so its values at that temperature and above are rough. For O in ordering F1-2 44% of the rms force isn't harmonic at 300 K, so that element's motion is rough from there. No separate long-range electric term is added to the phonons, so the splitting of longitudinal from transverse optical modes is missing at Γ and rough near it. Values above room temperature assume that the phase survives.

The route over volume fits a parabola to the phonons' free energy and entropy. On the same volumes, other polynomials give:

| T (K) | Fit | Volume expansion (10⁻⁶/K) | Bulk modulus (GPa) |
| --- | --- | --- | --- |
| 900 | Parabola, as above | 18.9 | 29.9 |
| 900 | Cubic | 14.6 | 39.1 |
| 900 | Quartic | 28.0 | 35.0 |



The quasi-harmonic bulk modulus rises on warming here, which is suspect. The scan over volume keeps the shape of least static energy at each volume, and not that of least free energy. In another structure, where that was tested by freeing all six strains, it had left the expansion above 300 K too low. So the quasi-harmonic values are rough, most of all when hot.

## Thermal conductivity of the lattice of polymorph F1

The phonons here are calculated in the learned interatomic potential that was used for the structure search.

Phonons carry heat in two ways. Each mode travels as a particle until it is scattered, which gives κ = Σ c·v·v·τ/V from its heat capacity c, group velocity v and lifetime τ. Where branches lie closer together than their widths, heat also passes between them like a wave. That second part, the coherence, comes from the terms of the Green–Kubo formula that join two different branches at one wave vector, each weighted by a Lorentzian of their difference in frequency with the sum of their widths. It is negligible in simple crystals, but its share grows with temperature, and it can dominate in large or soft cells. Both need the modes' widths, and so the cubic part of the energy.

Polymorph F1 is an ensemble of orderings. The values are for ordering F1-1 (P1, 40 atoms) and ordering F1-2 (P1, 40 atoms), which stand for 59% and 41% of its weight at 300 K, each for itself and for any uncalculated orderings that are assigned to it. Its values are their averages with those weights, scaled to add up to one, at every temperature, and a spread is their weighted standard deviation. Each is a periodic ordering, so disorder within a crystal isn't included.

### Ordering F1-1

The structure (40 atoms in the primitive cell) is at rest in the potential, and its harmonic constants come from a supercell of 2920 atoms.

#### How anharmonic it is

Six supercells were drawn at each temperature from the harmonic phonons' own distribution of displacements, with zero-point motion and without modes under 0.3 THz. The measure is the rms of the force that the harmonic constants miss, over the rms of the whole force. The test's supercell is smaller than the phonons', and has harmonic constants of its own. Perturbation theory is taken here to be rough where that passes 0.4.

| T (K) | All atoms | O | S | Ti | Sn |
| --- | --- | --- | --- | --- | --- |
| 100 | 0.275 | 0.292 | 0.261 | 0.185 | 0.201 |
| 300 | 0.416 | 0.455 | 0.380 | 0.221 | 0.276 |
| 600 | 0.554 | 0.603 | 0.502 | 0.305 | 0.418 |

#### Third-order force constants

Each atom of the primitive cell was moved by ±0.03 Å along each axis, together with each atom within 5.32 Å of it, in a supercell of 160 atoms. That took 69,696 supercells. From the force F on a third atom, Φ = −[F(+,+) − F(+,−) − F(−,+) + F(−,−)]/(4h²), where h is the step. The constants were kept for the 46,234 ordered sets of three atoms, the first in the primitive cell, that all lie within that range of one another. They should not depend on the order of the three, and averaging over the orders changed them by 0.20%. They should also sum to zero over any one atom, since moving the whole crystal costs nothing. The cut-off breaks that rule slightly, and restoring it changed them by 0.53%.

#### Widths

A mode decays into two others, or merges with one, at a rate given by the golden rule, and its width is that rate over 2π. The sum runs over a mesh of 96 wave vectors, of which 50 are distinct, with tetrahedra for the conservation of energy. Natural isotopes add a width that doesn't depend on temperature. Widths here are full widths in THz, and a lifetime is τ = 1/(2π × width). These are the optical modes at Γ. The rule fails for a mode that is wider than its frequency, and overstates the isotopes' width in a flat branch. No separate long-range electric term is added to the phonons, so the splitting of longitudinal from transverse optical modes is missing at Γ and rough near it.

| Mode | THz | Width at 100 K | 300 K | 600 K | From isotopes | Lifetime at 300 K (ps) |
| --- | --- | --- | --- | --- | --- | --- |
| 4 | 1.11 | 0.0955 | 0.3047 | 0.6138 | 0.0001 | 0.522 |
| 5 | 1.38 | 0.0185 | 0.0632 | 0.1285 | 0.0002 | 2.51 |
| 6 | 1.48 | 0.0336 | 0.1136 | 0.2309 | 0.0001 | 1.40 |
| 7 | 1.53 | 0.0556 | 0.1793 | 0.3620 | 0.0002 | 0.886 |
| 8 | 1.57 | 0.0292 | 0.0974 | 0.1973 | 0.0002 | 1.63 |
| 9 | 1.64 | 0.0532 | 0.1739 | 0.3516 | 0.0002 | 0.914 |
| 10 | 1.88 | 0.0470 | 0.1502 | 0.3026 | 0.0003 | 1.06 |
| 11 | 2.10 | 0.1054 | 0.3264 | 0.6555 | 0.0006 | 0.487 |
| 12 | 2.25 | 0.0428 | 0.1403 | 0.2840 | 0.0004 | 1.13 |
| 13 | 2.32 | 0.1778 | 0.5355 | 1.0725 | 0.0003 | 0.297 |
| 14 | 2.48 | 0.0343 | 0.1186 | 0.2417 | 0.0008 | 1.33 |
| 15 | 2.60 | 0.0376 | 0.1321 | 0.2708 | 0.0001 | 1.20 |
| 16 | 2.80 | 0.0611 | 0.2028 | 0.4115 | 0.0003 | 0.784 |
| 17 | 3.06 | 0.1276 | 0.3895 | 0.7819 | 0.0005 | 0.408 |
| 18 | 3.10 | 0.1073 | 0.3377 | 0.6802 | 0.0008 | 0.470 |
| 19 | 3.29 | 0.0945 | 0.2955 | 0.5947 | 0.0015 | 0.536 |
| 20 | 3.38 | 0.0741 | 0.2497 | 0.5073 | 0.0003 | 0.637 |
| 21 | 3.44 | 0.0814 | 0.2697 | 0.5473 | 0.0002 | 0.590 |
| 22 | 3.93 | 0.0639 | 0.2238 | 0.4579 | 0.0003 | 0.710 |
| 23 | 4.10 | 0.0737 | 0.2447 | 0.4974 | 0.0002 | 0.650 |
| 24 | 4.21 | 0.0450 | 0.1641 | 0.3380 | 0.0024 | 0.956 |
| 25 | 4.30 | 0.0710 | 0.2336 | 0.4754 | 0.0003 | 0.680 |
| 26 | 4.42 | 0.0682 | 0.2287 | 0.4661 | 0.0002 | 0.695 |
| 27 | 4.46 | 0.0521 | 0.1771 | 0.3618 | 0.0004 | 0.896 |
| 28 | 4.66 | 0.1351 | 0.4098 | 0.8242 | 0.0018 | 0.387 |
| 29 | 4.68 | 0.0550 | 0.1816 | 0.3709 | 0.0010 | 0.871 |
| 30 | 4.79 | 0.0751 | 0.2394 | 0.4855 | 0.0006 | 0.663 |
| 31 | 4.98 | 0.0473 | 0.1657 | 0.3422 | 0.0008 | 0.956 |
| 32 | 5.00 | 0.1448 | 0.4145 | 0.8283 | 0.0018 | 0.382 |
| 33 | 5.26 | 0.0563 | 0.1975 | 0.4095 | 0.0032 | 0.793 |
| 34 | 5.40 | 0.0558 | 0.1798 | 0.3659 | 0.0002 | 0.884 |
| 35 | 5.50 | 0.0919 | 0.2935 | 0.5953 | 0.0002 | 0.542 |
| 36 | 5.60 | 0.0823 | 0.2552 | 0.5160 | 0.0010 | 0.621 |
| 37 | 5.98 | 0.0515 | 0.1747 | 0.3646 | 0.0003 | 0.910 |
| 38 | 6.14 | 0.0632 | 0.1990 | 0.4051 | 0.0006 | 0.798 |
| 39 | 6.24 | 0.0699 | 0.2121 | 0.4296 | 0.0025 | 0.742 |
| 40 | 6.45 | 0.0705 | 0.2137 | 0.4329 | 0.0004 | 0.744 |
| 41 | 6.59 | 0.0795 | 0.2461 | 0.5006 | 0.0004 | 0.646 |
| 42 | 6.84 | 0.0959 | 0.2774 | 0.5570 | 0.0007 | 0.572 |
| 43 | 7.12 | 0.0852 | 0.2595 | 0.5326 | 0.0030 | 0.606 |
| 44 | 7.24 | 0.0763 | 0.2489 | 0.5090 | 0.0013 | 0.636 |
| 45 | 7.36 | 0.0732 | 0.2170 | 0.4374 | 0.0022 | 0.726 |
| 46 | 7.66 | 0.1071 | 0.3097 | 0.6259 | 0.0004 | 0.513 |
| 47 | 7.76 | 0.0697 | 0.2059 | 0.4166 | 0.0002 | 0.772 |
| 48 | 8.17 | 0.1162 | 0.3172 | 0.6348 | 0.0005 | 0.501 |
| 49 | 8.45 | 0.1134 | 0.3202 | 0.6460 | 0.0008 | 0.496 |
| 50 | 8.57 | 0.0719 | 0.2281 | 0.4740 | 0.0012 | 0.694 |
| 51 | 8.82 | 0.0827 | 0.2641 | 0.5474 | 0.0032 | 0.595 |
| 52 | 8.89 | 0.0819 | 0.2399 | 0.4901 | 0.0000 | 0.664 |
| 53 | 9.09 | 0.0610 | 0.1929 | 0.4076 | 0.0005 | 0.823 |
| 54 | 9.28 | 0.0883 | 0.2399 | 0.4845 | 0.0010 | 0.661 |
| 55 | 9.71 | 0.0867 | 0.2480 | 0.5229 | 0.0044 | 0.631 |
| 56 | 9.83 | 0.0860 | 0.2943 | 0.6452 | 0.0021 | 0.537 |
| 57 | 10.31 | 0.1189 | 0.3097 | 0.6268 | 0.0034 | 0.508 |
| 58 | 10.50 | 0.1067 | 0.2826 | 0.5761 | 0.0041 | 0.555 |
| 59 | 11.34 | 0.1786 | 0.4216 | 0.8311 | 0.0041 | 0.374 |
| 60 | 12.43 | 0.0976 | 0.2571 | 0.5299 | 0.0080 | 0.600 |
| 61 | 12.79 | 0.0576 | 0.1537 | 0.3098 | 0.0016 | 1.02 |
| 62 | 12.90 | 0.0481 | 0.1351 | 0.2782 | 0.0057 | 1.13 |
| 63 | 13.04 | 0.0555 | 0.1354 | 0.2687 | 0.0206 | 1.02 |
| 64 | 13.36 | 0.0993 | 0.2362 | 0.4667 | 0.0001 | 0.674 |
| 65 | 13.58 | 0.0708 | 0.1888 | 0.3849 | 0.0009 | 0.839 |
| 66 | 13.92 | 0.0484 | 0.1124 | 0.2225 | 0.0291 | 1.12 |
| 67 | 14.23 | 0.0428 | 0.1326 | 0.2772 | 0.0223 | 1.03 |
| 68 | 14.61 | 0.0742 | 0.1838 | 0.3719 | 0.0021 | 0.856 |
| 69 | 14.63 | 0.0647 | 0.1516 | 0.3004 | 0.0000 | 1.05 |
| 70 | 14.83 | 0.0631 | 0.1538 | 0.3082 | 0.0402 | 0.820 |
| 71 | 14.93 | 0.0690 | 0.1726 | 0.3480 | 0.0007 | 0.918 |
| 72 | 15.02 | 0.1383 | 0.2779 | 0.5355 | 0.0109 | 0.551 |
| 73 | 15.72 | 0.0883 | 0.1989 | 0.3929 | 0.0308 | 0.693 |
| 74 | 15.95 | 0.0077 | 0.0200 | 0.0396 | 0.1295 | 1.06 |
| 75 | 17.57 | 0.0407 | 0.0887 | 0.1720 | 0.0003 | 1.79 |
| 76 | 17.71 | 0.0270 | 0.0602 | 0.1209 | 0.0577 | 1.35 |
| 77 | 17.93 | 0.0562 | 0.1258 | 0.2449 | 0.0278 | 1.04 |
| 78 | 18.04 | 0.0520 | 0.1147 | 0.2226 | 0.0000 | 1.39 |
| 79 | 18.21 | 0.0357 | 0.0768 | 0.1485 | 0.0252 | 1.56 |
| 80 | 18.23 | 0.0369 | 0.0808 | 0.1571 | 0.0307 | 1.43 |
| 81 | 18.68 | 0.0529 | 0.1029 | 0.1940 | 0.0219 | 1.28 |
| 82 | 18.70 | 0.0691 | 0.1284 | 0.2410 | 0.0151 | 1.11 |
| 83 | 18.81 | 0.0738 | 0.1405 | 0.2657 | 0.0165 | 1.01 |
| 84 | 19.02 | 0.0557 | 0.1038 | 0.1971 | 0.1381 | 0.658 |
| 85 | 19.37 | 0.1544 | 0.3070 | 0.5821 | 0.0303 | 0.472 |
| 86 | 19.60 | 0.1122 | 0.1950 | 0.3595 | 0.1005 | 0.539 |
| 87 | 19.70 | 0.1092 | 0.2512 | 0.5170 | 0.0146 | 0.599 |
| 88 | 19.97 | 0.1115 | 0.2080 | 0.4004 | 0.0106 | 0.728 |
| 89 | 20.18 | 0.0601 | 0.1207 | 0.2380 | 0.0323 | 1.04 |
| 90 | 20.44 | 0.1170 | 0.2312 | 0.4480 | 0.0149 | 0.647 |
| 91 | 20.57 | 0.1094 | 0.2125 | 0.4038 | 0.0570 | 0.591 |
| 92 | 20.69 | 0.1180 | 0.2400 | 0.4600 | 0.0000 | 0.663 |
| 93 | 24.41 | 0.1579 | 0.2434 | 0.4344 | 0.0000 | 0.654 |
| 94 | 26.75 | 0.0263 | 0.0603 | 0.1222 | 0.0625 | 1.30 |
| 95 | 28.98 | 0.1163 | 0.2372 | 0.4576 | 0.0000 | 0.671 |
| 96 | 29.20 | 0.1179 | 0.2833 | 0.5715 | 0.0018 | 0.558 |
| 97 | 29.72 | 0.1811 | 0.2864 | 0.5068 | 0.0106 | 0.536 |
| 98 | 30.22 | 0.1135 | 0.2869 | 0.5971 | 0.0028 | 0.549 |
| 99 | 30.46 | 0.0580 | 0.1750 | 0.3676 | 0.0157 | 0.835 |
| 100 | 30.78 | 0.0604 | 0.1395 | 0.2744 | 0.0146 | 1.03 |
| 101 | 30.96 | 0.0446 | 0.1232 | 0.2548 | 0.0520 | 0.909 |
| 102 | 31.37 | 0.0421 | 0.0904 | 0.1740 | 0.0621 | 1.04 |
| 103 | 31.72 | 0.0464 | 0.1028 | 0.1995 | 0.0868 | 0.839 |
| 104 | 31.88 | 0.0780 | 0.1943 | 0.3922 | 0.0000 | 0.819 |
| 105 | 32.13 | 0.0494 | 0.1408 | 0.2896 | 0.0000 | 1.13 |
| 106 | 32.27 | 0.0551 | 0.1623 | 0.3343 | 0.0222 | 0.862 |
| 107 | 32.73 | 0.0984 | 0.2177 | 0.4158 | 0.0000 | 0.731 |
| 108 | 33.28 | 0.0907 | 0.2296 | 0.4507 | 0.0164 | 0.647 |
| 109 | 33.81 | 0.0668 | 0.1637 | 0.3188 | 0.0250 | 0.843 |
| 110 | 34.12 | 0.1419 | 0.2818 | 0.5187 | 0.0290 | 0.512 |
| 111 | 34.88 | 0.0751 | 0.2086 | 0.4154 | 0.0189 | 0.700 |
| 112 | 35.08 | 0.1241 | 0.3723 | 0.7516 | 0.0941 | 0.341 |
| 113 | 35.26 | 0.2160 | 0.4541 | 0.8467 | 0.0148 | 0.339 |
| 114 | 35.76 | 0.2012 | 0.4129 | 0.7643 | 0.0031 | 0.383 |
| 115 | 36.70 | 0.1271 | 0.2599 | 0.4828 | 0.0154 | 0.578 |
| 116 | 37.78 | 0.2522 | 0.4806 | 0.8621 | 0.1148 | 0.267 |
| 117 | 38.50 | 0.0761 | 0.1321 | 0.2311 | 0.0860 | 0.730 |
| 118 | 39.80 | 0.0752 | 0.1228 | 0.2087 | 0.0881 | 0.755 |
| 119 | 40.25 | 0.0559 | 0.0833 | 0.1368 | 0.1563 | 0.664 |
| 120 | 40.78 | 0.0810 | 0.1254 | 0.2087 | 0.0733 | 0.801 |

Over the whole mesh at 300 K, with the branches numbered by frequency and the means weighted by heat capacity:

| Branch | Mean THz | Heat capacity (kJ/(m³ K)) | Mean speed (km/s) | Mean width (THz) | Particle conductivity (mW/(m K)) |
| --- | --- | --- | --- | --- | --- |
| 1 | 0.84 | 24.8 | 0.812 | 0.2351 | 20.5 |
| 2 | 1.10 | 24.7 | 1.036 | 0.1431 | 25.8 |
| 3 | 1.29 | 24.7 | 0.801 | 0.1383 | 21.4 |
| 4 | 1.43 | 25.0 | 0.697 | 0.1505 | 7.7 |
| 5 | 1.58 | 24.9 | 0.570 | 0.1932 | 4.9 |
| 6 | 1.71 | 24.9 | 0.615 | 0.1868 | 6.6 |
| 7 | 1.81 | 24.9 | 0.551 | 0.1922 | 2.9 |
| 8 | 1.91 | 24.9 | 0.559 | 0.1910 | 3.2 |
| 9 | 2.01 | 24.9 | 0.628 | 0.1688 | 4.9 |
| 10 | 2.12 | 24.8 | 0.629 | 0.2029 | 4.9 |
| 11 | 2.24 | 24.8 | 0.539 | 0.2127 | 2.5 |
| 12 | 2.40 | 24.8 | 0.593 | 0.1843 | 4.0 |
| 13 | 2.52 | 24.7 | 0.514 | 0.2039 | 2.8 |
| 14 | 2.65 | 24.7 | 0.575 | 0.1979 | 3.0 |
| 15 | 2.81 | 24.7 | 0.567 | 0.2888 | 3.1 |
| 16 | 2.98 | 24.6 | 0.443 | 0.2661 | 1.3 |
| 17 | 3.08 | 24.6 | 0.341 | 0.3651 | 0.6 |
| 18 | 3.22 | 24.5 | 0.510 | 0.2789 | 1.9 |
| 19 | 3.38 | 24.5 | 0.430 | 0.2242 | 1.7 |
| 20 | 3.62 | 24.4 | 0.558 | 0.2291 | 2.0 |
| 21 | 3.76 | 24.3 | 0.582 | 0.1986 | 3.4 |
| 22 | 3.98 | 24.2 | 0.398 | 0.1819 | 1.5 |
| 23 | 4.14 | 24.2 | 0.416 | 0.1881 | 1.5 |
| 24 | 4.26 | 24.1 | 0.419 | 0.2341 | 1.3 |
| 25 | 4.38 | 24.1 | 0.443 | 0.2125 | 1.5 |
| 26 | 4.51 | 24.0 | 0.348 | 0.2130 | 0.9 |
| 27 | 4.61 | 24.0 | 0.337 | 0.2182 | 0.9 |
| 28 | 4.70 | 23.9 | 0.298 | 0.2440 | 0.6 |
| 29 | 4.81 | 23.9 | 0.314 | 0.2537 | 0.7 |
| 30 | 4.95 | 23.8 | 0.434 | 0.2179 | 1.5 |
| 31 | 5.06 | 23.7 | 0.307 | 0.2602 | 0.7 |
| 32 | 5.17 | 23.7 | 0.308 | 0.2370 | 0.8 |
| 33 | 5.34 | 23.6 | 0.394 | 0.2043 | 1.5 |
| 34 | 5.51 | 23.5 | 0.392 | 0.2094 | 1.1 |
| 35 | 5.64 | 23.4 | 0.284 | 0.2208 | 0.6 |
| 36 | 5.77 | 23.4 | 0.363 | 0.1957 | 1.1 |
| 37 | 5.91 | 23.3 | 0.430 | 0.1859 | 1.6 |
| 38 | 6.09 | 23.2 | 0.297 | 0.2153 | 0.7 |
| 39 | 6.24 | 23.1 | 0.246 | 0.2621 | 0.4 |
| 40 | 6.47 | 23.0 | 0.255 | 0.2832 | 0.4 |
| 41 | 6.70 | 22.8 | 0.376 | 0.2375 | 1.0 |
| 42 | 6.90 | 22.7 | 0.400 | 0.2286 | 1.1 |
| 43 | 7.13 | 22.5 | 0.255 | 0.2330 | 0.4 |
| 44 | 7.27 | 22.4 | 0.317 | 0.2319 | 0.7 |
| 45 | 7.38 | 22.4 | 0.313 | 0.2261 | 0.7 |
| 46 | 7.57 | 22.2 | 0.348 | 0.2479 | 0.7 |
| 47 | 7.83 | 22.0 | 0.278 | 0.2633 | 0.4 |
| 48 | 8.04 | 21.9 | 0.390 | 0.2627 | 0.8 |
| 49 | 8.29 | 21.7 | 0.529 | 0.2690 | 1.5 |
| 50 | 8.55 | 21.5 | 0.460 | 0.2481 | 1.3 |
| 51 | 8.76 | 21.3 | 0.276 | 0.2467 | 0.5 |
| 52 | 8.98 | 21.2 | 0.429 | 0.2096 | 1.2 |
| 53 | 9.17 | 21.0 | 0.288 | 0.2228 | 0.5 |
| 54 | 9.41 | 20.8 | 0.786 | 0.2447 | 5.0 |
| 55 | 9.71 | 20.6 | 0.422 | 0.2775 | 0.9 |
| 56 | 9.99 | 20.4 | 0.729 | 0.2618 | 3.2 |
| 57 | 10.34 | 20.1 | 0.516 | 0.2882 | 1.4 |
| 58 | 10.64 | 19.8 | 1.432 | 0.2958 | 15.9 |
| 59 | 11.31 | 19.2 | 0.752 | 0.3773 | 2.4 |
| 60 | 12.04 | 18.6 | 1.198 | 0.2538 | 11.5 |
| 61 | 12.70 | 18.0 | 0.299 | 0.1002 | 1.1 |
| 62 | 12.91 | 17.8 | 0.118 | 0.1754 | 0.2 |
| 63 | 13.08 | 17.6 | 0.188 | 0.1778 | 0.2 |
| 64 | 13.56 | 17.2 | 0.319 | 0.2129 | 0.7 |
| 65 | 13.70 | 17.1 | 0.191 | 0.1911 | 0.2 |
| 66 | 13.91 | 16.9 | 0.078 | 0.1705 | 0.0 |
| 67 | 14.18 | 16.6 | 0.184 | 0.1438 | 0.2 |
| 68 | 14.51 | 16.3 | 0.158 | 0.2139 | 0.1 |
| 69 | 14.70 | 16.1 | 0.166 | 0.1676 | 0.2 |
| 70 | 14.81 | 16.0 | 0.149 | 0.1855 | 0.1 |
| 71 | 15.00 | 15.9 | 0.188 | 0.2166 | 0.2 |
| 72 | 15.08 | 15.8 | 0.137 | 0.2582 | 0.1 |
| 73 | 15.75 | 15.2 | 0.086 | 0.2696 | 0.0 |
| 74 | 15.95 | 15.0 | 0.083 | 0.1761 | 0.1 |
| 75 | 17.64 | 13.4 | 0.121 | 0.1758 | 0.1 |
| 76 | 17.76 | 13.3 | 0.145 | 0.1299 | 0.1 |
| 77 | 17.95 | 13.2 | 0.082 | 0.2405 | 0.0 |
| 78 | 18.11 | 13.0 | 0.093 | 0.1738 | 0.1 |
| 79 | 18.24 | 12.9 | 0.097 | 0.1387 | 0.1 |
| 80 | 18.28 | 12.9 | 0.115 | 0.1788 | 0.1 |
| 81 | 18.73 | 12.5 | 0.151 | 0.1236 | 0.2 |
| 82 | 18.79 | 12.4 | 0.153 | 0.1628 | 0.1 |
| 83 | 18.87 | 12.3 | 0.130 | 0.1662 | 0.1 |
| 84 | 19.02 | 12.2 | 0.090 | 0.2175 | 0.0 |
| 85 | 19.38 | 11.9 | 0.288 | 0.2827 | 0.2 |
| 86 | 19.65 | 11.7 | 0.233 | 0.2636 | 0.2 |
| 87 | 19.75 | 11.6 | 0.147 | 0.2944 | 0.1 |
| 88 | 20.01 | 11.4 | 0.170 | 0.2778 | 0.1 |
| 89 | 20.21 | 11.2 | 0.176 | 0.1784 | 0.1 |
| 90 | 20.36 | 11.1 | 0.231 | 0.2025 | 0.2 |
| 91 | 20.56 | 10.9 | 0.112 | 0.2959 | 0.0 |
| 92 | 20.75 | 10.8 | 0.122 | 0.3240 | 0.0 |
| 93 | 24.56 | 7.9 | 0.339 | 0.3942 | 0.2 |
| 94 | 26.64 | 6.6 | 0.491 | 0.1613 | 0.8 |
| 95 | 29.13 | 5.3 | 0.274 | 0.5153 | 0.1 |
| 96 | 29.58 | 5.0 | 0.563 | 0.3391 | 0.4 |
| 97 | 30.10 | 4.8 | 0.612 | 0.2868 | 0.4 |
| 98 | 30.47 | 4.6 | 0.375 | 0.2852 | 0.2 |
| 99 | 30.70 | 4.5 | 0.374 | 0.2158 | 0.2 |
| 100 | 30.95 | 4.4 | 0.339 | 0.2043 | 0.2 |
| 101 | 31.32 | 4.3 | 0.533 | 0.1590 | 0.6 |
| 102 | 31.46 | 4.2 | 0.306 | 0.1675 | 0.2 |
| 103 | 31.73 | 4.1 | 0.220 | 0.1685 | 0.1 |
| 104 | 31.95 | 4.0 | 0.240 | 0.2822 | 0.1 |
| 105 | 32.19 | 3.9 | 0.259 | 0.2182 | 0.1 |
| 106 | 32.36 | 3.8 | 0.421 | 0.1958 | 0.3 |
| 107 | 33.11 | 3.6 | 0.538 | 0.2716 | 0.3 |
| 108 | 33.64 | 3.4 | 0.687 | 0.3622 | 0.5 |
| 109 | 34.07 | 3.2 | 0.705 | 0.3083 | 0.4 |
| 110 | 34.65 | 3.0 | 1.004 | 0.2557 | 0.9 |
| 111 | 34.98 | 2.9 | 0.354 | 0.4307 | 0.2 |
| 112 | 35.16 | 2.9 | 0.705 | 0.3062 | 0.4 |
| 113 | 35.53 | 2.8 | 0.928 | 0.4338 | 0.5 |
| 114 | 36.07 | 2.6 | 0.848 | 0.3692 | 0.4 |
| 115 | 36.78 | 2.4 | 1.362 | 0.4914 | 0.7 |
| 116 | 37.71 | 2.2 | 0.480 | 0.6806 | 0.1 |
| 117 | 38.64 | 2.0 | 1.154 | 0.2331 | 1.0 |
| 118 | 39.71 | 1.8 | 0.531 | 0.3584 | 0.2 |
| 119 | 40.21 | 1.7 | 0.298 | 0.3334 | 0.0 |
| 120 | 40.66 | 1.6 | 0.680 | 0.2617 | 0.3 |

The heat capacity comes to 1.95 MJ/(m³ K), and the last column to 0.214 W/(m K). The mean mode moves at 0.42 km/s and has a width of 0.23 THz, against a mean spacing between branches of 41.23/120 = 0.34 THz. Weighted by the particle conductivity, the median speed is 1.23 km/s, the median lifetime 0.95 ps and the median mean free path 1.4 nm.

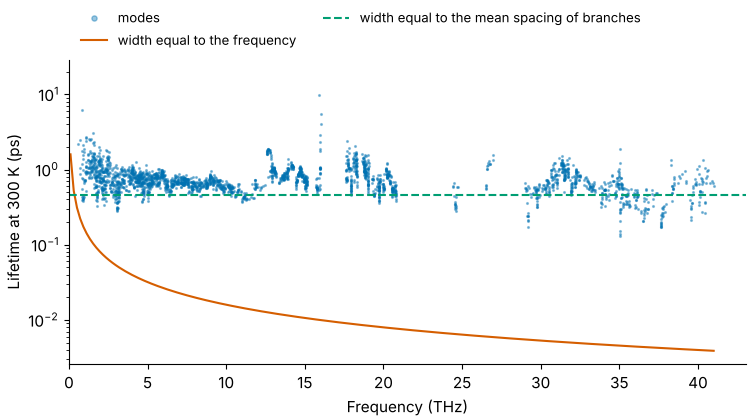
The lifetimes at 300 K of 2,500 modes of ordering F1-1, picked at random from the mesh's distinct wave vectors. Modes below the dashed line overlap their neighbours, as do some above it where branches crowd. Below the solid line a mode would hardly oscillate, and none of those drawn lies there.

#### The conductivity

Conductivities are in W/(m K). x, y and z are the Cartesian axes in which the conventional cell's unit vectors are a = (1.000, 0.000, 0.000), b = (−0.084, 0.996, 0.000), c = (−0.106, −0.252, 0.962).

| T (K) | xx | yy | zz | yz | xz | xy | Mean as particles | Mean between branches | Mean in total | Width ÷ frequency, capped at 100%, mean by heat capacity |
| --- | --- | --- | --- | --- | --- | --- | --- | --- | --- | --- |
| 50 | 1.390 | 0.715 | 0.617 | 0.103 | 0.045 | −0.036 | 0.859 | 0.049 | 0.907 | 1.3% |
| 100 | 0.937 | 0.434 | 0.460 | 0.035 | 0.008 | −0.021 | 0.476 | 0.134 | 0.610 | 2.2% |
| 150 | 0.855 | 0.382 | 0.442 | 0.016 | −0.005 | −0.022 | 0.355 | 0.204 | 0.560 | 3.0% |
| 200 | 0.822 | 0.372 | 0.450 | 0.008 | −0.013 | −0.023 | 0.288 | 0.259 | 0.548 | 3.6% |
| 300 | 0.799 | 0.391 | 0.484 | 0.001 | −0.021 | −0.027 | 0.214 | 0.344 | 0.558 | 4.6% |
| 400 | 0.803 | 0.427 | 0.523 | −0.001 | −0.026 | −0.030 | 0.175 | 0.409 | 0.585 | 5.6% |
| 500 | 0.815 | 0.465 | 0.560 | −0.001 | −0.030 | −0.034 | 0.150 | 0.463 | 0.613 | 6.6% |
| 600 | 0.828 | 0.499 | 0.592 | −0.001 | −0.033 | −0.037 | 0.132 | 0.508 | 0.640 | 7.7% |
| 750 | 0.846 | 0.545 | 0.633 | 0.000 | −0.038 | −0.042 | 0.112 | 0.563 | 0.675 | 9.2% |
| 900 | 0.864 | 0.584 | 0.667 | 0.002 | −0.042 | −0.047 | 0.096 | 0.609 | 0.705 | 10.7% |

At 300 K the principal values are 0.389, 0.482 and 0.802, and the terms between branches give 62% of the mean. From 300 to 600 K the mean goes as T to the power 0.20, where particles with a classical heat capacity would give −1. The value at 50 K hangs on few modes, and is the least sure.

With the heat capacity C, the mean conductivity gives the diffusivity κ/C, which sets how fast a change of temperature spreads, and the effusivity √(κC), which sets how much heat a surface takes up.

| T (K) | κ (W/(m K)) | C (MJ/(m³ K)) | Diffusivity (mm²/s) | Effusivity (W √s/(m² K)) |
| --- | --- | --- | --- | --- |
| 100 | 0.610 | 0.930 | 0.656 | 750 |
| 300 | 0.558 | 1.95 | 0.286 | 1040 |
| 600 | 0.640 | 2.56 | 0.250 | 1280 |

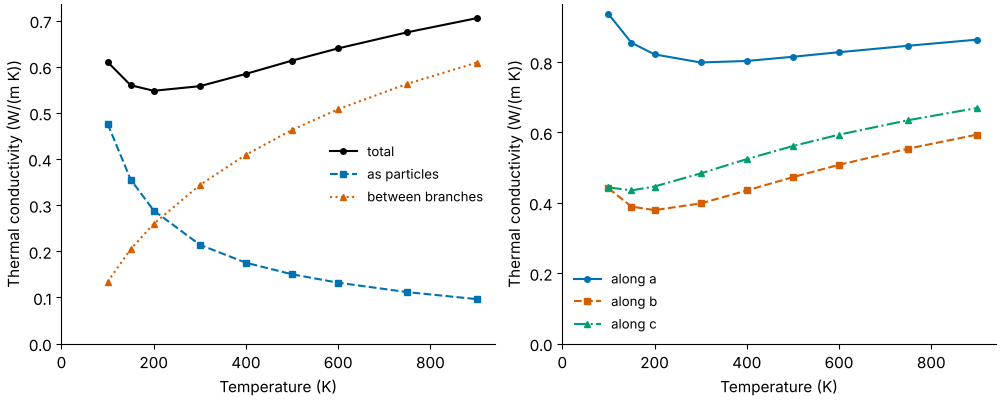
The lattice's thermal conductivity of ordering F1-1, from the first run (on a mesh, with Lorentzian lines), as the mean over directions with its two parts (left), and in total along the conventional cell's axes (right).

#### Which phonons carry it

| Frequency (THz) | Particle conductivity at 300 K (mW/(m K)) |
| --- | --- |
| 0.00 to 2.06 | 100.6 |
| 2.06 to 4.12 | 30.6 |
| 4.12 to 6.18 | 16.2 |
| 6.18 to 8.25 | 7.1 |
| 8.25 to 10.31 | 13.5 |
| 10.31 to 12.37 | 27.1 |
| 12.37 to 14.43 | 6.6 |
| 14.43 to 16.49 | 0.8 |
| 16.49 to 18.55 | 0.5 |
| 18.55 to 20.61 | 1.3 |
| 20.61 to 22.67 | 0.0 |
| 22.67 to 24.74 | 0.2 |
| 24.74 to 26.80 | 0.5 |
| 26.80 to 28.86 | 0.3 |
| 28.86 to 30.92 | 1.5 |
| 30.92 to 32.98 | 1.4 |
| 32.98 to 35.04 | 2.1 |
| 35.04 to 37.10 | 1.8 |
| 37.10 to 39.17 | 1.2 |
| 39.17 to 41.23 | 0.6 |

| Mean free path up to (nm) | Share of the particle conductivity |
| --- | --- |
| 0.12 | 0.6% |
| 0.24 | 4.6% |
| 0.48 | 19.3% |
| 0.96 | 39.6% |
| 1.9 | 62.6% |
| 3.9 | 75.8% |
| 7.7 | 84.6% |
| 15 | 96.1% |

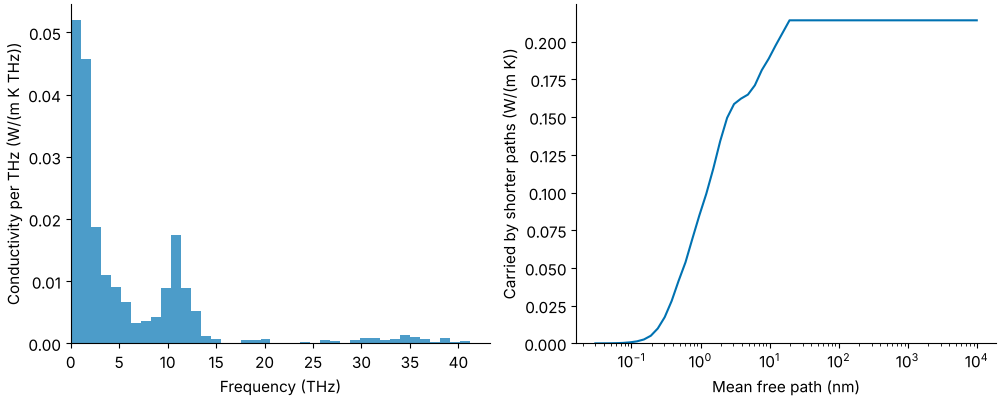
Which phonons of ordering F1-1 carry the particle part of the conductivity at 300 K, by frequency (left) and accumulated over mean free path (right). Half of it comes from under 2.4 THz, and half from paths shorter than 1.4 nm.

Walls a distance L apart add a rate of about v/L to each mode. This is the mean conductivity with them, taking the terms between branches as unchanged, beside that of an isotopically pure crystal.

| T (K) | Large crystal | L = 10 nm | L = 30 nm | L = 100 nm | L = 1,000 nm | No isotopes |
| --- | --- | --- | --- | --- | --- | --- |
| 100 | 0.610 | 0.410 | 0.493 | 0.559 | 0.604 | 0.614 |
| 300 | 0.558 | 0.517 | 0.539 | 0.551 | 0.557 | 0.562 |
| 600 | 0.640 | 0.626 | 0.634 | 0.638 | 0.640 | 0.644 |

#### Convergence

At 300 K, as means over directions in W/(m K):

| Run | Wave vectors | Range of the constants (Å) | As particles | Between branches | Total |
| --- | --- | --- | --- | --- | --- |
| Main | 96 | 5.32 | 0.214 | 0.344 | 0.558 |
| Coarser mesh | 54 | 5.32 | 0.175 | 0.345 | 0.520 |
| Coarser mesh and shorter range | 54 | 4.37 | 0.167 | 0.350 | 0.517 |

The bar below also uses the test against r²SCAN+rVV10 that was made for the thermal expansion, in which the potential's harmonic forces were 1.02 times DFT's, and its anharmonic ones 1.01 times.

The runs' differences give an error bar on the mean at 300 K. Where the finer mesh gives more, what a mesh misses is taken to go as its spacing. The particle part goes as the harmonic constants to the power 3.5, over the square of the cubic ones, and the coherence roughly as the root of the harmonic ones. Scaling each set to match DFT's forces gives the last two rows.

| Source | Arithmetic | Change (W/(m K)) |
| --- | --- | --- |
| Mesh, carried on to an endless one | (0.558 − 0.520)/(∛(96/54) − 1) | 0.180 |
| Range of the constants | 0.517 − 0.520 | −0.003 |
| The potential against DFT, in the particle part | 0.214 × (1.01²/1.02^3.5 − 1) | −0.010 |
| The potential against DFT, in the coherence | 0.344 × (1/√1.02 − 1) | −0.003 |

The root of the sum of their squares is 0.180 W/(m K).

A finite mesh misses the longest sound waves, and relaxation times treat collisions that keep the crystal momentum as if they resisted the flow. Both tend to make the value too low, and leaving out four-phonon scattering and defects makes it too high.

### Ordering F1-2

The structure (40 atoms in the primitive cell) is at rest in the potential, and its harmonic constants come from a supercell of 2920 atoms.

#### How anharmonic it is

Six supercells were drawn at each temperature from the harmonic phonons' own distribution of displacements, with zero-point motion and without modes under 0.3 THz. The measure is the rms of the force that the harmonic constants miss, over the rms of the whole force. The test's supercell is smaller than the phonons', and has harmonic constants of its own. Perturbation theory is taken here to be rough where that passes 0.4.

| T (K) | All atoms | O | S | Ti | Sn |
| --- | --- | --- | --- | --- | --- |
| 100 | 0.239 | 0.254 | 0.226 | 0.173 | 0.198 |
| 300 | 0.397 | 0.435 | 0.359 | 0.236 | 0.245 |
| 600 | 0.539 | 0.598 | 0.467 | 0.291 | 0.505 |

#### Third-order force constants

Each atom of the primitive cell was moved by ±0.03 Å along each axis, together with each atom within 5.33 Å of it, in a supercell of 160 atoms. That took 69,624 supercells. From the force F on a third atom, Φ = −[F(+,+) − F(+,−) − F(−,+) + F(−,−)]/(4h²), where h is the step. The constants were kept for the 45,922 ordered sets of three atoms, the first in the primitive cell, that all lie within that range of one another. They should not depend on the order of the three, and averaging over the orders changed them by 0.26%. They should also sum to zero over any one atom, since moving the whole crystal costs nothing. The cut-off breaks that rule slightly, and restoring it changed them by 0.53%.

#### Widths

A mode decays into two others, or merges with one, at a rate given by the golden rule, and its width is that rate over 2π. The sum runs over a mesh of 96 wave vectors, of which 50 are distinct, with tetrahedra for the conservation of energy. Natural isotopes add a width that doesn't depend on temperature. Widths here are full widths in THz, and a lifetime is τ = 1/(2π × width). These are the optical modes at Γ. The rule fails for a mode that is wider than its frequency, and overstates the isotopes' width in a flat branch. No separate long-range electric term is added to the phonons, so the splitting of longitudinal from transverse optical modes is missing at Γ and rough near it.

| Mode | THz | Width at 100 K | 300 K | 600 K | From isotopes | Lifetime at 300 K (ps) |
| --- | --- | --- | --- | --- | --- | --- |
| 4 | 1.07 | 0.0732 | 0.2343 | 0.4720 | 0.0001 | 0.679 |
| 5 | 1.28 | 0.6681 | overdamped | overdamped | 0.0001 | overdamped |
| 6 | 1.35 | 0.0374 | 0.1232 | 0.2492 | 0.0001 | 1.29 |
| 7 | 1.47 | 0.2697 | 0.8518 | overdamped | 0.0001 | 0.187 |
| 8 | 1.66 | 0.0277 | 0.0926 | 0.1878 | 0.0003 | 1.71 |
| 9 | 1.90 | 0.0739 | 0.2321 | 0.4670 | 0.0005 | 0.684 |
| 10 | 2.04 | 0.1720 | 0.5273 | 1.0582 | 0.0002 | 0.302 |
| 11 | 2.23 | 0.2304 | 0.6942 | 1.3896 | 0.0004 | 0.229 |
| 12 | 2.27 | 0.1407 | 0.4444 | 0.8972 | 0.0002 | 0.358 |
| 13 | 2.36 | 0.8310 | overdamped | overdamped | 0.0003 | overdamped |
| 14 | 2.40 | 0.2928 | 0.8712 | 1.7426 | 0.0006 | 0.183 |
| 15 | 2.66 | 0.1158 | 0.3560 | 0.7155 | 0.0001 | 0.447 |
| 16 | 2.92 | 0.7731 | 2.2645 | overdamped | 0.0008 | 0.0703 |
| 17 | 3.00 | 0.1015 | 0.3224 | 0.6509 | 0.0005 | 0.493 |
| 18 | 3.12 | 0.1068 | 0.3377 | 0.6810 | 0.0006 | 0.470 |
| 19 | 3.39 | 0.1157 | 0.3599 | 0.7248 | 0.0005 | 0.442 |
| 20 | 3.51 | 0.0745 | 0.2437 | 0.4952 | 0.0006 | 0.651 |
| 21 | 3.72 | 0.2013 | 0.6023 | 1.2070 | 0.0009 | 0.264 |
| 22 | 3.81 | 0.1808 | 0.5453 | 1.0945 | 0.0001 | 0.292 |
| 23 | 4.03 | 0.0789 | 0.2527 | 0.5108 | 0.0005 | 0.629 |
| 24 | 4.21 | 0.0348 | 0.1303 | 0.2695 | 0.0006 | 1.22 |
| 25 | 4.30 | 0.0568 | 0.1953 | 0.4001 | 0.0035 | 0.800 |
| 26 | 4.47 | 0.0726 | 0.2546 | 0.5227 | 0.0003 | 0.625 |
| 27 | 4.57 | 0.0369 | 0.1280 | 0.2626 | 0.0005 | 1.24 |
| 28 | 4.60 | 0.0593 | 0.2073 | 0.4247 | 0.0002 | 0.767 |
| 29 | 4.74 | 0.0572 | 0.1881 | 0.3847 | 0.0002 | 0.845 |
| 30 | 4.82 | 0.0534 | 0.1735 | 0.3527 | 0.0005 | 0.915 |
| 31 | 5.07 | 0.0585 | 0.1951 | 0.3992 | 0.0007 | 0.813 |
| 32 | 5.28 | 0.0918 | 0.2872 | 0.5807 | 0.0008 | 0.553 |
| 33 | 5.40 | 0.0483 | 0.1664 | 0.3444 | 0.0005 | 0.954 |
| 34 | 5.60 | 0.1125 | 0.3339 | 0.6709 | 0.0042 | 0.471 |
| 35 | 5.66 | 0.0835 | 0.2536 | 0.5128 | 0.0005 | 0.626 |
| 36 | 5.73 | 0.0651 | 0.2132 | 0.4360 | 0.0009 | 0.744 |
| 37 | 5.98 | 0.0633 | 0.1937 | 0.3920 | 0.0006 | 0.819 |
| 38 | 6.15 | 0.0685 | 0.2217 | 0.4526 | 0.0003 | 0.717 |
| 39 | 6.33 | 0.0737 | 0.2313 | 0.4720 | 0.0000 | 0.688 |
| 40 | 6.50 | 0.0822 | 0.2474 | 0.4990 | 0.0003 | 0.643 |
| 41 | 6.72 | 0.0753 | 0.2284 | 0.4624 | 0.0005 | 0.695 |
| 42 | 6.86 | 0.0792 | 0.2455 | 0.4987 | 0.0008 | 0.646 |
| 43 | 7.23 | 0.0958 | 0.2827 | 0.5708 | 0.0013 | 0.560 |
| 44 | 7.28 | 0.0677 | 0.2127 | 0.4360 | 0.0006 | 0.746 |
| 45 | 7.44 | 0.0869 | 0.2500 | 0.5028 | 0.0001 | 0.636 |
| 46 | 7.64 | 0.1054 | 0.2977 | 0.5975 | 0.0003 | 0.534 |
| 47 | 7.82 | 0.1069 | 0.3039 | 0.6111 | 0.0023 | 0.520 |
| 48 | 7.97 | 0.0719 | 0.2153 | 0.4376 | 0.0041 | 0.725 |
| 49 | 8.09 | 0.0723 | 0.2259 | 0.4665 | 0.0005 | 0.703 |
| 50 | 8.39 | 0.0910 | 0.2740 | 0.5598 | 0.0010 | 0.579 |
| 51 | 8.84 | 0.0936 | 0.2718 | 0.5562 | 0.0036 | 0.578 |
| 52 | 8.93 | 0.1563 | 0.4928 | 1.0177 | 0.0003 | 0.323 |
| 53 | 9.20 | 0.0859 | 0.2318 | 0.4664 | 0.0034 | 0.676 |
| 54 | 9.28 | 0.0773 | 0.2169 | 0.4437 | 0.0021 | 0.727 |
| 55 | 9.37 | 0.0969 | 0.2992 | 0.6260 | 0.0024 | 0.528 |
| 56 | 10.10 | 0.0987 | 0.2869 | 0.6053 | 0.0087 | 0.539 |
| 57 | 10.39 | 0.1028 | 0.2882 | 0.5967 | 0.0110 | 0.532 |
| 58 | 11.13 | 0.1112 | 0.2947 | 0.6026 | 0.0073 | 0.527 |
| 59 | 11.53 | 0.1217 | 0.2977 | 0.5948 | 0.0109 | 0.516 |
| 60 | 11.60 | 0.0901 | 0.2524 | 0.5415 | 0.0097 | 0.607 |
| 61 | 12.62 | 0.0566 | 0.1476 | 0.2987 | 0.0052 | 1.04 |
| 62 | 13.00 | 0.0553 | 0.1374 | 0.2745 | 0.0000 | 1.16 |
| 63 | 13.18 | 0.0695 | 0.1939 | 0.3913 | 0.0147 | 0.763 |
| 64 | 13.47 | 0.0553 | 0.1632 | 0.3400 | 0.0034 | 0.955 |
| 65 | 13.73 | 0.0550 | 0.1355 | 0.2705 | 0.0023 | 1.16 |
| 66 | 13.95 | 0.0587 | 0.1433 | 0.2871 | 0.0243 | 0.950 |
| 67 | 14.03 | 0.0564 | 0.1352 | 0.2679 | 0.0284 | 0.973 |
| 68 | 14.47 | 0.0552 | 0.1426 | 0.2890 | 0.0373 | 0.885 |
| 69 | 14.58 | 0.0580 | 0.1325 | 0.2606 | 0.0097 | 1.12 |
| 70 | 14.87 | 0.1198 | 0.2421 | 0.4637 | 0.0043 | 0.646 |
| 71 | 14.97 | 0.1073 | 0.2483 | 0.4898 | 0.0265 | 0.579 |
| 72 | 15.07 | 0.1126 | 0.2655 | 0.5266 | 0.0113 | 0.575 |
| 73 | 15.70 | 0.1122 | 0.2776 | 0.5533 | 0.0000 | 0.573 |
| 74 | 16.06 | 0.0075 | 0.0167 | 0.0322 | 0.1332 | 1.06 |
| 75 | 17.27 | 0.0575 | 0.1277 | 0.2518 | 0.0048 | 1.20 |
| 76 | 17.81 | 0.0496 | 0.1288 | 0.2558 | 0.0487 | 0.897 |
| 77 | 17.89 | 0.0361 | 0.0929 | 0.1856 | 0.0000 | 1.71 |
| 78 | 18.20 | 0.0535 | 0.1089 | 0.2065 | 0.0000 | 1.46 |
| 79 | 18.32 | 0.0600 | 0.1207 | 0.2307 | 0.0582 | 0.890 |
| 80 | 18.50 | 0.0396 | 0.0773 | 0.1459 | 0.0000 | 2.06 |
| 81 | 18.68 | 0.0601 | 0.1171 | 0.2227 | 0.0008 | 1.35 |
| 82 | 18.72 | 0.0442 | 0.0920 | 0.1796 | 0.0282 | 1.32 |
| 83 | 18.99 | 0.0678 | 0.1207 | 0.2229 | 0.1222 | 0.655 |
| 84 | 19.18 | 0.0555 | 0.1107 | 0.2186 | 0.0245 | 1.18 |
| 85 | 19.58 | 0.1753 | 0.3185 | 0.5988 | 0.0629 | 0.417 |
| 86 | 19.61 | 0.1710 | 0.3110 | 0.5822 | 0.0216 | 0.478 |
| 87 | 19.79 | 0.0790 | 0.1652 | 0.3291 | 0.0000 | 0.963 |
| 88 | 19.84 | 0.0828 | 0.1725 | 0.3516 | 0.0766 | 0.639 |
| 89 | 20.13 | 0.0523 | 0.1084 | 0.2134 | 0.0347 | 1.11 |
| 90 | 20.18 | 0.1644 | 0.3080 | 0.5789 | 0.0311 | 0.469 |
| 91 | 20.38 | 0.1411 | 0.3024 | 0.5840 | 0.0830 | 0.413 |
| 92 | 20.63 | 0.1541 | 0.2720 | 0.5056 | 0.0000 | 0.585 |
| 93 | 25.36 | 0.0706 | 0.1356 | 0.2597 | 0.0173 | 1.04 |
| 94 | 26.46 | 0.0496 | 0.1157 | 0.2349 | 0.0523 | 0.947 |
| 95 | 27.97 | 0.1674 | 0.3336 | 0.6381 | 0.0000 | 0.477 |
| 96 | 29.22 | 0.4125 | 0.6742 | 1.1954 | 0.0013 | 0.236 |
| 97 | 29.87 | 0.1888 | 0.3461 | 0.6424 | 0.0165 | 0.439 |
| 98 | 30.12 | 0.1801 | 0.2947 | 0.5240 | 0.0118 | 0.519 |
| 99 | 30.72 | 0.0744 | 0.1718 | 0.3379 | 0.0247 | 0.810 |
| 100 | 30.90 | 0.0340 | 0.0876 | 0.1808 | 0.0000 | 1.82 |
| 101 | 31.15 | 0.1136 | 0.1861 | 0.3306 | 0.1596 | 0.460 |
| 102 | 31.30 | 0.0575 | 0.1123 | 0.2114 | 0.0056 | 1.35 |
| 103 | 31.59 | 0.0744 | 0.2028 | 0.4098 | 0.0923 | 0.539 |
| 104 | 32.05 | 0.0520 | 0.1400 | 0.2820 | 0.0281 | 0.947 |
| 105 | 32.14 | 0.0518 | 0.1364 | 0.2740 | 0.0216 | 1.01 |
| 106 | 32.52 | 0.0771 | 0.1853 | 0.3615 | 0.0064 | 0.830 |
| 107 | 32.87 | 0.0699 | 0.1849 | 0.3684 | 0.0467 | 0.687 |
| 108 | 33.27 | 0.0687 | 0.2013 | 0.4078 | 0.0249 | 0.704 |
| 109 | 33.45 | 0.0580 | 0.1544 | 0.3122 | 0.0206 | 0.909 |
| 110 | 33.84 | 0.0627 | 0.1839 | 0.3710 | 0.0440 | 0.698 |
| 111 | 34.08 | 0.0967 | 0.2191 | 0.4171 | 0.0084 | 0.700 |
| 112 | 35.03 | 0.0159 | 0.0394 | 0.0770 | 0.0361 | 2.11 |
| 113 | 35.67 | 0.1865 | 0.3166 | 0.5536 | 0.0020 | 0.499 |
| 114 | 35.70 | 0.1089 | 0.2282 | 0.4227 | 0.0038 | 0.686 |
| 115 | 36.90 | 0.1606 | 0.2914 | 0.5178 | 0.0076 | 0.532 |
| 116 | 38.50 | 0.1026 | 0.1730 | 0.2998 | 0.5727 | 0.213 |
| 117 | 38.84 | 0.1050 | 0.1826 | 0.3185 | 0.0971 | 0.569 |
| 118 | 39.50 | 0.1398 | 0.2290 | 0.3908 | 0.0285 | 0.618 |
| 119 | 40.06 | 0.0518 | 0.1109 | 0.2049 | 0.0083 | 1.34 |
| 120 | 40.87 | 0.0751 | 0.1164 | 0.1939 | 0.0948 | 0.753 |

Over the whole mesh at 300 K, with the branches numbered by frequency and the means weighted by heat capacity:

| Branch | Mean THz | Heat capacity (kJ/(m³ K)) | Mean speed (km/s) | Mean width (THz) | Particle conductivity (mW/(m K)) |
| --- | --- | --- | --- | --- | --- |
| 1 | 0.92 | 24.8 | 1.163 | 0.4747 | 13.2 |
| 2 | 1.11 | 24.7 | 1.042 | 0.9409 | 9.3 |
| 3 | 1.31 | 24.7 | 0.914 | 0.6987 | 8.2 |
| 4 | 1.46 | 24.9 | 0.769 | 0.8096 | 2.9 |
| 5 | 1.61 | 24.9 | 0.689 | 0.6741 | 2.1 |
| 6 | 1.73 | 24.9 | 0.697 | 0.4538 | 3.1 |
| 7 | 1.84 | 24.9 | 0.579 | 0.3247 | 2.4 |
| 8 | 1.95 | 24.9 | 0.641 | 0.3283 | 2.8 |
| 9 | 2.09 | 24.8 | 0.641 | 0.5848 | 2.6 |
| 10 | 2.23 | 24.8 | 0.590 | 0.6932 | 1.6 |
| 11 | 2.34 | 24.8 | 0.579 | 0.8492 | 0.9 |
| 12 | 2.46 | 24.7 | 0.469 | 1.1868 | 0.4 |
| 13 | 2.59 | 24.7 | 0.564 | 0.6947 | 1.0 |
| 14 | 2.75 | 24.7 | 0.612 | 0.8175 | 1.1 |
| 15 | 2.91 | 24.6 | 0.428 | 1.2034 | 0.6 |
| 16 | 3.07 | 24.6 | 0.443 | 0.5376 | 1.3 |
| 17 | 3.18 | 24.5 | 0.483 | 0.3232 | 1.4 |
| 18 | 3.33 | 24.5 | 0.439 | 0.4767 | 0.9 |
| 19 | 3.47 | 24.4 | 0.356 | 0.4041 | 0.6 |
| 20 | 3.59 | 24.4 | 0.296 | 0.2643 | 0.7 |
| 21 | 3.72 | 24.3 | 0.347 | 0.4375 | 0.6 |
| 22 | 3.86 | 24.3 | 0.329 | 0.3100 | 0.6 |
| 23 | 4.02 | 24.2 | 0.455 | 0.2225 | 1.6 |
| 24 | 4.23 | 24.1 | 0.337 | 0.1993 | 1.3 |
| 25 | 4.37 | 24.1 | 0.273 | 0.1940 | 0.6 |
| 26 | 4.49 | 24.0 | 0.408 | 0.1998 | 1.3 |
| 27 | 4.61 | 24.0 | 0.428 | 0.2019 | 1.5 |
| 28 | 4.72 | 23.9 | 0.392 | 0.2051 | 1.4 |
| 29 | 4.84 | 23.8 | 0.387 | 0.1923 | 1.5 |
| 30 | 4.99 | 23.8 | 0.510 | 0.1898 | 2.3 |
| 31 | 5.15 | 23.7 | 0.478 | 0.2048 | 1.8 |
| 32 | 5.33 | 23.6 | 0.346 | 0.2000 | 1.0 |
| 33 | 5.49 | 23.5 | 0.367 | 0.2546 | 1.1 |
| 34 | 5.61 | 23.4 | 0.239 | 0.3027 | 0.3 |
| 35 | 5.75 | 23.4 | 0.296 | 0.2286 | 0.6 |
| 36 | 5.91 | 23.3 | 0.319 | 0.2089 | 0.8 |
| 37 | 6.04 | 23.2 | 0.340 | 0.2240 | 0.8 |
| 38 | 6.24 | 23.1 | 0.387 | 0.2489 | 1.0 |
| 39 | 6.42 | 23.0 | 0.359 | 0.2564 | 0.8 |
| 40 | 6.57 | 22.9 | 0.338 | 0.2610 | 0.6 |
| 41 | 6.75 | 22.8 | 0.470 | 0.2507 | 1.3 |
| 42 | 6.96 | 22.6 | 0.410 | 0.2402 | 1.1 |
| 43 | 7.20 | 22.5 | 0.437 | 0.2417 | 1.1 |
| 44 | 7.33 | 22.4 | 0.303 | 0.2220 | 0.6 |
| 45 | 7.52 | 22.2 | 0.385 | 0.2512 | 0.8 |
| 46 | 7.70 | 22.1 | 0.364 | 0.2659 | 0.7 |
| 47 | 7.83 | 22.0 | 0.309 | 0.2424 | 0.6 |
| 48 | 7.97 | 21.9 | 0.391 | 0.2496 | 0.9 |
| 49 | 8.19 | 21.8 | 0.548 | 0.2584 | 1.5 |
| 50 | 8.48 | 21.6 | 0.524 | 0.2834 | 1.6 |
| 51 | 8.74 | 21.4 | 0.384 | 0.2971 | 0.7 |
| 52 | 8.98 | 21.2 | 0.507 | 0.3029 | 1.1 |
| 53 | 9.16 | 21.0 | 0.333 | 0.2801 | 0.5 |
| 54 | 9.32 | 20.9 | 0.336 | 0.2602 | 0.6 |
| 55 | 9.60 | 20.7 | 0.499 | 0.2506 | 2.0 |
| 56 | 10.01 | 20.3 | 0.259 | 0.2931 | 0.3 |
| 57 | 10.40 | 20.0 | 0.627 | 0.3114 | 1.8 |
| 58 | 10.97 | 19.5 | 0.831 | 0.2725 | 3.8 |
| 59 | 11.32 | 19.2 | 0.677 | 0.2978 | 2.0 |
| 60 | 11.64 | 18.9 | 0.976 | 0.3027 | 4.4 |
| 61 | 12.48 | 18.2 | 0.348 | 0.1555 | 1.0 |
| 62 | 12.94 | 17.7 | 0.098 | 0.1514 | 0.1 |
| 63 | 13.19 | 17.5 | 0.103 | 0.1950 | 0.1 |
| 64 | 13.51 | 17.2 | 0.309 | 0.1707 | 0.6 |
| 65 | 13.78 | 17.0 | 0.180 | 0.1546 | 0.3 |
| 66 | 13.96 | 16.8 | 0.135 | 0.1806 | 0.1 |
| 67 | 14.09 | 16.7 | 0.160 | 0.1578 | 0.2 |
| 68 | 14.45 | 16.4 | 0.072 | 0.1659 | 0.0 |
| 69 | 14.54 | 16.3 | 0.173 | 0.1517 | 0.2 |
| 70 | 14.88 | 16.0 | 0.142 | 0.2659 | 0.1 |
| 71 | 14.98 | 15.9 | 0.131 | 0.2736 | 0.1 |
| 72 | 15.03 | 15.8 | 0.158 | 0.2921 | 0.1 |
| 73 | 15.74 | 15.2 | 0.062 | 0.3461 | 0.0 |
| 74 | 16.03 | 14.9 | 0.095 | 0.1321 | 0.1 |
| 75 | 17.33 | 13.7 | 0.216 | 0.1774 | 0.3 |
| 76 | 17.81 | 13.3 | 0.117 | 0.2118 | 0.1 |
| 77 | 17.94 | 13.2 | 0.103 | 0.1556 | 0.1 |
| 78 | 18.25 | 12.9 | 0.131 | 0.1430 | 0.1 |
| 79 | 18.34 | 12.8 | 0.136 | 0.1665 | 0.1 |
| 80 | 18.58 | 12.6 | 0.138 | 0.1327 | 0.1 |
| 81 | 18.75 | 12.4 | 0.121 | 0.1638 | 0.1 |
| 82 | 18.83 | 12.4 | 0.175 | 0.1777 | 0.2 |
| 83 | 19.00 | 12.2 | 0.126 | 0.2215 | 0.1 |
| 84 | 19.29 | 12.0 | 0.214 | 0.1870 | 0.2 |
| 85 | 19.57 | 11.7 | 0.131 | 0.2916 | 0.0 |
| 86 | 19.63 | 11.7 | 0.175 | 0.2788 | 0.1 |
| 87 | 19.83 | 11.5 | 0.115 | 0.2808 | 0.0 |
| 88 | 19.95 | 11.4 | 0.236 | 0.2917 | 0.2 |
| 89 | 20.10 | 11.3 | 0.165 | 0.2403 | 0.1 |
| 90 | 20.19 | 11.2 | 0.117 | 0.2015 | 0.0 |
| 91 | 20.38 | 11.1 | 0.101 | 0.4351 | 0.0 |
| 92 | 20.71 | 10.8 | 0.136 | 0.3426 | 0.0 |
| 93 | 24.78 | 7.8 | 1.487 | 0.2403 | 5.4 |
| 94 | 26.29 | 6.8 | 0.469 | 0.1727 | 0.7 |
| 95 | 28.65 | 5.5 | 1.148 | 0.2829 | 1.7 |
| 96 | 29.41 | 5.1 | 0.686 | 0.3746 | 0.5 |
| 97 | 30.16 | 4.8 | 0.889 | 0.4022 | 0.7 |
| 98 | 30.60 | 4.6 | 0.531 | 0.2871 | 0.6 |
| 99 | 30.80 | 4.5 | 0.245 | 0.2208 | 0.1 |
| 100 | 30.98 | 4.4 | 0.232 | 0.1601 | 0.1 |
| 101 | 31.18 | 4.3 | 0.283 | 0.2778 | 0.1 |
| 102 | 31.50 | 4.2 | 0.388 | 0.2078 | 0.3 |
| 103 | 31.66 | 4.1 | 0.376 | 0.2209 | 0.2 |
| 104 | 32.05 | 4.0 | 0.220 | 0.2064 | 0.1 |
| 105 | 32.40 | 3.8 | 0.391 | 0.1797 | 0.2 |
| 106 | 32.80 | 3.7 | 0.444 | 0.2380 | 0.2 |
| 107 | 33.16 | 3.5 | 0.481 | 0.2777 | 0.4 |
| 108 | 33.55 | 3.4 | 0.570 | 0.2536 | 0.4 |
| 109 | 33.80 | 3.3 | 0.538 | 0.2892 | 0.3 |
| 110 | 34.23 | 3.2 | 0.774 | 0.2837 | 0.5 |
| 111 | 34.73 | 3.0 | 1.234 | 0.2375 | 1.9 |
| 112 | 35.10 | 2.9 | 0.562 | 0.2315 | 0.4 |
| 113 | 35.42 | 2.8 | 0.917 | 0.2575 | 0.7 |
| 114 | 36.12 | 2.6 | 1.203 | 0.3065 | 1.2 |
| 115 | 36.65 | 2.5 | 1.439 | 0.2801 | 1.1 |
| 116 | 38.51 | 2.0 | 0.223 | 0.6322 | 0.0 |
| 117 | 38.94 | 1.9 | 0.890 | 0.3037 | 0.5 |
| 118 | 39.20 | 1.9 | 1.047 | 0.2468 | 0.6 |
| 119 | 40.24 | 1.7 | 0.291 | 0.3944 | 0.1 |
| 120 | 40.74 | 1.6 | 0.671 | 0.2682 | 0.3 |

The heat capacity comes to 1.95 MJ/(m³ K), and the last column to 0.130 W/(m K). The mean mode moves at 0.42 km/s and has a width of 0.34 THz, against a mean spacing between branches of 41.33/120 = 0.34 THz. Weighted by the particle conductivity, the median speed is 1.02 km/s, the median lifetime 0.71 ps and the median mean free path 0.68 nm.

#### The conductivity

Conductivities are in W/(m K). x, y and z are the Cartesian axes in which the conventional cell's unit vectors are a = (1.000, 0.001, 0.000), b = (−0.099, 0.995, 0.000), c = (−0.098, −0.242, 0.965).

| T (K) | xx | yy | zz | yz | xz | xy | Mean as particles | Mean between branches | Mean in total | Width ÷ frequency, capped at 100%, mean by heat capacity |
| --- | --- | --- | --- | --- | --- | --- | --- | --- | --- | --- |
| 50 | 0.662 | 0.412 | 0.332 | 0.008 | −0.011 | 0.016 | 0.388 | 0.081 | 0.469 | 4.3% |
| 100 | 0.572 | 0.319 | 0.376 | −0.014 | −0.021 | 0.004 | 0.243 | 0.179 | 0.422 | 6.0% |
| 150 | 0.575 | 0.321 | 0.421 | −0.018 | −0.024 | −0.003 | 0.189 | 0.250 | 0.439 | 7.2% |
| 200 | 0.593 | 0.338 | 0.458 | −0.019 | −0.026 | −0.008 | 0.158 | 0.305 | 0.463 | 8.3% |
| 300 | 0.649 | 0.391 | 0.521 | −0.018 | −0.029 | −0.017 | 0.130 | 0.390 | 0.520 | 10.0% |
| 400 | 0.707 | 0.450 | 0.576 | −0.017 | −0.031 | −0.025 | 0.118 | 0.460 | 0.578 | 11.4% |
| 500 | 0.754 | 0.505 | 0.623 | −0.016 | −0.033 | −0.032 | 0.108 | 0.519 | 0.627 | 12.6% |
| 600 | 0.792 | 0.554 | 0.663 | −0.015 | −0.035 | −0.040 | 0.100 | 0.570 | 0.670 | 13.8% |
| 750 | 0.838 | 0.619 | 0.714 | −0.012 | −0.039 | −0.050 | 0.089 | 0.635 | 0.724 | 15.4% |
| 900 | 0.878 | 0.674 | 0.756 | −0.010 | −0.042 | −0.060 | 0.079 | 0.691 | 0.770 | 16.9% |

At 300 K the principal values are 0.387, 0.519 and 0.656, and the terms between branches give 75% of the mean. From 300 to 600 K the mean goes as T to the power 0.36, where particles with a classical heat capacity would give −1. The value at 50 K hangs on few modes, and is the least sure.

With the heat capacity C, the mean conductivity gives the diffusivity κ/C, which sets how fast a change of temperature spreads, and the effusivity √(κC), which sets how much heat a surface takes up.

| T (K) | κ (W/(m K)) | C (MJ/(m³ K)) | Diffusivity (mm²/s) | Effusivity (W √s/(m² K)) |
| --- | --- | --- | --- | --- |
| 100 | 0.422 | 0.924 | 0.457 | 620 |
| 300 | 0.520 | 1.95 | 0.267 | 1010 |
| 600 | 0.670 | 2.56 | 0.261 | 1310 |

#### Which phonons carry it

| Frequency (THz) | Particle conductivity at 300 K (mW/(m K)) |
| --- | --- |
| 0.00 to 2.07 | 46.0 |
| 2.07 to 4.13 | 13.8 |
| 4.13 to 6.20 | 16.4 |
| 6.20 to 8.27 | 10.6 |
| 8.27 to 10.33 | 7.2 |
| 10.33 to 12.40 | 11.8 |
| 12.40 to 14.46 | 2.3 |
| 14.46 to 16.53 | 0.6 |
| 16.53 to 18.60 | 0.7 |
| 18.60 to 20.66 | 1.1 |
| 20.66 to 22.73 | 0.0 |
| 22.73 to 24.80 | 2.5 |
| 24.80 to 26.86 | 3.6 |
| 26.86 to 28.93 | 1.5 |
| 28.93 to 30.99 | 2.1 |
| 30.99 to 33.06 | 1.6 |
| 33.06 to 35.13 | 3.3 |
| 35.13 to 37.19 | 3.1 |
| 37.19 to 39.26 | 0.7 |
| 39.26 to 41.33 | 0.8 |

| Mean free path up to (nm) | Share of the particle conductivity |
| --- | --- |
| 0.060 | 0.3% |
| 0.12 | 2.4% |
| 0.24 | 11.2% |
| 0.48 | 36.4% |
| 0.96 | 62.5% |
| 1.9 | 81.1% |
| 3.9 | 88.5% |
| 7.7 | 95.6% |

Walls a distance L apart add a rate of about v/L to each mode. This is the mean conductivity with them, taking the terms between branches as unchanged, beside that of an isotopically pure crystal.

| T (K) | Large crystal | L = 10 nm | L = 30 nm | L = 100 nm | L = 1,000 nm | No isotopes |
| --- | --- | --- | --- | --- | --- | --- |
| 100 | 0.422 | 0.352 | 0.386 | 0.408 | 0.420 | 0.424 |
| 300 | 0.520 | 0.506 | 0.514 | 0.518 | 0.520 | 0.525 |
| 600 | 0.670 | 0.663 | 0.667 | 0.669 | 0.670 | 0.674 |

#### Convergence

At 300 K, as means over directions in W/(m K):

| Run | Wave vectors | Range of the constants (Å) | As particles | Between branches | Total |
| --- | --- | --- | --- | --- | --- |
| Main | 96 | 5.33 | 0.130 | 0.390 | 0.520 |
| Coarser mesh | 54 | 5.33 | 0.113 | 0.389 | 0.502 |
| Coarser mesh and shorter range | 54 | 4.37 | 0.134 | 0.367 | 0.501 |

The bar below also uses the test against r²SCAN+rVV10 that was made for the thermal expansion, in which the potential's harmonic forces were 1.02 times DFT's, and its anharmonic ones 1.01 times.

The runs' differences give an error bar on the mean at 300 K. Where the finer mesh gives more, what a mesh misses is taken to go as its spacing. The particle part goes as the harmonic constants to the power 3.5, over the square of the cubic ones, and the coherence roughly as the root of the harmonic ones. Scaling each set to match DFT's forces gives the last two rows.

| Source | Arithmetic | Change (W/(m K)) |
| --- | --- | --- |
| Mesh, carried on to an endless one | (0.520 − 0.502)/(∛(96/54) − 1) | 0.085 |
| Range of the constants | 0.501 − 0.502 | −0.001 |
| The potential against DFT, in the particle part | 0.130 × (1.01²/1.02^3.5 − 1) | −0.006 |
| The potential against DFT, in the coherence | 0.390 × (1/√1.02 − 1) | −0.004 |

The root of the sum of their squares is 0.085 W/(m K).

A finite mesh misses the longest sound waves, and relaxation times treat collisions that keep the crystal momentum as if they resisted the flow. Both tend to make the value too low, and leaving out four-phonon scattering and defects makes it too high.

### The polymorph's values

| T (K) | Mean over directions (W/(m K)) | Share from coherence between branches | Spread among orderings |
| --- | --- | --- | --- |
| 100 | 0.533 | 29% | 0.093 |
| 200 | 0.513 | 54% | 0.042 |
| 300 | 0.542 | 67% | 0.018 |
| 600 | 0.652 | 82% | 0.015 |
| 900 | 0.732 | 88% | 0.032 |

At 300 K the mean is 0.54 ± 0.14 W/(m K). That bar is the mean's alone, and covers the mesh and the range of the third-order constants, and the potential's difference from DFT. It doesn't cover the harmonic supercell's size, four-phonon scattering, the shift of frequencies with temperature or defects, which may matter more.

At 300 K ordering F1-1 conducts 0.799, 0.398 and 0.484 W/(m K) along its conventional axes a, b and c. Half of its particle part comes from mean free paths under 1.4 nm, and grains of 30 nm would bring the average over the orderings down to 0.529 W/(m K).

The error bar is the weighted mean of the orderings' own, which are 0.180 for ordering F1-1 and 0.085 for ordering F1-2. The formula for the coherence counts beating within one layer, chain or molecular unit as flow, even where no force joins that unit to the next. So it can overstate the conductivity across weak bonds, and with it the mean, which the bar doesn't cover. In ordering F1-2 the modes' widths at 300 K average 10% of their frequencies, counting none as over 100%, and modes wider than their frequency hold 1.3% of the heat capacity. The theory takes the widths to be small, so the value is far rougher than its bar. With the force constants interpolated between the supercell's own wave vectors, ordering F1-1 has imaginary modes down to 0.23i THz, which are left out of any sum that meets them. At q = (−1/30, 1/10, −1/15) in the conventional cell's reciprocal axes, interpolation gives 0.23i THz, and a supercell that holds that wave vector gives 0.26 THz. So that mode is an artefact of the interpolation. With the force constants interpolated between the supercell's own wave vectors, ordering F1-2 has imaginary modes down to 0.30i THz, which are left out of any sum that meets them. At q = (−1/19, 2/19, −2/19) in the conventional cell's reciprocal axes, interpolation gives 0.30i THz, and a supercell that holds that wave vector gives 0.30 THz. So that mode is an artefact of the interpolation. False softness tends to overstate the atoms' thermal motion, and makes other values that hang on the lowest modes less sure. In ordering F1-1 42% of the rms force at 300 K isn't harmonic, so its values at that temperature and above are rough. In ordering F1-2 54% of the rms force at 600 K isn't harmonic, so its values at that temperature and above are rough. For O in ordering F1-2 44% of the rms force isn't harmonic at 300 K, so that element's motion is rough from there. No separate long-range electric term is added to the phonons, so the splitting of longitudinal from transverse optical modes is missing at Γ and rough near it. The values are for a perfect crystal, and assume that the phase survives at each temperature.

Further known sources of error: the Lorentzian lines, which overstate the terms between branches.

## Optical properties of Ti2Sn3S7O28 in polymorph F1

Values are weighted means over 2 orderings of this polymorph, ordering F1-1 (P1) (59%) and ordering F1-2 (P1) (41%), which together stand for 100% of its weight at 300 K. Each one's share includes the orderings that it stands for, which have no DFT of their own.

### Ordering F1-1 (P1)

#### Set-up

The cell has 40 atoms, and these vectors in Å, which fix the axes x, y and z and all fractional coordinates: a₁ = (4.9295, 0.0027, 0.0084); a₂ = (-0.7945, 9.4404, -0.0165); a₃ = (-1.2700, -3.0837, 11.8005). The ground state is that of r²SCAN+rVV10 in VASP, at 600 eV on a 4×2×2 mesh, with 276 valence electrons.

```
       N       E                     dE             d eps       ncg     rms          rms(c)
DAV:   1    -0.388172258828E+03   -0.38817E+03   -0.76263E+00  8160   0.409E+01    0.487E+00
DAV:   2    -0.387871099957E+03    0.30116E+00   -0.15613E+00  8040   0.196E+01    0.320E+00
DAV:   3    -0.387795124793E+03    0.75975E-01   -0.33909E-01  8216   0.798E+00    0.198E+00
DAV:   4    -0.387800101163E+03   -0.49764E-02   -0.14706E-01  8328   0.517E+00    0.641E-01
DAV:   5    -0.387801310781E+03   -0.12096E-02   -0.41010E-02  8288   0.233E+00    0.390E-01
DAV:   6    -0.387802130833E+03   -0.82005E-03   -0.99927E-03  8352   0.117E+00    0.141E-01
DAV:   7    -0.387802291059E+03   -0.16023E-03   -0.29293E-03  8352   0.599E-01    0.116E-01
DAV:   8    -0.387802335914E+03   -0.44855E-04   -0.96083E-04  7824   0.325E-01    0.536E-02
DAV:   9    -0.387802313294E+03    0.22620E-04   -0.37618E-04  6824   0.186E-01    0.168E-02
DAV:  10    -0.387802338612E+03   -0.25318E-04   -0.10996E-04  5032   0.118E-01    0.916E-03
DAV:  11    -0.387802331299E+03    0.73131E-05   -0.37877E-05  4096   0.804E-02
   1 F= -.38780233E+03 E0= -.38780233E+03  d E =-.512273E-13
```

Its density was then held while many empty bands were found on other meshes. ε₂ is the sum of the squared dipoles of all the vertical transitions at each energy, integrated by tetrahedra, and ε₁ follows from it by the Kramers–Kronig relation. This treats electrons and holes as independent, so it has no excitons, no local fields and no transitions that need a phonon. These are the optical run's main settings.

```
ENCUT = 600
NBANDS = 301
ISMEAR = -5
SIGMA = 0.03
METAGGA = R2SCAN
LUSE_VDW = True
BPARAM = 11.95
CPARAM = 0.0093
ICHARG = 11
LOPTICS = True
OMEGAMAX = 120
NEDOS = 12001
CSHIFT = 1e-06
```

#### Convergence

On the 4×2×1 mesh VASP's real part begins with the static tensor:

```
  frequency dependent      REAL DIELECTRIC FUNCTION (independent particle, no local field effects) density-density
     E(ev)        X           Y           Z          XY          YZ          ZX
    0.000000    3.312730    3.271699    3.430070   -0.031279    0.086371   -0.029002
```

On the 5×3×2 mesh VASP's real part begins with the static tensor:

```
  frequency dependent      REAL DIELECTRIC FUNCTION (independent particle, no local field effects) density-density
     E(ev)        X           Y           Z          XY          YZ          ZX
    0.000000    3.313197    3.272137    3.427324   -0.032503    0.085229   -0.028026
```

| Mesh | Distinct points | Bands | Complete to (eV) | Least direct gap (eV) | ε₁(0) along x | Along y | Along z | Mean |
| --- | --- | --- | --- | --- | --- | --- | --- | --- |
| 4×2×1 | 6 | 304 | 25.16 | 2.255 | 3.313 | 3.272 | 3.430 | 3.338 |
| 5×3×2 | 16 | 304 | 24.99 | 2.261 | 3.313 | 3.272 | 3.427 | 3.338 |

A run is complete up to its top band's lowest level, measured from the valence top. VASP rounds the number of bands up to suit its processors, so two meshes can have unlike numbers. The finer mesh is the one used from here on. As a check, the static limit was also summed directly from the dipoles at the mesh's points, as ε = 1 + (8π e²/V) Σ w r²/ΔE, where r² is the squared dipole as a mean over x, y and z, with e² = 14.400 eV Å, V = 549.05 Å³ and w each point's weight with its spins. That gives 3.329, against 3.338 from VASP. Up to 22 eV, where both runs are complete, this sum is 3.198 on the coarser mesh and 3.197 on the finer. The table shows how this sum and the oscillator strengths build up with the transitions' energy.

| Up to (eV) | ε₁(0) so far | Electrons' worth of strength |
| --- | --- | --- |
| 3 | 1.017 | 0.05 |
| 4 | 1.113 | 0.58 |
| 5 | 1.334 | 2.35 |
| 6 | 1.607 | 5.59 |
| 7 | 1.868 | 9.92 |
| 8 | 2.013 | 13.15 |
| 9 | 2.141 | 16.84 |
| 10 | 2.260 | 21.13 |
| 12 | 2.539 | 34.50 |
| 14 | 2.751 | 48.69 |
| 16 | 2.880 | 60.25 |
| 18 | 3.028 | 77.25 |
| 20 | 3.136 | 92.62 |
| 22 | 3.197 | 103.27 |
| 24 | 3.239 | 112.13 |
| 26 | 3.271 | 120.22 |
| 28 | 3.290 | 125.61 |
| 30 | 3.299 | 128.46 |
| all | 3.329 | 145.32 |

A complete set of bands would give about the cell's 276 electrons, so 131 are missing, all in transitions above 24.99 eV. One electron's strength at the energy ΔE adds (4π e² ħ²/mV)/ΔE² = 2.51 eV²/ΔE² to the static permittivity. So the permittivity here is too low, by at most 131 × 2.51/24.99² = 0.53, and by less as far as those transitions lie higher.

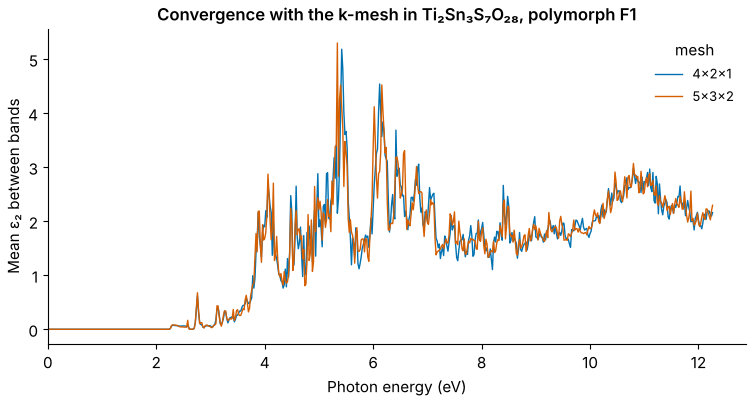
Ordering F1-1 (P1). The mean ε₂ of transitions between bands on each k-mesh, as calculated, with no shift and no further smoothing.

#### The gap

The band edges were sought on the finer mesh and in a further run at the held density, at Γ and at the band edges' own points. These are VASP's levels in eV round the gap, where the edges and the least direct gap lie.

```
 k-point     1 :       0.0000    0.3333    0.5000
  band No.  band energies     occupation
    137       1.6861      2.00000
    138       2.1047      2.00000
    139       4.3658      0.00000
    140       4.8091      0.00000
 k-point     2 :       0.0000    0.3333    0.0000
  band No.  band energies     occupation
    137       1.6935      2.00000
    138       2.1021      2.00000
    139       4.3656      0.00000
    140       4.8097      0.00000
```

So r²SCAN+rVV10 has the valence top at (0, 0.333, 0.5) and the conduction bottom at (0, 0.333, 0), and its gap is 4.3656 − 2.1047 = 2.261 eV. The least direct gap is 2.261 eV, at (0, 0.333, 0.5).

A semilocal functional tends to make gaps too narrow, so the levels were calculated again in the hybrid HSE06. A gap needs fewer k-points than a spectrum does. It was run at 500 eV on a 4×2×2 mesh, with the band edges' own points added at no weight where the mesh lacks them. r²SCAN was run first with the same settings and no rVV10, to give the starting orbitals and a gap to compare with.

```
 k-point    10 :       0.0000    0.5000    0.5000
  band No.  band energies     occupation
    137       1.7169      2.00000
    138       2.1255      2.00000
    139       4.3731      0.00000
    140       4.8223      0.00000
 k-point     4 :       0.0000    0.5000    0.0000
  band No.  band energies     occupation
    137       1.7237      2.00000
    138       2.1231      2.00000
    139       4.3729      0.00000
    140       4.8229      0.00000
```

Its gap is 4.3729 − 2.1255 = 2.247 eV, and its least direct gap among these few points 2.248 eV. The hybrid then took these settings and cycles.

```
ENCUT = 500
NBANDS = 152
GGA = PE
LHFCALC = True
HFSCREEN = 0.20787
PRECFOCK = Fast
```

```
       N       E                     dE             d eps       ncg     rms          rms(c)
DAV:   1    -0.335874921622E+03   -0.33587E+03   -0.51455E+00  8096   0.241E+01    0.187E+00
DAV:   2    -0.335881163722E+03   -0.62421E-02   -0.57969E-01  8512   0.708E+00    0.142E+00
DAV:   3    -0.335878787499E+03    0.23762E-02   -0.12411E-01  8512   0.375E+00    0.115E+00
DAV:   4    -0.335883218106E+03   -0.44306E-02   -0.25634E-02  7064   0.202E+00    0.888E-01
DAV:   5    -0.335882794535E+03    0.42357E-03   -0.10468E-02  6280   0.115E+00    0.638E-01
DAV:   6    -0.335883338498E+03   -0.54396E-03   -0.37590E-03  4336   0.783E-01    0.474E-01
DAV:   7    -0.335883514001E+03   -0.17550E-03   -0.11709E-03  3112   0.561E-01
   1 F= -.33588351E+03 E0= -.33588351E+03  d E =-.301682E-14
```

These are its levels at every point that was run.

```
 k-point     1 :       0.0000    0.0000    0.0000
  band No.  band energies     occupation
    137       1.1346      2.00000
    138       1.6572      2.00000
    139       4.9141      0.00000
    140       5.3454      0.00000
 k-point     2 :       0.2500    0.0000    0.0000
  band No.  band energies     occupation
    137       1.1317      2.00000
    138       1.6140      2.00000
    139       5.0415      0.00000
    140       5.2499      0.00000
 k-point     3 :       0.5000    0.0000    0.0000
  band No.  band energies     occupation
    137       1.1219      2.00000
    138       1.5263      2.00000
    139       5.0877      0.00000
    140       5.1635      0.00000
 k-point     4 :       0.0000    0.5000    0.0000
  band No.  band energies     occupation
    137       1.2095      2.00000
    138       1.6908      2.00000
    139       4.9106      0.00000
    140       5.3424      0.00000
 k-point     5 :       0.2500    0.5000    0.0000
  band No.  band energies     occupation
    137       1.1817      2.00000
    138       1.6002      2.00000
    139       5.0293      0.00000
    140       5.2495      0.00000
 k-point     6 :       0.5000    0.5000    0.0000
  band No.  band energies     occupation
    137       1.1586      2.00000
    138       1.5121      2.00000
    139       5.0673      0.00000
    140       5.1715      0.00000
 k-point     7 :       0.0000    0.0000    0.5000
  band No.  band energies     occupation
    137       1.1276      2.00000
    138       1.6589      2.00000
    139       4.9141      0.00000
    140       5.3457      0.00000
 k-point     8 :       0.2500    0.0000    0.5000
  band No.  band energies     occupation
    137       1.1262      2.00000
    138       1.6139      2.00000
    139       5.0416      0.00000
    140       5.2507      0.00000
 k-point     9 :       0.5000    0.0000    0.5000
  band No.  band energies     occupation
    137       1.1201      2.00000
    138       1.5332      2.00000
    139       5.0870      0.00000
    140       5.1571      0.00000
 k-point    10 :       0.0000    0.5000    0.5000
  band No.  band energies     occupation
    137       1.2044      2.00000
    138       1.6918      2.00000
    139       4.9109      0.00000
    140       5.3426      0.00000
 k-point    11 :       0.2500    0.5000    0.5000
  band No.  band energies     occupation
    137       1.1793      2.00000
    138       1.6023      2.00000
    139       5.0294      0.00000
    140       5.2403      0.00000
 k-point    12 :       0.5000    0.5000    0.5000
  band No.  band energies     occupation
    137       1.1585      2.00000
    138       1.5032      2.00000
    139       5.0665      0.00000
    140       5.1620      0.00000
 k-point    13 :       0.0000    0.3333    0.5000
  band No.  band energies     occupation
    137       1.1854      2.00000
    138       1.6836      2.00000
    139       4.9116      0.00000
    140       5.3436      0.00000
 k-point    14 :       0.0000    0.3333    0.0000
  band No.  band energies     occupation
    137       1.1910      2.00000
    138       1.6825      2.00000
    139       4.9115      0.00000
    140       5.3429      0.00000
```

The valence top lies at (0, 0.5, 0.5) and the conduction bottom at (0, 0.5, 0), so the gap is 4.9106 − 1.6918 = 3.219 eV. Among these points the least direct gap is 3.219 eV, at (0, 0.5, 0.5). At the same settings the hybrid thus changes the gap by +0.971 eV. Those settings, with no rVV10, a lower cutoff and fewer points, take the gap from r²SCAN+rVV10's 2.261 to 2.247 eV, which no error bar here covers. Against the gap of the spectrum's own bands, HSE06's lies 3.2188 − 2.2609 = 0.9579 eV higher. Moving all their empty levels up by that puts their least direct gap at 2.261 + 0.958 = 3.22 eV.

For an error bar both were run again on a 3×2×1 mesh. First r²SCAN, then HSE06:

```
 k-point     3 :       0.0000    0.5000    0.0000
  band No.  band energies     occupation
    137       1.7237      2.00000
    138       2.1233      2.00000
    139       4.3720      0.00000
    140       4.8225      0.00000
```

```
 k-point     3 :       0.0000    0.5000    0.0000
  band No.  band energies     occupation
    137       1.2090      2.00000
    138       1.6905      2.00000
    139       4.9112      0.00000
    140       5.3420      0.00000
```

Here the gaps are 4.3720 − 2.1233 = 2.249 eV and 4.9112 − 1.6905 = 3.221 eV, so the hybrid's change is +0.972 eV. HSE06's gaps on the two meshes differ by |3.2188 − 3.2207| = 0.0019 eV.

Heavy atoms' orbitals make up part of the band edges, so r²SCAN was also run with spinors and spin–orbit coupling, self-consistently on a 3×2×1 mesh with the band edges' own points added. Without the coupling it gave edges that are already printed above. These are the edges with it, where each level holds one electron.

```
 k-point     4 :       0.0000    0.5000    0.0000
  band No.  band energies     occupation
    273       1.7230      1.00000
    274       1.7230      1.00000
    275       2.1214      1.00000
    276       2.1214      1.00000
    277       4.3710      0.00000
    278       4.3710      0.00000
    279       4.8234      0.00000
    280       4.8234      0.00000
```

The gap goes from 4.3720 − 2.1233 = 2.249 eV to 4.3710 − 2.1214 = 2.250 eV, a change of +0.001 eV. Added to HSE06's gap, that gives 3.22 eV. The spectrum below leaves the coupling out.

#### Which transitions are allowed

A transition's oscillator strength along an axis is f = ΔE |r|² / (ħ²/2m), with r the dipole between its two states, read from VASP's file WAVEDER. It is added up over degenerate levels, for one spin. ħ²/2m is 3.810 eV Å². Here and below, physical constants are CODATA's. V1 is the highest filled band and C1 the lowest empty one. Here a transition counts as allowed if f reaches 0.05 along some axis, as forbidden if it stays under 0.001, and as weak in between. These are the lowest at the points of the further run, among those from at most the 11 highest filled bands to at most the 7 lowest empty ones, with r²SCAN+rVV10's own energies.

At (0, 0.333, 0.5):

| ΔE (eV) | From | To | r² along x, y, z (Å²) | f along x | f along y | f along z | Kind |
| --- | --- | --- | --- | --- | --- | --- | --- |
| 2.261 | V1 (O p 52%, Sn s 28% and Sn p 10%) | C1 (Ti d 90%) | 0.0242, 0.0387, 0.0012 | 0.0144 | 0.0229 | 0.0007 | weak |
| 2.680 | V2 (O p 67% and Sn s 22%) | C1 (Ti d 90%) | 0.0009, 0.0008, 0.0012 | 0.0006 | 0.0006 | 0.0009 | forbidden |
| 2.704 | V1 (O p 52%, Sn s 28% and Sn p 10%) | C2 (O p 59% and S p 31%) | 0.0008, 0.0027, 0.0038 | 0.0006 | 0.0019 | 0.0027 | weak |
| 2.762 | V1 (O p 52%, Sn s 28% and Sn p 10%) | C3 (Ti d 78% and O p 15%) | 0.0071, 0.0029, 0.0089 | 0.0052 | 0.0021 | 0.0064 | weak |
| 2.805 | V1 (O p 52%, Sn s 28% and Sn p 10%) | C4 (Ti d 85% and O p 12%) | 0.0026, 0.0047, 0.0006 | 0.0019 | 0.0035 | 0.0004 | weak |
| 2.886 | V1 (O p 52%, Sn s 28% and Sn p 10%) | C5 (Ti d 83% and O p 14%) | 0.0024, 0.0058, 0.0010 | 0.0018 | 0.0044 | 0.0007 | weak |
| 3.123 | V2 (O p 67% and Sn s 22%) | C2 (O p 59% and S p 31%) | 0.0052, 0.0071, 0.0140 | 0.0043 | 0.0058 | 0.0115 | weak |
| 3.181 | V2 (O p 67% and Sn s 22%) | C3 (Ti d 78% and O p 15%) | 0.0071, 0.0108, 0.0186 | 0.0060 | 0.0090 | 0.0155 | weak |
| 3.224 | V2 (O p 67% and Sn s 22%) | C4 (Ti d 85% and O p 12%) | 0.0125, 0.0217, 0.0072 | 0.0106 | 0.0183 | 0.0061 | weak |
| 3.233 | V3 (O p 98%) | C1 (Ti d 90%) | 0.0008, 0.0000, 0.0000 | 0.0006 | 0.0000 | 0.0000 | forbidden |
| 3.304 | V2 (O p 67% and Sn s 22%) | C5 (Ti d 83% and O p 14%) | 0.0010, 0.0019, 0.0280 | 0.0009 | 0.0016 | 0.0243 | weak |
| 3.317 | V4 (O p 98%) | C1 (Ti d 90%) | 0.0130, 0.0037, 0.0000 | 0.0113 | 0.0032 | 0.0000 | weak |

At (0, 0.333, 0):

| ΔE (eV) | From | To | r² along x, y, z (Å²) | f along x | f along y | f along z | Kind |
| --- | --- | --- | --- | --- | --- | --- | --- |
| 2.263 | V1 (O p 52%, Sn s 28% and Sn p 10%) | C1 (Ti d 90%) | 0.0240, 0.0412, 0.0012 | 0.0143 | 0.0245 | 0.0007 | weak |
| 2.672 | V2 (O p 67% and Sn s 22%) | C1 (Ti d 90%) | 0.0013, 0.0002, 0.0001 | 0.0009 | 0.0001 | 0.0001 | forbidden |
| 2.708 | V1 (O p 52%, Sn s 28% and Sn p 10%) | C2 (O p 59% and S p 31%) | 0.0004, 0.0000, 0.0108 | 0.0003 | 0.0000 | 0.0077 | weak |
| 2.770 | V1 (O p 52%, Sn s 28% and Sn p 10%) | C3 (Ti d 76% and O p 16%) | 0.0073, 0.0063, 0.0001 | 0.0053 | 0.0046 | 0.0001 | weak |
| 2.804 | V1 (O p 52%, Sn s 28% and Sn p 10%) | C4 (Ti d 86% and O p 11%) | 0.0007, 0.0029, 0.0047 | 0.0005 | 0.0022 | 0.0034 | weak |
| 2.888 | V1 (O p 52%, Sn s 28% and Sn p 10%) | C5 (Ti d 83% and O p 13%) | 0.0020, 0.0061, 0.0038 | 0.0015 | 0.0046 | 0.0029 | weak |
| 3.116 | V2 (O p 67% and Sn s 22%) | C2 (O p 59% and S p 31%) | 0.0093, 0.0199, 0.0027 | 0.0076 | 0.0163 | 0.0022 | weak |
| 3.178 | V2 (O p 67% and Sn s 22%) | C3 (Ti d 76% and O p 16%) | 0.0022, 0.0052, 0.0090 | 0.0019 | 0.0043 | 0.0075 | weak |
| 3.212 | V2 (O p 67% and Sn s 22%) | C4 (Ti d 86% and O p 11%) | 0.0122, 0.0158, 0.0104 | 0.0103 | 0.0134 | 0.0087 | weak |
| 3.234 | V3 (O p 98%) | C1 (Ti d 90%) | 0.0011, 0.0002, 0.0003 | 0.0009 | 0.0001 | 0.0003 | forbidden |
| 3.296 | V2 (O p 67% and Sn s 22%) | C5 (Ti d 83% and O p 13%) | 0.0001, 0.0057, 0.0192 | 0.0001 | 0.0050 | 0.0166 | weak |
| 3.337 | V4 (O p 98%) | C1 (Ti d 90%) | 0.0083, 0.0004, 0.0014 | 0.0073 | 0.0004 | 0.0013 | weak |

At Γ:

| ΔE (eV) | From | To | r² along x, y, z (Å²) | f along x | f along y | f along z | Kind |
| --- | --- | --- | --- | --- | --- | --- | --- |
| 2.290 | V1 (O p 52%, Sn s 28% and Sn p 10%) | C1 (Ti d 90%) | 0.0014, 0.0036, 0.0043 | 0.0009 | 0.0022 | 0.0026 | weak |
| 2.732 | V2 (O p 66% and Sn s 22%) | C1 (Ti d 90%) | 0.0003, 0.0005, 0.0000 | 0.0002 | 0.0004 | 0.0000 | forbidden |
| 2.735 | V1 (O p 52%, Sn s 28% and Sn p 10%) | C2 (O p 63% and S p 33%) | 0.0018, 0.0019, 0.0228 | 0.0013 | 0.0014 | 0.0163 | weak |
| 2.796 | V1 (O p 52%, Sn s 28% and Sn p 10%) | C3 (Ti d 76% and O p 16%) | 0.0305, 0.0016, 0.0000 | 0.0224 | 0.0012 | 0.0000 | weak |
| 2.826 | V1 (O p 52%, Sn s 28% and Sn p 10%) | C4 (Ti d 87% and O p 10%) | 0.0012, 0.0097, 0.0000 | 0.0009 | 0.0072 | 0.0000 | weak |
| 2.906 | V1 (O p 52%, Sn s 28% and Sn p 10%) | C5 (Ti d 84% and O p 12%) | 0.0062, 0.0205, 0.0000 | 0.0047 | 0.0157 | 0.0000 | weak |
| 3.177 | V2 (O p 66% and Sn s 22%) | C2 (O p 63% and S p 33%) | 0.0028, 0.0157, 0.0052 | 0.0023 | 0.0131 | 0.0043 | weak |
| 3.238 | V2 (O p 66% and Sn s 22%) | C3 (Ti d 76% and O p 16%) | 0.0024, 0.0047, 0.0140 | 0.0021 | 0.0040 | 0.0119 | weak |
| 3.268 | V2 (O p 66% and Sn s 22%) | C4 (Ti d 87% and O p 10%) | 0.0296, 0.0001, 0.0368 | 0.0254 | 0.0001 | 0.0315 | weak |
| 3.288 | V3 (O p 98%) | C1 (Ti d 90%) | 0.0021, 0.0000, 0.0000 | 0.0018 | 0.0000 | 0.0000 | weak |
| 3.319 | V4 (O p 98%) | C1 (Ti d 90%) | 0.0065, 0.0006, 0.0009 | 0.0056 | 0.0005 | 0.0008 | weak |
| 3.348 | V2 (O p 66% and Sn s 22%) | C5 (Ti d 84% and O p 12%) | 0.0002, 0.0012, 0.0072 | 0.0001 | 0.0011 | 0.0063 | weak |

The lowest transition, at (0, 0.333, 0.5), goes from O p 52%, Sn s 28% and Sn p 10% to Ti d 90%. It is weak, with f = 0.023 along y. The lowest allowed one at the points listed lies 1.273 eV higher, at (0, 0.333, 0).

#### The spectrum

These are rows of VASP's imaginary part, every 0.1 eV and then every 0.5, on the 5×3×2 mesh, from just under the gap, before any shift.

```
  frequency dependent IMAGINARY DIELECTRIC FUNCTION (independent particle, no local field effects) density-density
     E(ev)      X         Y         Z        XY        YZ        ZX
    2.000000    0.000000    0.000000    0.000000    0.000000    0.000000    0.000000
    2.100000    0.000000    0.000000    0.000000    0.000000    0.000000    0.000000
    2.200000    0.000000    0.000000    0.000000    0.000000    0.000000    0.000000
    2.300000    0.068302    0.164216    0.013481    0.094201   -0.019943   -0.007226
    2.400000    0.035450    0.147472    0.011589    0.055174   -0.022341   -0.002863
    2.500000    0.011617    0.101382    0.011289    0.024541   -0.025461   -0.003604
    2.600000    0.000000    0.000000    0.000000    0.000000    0.000000    0.000000
    2.700000    0.003540    0.002038    0.003149    0.000039   -0.001625   -0.000944
    2.800000    0.045733    0.118413    0.102634    0.038887    0.007874   -0.015170
    2.900000    0.075700    0.094166    0.032723    0.055610    0.013015    0.001440
    3.000000    0.055724    0.049797    0.019171    0.023650    0.016507   -0.000120
    3.100000    0.076199    0.090178    0.101085   -0.011001    0.002994    0.025177
    3.200000    0.020214    0.038955    0.107464   -0.019427    0.014205   -0.034000
    3.300000    0.197459    0.127316    0.254102   -0.020867   -0.070539   -0.106229
    3.400000    0.102314    0.044277    0.448686   -0.047756    0.095033   -0.143227
    3.500000    0.576409    0.056644    0.460983    0.066826    0.094905    0.441874
    3.600000    0.806319    0.081013    0.282901   -0.054339    0.072601    0.162557
    3.700000    0.287798    0.174655    0.382265   -0.030171   -0.008960   -0.137876
    3.800000    0.789651    0.953795    0.475749   -0.042791    0.096933    0.075056
    3.900000    1.571631    1.655404    1.544744   -0.082939    0.023675   -0.397384
    4.000000    2.186923    1.358061    1.937387   -0.554693    0.097872   -0.109249
    4.100000    2.375728    2.391849    1.369543   -0.669663   -0.413758   -0.352398
    4.200000    1.304804    1.733876    1.035085   -0.227237   -0.095994   -0.064247
    4.300000    0.861116    1.178329    1.244706    0.053041   -0.139519   -0.077941
    4.400000    0.566451    1.202765    0.770721   -0.038580   -0.091633   -0.078681
    4.500000    1.675863    2.954802    1.416837   -0.407102    0.478166   -0.337623
    4.600000    1.061687    1.910904    2.083211    0.388468    0.817640    0.661534
    4.700000    1.009065    1.315270    1.047580    0.364273    0.088443    0.062516
    4.800000    4.644522    0.613100    3.004402   -0.207539    0.278808   -2.044728
    4.900000    1.365599    1.114472    1.009182    0.472591    0.483881    0.252994
    5.000000    1.481780    2.441848    2.752748   -1.014157    0.865109   -0.757503
    5.100000    1.584133    1.900730    2.813985   -0.585051    0.803003   -0.388627
    5.200000    0.992121    1.560211    3.917844   -0.419135    1.293233   -0.176047
    5.300000    1.790360    3.397755    5.693697   -0.713345    2.892548    0.096040
    5.400000    7.629079    1.506733    4.786444    1.169942    1.701520    2.725249
    5.500000    3.163440    2.492531    3.068599   -0.439435    1.128003   -0.115679
    5.600000    2.284390    1.434878    1.743895    0.334231    0.818574    0.282989
    5.700000    1.930150    1.579029    2.049935    0.522836    0.495580    0.583795
    5.800000    1.817142    1.379701    1.739633    0.164121    0.290748    0.534901
    5.900000    1.529249    1.344287    1.186639   -0.292853    0.561784   -0.516467
    6.000000    4.575961    2.483910    2.848966    0.225641    1.207394   -1.079290
    6.100000    3.865583    1.877267    2.556359    0.700631    0.169747    0.983102
    6.200000    4.313724    3.001533    3.437666   -1.857533    1.400817   -2.170367
    6.300000    1.592016    1.802288    2.106735    0.297362   -0.527736   -0.000628
    6.400000    2.044080    3.022905    2.898859    0.228343   -0.550850    0.475295
    6.500000    1.526909    2.592511    3.071927    0.373580   -1.378296   -0.325043
    6.600000    1.886127    2.845820    2.662838    0.773762   -1.363057   -0.640910
    6.700000    1.418592    2.459951    2.675114    0.311534   -0.973801   -0.383055
    6.800000    1.757958    3.749092    3.699051    0.986892   -2.098302   -0.916665
    6.900000    1.286468    3.425323    2.940439   -0.115522   -1.045431   -0.007572
    7.000000    1.459404    2.467256    1.891976   -0.385413   -0.687613   -0.166177
    7.100000    1.594536    3.349089    2.196361   -0.564228   -1.053483   -0.088599
    7.200000    1.664346    1.266477    1.403275   -0.244772    0.229717    0.124999
    7.300000    1.516917    1.265008    1.679521   -0.235826    0.215040    0.111881
    7.400000    1.442693    1.551026    1.946126    0.281361    0.068879    0.230512
    7.500000    2.300193    2.637298    2.337189    1.053335   -0.328213   -0.529447
    7.600000    1.497093    1.527181    2.136989    0.007334   -0.031860   -0.349289
    7.700000    1.596179    0.962082    1.626871    0.084114   -0.076664   -0.016954
    7.800000    1.942219    1.158183    1.866480    0.002251    0.182591   -0.414370
    7.900000    1.616620    1.029968    1.811755    0.060805    0.154095   -0.178384
    8.000000    2.120706    1.490994    1.895831    0.253876    0.179436    0.379967
    8.100000    1.693053    1.536227    1.392747   -0.107383    0.175262    0.016277
    8.200000    1.619233    1.259433    1.444744    0.117594    0.152855    0.347184
    8.300000    1.905962    1.580758    1.500294    0.168881    0.047810    0.045779
    8.400000    1.908646    1.522229    2.780563    0.041701   -0.245392    0.316710
    8.500000    1.455447    2.019615    2.302535   -0.054306   -0.699200    0.266205
    8.600000    1.737613    1.982125    1.899087   -0.272506   -0.401289    0.035572
    8.700000    1.921064    1.494282    1.553134   -0.488285   -0.021447   -0.083508
    8.800000    2.272036    1.436266    1.675260   -0.344547   -0.069604   -0.131426
    8.900000    1.667756    1.674880    1.472819   -0.356764    0.128009    0.000086
    9.000000    2.134573    1.788955    1.750266   -0.335247    0.335253   -0.052452
    9.100000    1.713989    1.632862    1.831787   -0.089212    0.031517    0.223886
    9.200000    1.815847    1.721555    2.113326   -0.163337    0.022916    0.121334
    9.300000    1.814141    1.775773    1.784415   -0.245248   -0.129378   -0.017751
    9.400000    1.794607    1.694824    1.828318   -0.115871   -0.159913   -0.072555
    9.500000    1.911874    1.949342    1.831800   -0.291416   -0.123700   -0.142157
    9.600000    1.843526    1.618751    1.910110   -0.112640   -0.071799   -0.232302
    9.700000    2.223510    1.574402    2.774190   -0.172488    0.093907   -0.980509
    9.800000    1.862225    1.628761    2.140161   -0.102608    0.059457   -0.449563
    9.900000    2.000106    1.842332    1.469626   -0.039945   -0.017415   -0.069613
   10.000000    2.036596    2.158775    1.419538   -0.136029    0.114922   -0.016362
   10.100000    1.924296    2.677919    1.694869   -0.179293    0.164780   -0.069505
   10.200000    1.940831    2.176930    2.099214   -0.047147    0.070132    0.001176
   10.300000    1.932587    2.405340    2.250936    0.101814    0.083827    0.214927
   10.400000    1.949511    2.181747    2.595308    0.138834    0.009119    0.172188
   10.500000    2.031082    2.399375    2.639607   -0.167361    0.032875    0.200345
   10.600000    1.908853    2.268933    2.557655    0.043510    0.124982   -0.048043
   10.700000    2.616424    2.779393    3.262087    0.040355    0.012567    0.067596
   10.800000    2.845016    2.768315    3.592746    0.131992    0.166952   -0.047178
   10.900000    2.459194    2.437190    2.715089    0.002703   -0.009360   -0.081434
   11.000000    2.280663    2.485201    2.675159    0.018129    0.216537   -0.093251
   11.100000    2.679280    2.700789    3.296794    0.093903    0.135550    0.054293
   11.200000    2.319401    2.625020    2.588384    0.144828    0.046630    0.054391
   11.300000    2.524121    2.299736    2.145376    0.004867   -0.076971   -0.036856
   11.400000    2.431182    2.355360    2.366819   -0.200454    0.119661   -0.253933
   11.500000    2.528914    2.002619    2.274779    0.091005    0.031461   -0.122164
   11.600000    2.412841    1.969910    2.374086   -0.093133   -0.067392   -0.179256
   11.700000    2.267189    2.122637    2.184713    0.214145   -0.208845   -0.172419
   11.800000    1.986122    1.890079    1.942870    0.004837   -0.032747   -0.109129
   11.900000    2.326947    1.891833    2.154666    0.223650    0.127794    0.219095
   12.000000    1.999800    1.891745    2.091383   -0.025920    0.039954    0.077705
   12.100000    1.934170    1.900576    2.274742   -0.098512    0.158540    0.095424
   12.200000    2.093611    2.139521    2.007061   -0.099233    0.146566   -0.001448
   12.500000    2.115508    2.009350    1.943749   -0.372946    0.047851   -0.076331
   13.000000    2.277504    2.268602    2.445730   -0.066990   -0.159275    0.090054
   13.500000    2.192587    2.050565    1.901124    0.021657   -0.025168   -0.093444
   14.000000    1.763097    1.745020    1.830274    0.184299   -0.025100    0.134497
   14.500000    1.622047    1.687945    1.377992    0.033529   -0.080445    0.075422
   15.000000    1.483720    1.410058    1.277485   -0.091789    0.031522   -0.007467
   15.500000    1.537349    1.583365    1.389678   -0.085667   -0.082341   -0.026093
   16.000000    1.517086    1.660183    1.445353    0.024083   -0.099300   -0.071359
   16.500000    1.863881    1.837692    1.747104    0.016966    0.041919    0.017426
   17.000000    2.377581    2.082621    2.057484    0.072292    0.129162   -0.128803
   17.500000    2.060415    1.954111    2.025742   -0.027953   -0.007015   -0.107059
   18.000000    1.918141    2.016092    2.050619    0.038563   -0.085644    0.100023
   18.500000    1.755914    1.871272    2.108190   -0.073519   -0.176744   -0.008235
   19.000000    1.541679    1.705039    1.680309    0.057035   -0.005919   -0.062074
   19.500000    1.434760    1.400512    1.387270   -0.039950    0.005515   -0.039500
   20.000000    1.184036    1.177142    1.252923   -0.037914    0.076357   -0.000334
   20.500000    1.108701    1.193187    1.069161   -0.002245    0.051036   -0.010748
   21.000000    1.036657    0.956348    0.967345    0.026712    0.015337    0.043896
   21.500000    0.986556    0.910259    0.999527    0.025294   -0.008423   -0.025959
   22.000000    0.834374    0.800880    0.808629    0.019902   -0.010614   -0.002203
   22.500000    0.744753    0.735193    0.761885   -0.008828   -0.003511   -0.015158
   23.000000    0.784613    0.771613    0.734777    0.009815   -0.012092   -0.012756
   23.500000    0.725895    0.728613    0.741859    0.024114    0.004171    0.000243
   24.000000    0.700196    0.727168    0.667980   -0.020541   -0.028869    0.023365
```

Every transition under 30 eV was moved up by the 0.958 eV that brings the gap to HSE06's, with its dipole kept, and ε₁ was found again. That takes the mean static permittivity from 3.34 to 3.09, with principal values from 3.00 to 3.21.

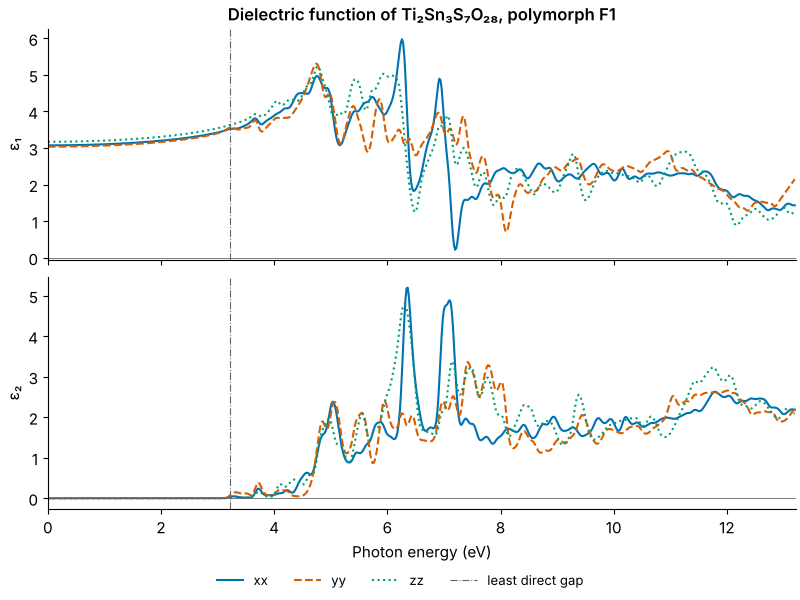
Ordering F1-1 (P1). The real (top) and imaginary (bottom) diagonal parts of the dielectric tensor from independent transitions in r²SCAN+rVV10, moved up by 0.96 eV to HSE06's gap, smoothed by 0.05 eV.

The table gives the tensor that results, in the axes above, each value as a mean over 0.02 eV. The complex index is n + ik = √ε, the absorption coefficient is α = 4πk/λ, and the reflectance face on is |(√ε − 1)/(√ε + 1)|². In the table n, k and α are those of the mean of the tensor's diagonal, and R is the mean over its three principal polarisations.

| Energy (eV) | ε₁ xx | ε₁ yy | ε₁ zz | ε₁ xy | ε₁ xz | ε₁ yz | ε₂ xx | ε₂ yy | ε₂ zz | ε₂ xy | ε₂ xz | ε₂ yz | n | k | α (1/µm) | R (%) |
| --- | --- | --- | --- | --- | --- | --- | --- | --- | --- | --- | --- | --- | --- | --- | --- | --- |
| 0.0 | 3.07 | 3.04 | 3.17 | -0.03 | -0.02 | 0.07 | 0.00 | 0.00 | 0.00 | 0.00 | 0.00 | 0.00 | 1.759 | 0.000 | 0.00 | 7.6 |
| 0.5 | 3.08 | 3.04 | 3.18 | -0.03 | -0.02 | 0.07 | 0.00 | 0.00 | 0.00 | 0.00 | 0.00 | 0.00 | 1.761 | 0.000 | 0.00 | 7.6 |
| 1.0 | 3.10 | 3.07 | 3.20 | -0.03 | -0.02 | 0.07 | 0.00 | 0.00 | 0.00 | 0.00 | 0.00 | 0.00 | 1.767 | 0.000 | 0.00 | 7.7 |
| 1.5 | 3.14 | 3.10 | 3.24 | -0.03 | -0.03 | 0.08 | 0.00 | 0.00 | 0.00 | 0.00 | 0.00 | 0.00 | 1.778 | 0.000 | 0.00 | 7.8 |
| 2.0 | 3.20 | 3.16 | 3.31 | -0.03 | -0.03 | 0.08 | 0.00 | 0.00 | 0.00 | 0.00 | 0.00 | 0.00 | 1.795 | 0.000 | 0.00 | 8.1 |
| 2.3 | 3.25 | 3.21 | 3.36 | -0.03 | -0.03 | 0.08 | 0.00 | 0.00 | 0.00 | 0.00 | 0.00 | 0.00 | 1.809 | 0.000 | 0.00 | 8.3 |
| 2.4 | 3.27 | 3.23 | 3.38 | -0.03 | -0.03 | 0.09 | 0.00 | 0.00 | 0.00 | 0.00 | 0.00 | 0.00 | 1.815 | 0.000 | 0.00 | 8.4 |
| 2.5 | 3.29 | 3.25 | 3.40 | -0.03 | -0.03 | 0.09 | 0.00 | 0.00 | 0.00 | 0.00 | 0.00 | 0.00 | 1.820 | 0.000 | 0.00 | 8.5 |
| 2.6 | 3.31 | 3.28 | 3.42 | -0.03 | -0.03 | 0.09 | 0.00 | 0.00 | 0.00 | 0.00 | 0.00 | 0.00 | 1.827 | 0.000 | 0.00 | 8.6 |
| 2.7 | 3.33 | 3.30 | 3.45 | -0.03 | -0.03 | 0.09 | 0.00 | 0.00 | 0.00 | 0.00 | 0.00 | 0.00 | 1.833 | 0.000 | 0.00 | 8.7 |
| 2.8 | 3.36 | 3.33 | 3.48 | -0.03 | -0.03 | 0.09 | 0.00 | 0.00 | 0.00 | 0.00 | 0.00 | 0.00 | 1.841 | 0.000 | 0.00 | 8.8 |
| 2.9 | 3.39 | 3.36 | 3.51 | -0.02 | -0.03 | 0.09 | 0.00 | 0.00 | 0.00 | 0.00 | 0.00 | 0.00 | 1.849 | 0.000 | 0.00 | 8.9 |
| 3.0 | 3.42 | 3.40 | 3.54 | -0.02 | -0.03 | 0.10 | 0.00 | 0.00 | 0.00 | 0.00 | 0.00 | 0.00 | 1.859 | 0.000 | 0.00 | 9.0 |
| 3.1 | 3.46 | 3.45 | 3.58 | -0.01 | -0.03 | 0.10 | 0.00 | 0.00 | 0.00 | 0.00 | 0.00 | 0.00 | 1.870 | 0.000 | 0.00 | 9.2 |
| 3.2 | 3.53 | 3.56 | 3.62 | 0.03 | -0.04 | 0.09 | 0.00 | 0.00 | 0.00 | 0.00 | 0.00 | 0.00 | 1.890 | 0.000 | 0.00 | 9.5 |
| 3.3 | 3.52 | 3.53 | 3.66 | -0.03 | -0.03 | 0.10 | 0.06 | 0.16 | 0.01 | 0.08 | -0.01 | -0.02 | 1.889 | 0.021 | 0.69 | 9.5 |
| 3.4 | 3.55 | 3.50 | 3.71 | -0.06 | -0.03 | 0.11 | 0.01 | 0.11 | 0.01 | 0.03 | 0.00 | -0.02 | 1.894 | 0.012 | 0.41 | 9.5 |
| 3.5 | 3.63 | 3.58 | 3.78 | -0.03 | -0.03 | 0.12 | 0.01 | 0.09 | 0.01 | 0.02 | 0.00 | -0.03 | 1.914 | 0.010 | 0.36 | 9.8 |
| 3.6 | 3.72 | 3.62 | 3.85 | -0.01 | -0.02 | 0.17 | 0.00 | 0.00 | 0.00 | 0.00 | 0.00 | 0.00 | 1.931 | 0.000 | 0.00 | 10.1 |
| 3.7 | 4.03 | 4.03 | 3.96 | 0.23 | -0.03 | 0.13 | 0.38 | 0.70 | 0.22 | 0.42 | 0.07 | 0.10 | 2.005 | 0.108 | 4.04 | 11.4 |
| 3.8 | 3.65 | 3.43 | 3.83 | -0.20 | -0.04 | 0.12 | 0.07 | 0.13 | 0.14 | 0.02 | -0.02 | 0.05 | 1.906 | 0.030 | 1.16 | 9.7 |
| 3.9 | 3.78 | 3.61 | 4.00 | -0.17 | -0.04 | 0.13 | 0.11 | 0.09 | 0.03 | 0.06 | 0.00 | 0.02 | 1.948 | 0.019 | 0.76 | 10.3 |
| 4.0 | 3.90 | 3.79 | 4.23 | -0.18 | -0.04 | 0.12 | 0.06 | 0.05 | 0.03 | 0.02 | 0.00 | 0.01 | 1.993 | 0.011 | 0.46 | 11.0 |
| 4.1 | 3.90 | 3.70 | 4.11 | -0.15 | -0.17 | 0.19 | 0.15 | 0.30 | 0.78 | -0.12 | 0.11 | -0.20 | 1.978 | 0.104 | 4.31 | 10.9 |
| 4.2 | 4.20 | 3.91 | 4.35 | -0.10 | -0.18 | 0.19 | 0.25 | 0.30 | 0.26 | -0.12 | -0.22 | 0.06 | 2.039 | 0.067 | 2.83 | 11.7 |
| 4.3 | 4.14 | 3.88 | 4.37 | -0.11 | 0.03 | 0.28 | 0.08 | 0.05 | 0.43 | -0.03 | -0.08 | 0.02 | 2.033 | 0.046 | 2.00 | 11.6 |
| 4.4 | 4.55 | 4.08 | 4.07 | -0.02 | 0.45 | 0.13 | 0.16 | 0.04 | 0.31 | -0.03 | -0.05 | 0.07 | 2.058 | 0.040 | 1.80 | 12.0 |
| 4.5 | 4.48 | 4.35 | 4.39 | -0.16 | -0.12 | 0.17 | 0.45 | 0.05 | 0.26 | 0.02 | 0.20 | 0.07 | 2.101 | 0.061 | 2.76 | 12.7 |
| 4.6 | 4.38 | 4.79 | 4.95 | -0.12 | -0.26 | 0.17 | 0.77 | 0.19 | 0.70 | 0.02 | 0.35 | 0.19 | 2.174 | 0.128 | 5.95 | 13.9 |
| 4.7 | 4.97 | 5.30 | 4.99 | -0.12 | -0.09 | 0.21 | 0.63 | 0.76 | 0.49 | 0.04 | 0.03 | 0.25 | 2.259 | 0.139 | 6.60 | 15.1 |
| 4.8 | 5.00 | 5.25 | 5.22 | -0.31 | -0.42 | -0.11 | 1.43 | 1.81 | 1.96 | 0.29 | 0.27 | -0.16 | 2.302 | 0.377 | 18.34 | 16.7 |
| 4.9 | 4.66 | 4.35 | 4.80 | -0.95 | -0.10 | 0.19 | 1.28 | 1.13 | 1.53 | -0.26 | 0.15 | -0.01 | 2.167 | 0.303 | 15.04 | 14.2 |
| 5.0 | 4.91 | 5.25 | 4.04 | -0.53 | -0.36 | -0.08 | 2.31 | 2.00 | 2.26 | -1.04 | -0.31 | -0.07 | 2.230 | 0.490 | 24.85 | 16.4 |
| 5.1 | 3.47 | 3.96 | 4.27 | 0.33 | -0.04 | 0.08 | 2.23 | 2.48 | 1.13 | -1.03 | 0.07 | -0.23 | 2.032 | 0.479 | 24.78 | 14.5 |
| 5.2 | 3.05 | 2.83 | 3.70 | 0.29 | 0.16 | 0.57 | 1.23 | 1.23 | 1.35 | -0.08 | -0.21 | 0.02 | 1.821 | 0.349 | 18.39 | 9.9 |
| 5.3 | 3.76 | 3.83 | 4.13 | 0.01 | 0.08 | 0.59 | 0.80 | 0.99 | 0.74 | -0.07 | -0.08 | -0.02 | 1.988 | 0.212 | 11.39 | 11.4 |
| 5.4 | 4.22 | 4.53 | 5.15 | 0.22 | -0.03 | 1.04 | 0.87 | 1.24 | 1.04 | -0.26 | -0.08 | -0.08 | 2.167 | 0.242 | 13.27 | 14.0 |
| 5.5 | 4.14 | 4.07 | 5.25 | 0.73 | 0.63 | 1.05 | 0.83 | 1.52 | 1.71 | 0.24 | 0.05 | 0.35 | 2.141 | 0.316 | 17.61 | 13.7 |
| 5.6 | 4.41 | 2.98 | 3.80 | -0.02 | -0.20 | 0.01 | 1.18 | 2.15 | 2.17 | 0.67 | 0.71 | 0.81 | 1.986 | 0.462 | 26.23 | 13.7 |
| 5.7 | 4.10 | 2.70 | 4.47 | -0.32 | -0.55 | 0.31 | 1.08 | 0.52 | 0.82 | 0.09 | 0.06 | 0.04 | 1.950 | 0.208 | 11.99 | 10.6 |
| 5.8 | 4.58 | 4.37 | 4.29 | -0.08 | 0.05 | 0.81 | 1.87 | 1.08 | 1.43 | 0.65 | -0.11 | 0.18 | 2.129 | 0.343 | 20.16 | 14.1 |
| 5.9 | 3.86 | 4.48 | 4.62 | -1.07 | -0.53 | 0.46 | 1.71 | 1.94 | 1.90 | -0.38 | 0.10 | 0.71 | 2.123 | 0.435 | 26.00 | 14.3 |
| 6.0 | 4.05 | 2.82 | 4.44 | -0.37 | -0.10 | 0.66 | 1.37 | 2.25 | 2.74 | -0.84 | -0.64 | 0.51 | 2.012 | 0.527 | 32.05 | 13.9 |
| 6.1 | 4.44 | 3.46 | 5.10 | -0.01 | 0.28 | 0.70 | 1.34 | 1.79 | 3.05 | -0.39 | -0.60 | 1.08 | 2.137 | 0.482 | 29.80 | 15.1 |
| 6.2 | 5.33 | 3.59 | 5.17 | -0.02 | 0.48 | 0.65 | 2.47 | 1.69 | 3.93 | -0.52 | -0.11 | 1.28 | 2.249 | 0.600 | 37.71 | 17.3 |
| 6.3 | 6.02 | 2.13 | 3.16 | 1.16 | 1.38 | -0.96 | 7.10 | 2.11 | 5.91 | -1.84 | -1.21 | 2.51 | 2.243 | 1.123 | 71.73 | 24.2 |
| 6.4 | 1.07 | 3.42 | 1.42 | -0.05 | -1.14 | -0.85 | 4.07 | 2.31 | 4.47 | -0.84 | -0.56 | 1.03 | 1.744 | 1.037 | 67.26 | 21.8 |
| 6.5 | 1.88 | 2.33 | 0.48 | 0.84 | 0.50 | -1.13 | 2.39 | 1.40 | 2.26 | 0.28 | 0.24 | 1.04 | 1.434 | 0.703 | 46.33 | 15.4 |
| 6.6 | 2.04 | 3.07 | 2.05 | 0.16 | 0.00 | -1.11 | 1.88 | 1.54 | 1.24 | 0.03 | 0.13 | 0.23 | 1.617 | 0.481 | 32.16 | 9.7 |
| 6.7 | 3.12 | 3.28 | 2.52 | -0.04 | -0.32 | -0.81 | 1.49 | 1.37 | 1.46 | 0.22 | 0.38 | 0.31 | 1.772 | 0.407 | 27.66 | 10.4 |
| 6.8 | 3.44 | 3.60 | 2.93 | -0.04 | -0.77 | -0.52 | 1.69 | 1.21 | 1.48 | -0.16 | -0.24 | 0.53 | 1.864 | 0.391 | 26.94 | 11.1 |
| 6.9 | 5.00 | 4.29 | 3.88 | 0.37 | -0.42 | -0.58 | 1.69 | 2.04 | 1.51 | 0.05 | -0.43 | 0.63 | 2.134 | 0.409 | 28.59 | 14.8 |
| 7.0 | 2.92 | 2.96 | 2.84 | 0.26 | 0.99 | -1.49 | 5.94 | 2.61 | 1.70 | 0.96 | 0.18 | 0.46 | 1.923 | 0.889 | 63.07 | 19.0 |
| 7.1 | 3.48 | 3.87 | 4.11 | -1.43 | -1.25 | -0.44 | 5.68 | 1.96 | 2.61 | 0.51 | 1.38 | 0.31 | 2.115 | 0.807 | 58.11 | 20.1 |
| 7.2 | -0.40 | 2.67 | 2.19 | 1.03 | 0.96 | -2.44 | 3.32 | 2.90 | 3.56 | -1.09 | -1.20 | 1.20 | 1.592 | 1.024 | 74.70 | 23.1 |
| 7.3 | 1.44 | 3.58 | 2.94 | 0.35 | 0.29 | -1.70 | 1.62 | 1.81 | 2.45 | 0.17 | 0.56 | -0.61 | 1.725 | 0.568 | 42.04 | 11.4 |
| 7.4 | 1.38 | 3.37 | 2.87 | 0.50 | -0.57 | -1.84 | 2.17 | 4.13 | 3.21 | -0.05 | -0.10 | -0.90 | 1.817 | 0.873 | 65.51 | 17.1 |
| 7.5 | 1.99 | 3.09 | 2.66 | 0.57 | -0.49 | -1.37 | 1.78 | 2.96 | 3.23 | 0.66 | -0.50 | -1.70 | 1.772 | 0.750 | 56.98 | 12.9 |
| 7.6 | 1.63 | 2.46 | 1.99 | -0.27 | 0.09 | -0.16 | 1.38 | 2.19 | 2.48 | 0.05 | 0.06 | -1.08 | 1.562 | 0.645 | 49.67 | 10.3 |
| 7.7 | 1.98 | 2.92 | 2.49 | -0.12 | 0.00 | -0.54 | 1.39 | 2.86 | 2.45 | 0.29 | -0.22 | -1.24 | 1.701 | 0.655 | 51.15 | 11.4 |
| 7.8 | 1.86 | 2.11 | 1.69 | -0.83 | 0.53 | 0.28 | 1.50 | 3.30 | 2.75 | 0.00 | 0.04 | -1.15 | 1.586 | 0.793 | 62.68 | 13.3 |
| 7.9 | 2.54 | 1.65 | 1.37 | -0.47 | 0.04 | 0.37 | 1.22 | 2.16 | 1.87 | -0.19 | -0.11 | -0.80 | 1.484 | 0.590 | 47.23 | 10.0 |
| 8.0 | 2.43 | 1.99 | 1.95 | -0.41 | 0.23 | 0.41 | 1.50 | 2.96 | 2.04 | -0.61 | -0.18 | -0.73 | 1.605 | 0.675 | 54.72 | 11.7 |
| 8.1 | 2.38 | -0.05 | 1.32 | 0.20 | 0.20 | 1.46 | 1.96 | 1.61 | 1.44 | -0.25 | -0.05 | -0.06 | 1.281 | 0.651 | 53.48 | 18.2 |
| 8.2 | 2.30 | 1.46 | 2.36 | 0.25 | 0.31 | 0.50 | 1.75 | 1.12 | 1.61 | -0.13 | 0.31 | 0.16 | 1.511 | 0.494 | 41.02 | 7.8 |
| 8.3 | 2.39 | 1.95 | 2.35 | 0.38 | 0.16 | 0.26 | 1.64 | 1.28 | 2.07 | -0.06 | 0.05 | 0.12 | 1.584 | 0.525 | 44.19 | 8.9 |
| 8.4 | 2.28 | 1.87 | 2.23 | 0.04 | -0.31 | 0.15 | 1.96 | 1.82 | 2.42 | 0.39 | 0.42 | 0.32 | 1.595 | 0.647 | 55.11 | 10.9 |
| 8.5 | 2.10 | 1.74 | 2.14 | -0.20 | 0.00 | 0.08 | 1.44 | 1.31 | 2.11 | 0.07 | -0.11 | 0.01 | 1.511 | 0.536 | 46.17 | 8.4 |
| 8.6 | 2.42 | 1.75 | 1.58 | -0.10 | 0.01 | 0.11 | 1.39 | 1.31 | 1.74 | 0.14 | -0.35 | -0.05 | 1.473 | 0.502 | 43.80 | 7.7 |
| 8.7 | 2.72 | 2.07 | 2.09 | -0.11 | -0.17 | 0.17 | 1.77 | 1.10 | 1.76 | -0.06 | -0.10 | 0.00 | 1.590 | 0.485 | 42.72 | 8.4 |
| 8.8 | 2.32 | 2.22 | 2.03 | 0.03 | 0.28 | 0.12 | 1.75 | 1.26 | 1.98 | -0.06 | -0.26 | 0.12 | 1.572 | 0.529 | 47.18 | 9.0 |
| 8.9 | 2.53 | 2.52 | 1.84 | -0.01 | 0.42 | 0.02 | 2.48 | 1.27 | 2.14 | 0.14 | -0.27 | 0.21 | 1.631 | 0.602 | 54.28 | 10.9 |
| 9.0 | 1.88 | 2.39 | 1.61 | -0.22 | 0.18 | -0.08 | 1.89 | 1.34 | 1.37 | 0.12 | 0.26 | 0.11 | 1.491 | 0.514 | 46.85 | 8.1 |
| 9.1 | 2.26 | 2.31 | 2.29 | 0.02 | 0.27 | -0.09 | 1.59 | 1.36 | 1.15 | 0.13 | 0.23 | -0.01 | 1.573 | 0.434 | 40.07 | 7.6 |
| 9.2 | 2.22 | 2.62 | 2.37 | -0.20 | -0.08 | -0.27 | 1.51 | 1.34 | 1.43 | 0.17 | 0.25 | 0.15 | 1.612 | 0.442 | 41.20 | 8.4 |
| 9.3 | 2.14 | 2.63 | 3.03 | -0.35 | 0.18 | -0.37 | 1.77 | 1.63 | 2.33 | -0.06 | 0.23 | -0.19 | 1.707 | 0.560 | 52.74 | 10.6 |
| 9.4 | 2.12 | 2.69 | 1.63 | -0.29 | -0.26 | -0.16 | 1.30 | 1.79 | 1.99 | -0.02 | 0.07 | -0.19 | 1.563 | 0.543 | 51.71 | 9.2 |
| 9.5 | 2.39 | 2.11 | 1.44 | -0.42 | -0.13 | 0.33 | 1.57 | 1.75 | 1.84 | -0.09 | 0.15 | -0.18 | 1.518 | 0.568 | 54.66 | 9.5 |
| 9.6 | 2.48 | 1.91 | 1.70 | -0.35 | -0.20 | 0.39 | 1.54 | 1.33 | 1.33 | -0.32 | 0.11 | -0.04 | 1.499 | 0.467 | 45.46 | 7.4 |
| 9.7 | 2.60 | 2.29 | 2.18 | -0.08 | -0.13 | 0.23 | 2.00 | 1.21 | 1.43 | -0.35 | -0.10 | 0.09 | 1.609 | 0.480 | 47.23 | 8.5 |
| 9.8 | 2.40 | 2.70 | 2.39 | -0.08 | -0.01 | 0.33 | 1.69 | 1.43 | 1.59 | -0.28 | -0.06 | 0.03 | 1.651 | 0.475 | 47.21 | 9.0 |
| 9.9 | 2.52 | 2.45 | 2.47 | -0.05 | 0.02 | 0.19 | 1.88 | 1.72 | 1.97 | -0.58 | -0.01 | 0.19 | 1.670 | 0.555 | 55.72 | 10.2 |
| 10.0 | 2.02 | 2.39 | 2.47 | 0.21 | 0.01 | -0.11 | 1.74 | 1.57 | 1.72 | -0.10 | 0.07 | 0.14 | 1.602 | 0.523 | 53.01 | 9.2 |
| 10.1 | 2.32 | 2.36 | 2.23 | 0.03 | -0.09 | -0.02 | 1.40 | 1.63 | 1.92 | -0.05 | 0.15 | 0.09 | 1.602 | 0.515 | 52.70 | 9.0 |
| 10.2 | 2.39 | 2.59 | 2.33 | 0.10 | -0.26 | -0.16 | 2.58 | 1.63 | 2.21 | -0.20 | 0.48 | 0.06 | 1.685 | 0.635 | 65.65 | 11.8 |
| 10.3 | 2.17 | 2.51 | 2.22 | 0.06 | -0.33 | -0.02 | 1.75 | 1.77 | 2.10 | -0.18 | -0.06 | -0.26 | 1.623 | 0.578 | 60.31 | 10.0 |
| 10.4 | 2.39 | 2.56 | 2.28 | 0.05 | -0.25 | 0.08 | 2.01 | 1.85 | 2.18 | -0.16 | -0.20 | -0.16 | 1.666 | 0.603 | 63.61 | 10.9 |
| 10.5 | 2.21 | 2.28 | 2.14 | 0.11 | -0.23 | 0.17 | 1.67 | 1.61 | 1.69 | -0.21 | -0.24 | -0.02 | 1.577 | 0.525 | 55.84 | 8.8 |
| 10.6 | 2.26 | 2.53 | 2.38 | 0.09 | -0.23 | 0.21 | 1.72 | 1.61 | 1.84 | -0.32 | -0.35 | -0.01 | 1.633 | 0.527 | 56.59 | 9.5 |
| 10.7 | 2.28 | 2.69 | 1.99 | 0.23 | 0.17 | 0.14 | 1.83 | 1.87 | 1.89 | -0.28 | -0.40 | 0.08 | 1.627 | 0.573 | 62.12 | 10.2 |
| 10.8 | 2.37 | 2.82 | 1.81 | 0.25 | 0.33 | 0.09 | 1.95 | 1.92 | 1.48 | -0.13 | -0.21 | 0.17 | 1.624 | 0.550 | 60.20 | 9.8 |
| 10.9 | 2.31 | 2.88 | 2.30 | 0.13 | 0.25 | 0.15 | 1.93 | 1.84 | 1.50 | -0.04 | -0.11 | 0.06 | 1.666 | 0.527 | 58.26 | 9.9 |
| 11.0 | 2.25 | 3.08 | 2.70 | 0.20 | 0.23 | 0.10 | 1.95 | 2.30 | 1.58 | -0.17 | 0.01 | 0.21 | 1.729 | 0.562 | 62.63 | 11.0 |
| 11.1 | 2.29 | 2.12 | 2.86 | 0.23 | 0.23 | -0.08 | 1.98 | 2.54 | 1.89 | -0.05 | -0.06 | 0.17 | 1.681 | 0.636 | 71.50 | 11.7 |
| 11.2 | 2.23 | 2.40 | 2.74 | 0.27 | 0.32 | -0.01 | 2.19 | 2.39 | 2.32 | 0.10 | 0.04 | 0.06 | 1.707 | 0.674 | 76.51 | 12.3 |
| 11.3 | 2.22 | 2.24 | 2.84 | 0.26 | -0.02 | -0.06 | 2.32 | 2.52 | 2.76 | 0.04 | 0.32 | 0.08 | 1.725 | 0.735 | 84.17 | 13.4 |
| 11.4 | 2.46 | 2.65 | 2.86 | 0.03 | 0.06 | 0.03 | 2.14 | 2.56 | 2.91 | -0.02 | 0.16 | 0.11 | 1.779 | 0.713 | 82.34 | 13.5 |
| 11.5 | 2.22 | 2.27 | 2.46 | 0.17 | -0.20 | 0.07 | 2.18 | 2.56 | 2.83 | 0.07 | 0.34 | 0.07 | 1.695 | 0.745 | 86.81 | 13.3 |
| 11.6 | 2.32 | 2.13 | 2.42 | 0.03 | -0.11 | -0.17 | 2.44 | 2.84 | 3.14 | 0.07 | -0.07 | -0.04 | 1.719 | 0.817 | 96.06 | 14.7 |
| 11.7 | 2.24 | 1.89 | 2.05 | 0.10 | -0.11 | 0.03 | 2.45 | 2.47 | 3.06 | 0.16 | 0.08 | -0.05 | 1.647 | 0.808 | 95.78 | 14.0 |
| 11.8 | 2.02 | 1.84 | 1.60 | 0.03 | -0.08 | -0.10 | 2.64 | 2.59 | 3.32 | -0.01 | 0.00 | 0.05 | 1.612 | 0.884 | 105.70 | 15.2 |
| 11.9 | 1.90 | 1.87 | 1.50 | 0.00 | 0.01 | 0.06 | 2.73 | 2.82 | 3.15 | 0.12 | -0.03 | 0.01 | 1.604 | 0.903 | 108.96 | 15.6 |
| 12.0 | 1.82 | 1.73 | 1.53 | 0.03 | 0.01 | -0.08 | 2.59 | 2.80 | 2.99 | 0.10 | 0.02 | 0.18 | 1.575 | 0.886 | 107.79 | 15.1 |
| 12.1 | 1.55 | 1.76 | 1.04 | 0.07 | -0.05 | -0.19 | 2.48 | 2.44 | 3.14 | -0.02 | -0.07 | 0.10 | 1.500 | 0.896 | 109.86 | 15.1 |
| 12.2 | 1.70 | 1.28 | 0.77 | -0.01 | -0.15 | -0.16 | 2.17 | 2.49 | 2.34 | 0.11 | -0.03 | -0.08 | 1.397 | 0.835 | 103.27 | 13.7 |
| 12.3 | 1.62 | 1.52 | 1.15 | -0.04 | -0.12 | -0.01 | 2.31 | 2.28 | 2.22 | -0.08 | -0.16 | 0.01 | 1.435 | 0.791 | 98.55 | 12.5 |
| 12.4 | 1.79 | 1.24 | 1.17 | 0.13 | 0.00 | -0.02 | 2.57 | 2.08 | 2.15 | -0.02 | -0.09 | -0.08 | 1.425 | 0.794 | 99.83 | 12.6 |
| 12.5 | 1.56 | 1.58 | 1.32 | 0.04 | -0.15 | -0.13 | 2.28 | 2.04 | 2.17 | 0.01 | -0.18 | 0.01 | 1.434 | 0.754 | 95.49 | 11.7 |
| 12.6 | 1.52 | 1.68 | 1.19 | 0.18 | 0.07 | -0.07 | 2.42 | 2.04 | 2.37 | -0.04 | -0.32 | -0.04 | 1.445 | 0.788 | 100.68 | 12.5 |
| 12.7 | 1.29 | 1.54 | 1.08 | 0.00 | 0.22 | 0.10 | 2.77 | 2.28 | 2.50 | 0.15 | -0.41 | -0.17 | 1.439 | 0.876 | 112.72 | 14.3 |
| 12.8 | 1.52 | 1.82 | 1.12 | 0.28 | 0.11 | -0.09 | 2.27 | 2.31 | 2.09 | 0.44 | -0.15 | -0.20 | 1.442 | 0.771 | 100.08 | 12.1 |
| 12.9 | 1.41 | 1.57 | 1.22 | -0.20 | 0.26 | 0.18 | 2.23 | 1.80 | 1.86 | -0.13 | 0.03 | 0.00 | 1.380 | 0.711 | 93.00 | 10.8 |
| 13.0 | 1.51 | 1.76 | 1.42 | -0.07 | 0.13 | 0.27 | 1.91 | 1.88 | 2.12 | -0.08 | 0.10 | 0.07 | 1.427 | 0.689 | 90.83 | 10.4 |
| 13.1 | 1.71 | 2.01 | 1.06 | 0.06 | 0.01 | 0.20 | 2.19 | 1.98 | 2.51 | -0.01 | 0.02 | 0.01 | 1.472 | 0.756 | 100.44 | 12.3 |
| 13.2 | 1.44 | 2.25 | 1.33 | 0.05 | 0.14 | 0.19 | 2.20 | 2.28 | 2.14 | -0.12 | 0.03 | 0.03 | 1.491 | 0.739 | 98.88 | 12.0 |
| 13.5 | 0.89 | 0.90 | 1.01 | -0.10 | -0.11 | -0.44 | 1.90 | 2.03 | 1.90 | -0.28 | -0.06 | 0.03 | 1.242 | 0.781 | 106.90 | 12.3 |
| 14.0 | 1.41 | 1.31 | 1.23 | 0.13 | -0.14 | -0.09 | 2.33 | 2.54 | 2.63 | -0.20 | 0.14 | -0.24 | 1.439 | 0.869 | 123.35 | 14.2 |
| 14.5 | 0.85 | 0.94 | 0.77 | 0.05 | 0.11 | -0.02 | 2.07 | 2.01 | 1.95 | -0.02 | 0.03 | -0.05 | 1.233 | 0.816 | 119.85 | 12.8 |
| 15.0 | 0.89 | 0.87 | 0.64 | -0.02 | 0.01 | -0.11 | 1.78 | 1.86 | 1.79 | 0.21 | 0.13 | -0.04 | 1.179 | 0.768 | 116.75 | 11.6 |
| 15.5 | 0.83 | 0.89 | 0.71 | 0.05 | -0.03 | -0.05 | 1.60 | 1.77 | 1.28 | 0.01 | 0.04 | -0.14 | 1.131 | 0.685 | 107.56 | 9.7 |
| 16.0 | 0.94 | 0.88 | 1.05 | 0.10 | 0.09 | -0.01 | 1.56 | 1.34 | 1.39 | 0.01 | 0.08 | 0.06 | 1.156 | 0.618 | 100.21 | 8.1 |
| 16.5 | 1.08 | 1.06 | 1.04 | 0.03 | -0.11 | -0.04 | 1.52 | 1.58 | 1.43 | -0.15 | -0.04 | -0.18 | 1.205 | 0.626 | 104.69 | 8.3 |
| 17.0 | 1.29 | 1.27 | 1.22 | 0.12 | 0.03 | 0.14 | 1.72 | 1.96 | 1.68 | 0.03 | -0.06 | -0.13 | 1.313 | 0.680 | 117.23 | 9.7 |
| 17.5 | 1.32 | 1.21 | 1.11 | 0.00 | 0.03 | 0.08 | 1.91 | 1.93 | 1.79 | 0.05 | 0.02 | 0.10 | 1.314 | 0.714 | 126.67 | 10.4 |
| 18.0 | 0.70 | 0.92 | 0.89 | -0.17 | 0.04 | -0.15 | 2.25 | 2.23 | 2.07 | 0.09 | -0.13 | -0.02 | 1.259 | 0.867 | 158.17 | 14.1 |
| 18.5 | 0.50 | 0.48 | 0.58 | -0.01 | 0.13 | -0.11 | 2.03 | 1.96 | 1.99 | -0.07 | -0.05 | -0.04 | 1.134 | 0.878 | 164.55 | 14.9 |
| 19.0 | 0.30 | 0.36 | 0.46 | -0.03 | 0.07 | 0.03 | 1.84 | 1.85 | 2.01 | 0.08 | 0.10 | 0.01 | 1.075 | 0.885 | 170.46 | 15.6 |
| 19.5 | 0.25 | 0.30 | 0.16 | 0.05 | 0.06 | 0.10 | 1.72 | 1.71 | 2.00 | -0.04 | 0.07 | -0.09 | 1.015 | 0.891 | 176.06 | 16.3 |
| 20.0 | 0.13 | -0.04 | -0.09 | 0.00 | 0.01 | 0.05 | 1.60 | 1.61 | 1.48 | 0.10 | -0.05 | 0.01 | 0.884 | 0.885 | 179.45 | 18.5 |
| 20.5 | 0.00 | -0.01 | -0.15 | 0.01 | 0.03 | 0.02 | 1.34 | 1.33 | 1.29 | -0.07 | -0.03 | -0.01 | 0.797 | 0.829 | 172.30 | 18.7 |
| 21.0 | 0.08 | 0.11 | -0.03 | 0.06 | 0.02 | 0.03 | 1.17 | 1.15 | 1.18 | -0.01 | 0.01 | 0.07 | 0.782 | 0.745 | 158.65 | 16.2 |
| 21.5 | 0.05 | -0.02 | -0.02 | 0.03 | 0.03 | -0.07 | 1.10 | 1.16 | 1.06 | -0.01 | 0.00 | 0.03 | 0.744 | 0.744 | 162.04 | 17.2 |
| 22.0 | 0.13 | 0.13 | 0.15 | 0.16 | -0.16 | -0.18 | 0.97 | 1.15 | 0.96 | 0.00 | 0.04 | 0.00 | 0.767 | 0.672 | 149.84 | 14.7 |
| 22.5 | 0.05 | 0.03 | 0.02 | 0.00 | 0.02 | -0.03 | 0.87 | 0.81 | 0.87 | 0.02 | -0.04 | 0.00 | 0.665 | 0.640 | 145.96 | 16.4 |
| 23.0 | 0.11 | 0.13 | 0.12 | -0.01 | 0.02 | 0.02 | 0.85 | 0.79 | 0.80 | 0.02 | 0.03 | 0.02 | 0.687 | 0.592 | 138.11 | 14.1 |
| 23.5 | 0.15 | 0.22 | 0.15 | 0.03 | 0.03 | -0.02 | 0.77 | 0.76 | 0.75 | 0.00 | -0.01 | -0.01 | 0.691 | 0.550 | 130.99 | 12.6 |
| 24.0 | 0.22 | 0.24 | 0.21 | 0.02 | 0.02 | 0.00 | 0.72 | 0.73 | 0.70 | 0.01 | -0.01 | -0.02 | 0.698 | 0.513 | 124.81 | 11.3 |
| 24.5 | 0.19 | 0.20 | 0.23 | 0.00 | 0.04 | 0.00 | 0.74 | 0.74 | 0.76 | 0.02 | -0.01 | 0.00 | 0.700 | 0.533 | 132.36 | 11.8 |
| 25.0 | 0.19 | 0.21 | 0.16 | 0.02 | 0.05 | 0.02 | 0.69 | 0.71 | 0.67 | -0.01 | 0.03 | -0.03 | 0.671 | 0.515 | 130.41 | 12.3 |

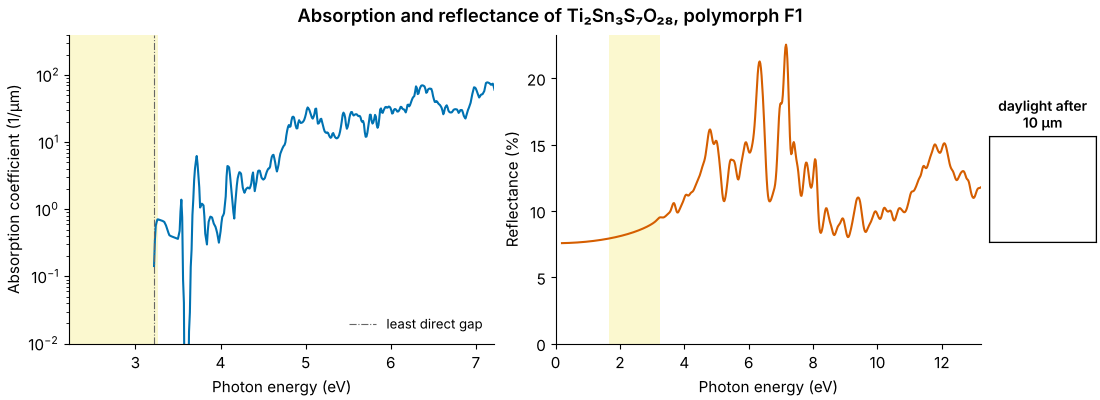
Ordering F1-1 (P1). The absorption coefficient of the mean permittivity (left), and the reflectance face on as a mean over polarisations, smoothed by 0.05 eV (middle), moved up by 0.96 eV to HSE06's gap. Yellow marks the visible range. The square is the colour of daylight after 10 µm of the crystal, with no loss to reflection.

Daylight that has passed 10 µm of the crystal has the CIELAB coordinates L* 100, a* 0, b* 0, which is colourless. With no shift it has L* 82, a* 39, b* 46, which is red. Daylight and the eye are the CIE's standards, D65 and the observer of 1931. Excitons, which are left out, absorb below the gap, and so could colour it.

These are the most prominent peaks of the mean ε₂ between bands below 13 eV, after smoothing by 0.1 eV. The shares are those of the transitions within 0.25 eV of each, by the shells on which they start and end.

| Energy (eV) | ε₂ | Largest shares |
| --- | --- | --- |
| 5.02 | 1.91 | O p → Ti d 70% and O p → O p 15% |
| 6.34 | 3.39 | O p → Ti d 38%, O p → O p 19% and O p → Sn p 11% |
| 7.10 | 3.11 | O p → Ti d 36%, O p → Sn p 15% and O p → O p 13% |
| 9.40 | 1.90 | O p → Ti d 26%, O p → Sn p 22% and O p → O p 19% |
| 11.78 | 2.76 | O p → O p 37%, O p → S p 14% and O p → Sn p 12% |

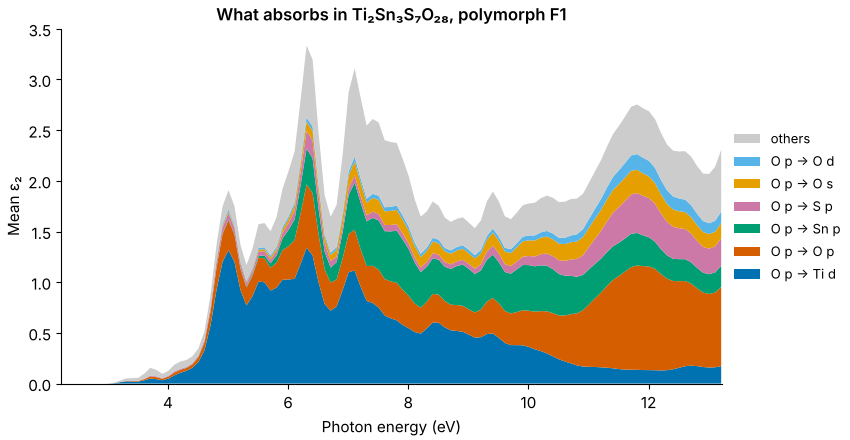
Ordering F1-1 (P1). The mean ε₂, moved up by 0.96 eV to HSE06's gap, smoothed by 0.1 eV and split by the shells on which its transitions start and end. The shares are those at the coarser mesh's points, by the states' weights in the atoms' spheres.

#### Energy loss and films

A fast electron loses energy in proportion to −Im(1/ε), which peaks at a plasmon, where ε₁ passes through zero. A peak at which ε₁ stays far from zero comes from transitions between bands, and the main plasmon can lie above the range shown. Local fields, which are left out, move such peaks, and transitions above 30 eV count here only by their static part. The curve is highest near the end of its range, and isn't reliable there, since local fields can damp such a rise strongly and the calculated bands are running out.

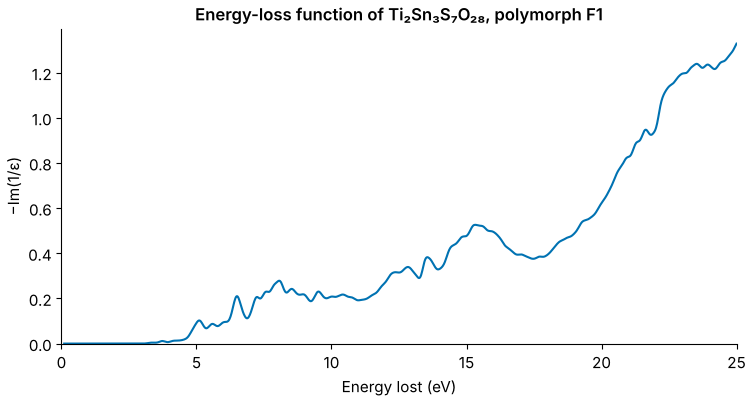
Ordering F1-1 (P1). The loss function of the mean permittivity, as fast electrons would see it at small angles, moved up by 0.96 eV to HSE06's gap, smoothed by 0.1 eV.

| Peak (eV) | −Im(1/ε) | ε₁ there | ε₂ there |
| --- | --- | --- | --- |
| 15.32 | 0.53 | 0.80 | 1.61 |

A free-standing film of thickness d passes the share |(1 − r²) e^(iδ) / (1 − r² e^(2iδ))|² of the light, with r = (√ε − 1)/(√ε + 1) and δ = 2π √ε d/λ. The table gives it in %, for the mean permittivity.

| Wavelength (nm) | 50 nm | 200 nm | 1000 nm |
| --- | --- | --- | --- |
| 193 | 6.0 | 0.0 | 0.0 |
| 248 | 23.4 | 0.5 | 0.0 |
| 355 | 66.8 | 83.3 | 57.2 |
| 405 | 69.7 | 90.9 | 85.5 |
| 486 | 74.2 | 71.1 | 71.1 |
| 589 | 79.4 | 86.2 | 95.6 |
| 656 | 82.1 | 97.0 | 72.8 |
| 1064 | 91.7 | 78.5 | 78.9 |
| 1550 | 95.8 | 74.0 | 82.7 |
| 2500 | 98.3 | 82.4 | 75.3 |

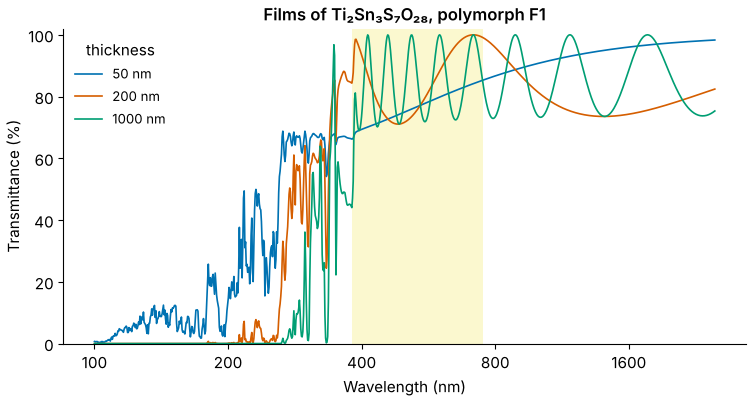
Ordering F1-1 (P1). The transmittance of free-standing films of fine grains, with their interference fringes, moved up by 0.96 eV to HSE06's gap. Yellow marks the visible range.

#### Refractive index

Under the gap the principal indices are the roots of the tensor's eigenvalues, and the birefringence is the greatest less the least. The lattice's part, which lowers the index in the infrared, is left out.

| Wavelength (nm) | Least | Middle | Greatest | Mean | Birefringence |
| --- | --- | --- | --- | --- | --- |
| 405 | 1.839 | 1.854 | 1.903 | 1.865 | 0.064 |
| 486 | 1.795 | 1.815 | 1.861 | 1.823 | 0.066 |
| 589 | 1.772 | 1.792 | 1.836 | 1.800 | 0.064 |
| 656 | 1.763 | 1.783 | 1.826 | 1.791 | 0.063 |
| 1064 | 1.744 | 1.763 | 1.804 | 1.770 | 0.060 |
| 1550 | 1.738 | 1.757 | 1.797 | 1.764 | 0.059 |
| 2500 | 1.735 | 1.754 | 1.794 | 1.761 | 0.059 |
| 5000 | 1.733 | 1.752 | 1.792 | 1.759 | 0.059 |

The Abbe number is (n₅₈₉ − 1)/(n₄₈₆ − n₆₅₆) = 0.7998/0.03233 = 25. Infrared phonons and excitons, which are missing, would both lower it.

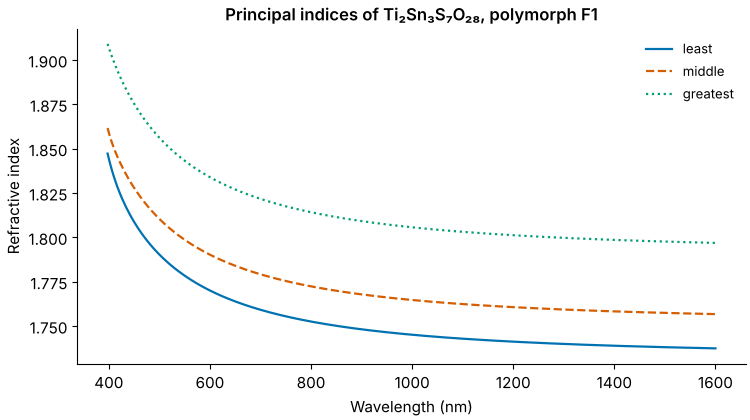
Ordering F1-1 (P1). The three principal refractive indices where the crystal doesn't absorb by direct transitions, moved up by 0.96 eV to HSE06's gap. The lattice's part is left out.

Up to 2.41 eV the mean permittivity fits Sellmeier's form n² = 2.0886 + 1.0050 λ²/(λ² − 0.04411), with λ in µm, and misses by 7.2e-05 as a root mean square. From it come the group index, n − λ dn/dλ, and the dispersion of the group velocity, λ³/(2πc²) d²n/dλ². The lattice's part, which turns the dispersion negative in the infrared, is left out.

| Wavelength (nm) | Index | Group index | Dispersion (fs²/mm) |
| --- | --- | --- | --- |
| 589 | 1.800 | 1.893 | 343 |
| 656 | 1.791 | 1.863 | 283 |
| 1064 | 1.770 | 1.794 | 142 |
| 1550 | 1.764 | 1.775 | 91 |
| 2500 | 1.761 | 1.765 | 55 |

#### Excitons

The gap is indirect, so this is the exciton between the two band edges, and not the one that light makes directly. The band structure's run gave the edges' curvatures along x, y and z, as inverse masses in units of the free electron's: 0.220, 0.100, 0.026 for holes and 0.525, 0.005, 0.000 for electrons. Their means are 0.115 and 0.177, so the reduced mass is μ = 1/(0.115 + 0.177) = 3.425. With the electronic permittivity ε = 3.09, the hydrogen model binds an exciton by 13.606 eV × μ/ε² = 4869 meV, at a radius of 0.529 Å × ε/μ = 0.5 Å. That radius is under 8 Å, the least at which the model is trusted here, so the number only says that the exciton is tightly bound.

#### As a solar absorber

A film of thickness d with a mirror behind it absorbs the share 1 − exp(−2αd) of each energy in the standard spectrum AM1.5G (ASTM G173, 1000 W/m²), which gives its short-circuit current J. Its dark current is taken as the emission of a perfect absorber with its gap of 3.2188 eV, without spin–orbit coupling, at 300 K: J₀ = 2πq (kT)³ (x² + 2x + 2) exp(−x)/(h³c²) = 3.64e-48 mA/cm², with q the electron's charge and x the gap over kT. So a weak edge lowers the current, and isn't allowed to raise the open-circuit voltage, V = kT ln(J/J₀ + 1)/q. The efficiency is the greatest power on the diode's curve, J × V × the fill factor, over the sunlight's. All the sunlight above the gap would give 1.0 mA/cm² and 2.7%, which is Shockley and Queisser's limit. Defects, reflection and transport are left out.

| Thickness (nm) | J (mA/cm²) | Share of the light above the gap (%) | V (V) | Fill factor | Efficiency (%) |
| --- | --- | --- | --- | --- | --- |
| 50 | 0.07 | 7 | 2.756 | 0.947 | 0.2 |
| 100 | 0.13 | 13 | 2.772 | 0.947 | 0.3 |
| 200 | 0.23 | 23 | 2.786 | 0.948 | 0.6 |
| 500 | 0.43 | 43 | 2.802 | 0.948 | 1.2 |
| 1000 | 0.63 | 62 | 2.812 | 0.948 | 1.7 |
| 2000 | 0.80 | 79 | 2.818 | 0.948 | 2.1 |
| 5000 | 0.91 | 90 | 2.821 | 0.948 | 2.4 |

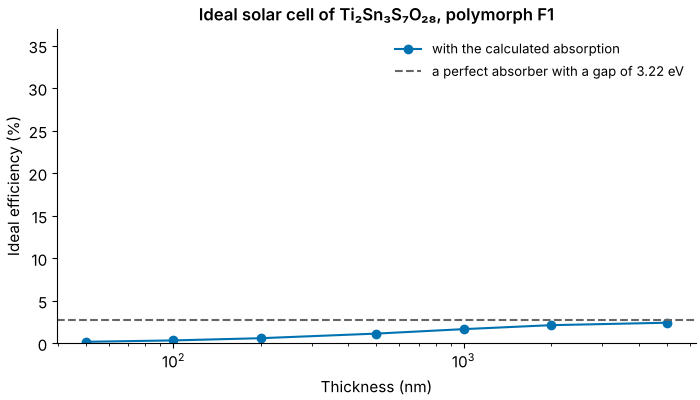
Ordering F1-1 (P1). An ideal solar cell's efficiency against the film's thickness, with two passes of the light and a perfect absorber's dark current.

#### Error bars

Each value was found again from the coarser mesh's spectrum, and with the gap raised by its own error bar. Its error bar is the root of the sum of the two changes' squares. That covers the sampling of the Brillouin zone alone. The last column has each value with r²SCAN+rVV10's own gap, and so shows how much it hangs on the functional. Neither covers excitons, local fields or the lattice's motion.

|  | Finer mesh | Coarser mesh | Gap raised by its error bar | ± | With no shift |
| --- | --- | --- | --- | --- | --- |
| Mean electronic permittivity after the shift | 3.093 | 3.094 | 3.093 | 0.001 | 3.338 |
| Least principal permittivity | 3.002 | 3.002 | 3.002 | 0.000 | 3.230 |
| Greatest principal permittivity | 3.209 | 3.212 | 3.209 | 0.003 | 3.474 |
| Mean index at 589 nm | 1.7998 | 1.7998 | 1.7996 | 0.0002 | 1.9013 |
| Birefringence at 589 nm without local fields | 0.0641 | 0.0649 | 0.0640 | 0.0008 | 0.0673 |
| Abbe number | 24.7 | 24.8 | 24.8 | 0.1 | – |
| Energy at which absorption first reaches 1 per µm (eV) | 3.531 | 3.673 | 3.531 | 0.142 | 2.577 |
| Absorption 0.5 eV above the least direct gap (1/µm) | 6.15 | 5.63 | 6.42 | 0.58 | 4.69 |
| Absorption 1 eV above the least direct gap (1/µm) | 3.55 | 3.48 | 3.58 | 0.08 | 2.73 |
| Ideal solar efficiency of a 500 nm film (%) | 1.15 | 1.16 | 1.14 | 0.02 | 7.13 |
| Ideal solar efficiency of a 2 µm film (%) | 2.14 | 2.20 | 2.11 | 0.06 | 12.86 |
| Solar limit of a perfect absorber with the same gap (%) | 2.71 | 2.71 | 2.70 | 0.01 | 17.30 |
| Reflectance at 589 nm (%) | 8.16 | 8.16 | 8.16 | 0.00 | 9.65 |

The error bar of HSE06's gaps is the 0.0019 eV between its two meshes, and covers the mesh alone.

### Ordering F1-2 (P1)

#### Set-up

The cell has 40 atoms, and these vectors in Å, which fix the axes x, y and z and all fractional coordinates: a₁ = (4.9271, 0.0212, 0.0109); a₂ = (-0.9120, 9.4536, -0.0291); a₃ = (-1.1750, -2.9407, 11.7277). The ground state is that of r²SCAN+rVV10 in VASP, at 600 eV on a 4×2×2 mesh, with 276 valence electrons.

```
       N       E                     dE             d eps       ncg     rms          rms(c)
DAV:   1    -0.388276273140E+03   -0.38828E+03   -0.76807E+00  8128   0.406E+01    0.519E+00
DAV:   2    -0.387873243510E+03    0.40303E+00   -0.17291E+00  8016   0.196E+01    0.334E+00
DAV:   3    -0.387785778259E+03    0.87465E-01   -0.36318E-01  8192   0.834E+00    0.200E+00
DAV:   4    -0.387792218812E+03   -0.64406E-02   -0.16069E-01  8352   0.518E+00    0.690E-01
DAV:   5    -0.387791896153E+03    0.32266E-03   -0.45257E-02  8256   0.270E+00    0.392E-01
DAV:   6    -0.387792696912E+03   -0.80076E-03   -0.11366E-02  8352   0.111E+00    0.129E-01
DAV:   7    -0.387792884247E+03   -0.18733E-03   -0.32382E-03  8352   0.602E-01    0.101E-01
DAV:   8    -0.387792938047E+03   -0.53800E-04   -0.10873E-03  8136   0.348E-01    0.407E-02
DAV:   9    -0.387792938169E+03   -0.12230E-06   -0.41699E-04  6480   0.218E-01    0.132E-02
DAV:  10    -0.387792952033E+03   -0.13864E-04   -0.13617E-04  5392   0.136E-01    0.475E-03
DAV:  11    -0.387792957377E+03   -0.53439E-05   -0.47689E-05  4296   0.841E-02
   1 F= -.38779296E+03 E0= -.38779296E+03  d E =-.188566E-47
```

Its density was then held while many empty bands were found on other meshes. ε₂ is the sum of the squared dipoles of all the vertical transitions at each energy, integrated by tetrahedra, and ε₁ follows from it by the Kramers–Kronig relation. This treats electrons and holes as independent, so it has no excitons, no local fields and no transitions that need a phonon. These are the optical run's main settings.

```
ENCUT = 600
NBANDS = 300
ISMEAR = -5
SIGMA = 0.03
METAGGA = R2SCAN
LUSE_VDW = True
BPARAM = 11.95
CPARAM = 0.0093
ICHARG = 11
LOPTICS = True
OMEGAMAX = 120
NEDOS = 12001
CSHIFT = 1e-06
```

#### Convergence

On the 4×2×1 mesh VASP's real part begins with the static tensor:

```
  frequency dependent      REAL DIELECTRIC FUNCTION (independent particle, no local field effects) density-density
     E(ev)        X           Y           Z          XY          YZ          ZX
    0.000000    3.345632    3.279745    3.447832   -0.027531    0.071793   -0.019223
```

On the 5×3×2 mesh VASP's real part begins with the static tensor:

```
  frequency dependent      REAL DIELECTRIC FUNCTION (independent particle, no local field effects) density-density
     E(ev)        X           Y           Z          XY          YZ          ZX
    0.000000    3.341442    3.277712    3.439623   -0.025799    0.077325   -0.016144
```

| Mesh | Distinct points | Bands | Complete to (eV) | Least direct gap (eV) | ε₁(0) along x | Along y | Along z | Mean |
| --- | --- | --- | --- | --- | --- | --- | --- | --- |
| 4×2×1 | 6 | 304 | 25.33 | 2.689 | 3.346 | 3.280 | 3.448 | 3.358 |
| 5×3×2 | 16 | 304 | 25.14 | 2.674 | 3.341 | 3.278 | 3.440 | 3.353 |

A run is complete up to its top band's lowest level, measured from the valence top. VASP rounds the number of bands up to suit its processors, so two meshes can have unlike numbers. The finer mesh is the one used from here on. As a check, the static limit was also summed directly from the dipoles at the mesh's points, as ε = 1 + (8π e²/V) Σ w r²/ΔE, where r² is the squared dipole as a mean over x, y and z, with e² = 14.400 eV Å, V = 546.22 Å³ and w each point's weight with its spins. That gives 3.343, against 3.353 from VASP. Up to 23 eV, where both runs are complete, this sum is 3.236 on the coarser mesh and 3.232 on the finer. The table shows how this sum and the oscillator strengths build up with the transitions' energy.

| Up to (eV) | ε₁(0) so far | Electrons' worth of strength |
| --- | --- | --- |
| 3 | 1.016 | 0.05 |
| 4 | 1.122 | 0.62 |
| 5 | 1.319 | 2.20 |
| 6 | 1.608 | 5.60 |
| 7 | 1.865 | 9.85 |
| 8 | 2.024 | 13.37 |
| 9 | 2.146 | 16.86 |
| 10 | 2.270 | 21.28 |
| 12 | 2.553 | 34.81 |
| 14 | 2.762 | 48.76 |
| 16 | 2.891 | 60.19 |
| 18 | 3.041 | 77.45 |
| 20 | 3.149 | 92.72 |
| 22 | 3.210 | 103.29 |
| 24 | 3.252 | 112.04 |
| 26 | 3.285 | 120.19 |
| 28 | 3.304 | 125.59 |
| 30 | 3.313 | 128.50 |
| all | 3.343 | 145.52 |

A complete set of bands would give about the cell's 276 electrons, so 130 are missing, all in transitions above 25.14 eV. One electron's strength at the energy ΔE adds (4π e² ħ²/mV)/ΔE² = 2.52 eV²/ΔE² to the static permittivity. So the permittivity here is too low, by at most 130 × 2.52/25.14² = 0.52, and by less as far as those transitions lie higher.

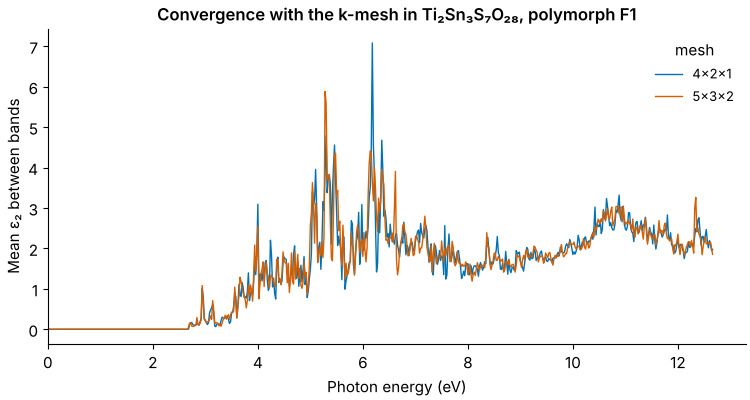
Ordering F1-2 (P1). The mean ε₂ of transitions between bands on each k-mesh, as calculated, with no shift and no further smoothing.

#### The gap

The band edges were sought on the finer mesh and in a further run at the held density, at Γ and at the band edges' own points. These are VASP's levels in eV round the gap, where the edges and the least direct gap lie.

```
 k-point     1 :       0.0000    0.3333    0.5000
  band No.  band energies     occupation
    137       1.8553      2.00000
    138       2.0855      2.00000
    139       4.7592      0.00000
    140       4.8660      0.00000
 k-point     2 :      -0.4000    0.3333    0.0000
  band No.  band energies     occupation
    137       1.7610      2.00000
    138       1.9070      2.00000
    139       4.7416      0.00000
    140       4.8537      0.00000
```

So r²SCAN+rVV10 has the valence top at (0, 0.333, 0.5) and the conduction bottom at (-0.4, 0.333, 0), and its gap is 4.7416 − 2.0855 = 2.656 eV. The least direct gap is 2.674 eV, at (0, 0.333, 0.5).

A semilocal functional tends to make gaps too narrow, so the levels were calculated again in the hybrid HSE06. A gap needs fewer k-points than a spectrum does. It was run at 500 eV on a 4×2×2 mesh, with the band edges' own points added at no weight where the mesh lacks them. r²SCAN was run first with the same settings and no rVV10, to give the starting orbitals and a gap to compare with.

```
 k-point    10 :       0.0000    0.5000    0.5000
  band No.  band energies     occupation
    137       1.8785      2.00000
    138       2.0994      2.00000
    139       4.7691      0.00000
    140       4.8784      0.00000
 k-point     6 :       0.5000    0.5000    0.0000
  band No.  band energies     occupation
    137       1.7655      2.00000
    138       1.8871      2.00000
    139       4.7477      0.00000
    140       4.8500      0.00000
```

Its gap is 4.7477 − 2.0994 = 2.648 eV, and its least direct gap among these few points 2.670 eV. The hybrid then took these settings and cycles.

```
ENCUT = 500
NBANDS = 152
GGA = PE
LHFCALC = True
HFSCREEN = 0.20787
PRECFOCK = Fast
```

```
       N       E                     dE             d eps       ncg     rms          rms(c)
DAV:   1    -0.335820691020E+03   -0.33582E+03   -0.51417E+00  8056   0.241E+01    0.188E+00
DAV:   2    -0.335829135185E+03   -0.84442E-02   -0.60455E-01  8504   0.714E+00    0.142E+00
DAV:   3    -0.335827209659E+03    0.19255E-02   -0.12592E-01  8496   0.375E+00    0.115E+00
DAV:   4    -0.335831644556E+03   -0.44349E-02   -0.25598E-02  7040   0.196E+00    0.888E-01
DAV:   5    -0.335831216815E+03    0.42774E-03   -0.10902E-02  6440   0.113E+00    0.636E-01
DAV:   6    -0.335831759492E+03   -0.54268E-03   -0.33909E-03  4288   0.772E-01    0.473E-01
DAV:   7    -0.335831961548E+03   -0.20206E-03   -0.13517E-03  3224   0.549E-01
   1 F= -.33583196E+03 E0= -.33583196E+03  d E =-.291225E-22
```

These are its levels at every point that was run.

```
 k-point     1 :       0.0000    0.0000    0.0000
  band No.  band energies     occupation
    137       1.3654      2.00000
    138       1.6383      2.00000
    139       5.3092      0.00000
    140       5.5025      0.00000
 k-point     2 :       0.2500    0.0000    0.0000
  band No.  band energies     occupation
    137       1.2892      2.00000
    138       1.5722      2.00000
    139       5.3001      0.00000
    140       5.4720      0.00000
 k-point     3 :       0.5000    0.0000    0.0000
  band No.  band energies     occupation
    137       1.2065      2.00000
    138       1.4519      2.00000
    139       5.2869      0.00000
    140       5.3692      0.00000
 k-point     4 :       0.0000    0.5000    0.0000
  band No.  band energies     occupation
    137       1.4155      2.00000
    138       1.6272      2.00000
    139       5.3065      0.00000
    140       5.4742      0.00000
 k-point     5 :       0.2500    0.5000    0.0000
  band No.  band energies     occupation
    137       1.3293      2.00000
    138       1.5675      2.00000
    139       5.3044      0.00000
    140       5.4800      0.00000
 k-point     6 :       0.5000    0.5000    0.0000
  band No.  band energies     occupation
    137       1.2433      2.00000
    138       1.4431      2.00000
    139       5.2813      0.00000
    140       5.3813      0.00000
 k-point     7 :       0.0000    0.0000    0.5000
  band No.  band energies     occupation
    137       1.3376      2.00000
    138       1.6533      2.00000
    139       5.3145      0.00000
    140       5.4717      0.00000
 k-point     8 :       0.2500    0.0000    0.5000
  band No.  band energies     occupation
    137       1.2803      2.00000
    138       1.5770      2.00000
    139       5.3036      0.00000
    140       5.4722      0.00000
 k-point     9 :       0.5000    0.0000    0.5000
  band No.  band energies     occupation
    137       1.2009      2.00000
    138       1.4577      2.00000
    139       5.2958      0.00000
    140       5.3727      0.00000
 k-point    10 :       0.0000    0.5000    0.5000
  band No.  band energies     occupation
    137       1.3861      2.00000
    138       1.6574      2.00000
    139       5.3149      0.00000
    140       5.4628      0.00000
 k-point    11 :       0.2500    0.5000    0.5000
  band No.  band energies     occupation
    137       1.3127      2.00000
    138       1.5739      2.00000
    139       5.3062      0.00000
    140       5.4734      0.00000
 k-point    12 :       0.5000    0.5000    0.5000
  band No.  band energies     occupation
    137       1.2375      2.00000
    138       1.4343      2.00000
    139       5.2875      0.00000
    140       5.3934      0.00000
 k-point    13 :       0.0000    0.3333    0.5000
  band No.  band energies     occupation
    137       1.3743      2.00000
    138       1.6562      2.00000
    139       5.3148      0.00000
    140       5.4647      0.00000
 k-point    14 :      -0.4000    0.3333    0.0000
  band No.  band energies     occupation
    137       1.2519      2.00000
    138       1.4748      2.00000
    139       5.2866      0.00000
    140       5.4012      0.00000
```

The valence top lies at (0, 0.5, 0.5) and the conduction bottom at (0.5, 0.5, 0), so the gap is 5.2813 − 1.6574 = 3.624 eV. Among these points the least direct gap is 3.658 eV, at (0, 0.5, 0.5). At the same settings the hybrid thus changes the gap by +0.976 eV. Those settings, with no rVV10, a lower cutoff and fewer points, take the gap from r²SCAN+rVV10's 2.656 to 2.648 eV, which no error bar here covers. Against the gap of the spectrum's own bands, HSE06's lies 3.6239 − 2.6561 = 0.9678 eV higher. Moving all their empty levels up by that puts their least direct gap at 2.674 + 0.968 = 3.64 eV.

For an error bar both were run again on a 3×2×1 mesh. First r²SCAN, then HSE06:

```
 k-point     5 :       0.0000    0.3333    0.5000
  band No.  band energies     occupation
    137       1.8682      2.00000
    138       2.0975      2.00000
    139       4.7688      0.00000
    140       4.8781      0.00000
 k-point     6 :      -0.4000    0.3333    0.0000
  band No.  band energies     occupation
    137       1.7724      2.00000
    138       1.9179      2.00000
    139       4.7515      0.00000
    140       4.8676      0.00000
```

```
 k-point     5 :       0.0000    0.3333    0.5000
  band No.  band energies     occupation
    137       1.3747      2.00000
    138       1.6557      2.00000
    139       5.3152      0.00000
    140       5.4646      0.00000
 k-point     6 :      -0.4000    0.3333    0.0000
  band No.  band energies     occupation
    137       1.2509      2.00000
    138       1.4726      2.00000
    139       5.2872      0.00000
    140       5.4006      0.00000
```

Here the gaps are 4.7515 − 2.0975 = 2.654 eV and 5.2872 − 1.6557 = 3.632 eV, so the hybrid's change is +0.978 eV. HSE06's gaps on the two meshes differ by |3.6239 − 3.6315| = 0.0076 eV.

Heavy atoms' orbitals make up part of the band edges, so r²SCAN was also run with spinors and spin–orbit coupling, self-consistently on a 3×2×1 mesh with the band edges' own points added. Without the coupling it gave edges that are already printed above. These are the edges with it, where each level holds one electron.

```
 k-point     7 :       0.0000    0.3333    0.5000
  band No.  band energies     occupation
    273       1.8667      1.00000
    274       1.8679      1.00000
    275       2.0962      1.00000
    276       2.0966      1.00000
    277       4.7670      0.00000
    278       4.7673      0.00000
    279       4.8740      0.00000
    280       4.8750      0.00000
 k-point     8 :      -0.4000    0.3333    0.0000
  band No.  band energies     occupation
    273       1.7706      1.00000
    274       1.7723      1.00000
    275       1.9154      1.00000
    276       1.9193      1.00000
    277       4.7494      0.00000
    278       4.7508      0.00000
    279       4.8667      0.00000
    280       4.8676      0.00000
```

The gap goes from 4.7515 − 2.0975 = 2.654 eV to 4.7494 − 2.0966 = 2.653 eV, a change of -0.001 eV. Added to HSE06's gap, that gives 3.62 eV. The spectrum below leaves the coupling out.

#### Which transitions are allowed

A transition's oscillator strength along an axis is f = ΔE |r|² / (ħ²/2m), with r the dipole between its two states, read from VASP's file WAVEDER. It is added up over degenerate levels, for one spin. ħ²/2m is 3.810 eV Å². Here and below, physical constants are CODATA's. V1 is the highest filled band and C1 the lowest empty one. Here a transition counts as allowed if f reaches 0.05 along some axis, as forbidden if it stays under 0.001, and as weak in between. These are the lowest at the points of the further run, among those from at most the 11 highest filled bands to at most the 7 lowest empty ones, with r²SCAN+rVV10's own energies.

At (0, 0.333, 0.5):

| ΔE (eV) | From | To | r² along x, y, z (Å²) | f along x | f along y | f along z | Kind |
| --- | --- | --- | --- | --- | --- | --- | --- |
| 2.674 | V1 (O p 54% and Sn s 27%) | C1 (Ti d 88% and O p 10%) | 0.0044, 0.0161, 0.0022 | 0.0031 | 0.0113 | 0.0015 | weak |
| 2.780 | V1 (O p 54% and Sn s 27%) | C2 (Ti d 86% and O p 10%) | 0.0023, 0.0007, 0.0009 | 0.0017 | 0.0005 | 0.0007 | weak |
| 2.904 | V2 (O p 64% and Sn s 24%) | C1 (Ti d 88% and O p 10%) | 0.0046, 0.0009, 0.0064 | 0.0035 | 0.0007 | 0.0049 | weak |
| 2.939 | V1 (O p 54% and Sn s 27%) | C3 (O p 53%, S p 26% and Ti d 15%) | 0.0007, 0.0030, 0.0281 | 0.0005 | 0.0023 | 0.0217 | weak |
| 3.011 | V2 (O p 64% and Sn s 24%) | C2 (Ti d 86% and O p 10%) | 0.0031, 0.0488, 0.0084 | 0.0025 | 0.0386 | 0.0066 | weak |
| 3.127 | V1 (O p 54% and Sn s 27%) | C4 (Ti d 69% and O p 19%) | 0.0002, 0.0242, 0.0109 | 0.0002 | 0.0199 | 0.0089 | weak |
| 3.169 | V2 (O p 64% and Sn s 24%) | C3 (O p 53%, S p 26% and Ti d 15%) | 0.0062, 0.0240, 0.0235 | 0.0051 | 0.0200 | 0.0195 | weak |
| 3.174 | V1 (O p 54% and Sn s 27%) | C5 (Ti d 79% and O p 15%) | 0.0005, 0.0115, 0.0357 | 0.0004 | 0.0096 | 0.0297 | weak |
| 3.357 | V2 (O p 64% and Sn s 24%) | C4 (Ti d 69% and O p 19%) | 0.0033, 0.0113, 0.0001 | 0.0029 | 0.0100 | 0.0001 | weak |
| 3.404 | V2 (O p 64% and Sn s 24%) | C5 (Ti d 79% and O p 15%) | 0.0199, 0.0079, 0.0019 | 0.0178 | 0.0070 | 0.0017 | weak |
| 3.449 | V1 (O p 54% and Sn s 27%) | C6 (Ti d 78% and O p 15%) | 0.0309, 0.0001, 0.0388 | 0.0280 | 0.0001 | 0.0352 | weak |
| 3.565 | V3 (O p 98%) | C1 (Ti d 88% and O p 10%) | 0.0127, 0.0103, 0.0005 | 0.0119 | 0.0097 | 0.0004 | weak |

At (-0.4, 0.333, 0):

| ΔE (eV) | From | To | r² along x, y, z (Å²) | f along x | f along y | f along z | Kind |
| --- | --- | --- | --- | --- | --- | --- | --- |
| 2.835 | V1 (O p 51% and Sn s 30%) | C1 (Ti d 81% and O p 13%) | 0.0090, 0.0019, 0.0060 | 0.0067 | 0.0014 | 0.0044 | weak |
| 2.947 | V1 (O p 51% and Sn s 30%) | C2 (O p 52%, S p 30% and Ti d 14%) | 0.0008, 0.0195, 0.0539 | 0.0006 | 0.0150 | 0.0417 | weak |
| 2.981 | V2 (O p 67% and Sn s 23%) | C1 (Ti d 81% and O p 13%) | 0.0058, 0.0118, 0.0048 | 0.0045 | 0.0092 | 0.0038 | weak |
| 2.987 | V1 (O p 51% and Sn s 30%) | C3 (Ti d 86% and O p 11%) | 0.0006, 0.0022, 0.0016 | 0.0005 | 0.0017 | 0.0012 | weak |
| 3.093 | V2 (O p 67% and Sn s 23%) | C2 (O p 52%, S p 30% and Ti d 14%) | 0.0098, 0.0002, 0.0381 | 0.0080 | 0.0002 | 0.0309 | weak |
| 3.133 | V2 (O p 67% and Sn s 23%) | C3 (Ti d 86% and O p 11%) | 0.0057, 0.0126, 0.0002 | 0.0047 | 0.0104 | 0.0001 | weak |
| 3.278 | V1 (O p 51% and Sn s 30%) | C4 (Ti d 80% and O p 15%) | 0.0027, 0.0009, 0.0009 | 0.0023 | 0.0008 | 0.0008 | weak |
| 3.375 | V1 (O p 51% and Sn s 30%) | C5 (Ti d 76% and O p 16%) | 0.0064, 0.0157, 0.0052 | 0.0057 | 0.0139 | 0.0046 | weak |
| 3.424 | V2 (O p 67% and Sn s 23%) | C4 (Ti d 80% and O p 15%) | 0.0001, 0.0156, 0.0278 | 0.0001 | 0.0140 | 0.0250 | weak |
| 3.521 | V2 (O p 67% and Sn s 23%) | C5 (Ti d 76% and O p 16%) | 0.0129, 0.0107, 0.0034 | 0.0120 | 0.0099 | 0.0032 | weak |
| 3.534 | V3 (O p 97%) | C1 (Ti d 81% and O p 13%) | 0.0215, 0.0541, 0.0054 | 0.0199 | 0.0502 | 0.0050 | allowed |
| 3.646 | V3 (O p 97%) | C2 (O p 52%, S p 30% and Ti d 14%) | 0.0458, 0.0359, 0.0217 | 0.0438 | 0.0344 | 0.0207 | weak |

At Γ:

| ΔE (eV) | From | To | r² along x, y, z (Å²) | f along x | f along y | f along z | Kind |
| --- | --- | --- | --- | --- | --- | --- | --- |
| 2.689 | V1 (O p 54%, Sn s 26% and Sn p 10%) | C1 (Ti d 88%) | 0.0017, 0.0036, 0.0113 | 0.0012 | 0.0026 | 0.0080 | weak |
| 2.818 | V1 (O p 54%, Sn s 26% and Sn p 10%) | C2 (Ti d 88%) | 0.0001, 0.0003, 0.0002 | 0.0001 | 0.0003 | 0.0002 | forbidden |
| 2.898 | V2 (O p 65% and Sn s 24%) | C1 (Ti d 88%) | 0.0059, 0.0018, 0.0007 | 0.0045 | 0.0014 | 0.0005 | weak |
| 2.970 | V1 (O p 54%, Sn s 26% and Sn p 10%) | C3 (O p 59% and S p 30%) | 0.0026, 0.0061, 0.1036 | 0.0020 | 0.0047 | 0.0808 | allowed |
| 3.028 | V2 (O p 65% and Sn s 24%) | C2 (Ti d 88%) | 0.0138, 0.0029, 0.0128 | 0.0110 | 0.0023 | 0.0102 | weak |
| 3.093 | V1 (O p 54%, Sn s 26% and Sn p 10%) | C4 (Ti d 71% and O p 16%) | 0.0001, 0.0002, 0.0141 | 0.0000 | 0.0001 | 0.0115 | weak |
| 3.180 | V2 (O p 65% and Sn s 24%) | C3 (O p 59% and S p 30%) | 0.0042, 0.0236, 0.0014 | 0.0035 | 0.0197 | 0.0012 | weak |
| 3.195 | V1 (O p 54%, Sn s 26% and Sn p 10%) | C5 (Ti d 79% and O p 15%) | 0.0020, 0.0297, 0.0047 | 0.0017 | 0.0249 | 0.0039 | weak |
| 3.303 | V2 (O p 65% and Sn s 24%) | C4 (Ti d 71% and O p 16%) | 0.0006, 0.0369, 0.0233 | 0.0005 | 0.0320 | 0.0202 | weak |
| 3.405 | V2 (O p 65% and Sn s 24%) | C5 (Ti d 79% and O p 15%) | 0.0000, 0.0169, 0.0007 | 0.0000 | 0.0151 | 0.0006 | weak |
| 3.482 | V1 (O p 54%, Sn s 26% and Sn p 10%) | C6 (Ti d 78% and O p 15%) | 0.0318, 0.0012, 0.0211 | 0.0290 | 0.0011 | 0.0193 | weak |
| 3.570 | V3 (O p 98%) | C1 (Ti d 88%) | 0.0133, 0.0059, 0.0005 | 0.0125 | 0.0055 | 0.0005 | weak |

The lowest transition, at (0, 0.333, 0.5), goes from O p 54% and Sn s 27% to Ti d 88% and O p 10%. It is weak, with f = 0.011 along y. The lowest allowed one at the points listed lies 0.296 eV higher, at Γ.

#### The spectrum

These are rows of VASP's imaginary part, every 0.1 eV and then every 0.5, on the 5×3×2 mesh, from just under the gap, before any shift.

```
  frequency dependent IMAGINARY DIELECTRIC FUNCTION (independent particle, no local field effects) density-density
     E(ev)      X         Y         Z        XY        YZ        ZX
    2.400000    0.000000    0.000000    0.000000    0.000000    0.000000    0.000000
    2.500000    0.000000    0.000000    0.000000    0.000000    0.000000    0.000000
    2.600000    0.000000    0.000000    0.000000    0.000000    0.000000    0.000000
    2.700000    0.085691    0.269742    0.125391    0.137233    0.108259    0.061417
    2.800000    0.062406    0.123177    0.071154    0.062095    0.040305    0.043139
    2.900000    0.058256    0.126870    0.265568   -0.052939    0.076514    0.002149
    3.000000    0.096299    0.235291    0.106131   -0.084476   -0.082422    0.063609
    3.100000    0.262278    0.195631    0.687166   -0.129774   -0.255568    0.308893
    3.200000    0.077757    0.199041    0.226585    0.025443    0.085145    0.040509
    3.300000    0.049895    0.057031    0.068900    0.026945    0.026990   -0.006657
    3.400000    0.132491    0.337506    0.205973   -0.085064   -0.112067   -0.050528
    3.500000    0.633860    0.127685    0.511991    0.053231    0.108219    0.382466
    3.600000    0.234395    0.144009    0.299633    0.040575    0.132290    0.228339
    3.700000    1.156132    0.788328    1.532550    0.014016   -0.220108    0.528523
    3.800000    0.311533    1.477471    0.303587   -0.005098    0.065814    0.046647
    3.900000    0.481259    1.015260    0.507991    0.244932    0.128750   -0.097150
    4.000000    6.003723    2.183662    1.261781   -0.345595   -0.154572   -0.986278
    4.100000    1.879575    1.464017    2.346069    0.360116   -0.097054   -0.853347
    4.200000    0.932818    1.617479    1.139669    0.092425    0.268598    0.118844
    4.300000    0.965790    1.580455    1.167200   -0.432946   -0.280806    0.261081
    4.400000    1.020260    0.779018    1.645713   -0.050189    0.264238   -0.197518
    4.500000    1.019890    1.833583    1.988171    0.576796    0.657480    0.294638
    4.600000    0.889267    0.978448    0.983145    0.325211    0.078262   -0.098068
    4.700000    1.633640    1.454166    4.014554   -0.207491    1.361269   -0.434908
    4.800000    2.101992    0.979748    2.396261   -0.089004    0.553862   -0.536665
    4.900000    0.761707    0.621170    2.005798    0.034198   -0.196904    0.258329
    5.000000    2.205091    2.678320    2.188086   -0.429847    0.604328   -0.284299
    5.100000    3.675242    3.167296    3.900756   -0.022657    1.406930   -0.121884
    5.200000    1.767905    1.738168    1.687980   -0.911014    0.919192   -0.822670
    5.300000    5.472189    5.476861    7.029091   -0.957261    2.386260    2.409878
    5.400000    1.851766    0.912825    2.562270   -0.028614    0.157355   -0.056733
    5.500000    5.461795    1.508854    2.535020    0.663645    0.680339    1.178297
    5.600000    2.195767    1.038835    1.105794    0.026299   -0.133142   -0.569287
    5.700000    1.282537    1.192545    1.462485    0.055632    0.147977    0.324833
    5.800000    1.826039    1.620021    2.115849   -0.205306    0.290350    0.085239
    5.900000    3.092109    1.881212    2.982215    0.037108    0.352367   -0.318451
    6.000000    1.637449    1.501632    1.763594    0.330799    0.615979    0.166911
    6.100000    4.706495    2.466020    2.901431    0.011690    1.076559   -0.676229
    6.200000    3.546343    2.065335    3.154705   -0.264777    1.120526   -0.312773
    6.300000    3.860735    2.808361    3.623715    1.211828    0.926367    1.141583
    6.400000    1.891777    3.152916    5.757550    0.353024   -1.704800   -0.364544
    6.500000    1.841965    2.191754    2.851614    0.590654   -0.496300   -0.303087
    6.600000    2.430073    3.154992    3.519785    1.461392   -1.837964   -1.868212
    6.700000    2.163176    2.050338    1.728689    0.153007   -0.647425   -0.043018
    6.800000    1.822338    3.135896    2.460425   -0.058160   -1.235643   -0.358533
    6.900000    1.554370    2.059438    2.393533   -0.102232   -0.856433   -0.068414
    7.000000    1.425284    2.696877    2.498204   -0.173389   -0.889729   -0.130372
    7.100000    1.719671    2.534896    2.037939    0.068954   -0.506593   -0.055779
    7.200000    1.691563    3.149205    2.526606   -0.362928   -1.030144    0.367656
    7.300000    1.674418    1.832994    3.042097    0.315050    1.048804    0.462621
    7.400000    1.527983    1.511659    1.644156    0.113176    0.185186    0.195836
    7.500000    1.761877    2.513156    2.722663    0.276881    0.278926    0.133968
    7.600000    1.792403    1.791720    2.595969   -0.229953    0.036334   -0.272475
    7.700000    2.342032    2.104018    2.344163   -0.133867    0.159199    0.154500
    7.800000    1.885288    1.629612    2.712297    0.054385    0.183119    0.374314
    7.900000    1.410064    1.447096    1.971565    0.181500    0.010606    0.076812
    8.000000    1.145513    1.036688    1.686312    0.012291    0.096711   -0.103436
    8.100000    1.459505    1.240909    1.436190    0.248018   -0.093776    0.215487
    8.200000    1.785827    1.336451    1.554754    0.022108   -0.037356    0.214002
    8.300000    1.640934    1.382235    1.711129    0.128159    0.110429    0.003958
    8.400000    1.694211    1.671146    2.713537    0.046670   -0.816009   -0.164966
    8.500000    2.313342    1.574061    1.790545    0.080013    0.031405    0.083090
    8.600000    2.044941    1.403169    1.688780   -0.187611    0.083106    0.183678
    8.700000    1.719382    1.364052    1.587246   -0.132478   -0.070891    0.239131
    8.800000    1.654663    1.410586    1.476285   -0.318893   -0.008303    0.165480
    8.900000    1.552934    1.327662    1.273196   -0.153526   -0.023871   -0.025482
    9.000000    1.974321    1.681603    1.335109    0.064273    0.037670   -0.196091
    9.100000    2.283141    2.032882    1.504248   -0.111087    0.049277   -0.273691
    9.200000    2.250350    1.797676    1.450350   -0.106610   -0.175537   -0.289295
    9.300000    1.670995    2.503464    1.657968   -0.217408   -0.192441   -0.299411
    9.400000    1.805290    1.894494    1.588469   -0.108405   -0.193653   -0.360825
    9.500000    1.714886    2.184274    1.575938   -0.107547   -0.233717   -0.295070
    9.600000    1.739541    1.777299    1.474498   -0.050231   -0.011036   -0.251866
    9.700000    1.770177    2.049487    1.620942   -0.170116   -0.181161   -0.186973
    9.800000    1.962224    1.905743    1.790917   -0.155310   -0.074266   -0.271906
    9.900000    2.086042    2.354432    1.857489   -0.230544   -0.126788   -0.157340
   10.000000    2.219336    2.135631    1.932620   -0.259701   -0.004745   -0.190484
   10.100000    1.949004    2.411879    1.817145   -0.176145    0.090287    0.111586
   10.200000    2.224506    2.686272    1.994765   -0.321472    0.232708   -0.154615
   10.300000    2.007247    1.946170    2.013411   -0.176366    0.084900   -0.019518
   10.400000    2.203490    2.286156    2.339435   -0.129332    0.127508    0.237543
   10.500000    2.624240    2.713061    2.664467   -0.023009    0.057572    0.198246
   10.600000    3.139116    2.672951    3.010587   -0.098740    0.077221    0.247409
   10.700000    2.397165    2.905408    2.689734    0.087759    0.020757    0.124886
   10.800000    2.497084    2.654609    2.956468   -0.134312    0.059548   -0.007117
   10.900000    2.945620    3.393978    2.699117    0.019963    0.174208   -0.176523
   11.000000    2.387896    2.568280    2.733945    0.046309    0.287222   -0.145952
   11.100000    2.445558    2.772027    2.709025    0.023447    0.126740   -0.046033
   11.200000    2.583539    2.504167    2.616425    0.063896    0.233212   -0.177449
   11.300000    2.779528    2.125623    2.659108    0.129022   -0.007858   -0.199628
   11.400000    2.673787    2.321943    2.319250    0.136081   -0.019718   -0.223992
   11.500000    2.336156    2.046225    2.309053    0.041494    0.082595   -0.116553
   11.600000    2.232218    2.095705    2.208465   -0.086429   -0.102858   -0.183699
   11.700000    2.529460    2.295858    2.424629    0.098386    0.059442    0.037351
   11.800000    2.583176    1.882559    2.279871    0.097548   -0.114990   -0.184960
   11.900000    2.203153    1.759873    1.973725    0.109457   -0.126796   -0.010948
   12.000000    2.520930    2.272986    2.603902   -0.089225   -0.059149    0.052331
   12.100000    2.168105    1.910658    1.970584    0.078361    0.077787   -0.049540
   12.200000    2.037943    2.001797    1.906668    0.041396   -0.014442    0.002019
   12.300000    1.774434    2.055144    1.612360   -0.117341    0.169778    0.085092
   12.400000    2.202446    2.732116    2.035071    0.073109    0.458792    0.101122
   12.500000    2.095858    2.398220    2.008748    0.052443    0.206159    0.108805
   12.600000    1.990925    2.387262    1.978318    0.229812    0.400257    0.148974
   13.000000    1.844302    2.133184    1.993956   -0.074523   -0.015685    0.092586
   13.500000    2.385172    1.836726    1.943013   -0.209251    0.036808    0.122513
   14.000000    1.835140    1.823180    2.063898    0.094355   -0.020301    0.042407
   14.500000    1.603622    1.797324    1.439079    0.095084   -0.086775   -0.027698
   15.000000    1.772155    1.389249    1.271118   -0.124031   -0.040336   -0.058630
   15.500000    1.382329    1.556372    1.296921   -0.115988   -0.041109   -0.036243
   16.000000    1.552211    1.656557    1.565718    0.053766   -0.088798   -0.019640
   16.500000    1.890382    2.130696    1.885335    0.026388   -0.128213   -0.041145
   17.000000    2.174025    2.160764    2.128990   -0.035098   -0.028842   -0.090685
   17.500000    1.927270    2.076239    2.146507   -0.131245   -0.007628    0.047530
   18.000000    1.945826    2.011789    2.057386   -0.035286    0.012042    0.070585
   18.500000    1.880558    1.869244    1.854579    0.017759   -0.035400   -0.027202
   19.000000    1.581406    1.555860    1.784526   -0.037390    0.015856   -0.064604
   19.500000    1.357692    1.345557    1.379512    0.098003   -0.006791   -0.044005
   20.000000    1.249415    1.233940    1.152010    0.059596   -0.006431   -0.013366
   20.500000    1.136677    1.202665    1.120519    0.104539    0.033103    0.021962
   21.000000    0.959061    0.995439    0.976722    0.030699   -0.011265    0.013023
   21.500000    0.878575    0.877589    0.878662    0.040753   -0.032125    0.008277
   22.000000    0.905905    0.817250    0.870608    0.054394    0.005565    0.007874
   22.500000    0.730336    0.678279    0.694911   -0.015413   -0.007058    0.004483
   23.000000    0.812211    0.780216    0.751120    0.013230   -0.008334    0.007829
   23.500000    0.764366    0.800547    0.725106    0.020171    0.011820   -0.014651
   24.000000    0.702436    0.739424    0.738438   -0.008169   -0.014614    0.061136
```

Every transition under 30 eV was moved up by the 0.968 eV that brings the gap to HSE06's, with its dipole kept, and ε₁ was found again. That takes the mean static permittivity from 3.35 to 3.11, with principal values from 3.01 to 3.21.

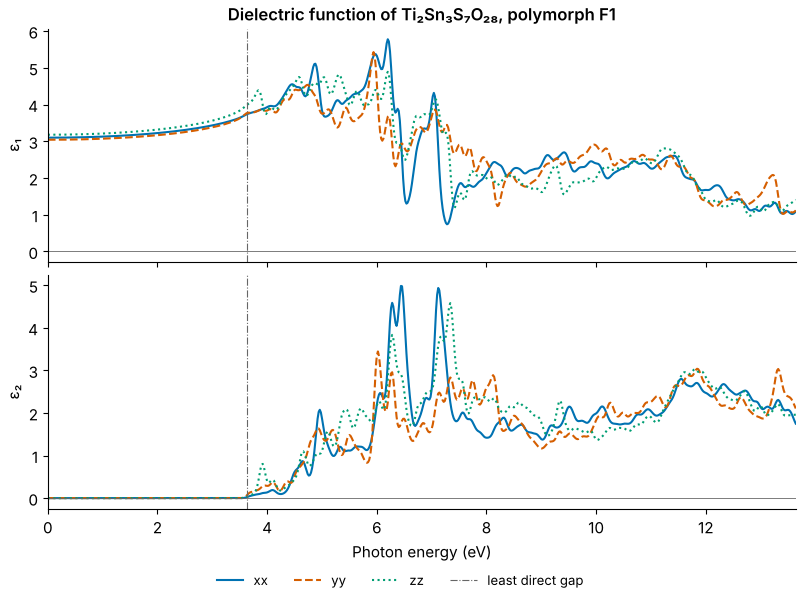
Ordering F1-2 (P1). The real (top) and imaginary (bottom) diagonal parts of the dielectric tensor from independent transitions in r²SCAN+rVV10, moved up by 0.97 eV to HSE06's gap, smoothed by 0.05 eV.

The table gives the tensor that results, in the axes above, each value as a mean over 0.02 eV. The complex index is n + ik = √ε, the absorption coefficient is α = 4πk/λ, and the reflectance face on is |(√ε − 1)/(√ε + 1)|². In the table n, k and α are those of the mean of the tensor's diagonal, and R is the mean over its three principal polarisations.

| Energy (eV) | ε₁ xx | ε₁ yy | ε₁ zz | ε₁ xy | ε₁ xz | ε₁ yz | ε₂ xx | ε₂ yy | ε₂ zz | ε₂ xy | ε₂ xz | ε₂ yz | n | k | α (1/µm) | R (%) |
| --- | --- | --- | --- | --- | --- | --- | --- | --- | --- | --- | --- | --- | --- | --- | --- | --- |
| 0.0 | 3.10 | 3.04 | 3.18 | -0.02 | -0.02 | 0.06 | 0.00 | 0.00 | 0.00 | 0.00 | 0.00 | 0.00 | 1.762 | 0.000 | 0.00 | 7.6 |
| 0.5 | 3.10 | 3.05 | 3.19 | -0.02 | -0.02 | 0.06 | 0.00 | 0.00 | 0.00 | 0.00 | 0.00 | 0.00 | 1.764 | 0.000 | 0.00 | 7.6 |
| 1.0 | 3.13 | 3.07 | 3.21 | -0.02 | -0.02 | 0.07 | 0.00 | 0.00 | 0.00 | 0.00 | 0.00 | 0.00 | 1.771 | 0.000 | 0.00 | 7.7 |
| 1.5 | 3.16 | 3.11 | 3.25 | -0.02 | -0.02 | 0.07 | 0.00 | 0.00 | 0.00 | 0.00 | 0.00 | 0.00 | 1.782 | 0.000 | 0.00 | 7.9 |
| 2.0 | 3.22 | 3.17 | 3.32 | -0.02 | -0.01 | 0.07 | 0.00 | 0.00 | 0.00 | 0.00 | 0.00 | 0.00 | 1.799 | 0.000 | 0.00 | 8.1 |
| 2.5 | 3.31 | 3.25 | 3.41 | -0.03 | -0.01 | 0.08 | 0.00 | 0.00 | 0.00 | 0.00 | 0.00 | 0.00 | 1.823 | 0.000 | 0.00 | 8.5 |
| 2.7 | 3.35 | 3.29 | 3.46 | -0.03 | -0.01 | 0.09 | 0.00 | 0.00 | 0.00 | 0.00 | 0.00 | 0.00 | 1.836 | 0.000 | 0.00 | 8.7 |
| 2.8 | 3.38 | 3.32 | 3.49 | -0.03 | -0.01 | 0.09 | 0.00 | 0.00 | 0.00 | 0.00 | 0.00 | 0.00 | 1.843 | 0.000 | 0.00 | 8.8 |
| 2.9 | 3.40 | 3.35 | 3.53 | -0.03 | -0.01 | 0.09 | 0.00 | 0.00 | 0.00 | 0.00 | 0.00 | 0.00 | 1.851 | 0.000 | 0.00 | 8.9 |
| 3.0 | 3.43 | 3.38 | 3.56 | -0.03 | -0.01 | 0.10 | 0.00 | 0.00 | 0.00 | 0.00 | 0.00 | 0.00 | 1.859 | 0.000 | 0.00 | 9.0 |
| 3.1 | 3.46 | 3.41 | 3.60 | -0.03 | -0.01 | 0.10 | 0.00 | 0.00 | 0.00 | 0.00 | 0.00 | 0.00 | 1.869 | 0.000 | 0.00 | 9.2 |
| 3.2 | 3.50 | 3.45 | 3.64 | -0.03 | 0.00 | 0.10 | 0.00 | 0.00 | 0.00 | 0.00 | 0.00 | 0.00 | 1.879 | 0.000 | 0.00 | 9.3 |
| 3.3 | 3.54 | 3.50 | 3.69 | -0.03 | 0.00 | 0.11 | 0.00 | 0.00 | 0.00 | 0.00 | 0.00 | 0.00 | 1.891 | 0.000 | 0.00 | 9.5 |
| 3.4 | 3.58 | 3.55 | 3.76 | -0.03 | 0.00 | 0.12 | 0.00 | 0.00 | 0.00 | 0.00 | 0.00 | 0.00 | 1.905 | 0.000 | 0.00 | 9.7 |
| 3.5 | 3.64 | 3.62 | 3.83 | -0.02 | 0.01 | 0.13 | 0.00 | 0.00 | 0.00 | 0.00 | 0.00 | 0.00 | 1.922 | 0.000 | 0.00 | 10.0 |
| 3.6 | 3.71 | 3.73 | 3.94 | 0.00 | 0.03 | 0.16 | 0.00 | 0.00 | 0.00 | 0.00 | 0.00 | 0.00 | 1.948 | 0.000 | 0.00 | 10.3 |
| 3.7 | 3.75 | 3.70 | 4.01 | -0.07 | 0.01 | 0.12 | 0.06 | 0.17 | 0.09 | 0.09 | 0.05 | 0.06 | 1.954 | 0.028 | 1.03 | 10.4 |
| 3.8 | 3.83 | 3.83 | 4.29 | -0.11 | 0.00 | 0.18 | 0.16 | 0.32 | 0.17 | 0.15 | 0.11 | 0.10 | 1.996 | 0.054 | 2.09 | 11.1 |
| 3.9 | 3.91 | 3.97 | 4.80 | -0.15 | -0.03 | 0.21 | 0.16 | 0.38 | 1.71 | -0.13 | -0.10 | 0.46 | 2.064 | 0.182 | 7.18 | 12.6 |
| 4.0 | 3.94 | 3.79 | 3.83 | -0.02 | 0.04 | -0.07 | 0.10 | 0.29 | 0.13 | -0.01 | -0.08 | -0.06 | 1.964 | 0.044 | 1.80 | 10.6 |
| 4.1 | 4.02 | 4.03 | 3.98 | -0.09 | 0.07 | 0.04 | 0.27 | 0.67 | 0.65 | -0.17 | 0.25 | -0.27 | 2.007 | 0.132 | 5.47 | 11.5 |
| 4.2 | 4.02 | 3.80 | 3.89 | 0.01 | -0.05 | 0.18 | 0.10 | 0.17 | 0.19 | 0.05 | 0.02 | 0.11 | 1.977 | 0.038 | 1.64 | 10.8 |
| 4.3 | 4.23 | 4.25 | 4.26 | -0.08 | 0.01 | 0.06 | 0.09 | 0.29 | 0.24 | -0.02 | -0.04 | -0.08 | 2.062 | 0.050 | 2.17 | 12.1 |
| 4.4 | 4.49 | 4.05 | 4.34 | -0.03 | 0.21 | 0.31 | 0.20 | 0.55 | 0.29 | -0.13 | -0.04 | -0.18 | 2.074 | 0.084 | 3.73 | 12.3 |
| 4.5 | 4.58 | 4.84 | 4.48 | -0.40 | 0.15 | 0.13 | 0.56 | 0.37 | 0.38 | -0.08 | 0.16 | 0.06 | 2.155 | 0.101 | 4.62 | 13.5 |
| 4.6 | 4.76 | 4.61 | 5.06 | 0.57 | 0.21 | 0.56 | 0.61 | 0.69 | 0.90 | -0.28 | 0.20 | 0.11 | 2.199 | 0.166 | 7.73 | 14.3 |
| 4.7 | 3.93 | 4.57 | 4.00 | 0.03 | -0.58 | 0.26 | 0.79 | 0.86 | 0.89 | 0.00 | 0.43 | -0.06 | 2.052 | 0.207 | 9.85 | 12.4 |
| 4.8 | 4.74 | 4.35 | 4.54 | 0.06 | -0.46 | 0.19 | 0.52 | 1.64 | 0.63 | 0.09 | 0.08 | 0.26 | 2.143 | 0.217 | 10.56 | 13.8 |
| 4.9 | 5.35 | 4.49 | 4.79 | -0.19 | -0.36 | 0.17 | 2.06 | 1.91 | 1.40 | 0.41 | -0.30 | 0.27 | 2.244 | 0.399 | 19.80 | 16.0 |
| 5.0 | 3.17 | 3.76 | 4.86 | -0.21 | 0.08 | -0.20 | 1.07 | 1.08 | 0.74 | -0.03 | -0.15 | -0.30 | 1.998 | 0.241 | 12.21 | 11.6 |
| 5.1 | 3.76 | 3.96 | 4.69 | -0.12 | 0.16 | 0.00 | 1.14 | 1.09 | 1.77 | -0.12 | -0.06 | -0.44 | 2.059 | 0.323 | 16.72 | 13.0 |
| 5.2 | 3.96 | 3.72 | 4.46 | -0.29 | 0.03 | 0.18 | 0.92 | 1.71 | 0.93 | -0.32 | 0.06 | -0.12 | 2.032 | 0.293 | 15.42 | 12.5 |
| 5.3 | 4.38 | 3.30 | 5.17 | 0.15 | -0.14 | 0.61 | 1.15 | 1.07 | 0.99 | -0.07 | 0.02 | -0.10 | 2.086 | 0.257 | 13.78 | 12.9 |
| 5.4 | 4.04 | 3.94 | 4.47 | 0.09 | -0.03 | 0.63 | 0.77 | 0.91 | 1.77 | -0.13 | 0.07 | 0.33 | 2.057 | 0.279 | 15.29 | 12.6 |
| 5.5 | 4.09 | 3.59 | 3.69 | -0.07 | -0.04 | 0.37 | 1.04 | 1.67 | 2.24 | 0.53 | 0.45 | 0.95 | 1.991 | 0.415 | 23.12 | 13.0 |
| 5.6 | 4.37 | 3.65 | 4.54 | -0.18 | -0.04 | 0.24 | 1.47 | 1.43 | 1.97 | 0.46 | 0.09 | 0.08 | 2.083 | 0.390 | 22.11 | 13.8 |
| 5.7 | 4.42 | 3.80 | 4.23 | -0.11 | 0.10 | 0.25 | 1.13 | 1.13 | 1.93 | 0.04 | -0.09 | 0.76 | 2.065 | 0.339 | 19.57 | 13.3 |
| 5.8 | 4.38 | 4.06 | 3.98 | -0.41 | 0.23 | -0.15 | 0.85 | 0.57 | 1.70 | 0.14 | 0.27 | 0.24 | 2.050 | 0.254 | 14.93 | 12.6 |
| 5.9 | 5.08 | 4.85 | 3.64 | -0.45 | -0.55 | 0.60 | 1.18 | 0.59 | 1.46 | 0.01 | 0.34 | 0.14 | 2.142 | 0.251 | 14.98 | 13.8 |
| 6.0 | 5.59 | 4.81 | 4.42 | -0.43 | -0.66 | 0.57 | 2.16 | 5.45 | 2.39 | -0.92 | -0.56 | 1.77 | 2.334 | 0.714 | 43.41 | 19.6 |
| 6.1 | 4.26 | 2.68 | 3.53 | 0.14 | 0.41 | -0.12 | 2.21 | 2.24 | 1.85 | -0.16 | -0.55 | 0.75 | 1.945 | 0.540 | 33.38 | 13.7 |
| 6.2 | 6.13 | 3.71 | 5.14 | 0.10 | 0.72 | 0.17 | 2.01 | 1.45 | 2.31 | 0.00 | 0.36 | 0.54 | 2.274 | 0.423 | 26.59 | 16.3 |
| 6.3 | 3.89 | 1.61 | 3.00 | 0.76 | 0.03 | -1.30 | 4.29 | 3.42 | 3.58 | -0.58 | -0.07 | 1.21 | 1.942 | 0.969 | 61.87 | 20.9 |
| 6.4 | 6.05 | 3.23 | 3.51 | 0.88 | 1.27 | -0.28 | 3.20 | 1.45 | 2.51 | 0.04 | 0.38 | 0.27 | 2.139 | 0.558 | 36.18 | 15.5 |
| 6.5 | 0.76 | 2.91 | 2.00 | -0.98 | -1.36 | -0.74 | 3.68 | 2.11 | 2.70 | -0.26 | -0.60 | -0.13 | 1.626 | 0.869 | 57.28 | 19.4 |
| 6.6 | 1.19 | 2.78 | 2.72 | 0.02 | 0.27 | -0.31 | 2.73 | 1.52 | 2.21 | -0.28 | -0.48 | 0.15 | 1.632 | 0.660 | 44.13 | 12.6 |
| 6.7 | 2.73 | 3.46 | 3.81 | -0.17 | -0.23 | -0.25 | 1.52 | 1.34 | 1.54 | -0.18 | -0.15 | 0.14 | 1.867 | 0.393 | 26.71 | 10.9 |
| 6.8 | 2.91 | 3.39 | 3.38 | -0.04 | -0.14 | -0.30 | 1.66 | 1.34 | 1.72 | -0.31 | -0.20 | 0.28 | 1.846 | 0.426 | 29.37 | 11.0 |
| 6.9 | 3.09 | 2.99 | 3.51 | 0.44 | -0.30 | -0.07 | 2.42 | 1.53 | 2.28 | -0.02 | -0.15 | 0.47 | 1.872 | 0.555 | 38.84 | 12.5 |
| 7.0 | 3.75 | 3.47 | 3.47 | 0.15 | -0.79 | -0.25 | 2.15 | 1.54 | 2.68 | 0.06 | 0.28 | 0.64 | 1.964 | 0.541 | 38.37 | 13.9 |
| 7.1 | 3.78 | 3.85 | 4.36 | 0.07 | -0.28 | -0.35 | 6.38 | 2.62 | 3.86 | -0.46 | -1.11 | 1.85 | 2.220 | 0.965 | 69.48 | 21.8 |
| 7.2 | 1.26 | 2.83 | 2.63 | 0.80 | 0.35 | -2.02 | 4.27 | 2.36 | 4.45 | -0.27 | -0.28 | 1.27 | 1.810 | 1.020 | 74.40 | 22.3 |
| 7.3 | 0.45 | 3.82 | 4.12 | 0.05 | -0.73 | -2.67 | 2.37 | 2.65 | 4.22 | -0.08 | -0.68 | -0.64 | 1.865 | 0.826 | 61.11 | 19.4 |
| 7.4 | 1.27 | 2.40 | 0.32 | 0.38 | -0.22 | -0.64 | 1.82 | 2.32 | 3.09 | 0.34 | -0.39 | -0.67 | 1.427 | 0.844 | 63.27 | 14.5 |
| 7.5 | 1.86 | 3.08 | 1.65 | 0.21 | -0.55 | -1.17 | 1.84 | 2.18 | 2.76 | 0.51 | -0.53 | -0.74 | 1.635 | 0.692 | 52.59 | 12.4 |
| 7.6 | 1.08 | 1.68 | 0.28 | -1.05 | 1.18 | 0.35 | 2.18 | 2.79 | 2.75 | 1.05 | -1.35 | -1.41 | 1.375 | 0.936 | 72.09 | 16.3 |
| 7.7 | 1.70 | 3.41 | 2.42 | -0.46 | 0.28 | -0.72 | 2.08 | 2.43 | 2.01 | 0.24 | -0.27 | -1.22 | 1.706 | 0.637 | 49.71 | 11.7 |
| 7.8 | 1.64 | 1.81 | 1.92 | -0.27 | 0.55 | 0.02 | 1.64 | 2.41 | 2.49 | -0.02 | -0.23 | -1.01 | 1.518 | 0.718 | 56.76 | 11.5 |
| 7.9 | 1.85 | 2.46 | 1.90 | -0.22 | 0.33 | 0.17 | 1.74 | 2.22 | 2.41 | -0.18 | -0.12 | -0.76 | 1.587 | 0.669 | 53.55 | 11.3 |
| 8.0 | 2.17 | 2.33 | 1.89 | -0.06 | 0.30 | 0.46 | 1.46 | 2.83 | 2.52 | -0.02 | -0.12 | -1.05 | 1.619 | 0.702 | 56.89 | 12.4 |
| 8.1 | 2.41 | 2.51 | 2.25 | -0.25 | 0.47 | 0.28 | 1.30 | 2.91 | 2.19 | -0.41 | 0.05 | -0.70 | 1.673 | 0.638 | 52.35 | 11.5 |
| 8.2 | 2.44 | 0.75 | 1.58 | 0.41 | 0.13 | 1.32 | 1.79 | 2.04 | 1.98 | -0.05 | 0.41 | -0.03 | 1.431 | 0.678 | 56.35 | 14.5 |
| 8.3 | 2.58 | 1.92 | 1.98 | 0.15 | 0.08 | 0.14 | 2.08 | 1.33 | 1.70 | 0.36 | 0.07 | -0.02 | 1.567 | 0.544 | 45.72 | 8.9 |
| 8.4 | 2.05 | 2.09 | 2.28 | -0.13 | 0.07 | 0.22 | 1.59 | 1.56 | 2.22 | 0.22 | 0.36 | 0.27 | 1.571 | 0.570 | 48.53 | 9.4 |
| 8.5 | 2.28 | 1.92 | 1.90 | -0.43 | -0.05 | 0.12 | 1.56 | 1.91 | 1.77 | 0.05 | -0.06 | -0.03 | 1.535 | 0.569 | 49.04 | 9.3 |
| 8.6 | 2.19 | 1.83 | 1.73 | 0.02 | 0.13 | 0.09 | 1.75 | 1.94 | 2.52 | -0.15 | 0.12 | -0.02 | 1.539 | 0.672 | 58.60 | 10.9 |
| 8.7 | 1.80 | 1.58 | 1.71 | 0.10 | -0.11 | 0.02 | 1.54 | 1.66 | 2.17 | -0.17 | -0.03 | 0.08 | 1.444 | 0.620 | 54.64 | 9.2 |
| 8.8 | 2.19 | 1.85 | 1.57 | 0.18 | -0.16 | -0.05 | 1.59 | 1.37 | 1.96 | 0.10 | -0.13 | -0.09 | 1.476 | 0.556 | 49.58 | 8.5 |
| 8.9 | 2.38 | 1.91 | 1.78 | -0.10 | -0.02 | 0.12 | 1.55 | 1.22 | 1.92 | 0.10 | -0.04 | 0.08 | 1.513 | 0.517 | 46.66 | 8.2 |
| 9.0 | 2.35 | 2.22 | 1.60 | 0.04 | 0.19 | -0.14 | 1.41 | 1.20 | 2.02 | -0.10 | -0.12 | -0.01 | 1.521 | 0.507 | 46.25 | 8.5 |
| 9.1 | 2.70 | 2.40 | 1.87 | -0.05 | 0.06 | -0.06 | 1.43 | 1.29 | 1.37 | 0.24 | 0.16 | -0.13 | 1.584 | 0.430 | 39.67 | 7.7 |
| 9.2 | 2.42 | 2.43 | 2.33 | -0.14 | -0.12 | -0.10 | 1.75 | 1.34 | 1.45 | -0.12 | 0.05 | -0.04 | 1.617 | 0.468 | 43.62 | 8.5 |
| 9.3 | 2.58 | 2.79 | 2.80 | -0.04 | -0.06 | -0.52 | 1.66 | 1.47 | 1.85 | 0.15 | 0.09 | 0.08 | 1.720 | 0.482 | 45.46 | 10.0 |
| 9.4 | 2.75 | 2.24 | 1.24 | -0.18 | 0.00 | 0.48 | 1.71 | 1.25 | 1.62 | 0.03 | -0.09 | -0.06 | 1.524 | 0.500 | 47.65 | 8.9 |
| 9.5 | 2.43 | 2.45 | 1.60 | -0.21 | 0.01 | 0.11 | 2.21 | 1.59 | 1.53 | 0.12 | 0.05 | 0.01 | 1.574 | 0.564 | 54.29 | 9.5 |
| 9.6 | 2.10 | 2.42 | 1.92 | -0.26 | -0.08 | -0.01 | 1.85 | 1.46 | 1.77 | -0.07 | 0.13 | 0.08 | 1.562 | 0.541 | 52.66 | 9.0 |
| 9.7 | 2.36 | 2.64 | 1.91 | -0.28 | -0.07 | 0.03 | 1.87 | 1.42 | 1.73 | -0.28 | 0.16 | -0.15 | 1.605 | 0.521 | 51.24 | 9.1 |
| 9.8 | 2.31 | 2.64 | 1.97 | -0.09 | -0.30 | 0.06 | 1.78 | 1.47 | 1.48 | -0.37 | 0.22 | -0.06 | 1.597 | 0.493 | 49.01 | 8.7 |
| 9.9 | 2.64 | 2.99 | 2.05 | 0.08 | -0.39 | 0.08 | 1.85 | 1.50 | 1.89 | 0.06 | 0.24 | 0.11 | 1.682 | 0.520 | 52.13 | 10.3 |
| 10.0 | 2.40 | 3.04 | 2.03 | -0.16 | -0.35 | -0.11 | 1.91 | 1.78 | 1.21 | 0.03 | -0.28 | -0.01 | 1.655 | 0.494 | 50.08 | 9.2 |
| 10.1 | 2.23 | 2.55 | 2.15 | -0.18 | -0.18 | -0.12 | 2.27 | 1.88 | 1.43 | -0.19 | -0.38 | -0.08 | 1.624 | 0.573 | 58.62 | 9.9 |
| 10.2 | 1.89 | 3.05 | 2.44 | -0.14 | -0.07 | 0.03 | 1.87 | 2.05 | 1.60 | -0.18 | -0.23 | -0.11 | 1.663 | 0.554 | 57.22 | 10.1 |
| 10.3 | 2.10 | 2.21 | 2.13 | -0.02 | -0.07 | -0.02 | 1.70 | 2.07 | 1.49 | -0.21 | -0.32 | -0.06 | 1.567 | 0.560 | 58.48 | 9.2 |
| 10.4 | 2.14 | 2.42 | 2.17 | -0.03 | -0.03 | 0.03 | 1.69 | 1.71 | 1.70 | -0.19 | -0.24 | -0.21 | 1.590 | 0.534 | 56.29 | 9.1 |
| 10.5 | 2.35 | 2.41 | 2.32 | -0.04 | 0.06 | 0.10 | 1.72 | 2.12 | 1.67 | -0.07 | -0.22 | -0.27 | 1.635 | 0.562 | 59.80 | 10.0 |
| 10.6 | 2.40 | 2.64 | 2.38 | -0.08 | 0.08 | 0.07 | 1.70 | 1.83 | 1.52 | -0.22 | -0.26 | -0.12 | 1.653 | 0.510 | 54.75 | 9.5 |
| 10.7 | 2.56 | 2.48 | 2.53 | -0.05 | 0.03 | 0.24 | 1.85 | 1.98 | 1.68 | -0.25 | -0.23 | -0.09 | 1.679 | 0.547 | 59.36 | 10.3 |
| 10.8 | 2.34 | 2.62 | 2.39 | 0.04 | 0.16 | 0.18 | 1.89 | 1.94 | 1.58 | -0.09 | -0.22 | -0.05 | 1.657 | 0.545 | 59.61 | 10.0 |
| 10.9 | 2.42 | 2.58 | 2.55 | 0.04 | 0.23 | 0.23 | 2.12 | 2.37 | 1.93 | -0.12 | -0.13 | -0.06 | 1.706 | 0.627 | 69.29 | 11.7 |
| 11.0 | 2.19 | 2.55 | 2.24 | 0.11 | 0.36 | 0.18 | 2.02 | 2.25 | 1.99 | -0.08 | -0.19 | -0.01 | 1.651 | 0.631 | 70.38 | 11.3 |
| 11.1 | 2.30 | 2.45 | 2.44 | -0.01 | 0.07 | 0.20 | 1.84 | 2.43 | 1.73 | -0.17 | -0.05 | 0.04 | 1.661 | 0.603 | 67.83 | 10.8 |
| 11.2 | 2.42 | 2.09 | 2.87 | 0.12 | 0.28 | 0.12 | 1.90 | 2.15 | 1.96 | -0.26 | -0.07 | 0.21 | 1.679 | 0.596 | 67.70 | 11.0 |
| 11.3 | 2.63 | 2.62 | 2.88 | 0.15 | 0.32 | 0.11 | 2.20 | 2.05 | 2.24 | -0.18 | 0.08 | 0.05 | 1.758 | 0.615 | 70.45 | 12.0 |
| 11.4 | 2.61 | 2.59 | 2.74 | 0.13 | 0.18 | 0.04 | 2.27 | 2.72 | 2.47 | -0.11 | 0.07 | 0.18 | 1.772 | 0.701 | 80.97 | 13.3 |
| 11.5 | 2.54 | 2.22 | 2.63 | 0.13 | 0.05 | 0.16 | 2.80 | 2.62 | 2.64 | -0.08 | 0.37 | 0.13 | 1.748 | 0.768 | 89.52 | 14.1 |
| 11.6 | 1.98 | 2.45 | 2.40 | 0.22 | -0.01 | 0.01 | 2.63 | 2.72 | 2.97 | -0.08 | 0.23 | 0.14 | 1.713 | 0.810 | 95.21 | 14.6 |
| 11.7 | 1.99 | 1.90 | 2.03 | 0.05 | -0.12 | 0.06 | 2.87 | 3.09 | 2.99 | 0.00 | 0.22 | 0.11 | 1.666 | 0.895 | 106.18 | 15.8 |
| 11.8 | 2.03 | 2.08 | 1.87 | 0.23 | -0.31 | 0.19 | 2.76 | 2.99 | 3.36 | -0.10 | 0.04 | 0.00 | 1.677 | 0.905 | 108.29 | 16.1 |
| 11.9 | 1.58 | 1.31 | 2.01 | 0.12 | -0.12 | 0.05 | 2.50 | 2.75 | 2.86 | -0.07 | -0.17 | 0.16 | 1.548 | 0.874 | 105.41 | 14.7 |
| 12.0 | 1.73 | 1.43 | 1.44 | 0.20 | 0.02 | -0.09 | 2.49 | 2.68 | 2.72 | -0.03 | -0.06 | 0.26 | 1.513 | 0.869 | 105.67 | 14.5 |
| 12.1 | 1.71 | 1.23 | 1.34 | 0.16 | -0.05 | -0.05 | 2.36 | 2.69 | 2.82 | 0.08 | -0.06 | 0.26 | 1.486 | 0.882 | 108.20 | 14.7 |
| 12.2 | 1.69 | 1.20 | 1.48 | 0.06 | 0.07 | -0.12 | 2.47 | 2.32 | 2.47 | 0.10 | -0.16 | 0.11 | 1.463 | 0.827 | 102.26 | 13.4 |
| 12.3 | 1.66 | 1.46 | 1.16 | 0.12 | 0.04 | -0.09 | 2.61 | 1.94 | 2.35 | 0.16 | -0.20 | -0.07 | 1.438 | 0.800 | 99.73 | 12.6 |
| 12.4 | 1.49 | 1.44 | 1.33 | -0.02 | 0.07 | -0.04 | 2.46 | 1.97 | 2.20 | -0.01 | -0.15 | 0.06 | 1.423 | 0.776 | 97.55 | 12.1 |
| 12.5 | 1.44 | 1.55 | 1.31 | 0.05 | 0.12 | -0.14 | 2.57 | 2.04 | 2.27 | 0.07 | -0.24 | -0.01 | 1.439 | 0.798 | 101.04 | 12.6 |
| 12.6 | 1.55 | 1.71 | 1.45 | 0.08 | 0.21 | -0.01 | 2.60 | 2.57 | 2.48 | -0.06 | -0.17 | 0.01 | 1.511 | 0.843 | 107.71 | 13.9 |
| 12.7 | 1.43 | 1.33 | 1.41 | 0.18 | 0.05 | -0.16 | 2.55 | 2.20 | 2.69 | 0.17 | -0.02 | -0.10 | 1.455 | 0.853 | 109.77 | 13.8 |
| 12.8 | 1.06 | 1.40 | 0.93 | 0.05 | 0.21 | 0.04 | 2.39 | 1.97 | 2.28 | 0.09 | -0.13 | -0.09 | 1.346 | 0.823 | 106.76 | 13.0 |
| 12.9 | 1.29 | 1.50 | 1.20 | -0.20 | 0.37 | 0.17 | 2.19 | 1.90 | 1.91 | -0.03 | 0.05 | -0.10 | 1.366 | 0.732 | 95.71 | 11.3 |
| 13.0 | 0.98 | 1.48 | 1.13 | 0.10 | 0.14 | 0.30 | 1.84 | 1.73 | 2.19 | 0.03 | 0.09 | 0.15 | 1.314 | 0.729 | 96.11 | 10.9 |
| 13.1 | 1.36 | 1.82 | 1.17 | 0.06 | 0.23 | 0.16 | 2.11 | 1.79 | 1.75 | 0.05 | 0.00 | 0.03 | 1.384 | 0.681 | 90.41 | 10.2 |
| 13.2 | 1.21 | 1.95 | 1.30 | -0.03 | 0.19 | 0.33 | 2.01 | 2.21 | 2.05 | 0.06 | 0.03 | 0.13 | 1.424 | 0.734 | 98.23 | 11.6 |
| 13.3 | 1.35 | 1.85 | 1.40 | 0.08 | 0.11 | 0.32 | 2.77 | 4.03 | 2.67 | 0.73 | 0.62 | 1.31 | 1.588 | 0.994 | 134.03 | 16.4 |
| 13.4 | 0.92 | 0.82 | 0.98 | -0.05 | 0.01 | -0.30 | 2.07 | 2.65 | 1.99 | 0.14 | 0.19 | 0.36 | 1.289 | 0.868 | 117.88 | 13.9 |
| 13.5 | 1.10 | 1.06 | 1.20 | -0.08 | 0.01 | -0.07 | 2.14 | 2.43 | 1.96 | 0.28 | 0.11 | 0.36 | 1.336 | 0.816 | 111.63 | 12.6 |
| 13.6 | 0.91 | 0.91 | 1.32 | -0.32 | 0.00 | -0.35 | 1.90 | 2.34 | 1.96 | -0.03 | 0.09 | 0.24 | 1.297 | 0.797 | 109.83 | 12.6 |
| 14.0 | 1.42 | 1.26 | 1.40 | 0.06 | -0.05 | -0.21 | 2.22 | 2.39 | 2.31 | 0.00 | 0.14 | -0.04 | 1.421 | 0.811 | 115.03 | 12.9 |
| 14.5 | 0.75 | 0.79 | 0.52 | 0.14 | -0.07 | -0.17 | 2.44 | 2.09 | 2.16 | -0.09 | 0.12 | 0.07 | 1.228 | 0.907 | 133.22 | 15.2 |
| 15.0 | 0.68 | 0.73 | 0.63 | 0.08 | -0.03 | -0.09 | 1.65 | 1.72 | 1.88 | 0.03 | 0.03 | -0.10 | 1.130 | 0.773 | 117.58 | 12.0 |
| 15.5 | 0.92 | 0.71 | 0.57 | -0.09 | -0.01 | -0.02 | 1.53 | 1.59 | 1.36 | 0.01 | -0.02 | -0.05 | 1.095 | 0.682 | 107.13 | 9.9 |
| 16.0 | 0.64 | 0.96 | 0.83 | 0.01 | 0.08 | -0.04 | 1.61 | 1.34 | 1.23 | -0.05 | -0.07 | -0.04 | 1.100 | 0.634 | 102.88 | 8.7 |
| 16.5 | 1.12 | 1.13 | 1.18 | 0.03 | 0.00 | -0.04 | 1.48 | 1.57 | 1.38 | -0.06 | -0.07 | -0.05 | 1.228 | 0.602 | 100.61 | 7.8 |
| 17.0 | 1.24 | 1.23 | 1.23 | 0.06 | 0.02 | 0.04 | 1.63 | 1.63 | 1.60 | 0.06 | 0.06 | -0.07 | 1.278 | 0.633 | 109.12 | 8.6 |
| 17.5 | 1.23 | 1.15 | 1.30 | -0.12 | 0.00 | 0.11 | 1.81 | 2.15 | 1.82 | 0.06 | -0.03 | 0.02 | 1.325 | 0.727 | 129.02 | 10.7 |
| 18.0 | 0.81 | 0.87 | 0.97 | -0.03 | 0.12 | 0.02 | 2.18 | 2.28 | 2.03 | -0.03 | -0.02 | -0.03 | 1.269 | 0.853 | 155.61 | 13.6 |
| 18.5 | 0.61 | 0.52 | 0.72 | 0.14 | -0.01 | 0.03 | 2.07 | 2.14 | 2.26 | -0.12 | 0.06 | 0.02 | 1.197 | 0.901 | 169.01 | 15.1 |
| 19.0 | 0.36 | 0.22 | 0.40 | 0.10 | -0.03 | 0.00 | 2.06 | 2.06 | 2.13 | -0.05 | 0.01 | -0.04 | 1.103 | 0.944 | 181.80 | 17.0 |
| 19.5 | 0.07 | 0.18 | 0.24 | 0.06 | -0.08 | 0.00 | 1.69 | 1.72 | 1.92 | -0.02 | -0.03 | -0.03 | 0.987 | 0.900 | 177.84 | 17.1 |
| 20.0 | 0.00 | 0.05 | -0.15 | 0.12 | 0.03 | 0.10 | 1.53 | 1.43 | 1.53 | -0.04 | -0.09 | 0.04 | 0.855 | 0.875 | 177.42 | 18.8 |
| 20.5 | 0.03 | 0.04 | -0.03 | 0.00 | 0.06 | 0.04 | 1.26 | 1.32 | 1.30 | 0.07 | 0.00 | 0.07 | 0.808 | 0.801 | 166.41 | 17.4 |
| 21.0 | 0.05 | -0.01 | 0.00 | 0.02 | 0.03 | 0.03 | 1.25 | 1.23 | 1.21 | 0.04 | 0.01 | 0.00 | 0.789 | 0.780 | 166.01 | 17.2 |
| 21.5 | 0.07 | 0.04 | -0.03 | 0.00 | 0.02 | -0.05 | 1.03 | 1.06 | 1.01 | 0.05 | 0.00 | 0.02 | 0.730 | 0.708 | 154.30 | 16.5 |
| 22.0 | 0.10 | 0.21 | 0.14 | -0.05 | 0.12 | -0.14 | 1.39 | 1.47 | 1.31 | 0.54 | -0.40 | -0.44 | 0.880 | 0.789 | 175.90 | 15.7 |
| 22.5 | 0.10 | 0.02 | 0.04 | 0.01 | 0.02 | 0.02 | 0.89 | 0.88 | 0.88 | 0.06 | 0.01 | -0.02 | 0.685 | 0.643 | 146.73 | 15.8 |
| 23.0 | 0.13 | 0.14 | 0.09 | -0.05 | 0.03 | 0.03 | 0.90 | 0.80 | 0.82 | 0.02 | 0.00 | -0.01 | 0.696 | 0.603 | 140.62 | 14.1 |
| 23.5 | 0.20 | 0.26 | 0.18 | 0.01 | 0.02 | 0.00 | 0.80 | 0.74 | 0.73 | -0.01 | -0.01 | -0.01 | 0.707 | 0.535 | 127.48 | 11.7 |
| 24.0 | 0.16 | 0.21 | 0.18 | 0.00 | 0.01 | 0.01 | 0.76 | 0.74 | 0.74 | 0.04 | 0.02 | 0.02 | 0.689 | 0.542 | 131.73 | 12.4 |
| 24.5 | 0.20 | 0.23 | 0.26 | -0.01 | 0.03 | 0.04 | 0.78 | 0.77 | 0.77 | 0.01 | -0.04 | 0.01 | 0.720 | 0.536 | 133.10 | 11.3 |
| 25.0 | 0.20 | 0.21 | 0.20 | 0.01 | 0.02 | -0.01 | 0.68 | 0.72 | 0.73 | 0.01 | 0.05 | 0.01 | 0.686 | 0.517 | 130.94 | 11.8 |

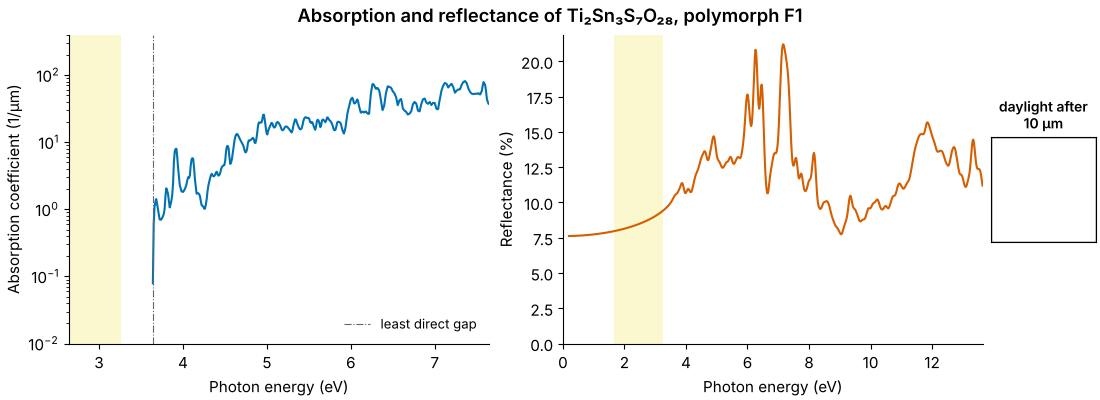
Ordering F1-2 (P1). The absorption coefficient of the mean permittivity (left), and the reflectance face on as a mean over polarisations, smoothed by 0.05 eV (middle), moved up by 0.97 eV to HSE06's gap. Yellow marks the visible range. The square is the colour of daylight after 10 µm of the crystal, with no loss to reflection.

Daylight that has passed 10 µm of the crystal has the CIELAB coordinates L* 100, a* 0, b* 0, which is colourless. With no shift it has L* 100, a* -23, b* 58, which is yellow-green. Daylight and the eye are the CIE's standards, D65 and the observer of 1931. Excitons, which are left out, absorb below the gap, and so could colour it.

These are the most prominent peaks of the mean ε₂ between bands below 14 eV, after smoothing by 0.1 eV. The shares are those of the transitions within 0.25 eV of each, by the shells on which they start and end.

| Energy (eV) | ε₂ | Largest shares |
| --- | --- | --- |
| 6.32 | 3.24 | O p → Ti d 39%, O p → O p 17% and O p → Sn p 12% |
| 7.18 | 3.31 | O p → Ti d 30%, O p → Sn p 18% and O p → O p 13% |
| 11.80 | 2.85 | O p → O p 38%, O p → S p 14% and O p → Sn p 11% |
| 13.32 | 2.33 | O p → O p 35%, O p → S p 12% and O p → Sn p 9% |

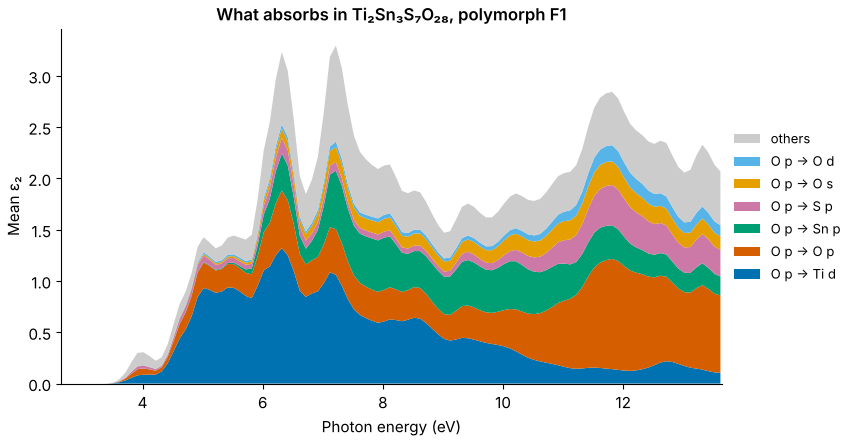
Ordering F1-2 (P1). The mean ε₂, moved up by 0.97 eV to HSE06's gap, smoothed by 0.1 eV and split by the shells on which its transitions start and end. The shares are those at the coarser mesh's points, by the states' weights in the atoms' spheres.

#### Energy loss and films

A fast electron loses energy in proportion to −Im(1/ε), which peaks at a plasmon, where ε₁ passes through zero. A peak at which ε₁ stays far from zero comes from transitions between bands, and the main plasmon can lie above the range shown. Local fields, which are left out, move such peaks, and transitions above 30 eV count here only by their static part. The curve is highest near the end of its range, and isn't reliable there, since local fields can damp such a rise strongly and the calculated bands are running out.

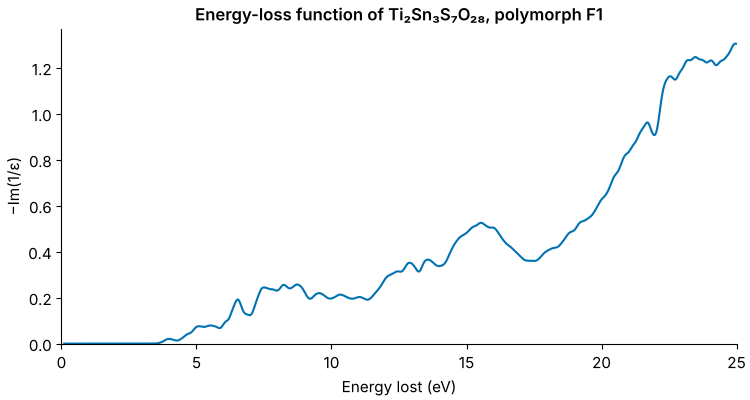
Ordering F1-2 (P1). The loss function of the mean permittivity, as fast electrons would see it at small angles, moved up by 0.97 eV to HSE06's gap, smoothed by 0.1 eV.

| Peak (eV) | −Im(1/ε) | ε₁ there | ε₂ there |
| --- | --- | --- | --- |
| 15.54 | 0.53 | 0.73 | 1.57 |

A free-standing film of thickness d passes the share |(1 − r²) e^(iδ) / (1 − r² e^(2iδ))|² of the light, with r = (√ε − 1)/(√ε + 1) and δ = 2π √ε d/λ. The table gives it in %, for the mean permittivity.

| Wavelength (nm) | 50 nm | 200 nm | 1000 nm |
| --- | --- | --- | --- |
| 193 | 4.2 | 0.0 | 0.0 |
| 248 | 45.9 | 6.6 | 0.0 |
| 355 | 67.5 | 89.3 | 87.9 |
| 405 | 69.7 | 90.9 | 85.8 |
| 486 | 74.1 | 71.0 | 71.0 |
| 589 | 79.2 | 85.9 | 94.8 |
| 656 | 82.0 | 96.9 | 72.5 |
| 1064 | 91.6 | 78.5 | 78.4 |
| 1550 | 95.7 | 73.8 | 82.3 |
| 2500 | 98.3 | 82.3 | 75.1 |

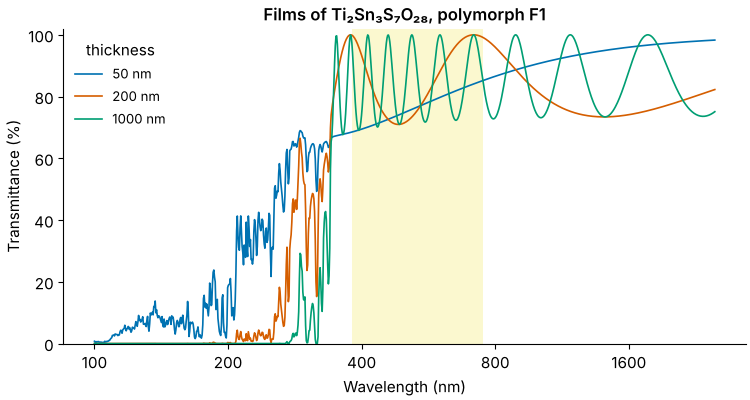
Ordering F1-2 (P1). The transmittance of free-standing films of fine grains, with their interference fringes, moved up by 0.97 eV to HSE06's gap. Yellow marks the visible range.

#### Refractive index

Under the gap the principal indices are the roots of the tensor's eigenvalues, and the birefringence is the greatest less the least. The lattice's part, which lowers the index in the infrared, is left out.

| Wavelength (nm) | Least | Middle | Greatest | Mean | Birefringence |
| --- | --- | --- | --- | --- | --- |
| 355 | 1.883 | 1.908 | 1.971 | 1.921 | 0.088 |
| 405 | 1.831 | 1.859 | 1.905 | 1.865 | 0.074 |
| 486 | 1.795 | 1.822 | 1.861 | 1.826 | 0.066 |
| 589 | 1.774 | 1.799 | 1.836 | 1.803 | 0.062 |
| 656 | 1.766 | 1.791 | 1.826 | 1.794 | 0.060 |
| 1064 | 1.747 | 1.771 | 1.803 | 1.774 | 0.057 |
| 1550 | 1.741 | 1.765 | 1.797 | 1.767 | 0.056 |
| 2500 | 1.738 | 1.761 | 1.793 | 1.764 | 0.055 |
| 5000 | 1.737 | 1.760 | 1.791 | 1.763 | 0.055 |

The Abbe number is (n₅₈₉ − 1)/(n₄₈₆ − n₆₅₆) = 0.8029/0.03177 = 25. Infrared phonons and excitons, which are missing, would both lower it.

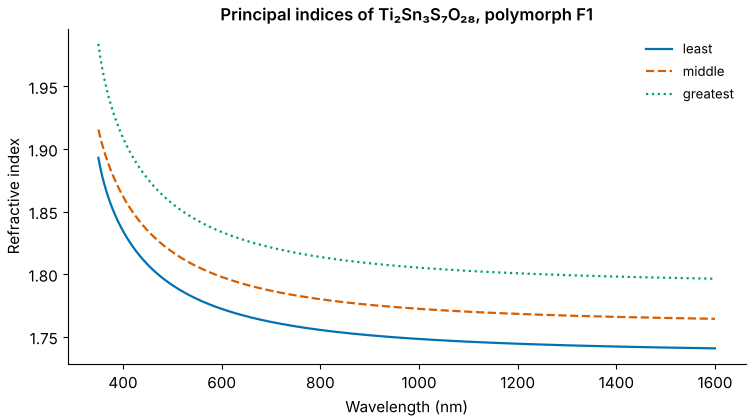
Ordering F1-2 (P1). The three principal refractive indices where the crystal doesn't absorb by direct transitions, moved up by 0.97 eV to HSE06's gap. The lattice's part is left out.

Up to 2.73 eV the mean permittivity fits Sellmeier's form n² = 2.1097 + 0.9961 λ²/(λ² − 0.04420), with λ in µm, and misses by 1.5e-04 as a root mean square. From it come the group index, n − λ dn/dλ, and the dispersion of the group velocity, λ³/(2πc²) d²n/dλ². The lattice's part, which turns the dispersion negative in the infrared, is left out.

| Wavelength (nm) | Index | Group index | Dispersion (fs²/mm) |
| --- | --- | --- | --- |
| 486 | 1.826 | 1.981 | 510 |
| 589 | 1.803 | 1.896 | 341 |
| 656 | 1.794 | 1.865 | 281 |
| 1064 | 1.774 | 1.798 | 141 |
| 1550 | 1.768 | 1.778 | 91 |
| 2500 | 1.764 | 1.768 | 54 |

#### Excitons

The gap is indirect, so this is the exciton between the two band edges, and not the one that light makes directly. The band structure's run gave the edges' curvatures along x, y and z, as inverse masses in units of the free electron's: 0.173, 0.010, 0.236 for holes and 0.052, 0.021, 0.047 for electrons. Their means are 0.140 and 0.040, so the reduced mass is μ = 1/(0.140 + 0.040) = 5.566. With the electronic permittivity ε = 3.11, the hydrogen model binds an exciton by 13.606 eV × μ/ε² = 7851 meV, at a radius of 0.529 Å × ε/μ = 0.3 Å. That radius is under 8 Å, the least at which the model is trusted here, so the number only says that the exciton is tightly bound.

#### As a solar absorber

A film of thickness d with a mirror behind it absorbs the share 1 − exp(−2αd) of each energy in the standard spectrum AM1.5G (ASTM G173, 1000 W/m²), which gives its short-circuit current J. Its dark current is taken as the emission of a perfect absorber with its gap of 3.6239 eV, without spin–orbit coupling, at 300 K: J₀ = 2πq (kT)³ (x² + 2x + 2) exp(−x)/(h³c²) = 7.21e-55 mA/cm², with q the electron's charge and x the gap over kT. So a weak edge lowers the current, and isn't allowed to raise the open-circuit voltage, V = kT ln(J/J₀ + 1)/q. The efficiency is the greatest power on the diode's curve, J × V × the fill factor, over the sunlight's. All the sunlight above the gap would give 0.3 mA/cm² and 0.8%, which is Shockley and Queisser's limit. Defects, reflection and transport are left out.

| Thickness (nm) | J (mA/cm²) | Share of the light above the gap (%) | V (V) | Fill factor | Efficiency (%) |
| --- | --- | --- | --- | --- | --- |
| 50 | 0.03 | 13 | 3.135 | 0.953 | 0.1 |
| 100 | 0.06 | 23 | 3.150 | 0.953 | 0.2 |
| 200 | 0.10 | 37 | 3.163 | 0.953 | 0.3 |
| 500 | 0.17 | 62 | 3.177 | 0.953 | 0.5 |
| 1000 | 0.21 | 79 | 3.183 | 0.953 | 0.6 |
| 2000 | 0.24 | 89 | 3.186 | 0.953 | 0.7 |
| 5000 | 0.24 | 91 | 3.186 | 0.953 | 0.7 |

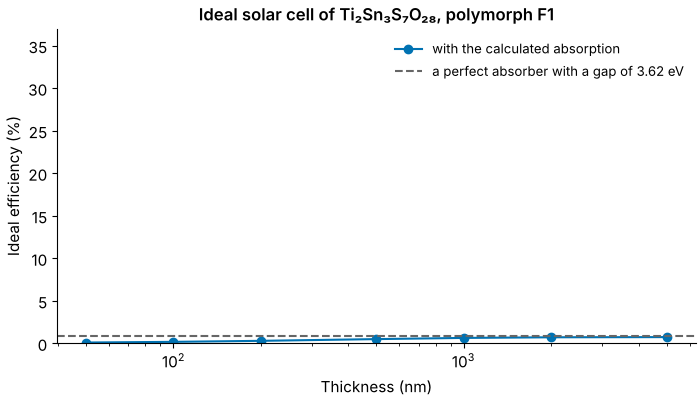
Ordering F1-2 (P1). An ideal solar cell's efficiency against the film's thickness, with two passes of the light and a perfect absorber's dark current.

#### Error bars

Each value was found again from the coarser mesh's spectrum, and with the gap raised by its own error bar. Its error bar is the root of the sum of the two changes' squares. That covers the sampling of the Brillouin zone alone. The last column has each value with r²SCAN+rVV10's own gap, and so shows how much it hangs on the functional. Neither covers excitons, local fields or the lattice's motion.

|  | Finer mesh | Coarser mesh | Gap raised by its error bar | ± | With no shift |
| --- | --- | --- | --- | --- | --- |
| Mean electronic permittivity after the shift | 3.106 | 3.109 | 3.104 | 0.004 | 3.353 |
| Least principal permittivity | 3.014 | 3.018 | 3.012 | 0.005 | 3.243 |
| Greatest principal permittivity | 3.207 | 3.211 | 3.206 | 0.005 | 3.475 |
| Mean index at 589 nm | 1.8029 | 1.8042 | 1.8023 | 0.0014 | 1.9022 |
| Birefringence at 589 nm without local fields | 0.0617 | 0.0614 | 0.0616 | 0.0003 | 0.0770 |
| Abbe number | 25.3 | 25.1 | 25.4 | 0.2 | 12.4 |
| Energy at which absorption first reaches 1 per µm (eV) | 3.659 | 3.670 | 3.668 | 0.014 | 2.699 |
| Absorption 0.5 eV above the least direct gap (1/µm) | 2.86 | 2.00 | 3.08 | 0.89 | 2.03 |
| Absorption 1 eV above the least direct gap (1/µm) | 13.44 | 9.27 | 13.42 | 4.17 | 10.55 |
| Ideal solar efficiency of a 500 nm film (%) | 0.50 | 0.52 | 0.49 | 0.02 | 6.61 |
| Ideal solar efficiency of a 2 µm film (%) | 0.72 | 0.72 | 0.69 | 0.02 | 8.91 |
| Solar limit of a perfect absorber with the same gap (%) | 0.81 | 0.81 | 0.78 | 0.03 | 9.63 |
| Reflectance at 589 nm (%) | 8.21 | 8.23 | 8.20 | 0.02 | 9.66 |

The error bar of HSE06's gaps is the 0.0076 eV between its two meshes, and covers the mesh alone.

### Means over the orderings

The weights are scaled to add to one: 0.589 and 0.411. The spread is the weighted standard deviation, and the error bar is the weighted mean of the orderings' own.

|  | F1-1 (P1) | F1-2 (P1) | Weighted mean | Spread |
| --- | --- | --- | --- | --- |
| Gap in r²SCAN+rVV10 (eV) | 2.26 | 2.66 | 2.42 | 0.19 |
| Least direct gap in r²SCAN+rVV10 (eV) | 2.26 | 2.67 | 2.43 | 0.20 |
| Gap in HSE06 (eV) | 3.22 | 3.62 | 3.39 ± 0.01 | 0.20 |
| Least direct gap after the shift (eV) | 3.22 | 3.64 | 3.39 ± 0.01 | 0.21 |
| Change of the gap by spin–orbit coupling (eV) | 0.00 | 0.00 | 0.00 | 0.00 |
| Gap in HSE06 with r²SCAN's spin–orbit change (eV) | 3.22 | 3.62 | 3.39 ± 0.01 | 0.20 |
| Mean electronic permittivity after the shift | 3.09 | 3.11 | 3.10 ± 0.01 | 0.01 |
| Most that the missing bands could add to it, by the sum rule | 0.53 | 0.52 | 0.52 | 0.00 |
| Least principal permittivity | 3.00 | 3.01 | 3.01 ± 0.01 | 0.01 |
| Greatest principal permittivity | 3.21 | 3.21 | 3.21 ± 0.01 | 0.00 |
| Mean permittivity with no shift | 3.34 | 3.35 | 3.34 | 0.01 |
| Mean index at 589 nm | 1.800 | 1.803 | 1.801 ± 0.001 | 0.002 |
| Birefringence at 589 nm without local fields | 0.064 | 0.062 | 0.063 ± 0.001 | 0.001 |
| Abbe number | 25 | 25 | 25 ± 1 | 0 |
| Energy at which absorption first reaches 1 per µm (eV) | 3.53 | 3.66 | 3.58 ± 0.09 | 0.06 |
| Absorption 0.5 eV above the least direct gap (1/µm) | 6.2 | 2.9 | 4.8 ± 0.7 | 1.6 |
| Absorption 1 eV above the least direct gap (1/µm) | 3.5 | 13.4 | 7.6 ± 1.8 | 4.9 |
| Exciton's radius in the hydrogen model (Å) | 0.5 | 0.3 | 0.4 | 0.1 |
| Ideal solar efficiency of a 500 nm film (%) | 1.2 | 0.5 | 0.9 ± 0.1 | 0.3 |
| Ideal solar efficiency of a 2 µm film (%) | 2.1 | 0.7 | 1.6 ± 0.1 | 0.7 |
| Solar limit of a perfect absorber with the same gap (%) | 2.7 | 0.8 | 1.9 ± 0.1 | 0.9 |
| Reflectance at 589 nm (%) | 8.2 | 8.2 | 8.2 ± 0.1 | 0.0 |

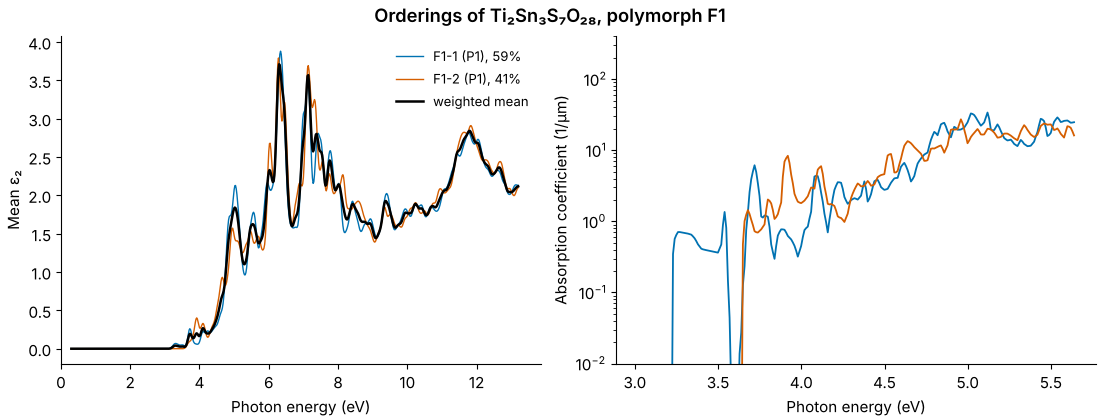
The mean ε₂ of each ordering, with the weight that it stands for at 300 K, and their weighted mean, smoothed by 0.05 eV (left), and each one's absorption near its edge (right). Any shift is each ordering's own.

### Limits

The shift rests on HSE06. Another hybrid can give another gap, which the error bars don't cover.

The exciton's radius is too small for the hydrogen model, so its binding is only a rough size.

Local fields differ between the axes, so they can change the birefringence by far more than its error bar here. A self-consistent response to a field includes them, and this spectrum doesn't.



Further known sources of error: the limited number of empty bands.

## The gap against temperature of Ti2Sn3S7O28 in polymorph F1

Structure: F1-1 (P1), 40 atoms, which stands for 59% of the polymorph's weight at 300 K; these results are for that ordering alone

Atoms move even at 0 K, and that moves the band edges. The shift is found here by freezing the motion. In a supercell every phonon is given its root mean square amplitude at a temperature, with a random sign, and DFT gives the levels of that one arrangement. Each pattern of signs is calculated forward and reversed, which cancels every term that is odd in the displacements, and several patterns show how much is left of the cross terms between modes. The same signs serve at every temperature. Freezing the atoms is sound between levels that lie far more than a phonon's energy apart, and is rough for closer ones.

The levels are from VASP with r²SCAN+rVV10 at a cutoff of 500 eV. The density is summed at the one wave vector (¼, ¼, ¼) of the supercell, which can split degenerate levels a little, and the wave vectors of the band edges are added with no weight. The weighted point alone sets the Fermi level, so the occupations that VASP prints at the others mean nothing, and the edges are found by counting bands. Only differences from the same supercell at rest are used. A single edge's shift is measured from the cell's mean electrostatic potential, and only the gap's is free of that reference.

### The supercells and their phonons

A displaced supercell samples only the phonons whose waves fit it, so it should be wide in every direction. Among the multiples of the cell of its size, the roundest was taken, and a smaller one to show how much the size matters.

| Supercell | Atoms | Rows, in the cell's vectors | Lengths (Å) | Volume (Å³) |
| --- | --- | --- | --- | --- |
| Main | 160 | −2 −1 0; −1 0 1; −2 1 0 | 13.09, 13.68, 14.23 | 2196 |
| Small | 80 | 2 0 0; 1 1 0; 0 0 1 | 9.86, 10.31, 12.26 | 1098 |

The phonons come from PET-MAD, a potential learned from r²SCAN, which is the one meant here unless another is named, by displacements of 0.02 Å at DFT's lattice. Its atoms were first relaxed, and moved by at most 0.132 Å. The modes are then laid on DFT's own positions. All of that took 214 s of wall time on 16 virtual x86-64 CPUs (AMD EPYC), loading included. The main supercell has 477 modes besides the translations, all real. Their frequencies in THz are:

```
0.97 0.97 1.25 1.25 1.28 1.32 1.40 1.42 1.42 1.48 1.51 1.55 1.59 1.60 1.60 1.67
1.71 1.71 1.76 1.77 1.77 1.78 1.80 1.87 1.87 1.97 2.01 2.01 2.01 2.01 2.05 2.06
2.06 2.12 2.15 2.19 2.19 2.26 2.28 2.33 2.33 2.40 2.42 2.43 2.43 2.46 2.47 2.47
2.50 2.55 2.55 2.61 2.61 2.79 2.82 2.83 2.83 2.92 2.96 2.96 2.98 3.00 3.07 3.07
3.08 3.15 3.15 3.15 3.22 3.32 3.32 3.32 3.42 3.48 3.57 3.58 3.58 3.67 3.67 3.77
3.86 3.89 3.89 3.92 3.98 4.01 4.18 4.18 4.18 4.20 4.21 4.21 4.25 4.29 4.35 4.35
4.40 4.41 4.46 4.46 4.46 4.48 4.51 4.53 4.53 4.60 4.62 4.62 4.63 4.63 4.69 4.72
4.72 4.85 4.85 4.86 4.90 4.97 5.00 5.04 5.04 5.10 5.10 5.11 5.13 5.13 5.15 5.20
5.25 5.29 5.34 5.39 5.39 5.39 5.46 5.49 5.49 5.56 5.60 5.65 5.65 5.72 5.72 5.82
5.83 5.88 5.88 5.97 5.99 6.06 6.09 6.09 6.11 6.22 6.33 6.39 6.39 6.42 6.45 6.45
6.46 6.62 6.62 6.71 6.77 6.78 6.88 6.88 6.89 7.00 7.01 7.01 7.08 7.10 7.10 7.11
7.22 7.23 7.23 7.31 7.34 7.39 7.55 7.57 7.57 7.60 7.74 7.74 7.82 7.91 7.91 7.92
8.07 8.09 8.12 8.19 8.19 8.40 8.40 8.42 8.44 8.49 8.53 8.53 8.57 8.64 8.65 8.87
8.88 8.88 8.88 9.00 9.00 9.19 9.29 9.39 9.40 9.40 9.41 9.70 9.70 9.80 9.94 9.98
10.02 10.02 10.06 10.44 10.44 10.91 10.91 11.02 11.27 11.35 11.49 11.49 11.94 11.98 12.09 12.09
12.09 12.17 12.18 12.18 12.27 12.27 12.27 12.31 12.35 12.62 12.87 12.94 12.94 12.96 12.97 12.97
13.04 13.06 13.06 13.09 13.12 13.41 13.48 13.48 13.49 13.81 13.85 13.85 13.91 13.94 13.94 13.96
13.96 14.08 14.09 14.09 14.12 14.18 14.25 14.25 14.27 14.28 14.45 14.45 14.56 14.81 14.93 14.93
14.95 16.06 16.07 16.07 16.08 16.55 16.63 16.65 16.65 16.73 16.78 16.78 16.79 16.98 17.01 17.01
17.02 17.12 17.17 17.18 17.18 17.23 17.25 17.25 17.25 17.29 17.33 17.33 17.35 17.65 17.67 17.67
17.72 17.73 17.84 17.85 17.85 17.86 17.88 17.88 17.93 18.04 18.05 18.06 18.06 18.32 18.33 18.40
18.40 18.51 18.54 18.54 18.64 18.68 18.75 18.75 18.77 18.83 18.86 18.86 18.86 19.15 19.19 19.20
19.20 19.30 19.34 19.34 19.42 19.54 19.58 19.60 19.60 19.73 19.75 19.75 19.77 22.57 22.65 22.65
22.67 24.95 25.07 25.07 25.18 27.88 27.92 27.95 27.95 28.12 28.27 28.34 28.34 28.46 28.47 28.53
28.56 28.66 28.66 28.85 28.85 28.99 29.07 29.07 29.19 29.38 29.39 29.39 29.49 29.49 29.55 29.64
29.64 29.78 29.93 29.93 30.02 30.04 30.04 30.11 30.15 30.23 30.41 30.43 30.43 30.43 30.54 30.58
30.58 30.79 30.96 31.01 31.01 31.27 31.37 31.37 31.54 31.60 32.09 32.09 32.47 32.55 32.69 32.87
32.87 33.09 33.10 33.34 33.34 33.56 33.78 33.87 33.87 33.98 33.98 34.09 34.21 34.39 34.48 34.48
34.52 34.52 34.54 34.54 34.57 35.12 35.13 35.19 35.19 36.12 36.13 36.16 36.16 36.95 37.21 37.38
37.38 37.87 38.12 38.12 38.20 39.20 39.26 39.26 39.27 39.61 39.93 39.93 40.02
```

A mode of angular frequency ω has the mean square amplitude σ² = (ħ/2ω) coth(ħω/2kT), in coordinates weighted by the square root of the mass. Summed over the modes, that gives each element's root mean square displacement along one axis, in pm:

| T (K) | O | S | Ti | Sn |
| --- | --- | --- | --- | --- |
| 0 | 6.6 | 4.7 | 4.1 | 3.9 |
| 75 | 7.7 | 5.9 | 4.8 | 5.2 |
| 150 | 9.6 | 7.5 | 6.0 | 6.9 |
| 300 | 12.9 | 10.3 | 8.1 | 9.6 |
| 600 | 17.9 | 14.3 | 11.2 | 13.5 |

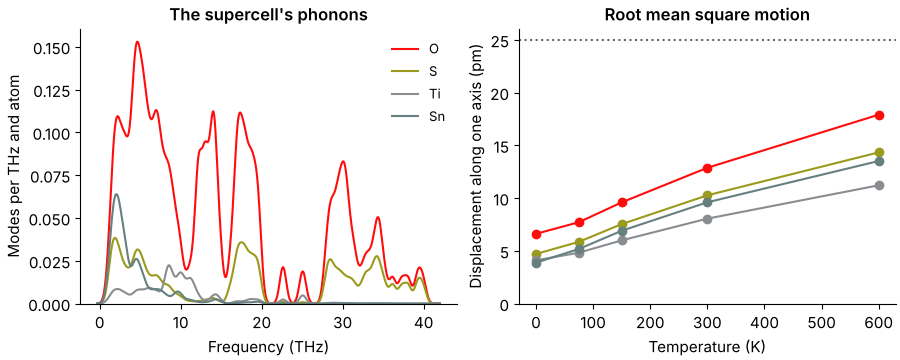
The phonons from which the supercell of 160 atoms is displaced, divided among the elements by their shares of each mode's kinetic energy (left), and each element's harmonic motion (right). Temperatures at which any element passes the dotted line aren't used.

Harmonic motion is taken as a guide only up to 25 pm, and the supercells are displaced as at 0, 300 and 600 K.

### The main supercell, of 160 atoms

At rest its 1104 electrons fill 552 bands. VASP's settings, its cycles and its levels round the gap were:

```
ENCUT = 500
EDIFF = 4.8e-05
NBANDS = 696
ISMEAR = 0
SIGMA = 0.02
METAGGA = R2SCAN
LUSE_VDW = True
BPARAM = 11.95
CPARAM = 0.0093
ISYM = -1
```

```
       N       E                     dE             d eps       ncg     rms          rms(c)
DAV:   1    -0.155170684623E+04   -0.15517E+04   -0.33494E+01  8190   0.364E+01    0.951E+00
DAV:   2    -0.155076313859E+04    0.94371E+00   -0.61353E+00  7905   0.201E+01    0.569E+00
DAV:   3    -0.155048125299E+04    0.28189E+00   -0.13442E+00  8160   0.787E+00    0.384E+00
DAV:   4    -0.155050896327E+04   -0.27710E-01   -0.93554E-01  8460   0.467E+00    0.188E+00
DAV:   5    -0.155052321348E+04   -0.14250E-01   -0.20949E-01  8460   0.250E+00    0.854E-01
DAV:   6    -0.155052652075E+04   -0.33073E-02   -0.51926E-02  8460   0.130E+00    0.408E-01
DAV:   7    -0.155052790647E+04   -0.13857E-02   -0.20122E-02  8460   0.734E-01    0.314E-01
DAV:   8    -0.155052859599E+04   -0.68952E-03   -0.82416E-03  8460   0.490E-01    0.124E-01
DAV:   9    -0.155052864793E+04   -0.51941E-04   -0.33943E-03  7635   0.305E-01    0.422E-02
DAV:  10    -0.155052864925E+04   -0.13226E-05   -0.15412E-03  7185   0.171E-01    0.206E-02
DAV:  11    -0.155052868656E+04   -0.37307E-04   -0.48779E-04  5190   0.109E-01    0.164E-02
DAV:  12    -0.155052866758E+04    0.18981E-04   -0.17123E-04  4500   0.784E-02
   1 F= -.15505287E+04 E0= -.15505287E+04  d E =-.257072E-43
```

```
 k-point     2 :      -0.3333   -0.5000    0.3333
  band No.  band energies     occupation
    547       1.6711      2.00000
    548       1.6890      2.00000
    549       1.9409      2.00000
    550       2.0210      2.00000
    551       2.0486      2.00000
    552       2.1074      2.00000
    553       4.3691      0.00000
    554       4.4913      0.00000
    555       4.5070      0.00000
    556       4.5401      0.00000
    557       4.7141      0.00000
    558       4.7802      0.00000
 k-point     3 :      -0.3333    0.0000    0.3333
  band No.  band energies     occupation
    547       1.6723      2.00000
    548       1.6966      2.00000
    549       1.9319      2.00000
    550       2.0214      2.00000
    551       2.0479      2.00000
    552       2.1048      2.00000
    553       4.3690      0.00000
    554       4.4914      0.00000
    555       4.5070      0.00000
    556       4.5398      0.00000
    557       4.7064      0.00000
    558       4.7744      0.00000
```

In the supercell's zone the valence edge lies at (−0.333, −0.5, 0.333), and the conduction edge at (−0.333, 0, 0.333). The gap at rest is 4.3690 − 2.1074 = 2.2616 eV, the energy is −1550.5287 eV, and the root mean square force 0.013 eV/Å.

Vibrations mix levels that are closer than a phonon's energy, which here reaches 165 meV. So each edge is followed as the mean of a group of levels, cut off at the widest spacing that starts within 100 meV of the edge and ends beyond 35 meV. That is the mean of 3 levels within 0.086 eV for the valence edge, at 2.0590 eV, and one level for the conduction edge, at 4.3690 eV. Their separation at rest is 2.3100 eV, and its change is taken as the gap's shift.

#### Main supercell at 0 K

Pattern 1, forward: 12 cycles, energy −1542.9974 eV, root mean square force 1.458 eV/Å.

```
 k-point     2 :      -0.3333   -0.5000    0.3333
  band No.  band energies     occupation
    547       1.7557      2.00000
    548       1.7888      2.00000
    549       1.9801      2.00000
    550       2.1058      2.00000
    551       2.2458      2.00000
    552       2.2593      2.00000
    553       4.2311      0.00000
    554       4.4266      0.00000
    555       4.5279      0.00000
    556       4.5514      0.00000
    557       4.5916      0.00000
    558       4.6464      0.00000
 k-point     3 :      -0.3333    0.0000    0.3333
  band No.  band energies     occupation
    547       1.7518      2.00000
    548       1.7926      2.00000
    549       1.9736      2.00000
    550       2.1062      2.00000
    551       2.2448      2.00000
    552       2.2571      2.00000
    553       4.2310      0.00000
    554       4.4266      0.00000
    555       4.5255      0.00000
    556       4.5484      0.00000
    557       4.5927      0.00000
    558       4.6461      0.00000
```

Pattern 1, reversed: 12 cycles, energy −1543.1688 eV, root mean square force 1.295 eV/Å.

```
 k-point     2 :      -0.3333   -0.5000    0.3333
  band No.  band energies     occupation
    547       1.7761      2.00000
    548       1.8158      2.00000
    549       1.9026      2.00000
    550       1.9716      2.00000
    551       2.0121      2.00000
    552       2.2405      2.00000
    553       4.2482      0.00000
    554       4.3098      0.00000
    555       4.4210      0.00000
    556       4.4467      0.00000
    557       4.5484      0.00000
    558       4.5938      0.00000
 k-point     3 :      -0.3333    0.0000    0.3333
  band No.  band energies     occupation
    547       1.7771      2.00000
    548       1.8128      2.00000
    549       1.8969      2.00000
    550       1.9720      2.00000
    551       2.0085      2.00000
    552       2.2397      2.00000
    553       4.2481      0.00000
    554       4.3114      0.00000
    555       4.4207      0.00000
    556       4.4462      0.00000
    557       4.5478      0.00000
    558       4.5881      0.00000
```

Pattern 2, forward: 12 cycles, energy −1543.0921 eV, root mean square force 1.354 eV/Å.

```
 k-point     2 :      -0.3333   -0.5000    0.3333
  band No.  band energies     occupation
    547       1.8484      2.00000
    548       1.8857      2.00000
    549       1.9526      2.00000
    550       1.9872      2.00000
    551       2.0124      2.00000
    552       2.0769      2.00000
    553       4.2725      0.00000
    554       4.5003      0.00000
    555       4.5206      0.00000
    556       4.6069      0.00000
    557       4.6516      0.00000
    558       4.6724      0.00000
 k-point     3 :      -0.3333    0.0000    0.3333
  band No.  band energies     occupation
    547       1.8424      2.00000
    548       1.8852      2.00000
    549       1.9507      2.00000
    550       1.9963      2.00000
    551       2.0091      2.00000
    552       2.0709      2.00000
    553       4.2724      0.00000
    554       4.5010      0.00000
    555       4.5205      0.00000
    556       4.6065      0.00000
    557       4.6509      0.00000
    558       4.6636      0.00000
```

Pattern 2, reversed: 12 cycles, energy −1543.0479 eV, root mean square force 1.367 eV/Å.

```
 k-point     2 :      -0.3333   -0.5000    0.3333
  band No.  band energies     occupation
    547       1.6977      2.00000
    548       1.9291      2.00000
    549       2.0909      2.00000
    550       2.1974      2.00000
    551       2.2677      2.00000
    552       2.4153      2.00000
    553       4.3059      0.00000
    554       4.3423      0.00000
    555       4.4098      0.00000
    556       4.4844      0.00000
    557       4.4970      0.00000
    558       4.5518      0.00000
 k-point     3 :      -0.3333    0.0000    0.3333
  band No.  band energies     occupation
    547       1.6995      2.00000
    548       1.9326      2.00000
    549       2.0825      2.00000
    550       2.1972      2.00000
    551       2.2653      2.00000
    552       2.4156      2.00000
    553       4.3064      0.00000
    554       4.3427      0.00000
    555       4.4097      0.00000
    556       4.4891      0.00000
    557       4.4963      0.00000
    558       4.5524      0.00000
```

Pattern 3, forward: 12 cycles, energy −1542.8792 eV, root mean square force 1.408 eV/Å.

```
 k-point     2 :      -0.3333   -0.5000    0.3333
  band No.  band energies     occupation
    547       1.7640      2.00000
    548       1.9029      2.00000
    549       1.9528      2.00000
    550       2.0611      2.00000
    551       2.1602      2.00000
    552       2.2034      2.00000
    553       4.2016      0.00000
    554       4.2969      0.00000
    555       4.3434      0.00000
    556       4.3544      0.00000
    557       4.4936      0.00000
    558       4.5587      0.00000
 k-point     3 :      -0.3333    0.0000    0.3333
  band No.  band energies     occupation
    547       1.7678      2.00000
    548       1.8989      2.00000
    549       1.9524      2.00000
    550       2.0614      2.00000
    551       2.1465      2.00000
    552       2.2117      2.00000
    553       4.2016      0.00000
    554       4.2966      0.00000
    555       4.3447      0.00000
    556       4.3543      0.00000
    557       4.4907      0.00000
    558       4.5577      0.00000
```

Pattern 3, reversed: 12 cycles, energy −1543.1832 eV, root mean square force 1.335 eV/Å.

```
 k-point     2 :      -0.3333   -0.5000    0.3333
  band No.  band energies     occupation
    547       1.6884      2.00000
    548       1.9413      2.00000
    549       1.9691      2.00000
    550       2.0868      2.00000
    551       2.2138      2.00000
    552       2.5639      2.00000
    553       4.3953      0.00000
    554       4.5194      0.00000
    555       4.5286      0.00000
    556       4.6732      0.00000
    557       4.7276      0.00000
    558       4.7962      0.00000
 k-point     3 :      -0.3333    0.0000    0.3333
  band No.  band energies     occupation
    547       1.6851      2.00000
    548       1.9432      2.00000
    549       1.9644      2.00000
    550       2.0843      2.00000
    551       2.2117      2.00000
    552       2.5636      2.00000
    553       4.3959      0.00000
    554       4.5191      0.00000
    555       4.5292      0.00000
    556       4.6722      0.00000
    557       4.7239      0.00000
    558       4.7978      0.00000
```

| Pattern | Separation, forward (eV) | Reversed (eV) | Their mean (eV) | Less that at rest (meV) | Valence edge's shift (meV) | Conduction edge's shift (meV) |
| --- | --- | --- | --- | --- | --- | --- |
| 1 | 2.0274 | 2.1734 | 2.1004 | −209.6 | +80.2 | −129.5 |
| 2 | 2.2469 | 2.0129 | 2.1299 | −180.1 | +100.5 | −79.6 |
| 3 | 2.0600 | 2.1077 | 2.0839 | −226.1 | +155.9 | −70.2 |

The mean shift of the gap is −205.3 meV, with a standard error of 13.5 meV over the 3 patterns.

#### Main supercell at 300 K

Pattern 1, forward: 12 cycles, energy −1540.2066 eV, root mean square force 1.449 eV/Å.

```
 k-point     2 :      -0.3333   -0.5000    0.3333
  band No.  band energies     occupation
    547       1.7405      2.00000
    548       1.9467      2.00000
    549       2.0928      2.00000
    550       2.1125      2.00000
    551       2.2341      2.00000
    552       2.2819      2.00000
    553       4.1909      0.00000
    554       4.2561      0.00000
    555       4.3878      0.00000
    556       4.4337      0.00000
    557       4.4684      0.00000
    558       4.5203      0.00000
 k-point     3 :      -0.3333    0.0000    0.3333
  band No.  band energies     occupation
    547       1.7398      2.00000
    548       1.9462      2.00000
    549       2.0878      2.00000
    550       2.1139      2.00000
    551       2.2319      2.00000
    552       2.2803      2.00000
    553       4.1909      0.00000
    554       4.2577      0.00000
    555       4.3894      0.00000
    556       4.4335      0.00000
    557       4.4684      0.00000
    558       4.5156      0.00000
```

Pattern 1, reversed: 12 cycles, energy −1539.5644 eV, root mean square force 1.387 eV/Å.

```
 k-point     2 :      -0.3333   -0.5000    0.3333
  band No.  band energies     occupation
    547       1.7818      2.00000
    548       1.8287      2.00000
    549       1.8648      2.00000
    550       1.9590      2.00000
    551       1.9995      2.00000
    552       2.3002      2.00000
    553       3.9622      0.00000
    554       4.2255      0.00000
    555       4.2967      0.00000
    556       4.3644      0.00000
    557       4.4393      0.00000
    558       4.5156      0.00000
 k-point     3 :      -0.3333    0.0000    0.3333
  band No.  band energies     occupation
    547       1.7744      2.00000
    548       1.8314      2.00000
    549       1.8645      2.00000
    550       1.9537      2.00000
    551       1.9987      2.00000
    552       2.3011      2.00000
    553       3.9643      0.00000
    554       4.2254      0.00000
    555       4.2965      0.00000
    556       4.3638      0.00000
    557       4.4387      0.00000
    558       4.5196      0.00000
```

Pattern 2, forward: 12 cycles, energy −1539.2393 eV, root mean square force 1.449 eV/Å.

```
 k-point     2 :      -0.3333   -0.5000    0.3333
  band No.  band energies     occupation
    547       1.9036      2.00000
    548       1.9875      2.00000
    549       2.0232      2.00000
    550       2.0745      2.00000
    551       2.1101      2.00000
    552       2.2409      2.00000
    553       3.9377      0.00000
    554       4.2079      0.00000
    555       4.3093      0.00000
    556       4.5185      0.00000
    557       4.5562      0.00000
    558       4.6412      0.00000
 k-point     3 :      -0.3333    0.0000    0.3333
  band No.  band energies     occupation
    547       1.9063      2.00000
    548       1.9906      2.00000
    549       2.0184      2.00000
    550       2.0760      2.00000
    551       2.1077      2.00000
    552       2.2377      2.00000
    553       3.9405      0.00000
    554       4.2080      0.00000
    555       4.3090      0.00000
    556       4.5189      0.00000
    557       4.5560      0.00000
    558       4.6306      0.00000
```

Pattern 2, reversed: 12 cycles, energy −1538.7392 eV, root mean square force 1.477 eV/Å.

```
 k-point     2 :      -0.3333   -0.5000    0.3333
  band No.  band energies     occupation
    547       1.8414      2.00000
    548       1.9552      2.00000
    549       2.1258      2.00000
    550       2.2876      2.00000
    551       2.3749      2.00000
    552       2.4392      2.00000
    553       3.5810      0.00000
    554       3.9017      0.00000
    555       4.2556      0.00000
    556       4.3628      0.00000
    557       4.4679      0.00000
    558       4.4977      0.00000
 k-point     3 :      -0.3333    0.0000    0.3333
  band No.  band energies     occupation
    547       1.8410      2.00000
    548       1.9567      2.00000
    549       2.1208      2.00000
    550       2.2895      2.00000
    551       2.3741      2.00000
    552       2.4395      2.00000
    553       3.5823      0.00000
    554       3.9014      0.00000
    555       4.2555      0.00000
    556       4.3629      0.00000
    557       4.4740      0.00000
    558       4.4968      0.00000
```

Pattern 3, forward: 12 cycles, energy −1539.4290 eV, root mean square force 1.463 eV/Å.

```
 k-point     2 :      -0.3333   -0.5000    0.3333
  band No.  band energies     occupation
    547       1.8298      2.00000
    548       1.9141      2.00000
    549       2.0719      2.00000
    550       2.0870      2.00000
    551       2.1267      2.00000
    552       2.2923      2.00000
    553       3.8235      0.00000
    554       4.1686      0.00000
    555       4.2697      0.00000
    556       4.3636      0.00000
    557       4.4831      0.00000
    558       4.5644      0.00000
 k-point     3 :      -0.3333    0.0000    0.3333
  band No.  band energies     occupation
    547       1.8337      2.00000
    548       1.9172      2.00000
    549       2.0664      2.00000
    550       2.0872      2.00000
    551       2.1163      2.00000
    552       2.2968      2.00000
    553       3.8248      0.00000
    554       4.1685      0.00000
    555       4.2693      0.00000
    556       4.3636      0.00000
    557       4.4808      0.00000
    558       4.5621      0.00000
```

Pattern 3, reversed: 12 cycles, energy −1539.8196 eV, root mean square force 1.390 eV/Å.

```
 k-point     2 :      -0.3333   -0.5000    0.3333
  band No.  band energies     occupation
    547       1.8020      2.00000
    548       2.0350      2.00000
    549       2.0752      2.00000
    550       2.1349      2.00000
    551       2.2449      2.00000
    552       2.6478      2.00000
    553       3.9799      0.00000
    554       4.5055      0.00000
    555       4.5200      0.00000
    556       4.6230      0.00000
    557       4.6354      0.00000
    558       4.6734      0.00000
 k-point     3 :      -0.3333    0.0000    0.3333
  band No.  band energies     occupation
    547       1.8013      2.00000
    548       2.0341      2.00000
    549       2.0758      2.00000
    550       2.1338      2.00000
    551       2.2415      2.00000
    552       2.6473      2.00000
    553       3.9801      0.00000
    554       4.5067      0.00000
    555       4.5205      0.00000
    556       4.6269      0.00000
    557       4.6361      0.00000
    558       4.6732      0.00000
```

| Pattern | Separation, forward (eV) | Reversed (eV) | Their mean (eV) | Less that at rest (meV) | Valence edge's shift (meV) | Conduction edge's shift (meV) |
| --- | --- | --- | --- | --- | --- | --- |
| 1 | 1.9814 | 1.8781 | 1.9297 | −380.3 | +88.9 | −291.4 |
| 2 | 1.7987 | 1.2151 | 1.5069 | −803.1 | +195.5 | −607.6 |
| 3 | 1.6561 | 1.6376 | 1.6469 | −663.1 | +196.6 | −466.5 |

The mean shift of the gap is −615.5 meV, with a standard error of 124.4 meV over the 3 patterns.

#### Main supercell at 600 K

Pattern 1, forward: 12 cycles, energy −1533.6846 eV, root mean square force 1.630 eV/Å.

```
 k-point     2 :      -0.3333   -0.5000    0.3333
  band No.  band energies     occupation
    547       1.8282      2.00000
    548       2.1032      2.00000
    549       2.1384      2.00000
    550       2.2077      2.00000
    551       2.2380      2.00000
    552       2.3564      2.00000
    553       3.8323      0.00000
    554       4.1267      0.00000
    555       4.1844      0.00000
    556       4.2579      0.00000
    557       4.3791      0.00000
    558       4.4264      0.00000
 k-point     3 :      -0.3333    0.0000    0.3333
  band No.  band energies     occupation
    547       1.8270      2.00000
    548       2.1035      2.00000
    549       2.1357      2.00000
    550       2.2085      2.00000
    551       2.2350      2.00000
    552       2.3544      2.00000
    553       3.8343      0.00000
    554       4.1263      0.00000
    555       4.1840      0.00000
    556       4.2603      0.00000
    557       4.3787      0.00000
    558       4.4267      0.00000
```

Pattern 1, reversed: 12 cycles, energy −1532.3740 eV, root mean square force 1.607 eV/Å.

```
 k-point     2 :      -0.3333   -0.5000    0.3333
  band No.  band energies     occupation
    547       1.8586      2.00000
    548       1.8665      2.00000
    549       1.8941      2.00000
    550       1.9974      2.00000
    551       2.0216      2.00000
    552       2.4436      2.00000
    553       3.6029      0.00000
    554       3.9149      0.00000
    555       4.2053      0.00000
    556       4.2649      0.00000
    557       4.3842      0.00000
    558       4.4640      0.00000
 k-point     3 :      -0.3333    0.0000    0.3333
  band No.  band energies     occupation
    547       1.8582      2.00000
    548       1.8675      2.00000
    549       1.8936      2.00000
    550       1.9951      2.00000
    551       2.0210      2.00000
    552       2.4456      2.00000
    553       3.6054      0.00000
    554       3.9150      0.00000
    555       4.2053      0.00000
    556       4.2636      0.00000
    557       4.3908      0.00000
    558       4.4660      0.00000
```

Pattern 2, forward: 12 cycles, energy −1531.0337 eV, root mean square force 1.665 eV/Å.

```
 k-point     2 :      -0.3333   -0.5000    0.3333
  band No.  band energies     occupation
    547       1.9383      2.00000
    548       1.9706      2.00000
    549       2.0797      2.00000
    550       2.2508      2.00000
    551       2.4228      2.00000
    552       2.6479      2.00000
    553       3.6026      0.00000
    554       3.7752      0.00000
    555       4.1521      0.00000
    556       4.4736      0.00000
    557       4.5949      0.00000
    558       4.6045      0.00000
 k-point     3 :      -0.3333    0.0000    0.3333
  band No.  band energies     occupation
    547       1.9437      2.00000
    548       1.9683      2.00000
    549       2.0771      2.00000
    550       2.2507      2.00000
    551       2.4177      2.00000
    552       2.6507      2.00000
    553       3.6056      0.00000
    554       3.7743      0.00000
    555       4.1521      0.00000
    556       4.4740      0.00000
    557       4.5931      0.00000
    558       4.5960      0.00000
```

Pattern 2, reversed: 15 cycles, energy −1530.0439 eV, root mean square force 1.693 eV/Å.

```
 k-point     2 :      -0.3333   -0.5000    0.3333
  band No.  band energies     occupation
    547       2.0393      2.00000
    548       2.1597      2.00000
    549       2.2569      2.00000
    550       2.3959      2.00000
    551       2.4952      2.00000
    552       2.5973      2.00000
    553       3.0663      0.00000
    554       3.2784      0.00000
    555       4.1679      0.00000
    556       4.3178      0.00000
    557       4.3872      0.00000
    558       4.4296      0.00000
 k-point     3 :      -0.3333    0.0000    0.3333
  band No.  band energies     occupation
    547       2.0377      2.00000
    548       2.1561      2.00000
    549       2.2567      2.00000
    550       2.4005      2.00000
    551       2.4963      2.00000
    552       2.5984      2.00000
    553       3.0681      0.00000
    554       3.2782      0.00000
    555       4.1679      0.00000
    556       4.3179      0.00000
    557       4.3878      0.00000
    558       4.4389      0.00000
```

Pattern 3, forward: 12 cycles, energy −1532.4827 eV, root mean square force 1.645 eV/Å.

```
 k-point     2 :      -0.3333   -0.5000    0.3333
  band No.  band energies     occupation
    547       1.9180      2.00000
    548       1.9565      2.00000
    549       2.0959      2.00000
    550       2.1415      2.00000
    551       2.2321      2.00000
    552       2.4689      2.00000
    553       3.4105      0.00000
    554       4.1333      0.00000
    555       4.2354      0.00000
    556       4.3968      0.00000
    557       4.4648      0.00000
    558       4.5210      0.00000
 k-point     3 :      -0.3333    0.0000    0.3333
  band No.  band energies     occupation
    547       1.9280      2.00000
    548       1.9590      2.00000
    549       2.0838      2.00000
    550       2.1386      2.00000
    551       2.2297      2.00000
    552       2.4730      2.00000
    553       3.4119      0.00000
    554       4.1331      0.00000
    555       4.2351      0.00000
    556       4.3968      0.00000
    557       4.4628      0.00000
    558       4.5208      0.00000
```

Pattern 3, reversed: 12 cycles, energy −1532.4977 eV, root mean square force 1.585 eV/Å.

```
 k-point     2 :      -0.3333   -0.5000    0.3333
  band No.  band energies     occupation
    547       1.9854      2.00000
    548       2.1438      2.00000
    549       2.2461      2.00000
    550       2.2673      2.00000
    551       2.3118      2.00000
    552       2.7881      2.00000
    553       3.6700      0.00000
    554       4.2135      0.00000
    555       4.4027      0.00000
    556       4.4508      0.00000
    557       4.5210      0.00000
    558       4.5397      0.00000
 k-point     3 :      -0.3333    0.0000    0.3333
  band No.  band energies     occupation
    547       1.9849      2.00000
    548       2.1434      2.00000
    549       2.2441      2.00000
    550       2.2685      2.00000
    551       2.3103      2.00000
    552       2.7882      2.00000
    553       3.6704      0.00000
    554       4.2136      0.00000
    555       4.4039      0.00000
    556       4.4547      0.00000
    557       4.5207      0.00000
    558       4.5395      0.00000
```

| Pattern | Separation, forward (eV) | Reversed (eV) | Their mean (eV) | Less that at rest (meV) | Valence edge's shift (meV) | Conduction edge's shift (meV) |
| --- | --- | --- | --- | --- | --- | --- |
| 1 | 1.5669 | 1.4512 | 1.5091 | −800.9 | +151.8 | −649.1 |
| 2 | 1.1651 | 0.5720 | 0.8685 | −1441.5 | +409.3 | −1032.1 |
| 3 | 1.1311 | 1.2147 | 1.1729 | −1137.1 | +309.3 | −827.8 |

The mean shift of the gap is −1126.5 meV, with a standard error of 185.0 meV over the 3 patterns.

### The small supercell, of 80 atoms

At rest its 552 electrons fill 276 bands. VASP's settings, its cycles and its levels round the gap were:

```
ENCUT = 500
EDIFF = 2.4e-05
NBANDS = 348
ISMEAR = 0
SIGMA = 0.02
METAGGA = R2SCAN
LUSE_VDW = True
BPARAM = 11.95
CPARAM = 0.0093
ISYM = -1
```

```
       N       E                     dE             d eps       ncg     rms          rms(c)
DAV:   1    -0.775593210206E+03   -0.77559E+03   -0.13983E+01  4200   0.329E+01    0.563E+00
DAV:   2    -0.775353337813E+03    0.23987E+00   -0.21757E+00  4065   0.124E+01    0.397E+00
DAV:   3    -0.775278124329E+03    0.75213E-01   -0.43044E-01  4320   0.579E+00    0.278E+00
DAV:   4    -0.775292789725E+03   -0.14665E-01   -0.18956E-01  4320   0.311E+00    0.848E-01
DAV:   5    -0.775294049309E+03   -0.12596E-02   -0.44954E-02  4320   0.169E+00    0.418E-01
DAV:   6    -0.775293818089E+03    0.23122E-03   -0.10084E-02  4320   0.775E-01    0.228E-01
DAV:   7    -0.775293834900E+03   -0.16812E-04   -0.32679E-03  4320   0.417E-01    0.126E-01
DAV:   8    -0.775293873324E+03   -0.38423E-04   -0.95645E-04  3735   0.227E-01    0.440E-02
DAV:   9    -0.775293842717E+03    0.30606E-04   -0.37504E-04  3420   0.140E-01    0.118E-02
DAV:  10    -0.775293849602E+03   -0.68847E-05   -0.76859E-05  2340   0.862E-02    0.674E-03
DAV:  11    -0.775293840893E+03    0.87091E-05   -0.20590E-05  1890   0.560E-02    0.410E-03
DAV:  12    -0.775293830432E+03    0.10461E-04   -0.16134E-05  1890   0.469E-02
   1 F= -.77529383E+03 E0= -.77529383E+03  d E =-.361261E-26
```

```
 k-point     2 :       0.0000    0.3333   -0.5000
  band No.  band energies     occupation
    271       1.0540      2.00000
    272       1.1356      2.00000
    273       1.6518      2.00000
    274       1.6895      2.00000
    275       1.9514      2.00000
    276       2.1096      2.00000
    277       4.3648      0.00000
    278       4.5488      0.00000
    279       4.6990      0.00000
    280       4.7959      0.00000
    281       4.8116      0.00000
    282       4.8665      0.00000
 k-point     3 :       0.0000    0.3333    0.0000
  band No.  band energies     occupation
    271       1.0588      2.00000
    272       1.1343      2.00000
    273       1.6508      2.00000
    274       1.6971      2.00000
    275       1.9496      2.00000
    276       2.1071      2.00000
    277       4.3647      0.00000
    278       4.5489      0.00000
    279       4.7044      0.00000
    280       4.7939      0.00000
    281       4.8122      0.00000
    282       4.8713      0.00000
```

In the supercell's zone the valence edge lies at (0, 0.333, −0.5), and the conduction edge at (0, 0.333, 0). The gap at rest is 4.3647 − 2.1096 = 2.2551 eV, the energy is −775.2938 eV, and the root mean square force 0.014 eV/Å.

Vibrations mix levels that are closer than a phonon's energy, which here reaches 165 meV. So each edge is followed as the mean of a group of levels, cut off at the widest spacing that starts within 100 meV of the edge and ends beyond 35 meV. That is one level for the valence edge, at 2.1096 eV, and one level for the conduction edge, at 4.3647 eV. Their separation at rest is 2.2551 eV, and its change is taken as the gap's shift.

#### Small supercell at 300 K

Pattern 1, forward: 12 cycles, energy −770.4196 eV, root mean square force 1.414 eV/Å.

```
 k-point     2 :       0.0000    0.3333   -0.5000
  band No.  band energies     occupation
    271       1.3232      2.00000
    272       1.4012      2.00000
    273       1.6678      2.00000
    274       1.7019      2.00000
    275       1.7374      2.00000
    276       1.9441      2.00000
    277       4.2263      0.00000
    278       4.3728      0.00000
    279       4.5336      0.00000
    280       4.7098      0.00000
    281       4.7230      0.00000
    282       4.7985      0.00000
 k-point     3 :       0.0000    0.3333    0.0000
  band No.  band energies     occupation
    271       1.3337      2.00000
    272       1.3985      2.00000
    273       1.6626      2.00000
    274       1.7201      2.00000
    275       1.7332      2.00000
    276       1.9419      2.00000
    277       4.2263      0.00000
    278       4.3728      0.00000
    279       4.5372      0.00000
    280       4.7057      0.00000
    281       4.7197      0.00000
    282       4.8054      0.00000
```

Pattern 1, reversed: 12 cycles, energy −769.9789 eV, root mean square force 1.399 eV/Å.

```
 k-point     2 :       0.0000    0.3333   -0.5000
  band No.  band energies     occupation
    271       1.2358      2.00000
    272       1.4334      2.00000
    273       1.6696      2.00000
    274       1.8283      2.00000
    275       2.1163      2.00000
    276       2.3520      2.00000
    277       4.3385      0.00000
    278       4.4567      0.00000
    279       4.6621      0.00000
    280       4.7195      0.00000
    281       4.8122      0.00000
    282       4.8404      0.00000
 k-point     3 :       0.0000    0.3333    0.0000
  band No.  band energies     occupation
    271       1.2365      2.00000
    272       1.4360      2.00000
    273       1.6642      2.00000
    274       1.8278      2.00000
    275       2.1128      2.00000
    276       2.3522      2.00000
    277       4.3369      0.00000
    278       4.4573      0.00000
    279       4.6629      0.00000
    280       4.7220      0.00000
    281       4.8120      0.00000
    282       4.8485      0.00000
```

Pattern 2, forward: 12 cycles, energy −769.9253 eV, root mean square force 1.433 eV/Å.

```
 k-point     2 :       0.0000    0.3333   -0.5000
  band No.  band energies     occupation
    271       1.3574      2.00000
    272       1.5627      2.00000
    273       1.9219      2.00000
    274       1.9811      2.00000
    275       2.0449      2.00000
    276       2.1737      2.00000
    277       4.2950      0.00000
    278       4.4015      0.00000
    279       4.5256      0.00000
    280       4.6207      0.00000
    281       4.6703      0.00000
    282       4.7806      0.00000
 k-point     3 :       0.0000    0.3333    0.0000
  band No.  band energies     occupation
    271       1.3519      2.00000
    272       1.5595      2.00000
    273       1.9338      2.00000
    274       1.9641      2.00000
    275       2.0320      2.00000
    276       2.1929      2.00000
    277       4.2950      0.00000
    278       4.4017      0.00000
    279       4.5320      0.00000
    280       4.6239      0.00000
    281       4.6704      0.00000
    282       4.7806      0.00000
```

Pattern 2, reversed: 12 cycles, energy −769.3394 eV, root mean square force 1.454 eV/Å.

```
 k-point     2 :       0.0000    0.3333   -0.5000
  band No.  band energies     occupation
    271       1.2602      2.00000
    272       1.3979      2.00000
    273       1.4675      2.00000
    274       1.7695      2.00000
    275       1.9682      2.00000
    276       2.2310      2.00000
    277       3.8743      0.00000
    278       4.1743      0.00000
    279       4.4813      0.00000
    280       4.5343      0.00000
    281       4.5804      0.00000
    282       4.7855      0.00000
 k-point     3 :       0.0000    0.3333    0.0000
  band No.  band energies     occupation
    271       1.2550      2.00000
    272       1.3938      2.00000
    273       1.4823      2.00000
    274       1.7670      2.00000
    275       1.9609      2.00000
    276       2.2298      2.00000
    277       3.8724      0.00000
    278       4.1743      0.00000
    279       4.4818      0.00000
    280       4.5396      0.00000
    281       4.5820      0.00000
    282       4.7855      0.00000
```

| Pattern | Separation, forward (eV) | Reversed (eV) | Their mean (eV) | Less that at rest (meV) | Valence edge's shift (meV) | Conduction edge's shift (meV) |
| --- | --- | --- | --- | --- | --- | --- |
| 1 | 2.2822 | 1.9849 | 2.1336 | −121.5 | +38.5 | −83.1 |
| 2 | 2.1213 | 1.6414 | 1.8813 | −373.8 | +92.8 | −281.0 |

The mean shift of the gap is −247.6 meV, with a standard error of 126.1 meV over the 2 patterns.

### Wider groups of levels

Displacements also make the edge's levels repel those a little further out. That narrows the gap in the real crystal too, but a supercell holds only a few of those levels, and one that happens to lie close can push far too hard. In a flat band the outermost level is also just that of the site which the displacements favour most. The mean of a wider group, cut off at the widest spacing between 0.15 and 0.35 eV from the edge, has none of these effects among its own levels, real or not, though it keeps those with deeper ones, and may take in other bands that move differently. Its difference from the edge's own shift is counted as an error. In the main supercell the wide groups have 4 and 4 of the valence and conduction levels, whose means lie 2.4473 eV apart at rest. In the small supercell the wide groups have 2 and 1 of the valence and conduction levels, whose means lie 2.3342 eV apart at rest.

| Supercell | T (K) | Pattern | Separation, forward (eV) | Reversed (eV) | Their mean less that at rest (meV) |
| --- | --- | --- | --- | --- | --- |
| Main | 0 | 1 | 2.2851 | 2.3249 | −142.3 |
| Main | 0 | 2 | 2.4678 | 2.1442 | −141.3 |
| Main | 0 | 3 | 2.2049 | 2.3207 | −184.5 |
| Main | 300 | 1 | 2.1376 | 2.1816 | −287.7 |
| Main | 300 | 2 | 2.1319 | 1.7187 | −522.0 |
| Main | 300 | 3 | 2.0121 | 2.1328 | −374.9 |
| Main | 600 | 1 | 1.8661 | 1.9082 | −560.2 |
| Main | 600 | 2 | 1.6512 | 1.2717 | −985.9 |
| Main | 600 | 3 | 1.8096 | 1.7823 | −651.3 |
| Small | 300 | 1 | 2.3856 | 2.1028 | −90.0 |
| Small | 300 | 2 | 2.1857 | 1.7728 | −355.0 |

### The amplitudes against DFT's forces

The displaced supercells also test the amplitudes. DFT's forces F do the work W = −F·u against the displacements u, which for harmonic motion is twice the energy E above rest. So 2E − W/2 is the quadratic part of DFT's energy, which should equal the potential's harmonic energy, and W/2 − E is the quartic part.

| T (K) | Pattern | Potential's harmonic energy (eV) | E, mean of the pair (eV) | W, mean of the pair (eV) | Quadratic part (eV) | Quartic part (eV) |
| --- | --- | --- | --- | --- | --- | --- |
| 0 | 1 | 7.123 | 7.446 | 14.854 | 7.464 | −0.019 |
| 0 | 2 | 7.123 | 7.459 | 14.995 | 7.420 | 0.039 |
| 0 | 3 | 7.123 | 7.497 | 15.001 | 7.494 | 0.003 |
| 300 | 1 | 9.529 | 10.643 | 22.161 | 10.206 | 0.437 |
| 300 | 2 | 9.529 | 11.539 | 25.130 | 10.514 | 1.026 |
| 300 | 3 | 9.529 | 10.904 | 22.874 | 10.372 | 0.532 |
| 600 | 1 | 14.338 | 17.499 | 38.464 | 15.767 | 1.732 |
| 600 | 2 | 14.338 | 19.990 | 45.284 | 17.338 | 2.652 |
| 600 | 3 | 14.338 | 18.038 | 39.567 | 16.294 | 1.745 |

The mean work over twice the potential's mean harmonic energy is r = 1.049 at 0 K, r = 1.227 at 300 K and r = 1.433 at 600 K. A ratio above 1, from either part, means that DFT's own amplitudes would be smaller. Their squares, and with them the shift, go as 1/√r at 0 K and nearer to 1/r when warm.

### Polar waves longer than the supercell

A periodic supercell holds no wave longer than itself, and so misses the long-range field of those longitudinal optical phonons, which binds a free electron and a free hole. That part is added by Fröhlich's model, to lowest order, over a sphere of wave vectors with the volume of the supercell's zone. Its radius is q = (6π²/2196)^(1/3) = 0.2999 Å⁻¹. A phonon of energy ħω and strength s moves an edge of mass m into the gap by s (e²k/π) [(n + 1) arctan(q/k) + (n/2) ln|(q − k)/(q + k)|], where k = √(2mω/ħ), n is its Bose occupation and e² = 14.400 eV Å. The second term, for absorption, works against the first, so this part need not grow on warming. Its singularity at q = k is rounded off over a tenth of k.

The phonons and strengths are the poles of the inverse of the direction-averaged permittivity, from this structure's Born charges, modes at Γ and electronic permittivity, ε∞ = 3.128. Those three are taken from the calculation of the permittivity and Born charges, by perturbation theory and finite displacements. The strengths add up to 0.2210, which is 1/ε∞ less the inverse of the static permittivity. The bands' curvatures are second differences of VASP's r²SCAN levels in the relaxed structure, at each edge and 0.05 Å⁻¹ to either side of it:

| Inverse mass (1/mₑ) | Along x | Along y | Along z |
| --- | --- | --- | --- |
| Holes | 0.220 | 0.100 | 0.026 |
| Electrons | 0.525 | 0.005 | 0.000 |

The masses are the inverses of these, and are capped at 50 electron masses. An inverse mass under 0.1 means that the level moves by under 1 meV over that step, or the wrong way, so it shows little more than that the band is flat there. The formula is averaged over 400 directions d, along each of which the inverse mass is the sum of d²/m over x, y and z.

| Phonon (meV) | Strength s | Hole at 0 K (meV) | Electron at 0 K (meV) | Hole at 300 K (meV) | Electron at 300 K (meV) | Hole at 600 K (meV) | Electron at 600 K (meV) |
| --- | --- | --- | --- | --- | --- | --- | --- |
| 4.98 | 0.0029 | 1.8 | 1.7 | 7.1 | 5.5 | 12.9 | 9.7 |
| 5.73 | 0.0019 | 1.3 | 1.2 | 4.1 | 3.1 | 7.4 | 5.1 |
| 5.98 | 0.0002 | 0.2 | 0.2 | 0.5 | 0.4 | 0.9 | 0.6 |
| 6.43 | 0.0054 | 3.7 | 3.6 | 10.7 | 7.5 | 18.7 | 12.0 |
| 6.61 | 0.0032 | 2.2 | 2.1 | 6.3 | 4.3 | 10.8 | 6.8 |
| 7.19 | 0.0011 | 0.7 | 0.7 | 1.9 | 1.3 | 3.2 | 1.9 |
| 7.99 | 0.0007 | 0.5 | 0.5 | 1.2 | 0.8 | 1.9 | 1.1 |
| 8.58 | 0.0007 | 0.5 | 0.5 | 1.1 | 0.7 | 1.7 | 1.0 |
| 9.29 | 0.0018 | 1.4 | 1.3 | 2.5 | 1.8 | 3.8 | 2.3 |
| 9.70 | 0.0028 | 2.2 | 2.1 | 3.8 | 2.8 | 5.8 | 3.6 |
| 10.29 | 0.0011 | 0.9 | 0.8 | 1.4 | 1.1 | 2.1 | 1.4 |
| 10.57 | 0.0008 | 0.6 | 0.6 | 1.0 | 0.8 | 1.5 | 0.9 |
| 11.88 | 0.0010 | 0.8 | 0.8 | 1.1 | 0.9 | 1.5 | 1.0 |
| 12.84 | 0.0012 | 1.0 | 1.0 | 1.3 | 1.1 | 1.7 | 1.3 |
| 13.29 | 0.0005 | 0.4 | 0.4 | 0.5 | 0.5 | 0.7 | 0.5 |
| 13.89 | 0.0006 | 0.5 | 0.5 | 0.6 | 0.6 | 0.8 | 0.6 |
| 14.21 | 0.0011 | 1.0 | 0.9 | 1.1 | 1.0 | 1.3 | 1.1 |
| 14.63 | 0.0025 | 2.2 | 2.1 | 2.5 | 2.3 | 2.9 | 2.5 |
| 16.30 | 0.0012 | 1.1 | 1.1 | 1.2 | 1.1 | 1.2 | 1.2 |
| 17.50 | 0.0002 | 0.2 | 0.2 | 0.2 | 0.2 | 0.2 | 0.2 |
| 17.87 | 0.0014 | 1.3 | 1.2 | 1.2 | 1.2 | 1.2 | 1.3 |
| 18.32 | 0.0004 | 0.4 | 0.4 | 0.4 | 0.4 | 0.4 | 0.4 |
| 18.60 | 0.0003 | 0.3 | 0.3 | 0.3 | 0.3 | 0.3 | 0.3 |
| 19.30 | 0.0014 | 1.3 | 1.3 | 1.2 | 1.3 | 1.1 | 1.3 |
| 19.68 | 0.0002 | 0.2 | 0.2 | 0.2 | 0.2 | 0.1 | 0.2 |
| 20.16 | 0.0025 | 2.4 | 2.2 | 2.1 | 2.2 | 1.8 | 2.2 |
| 20.87 | 0.0033 | 3.2 | 3.0 | 2.8 | 2.9 | 2.3 | 2.9 |
| 21.27 | 0.0017 | 1.6 | 1.5 | 1.4 | 1.5 | 1.1 | 1.5 |
| 21.80 | 0.0003 | 0.2 | 0.2 | 0.2 | 0.2 | 0.2 | 0.2 |
| 22.35 | 0.0041 | 4.0 | 3.8 | 3.5 | 3.7 | 2.6 | 3.6 |
| 22.80 | 0.0008 | 0.8 | 0.8 | 0.7 | 0.7 | 0.5 | 0.7 |
| 23.26 | 0.0057 | 5.6 | 5.3 | 4.8 | 5.2 | 3.5 | 5.0 |
| 24.82 | 0.0006 | 0.6 | 0.5 | 0.5 | 0.5 | 0.3 | 0.5 |
| 25.14 | 0.0012 | 1.2 | 1.1 | 1.0 | 1.1 | 0.7 | 1.0 |
| 25.87 | 0.0003 | 0.3 | 0.3 | 0.3 | 0.3 | 0.2 | 0.3 |
| 26.24 | 0.0009 | 0.9 | 0.8 | 0.7 | 0.8 | 0.5 | 0.8 |
| 27.11 | 0.0015 | 1.5 | 1.4 | 1.2 | 1.4 | 0.8 | 1.3 |
| 28.37 | 0.0009 | 0.9 | 0.8 | 0.7 | 0.8 | 0.4 | 0.7 |
| 29.13 | 0.0016 | 1.7 | 1.6 | 1.4 | 1.5 | 0.8 | 1.4 |
| 29.92 | 0.0002 | 0.2 | 0.2 | 0.2 | 0.2 | 0.1 | 0.2 |
| 30.24 | 0.0001 | 0.2 | 0.1 | 0.1 | 0.1 | 0.1 | 0.1 |
| 31.18 | 0.0010 | 1.0 | 1.0 | 0.8 | 0.9 | 0.5 | 0.8 |
| 31.48 | 0.0012 | 1.3 | 1.2 | 1.0 | 1.1 | 0.6 | 1.1 |
| 33.41 | 0.0002 | 0.2 | 0.2 | 0.1 | 0.2 | 0.1 | 0.1 |
| 34.55 | 0.0023 | 2.4 | 2.3 | 2.0 | 2.2 | 1.2 | 2.0 |
| 36.10 | 0.0009 | 1.0 | 0.9 | 0.8 | 0.9 | 0.5 | 0.8 |
| 37.44 | 0.0013 | 1.4 | 1.3 | 1.2 | 1.3 | 0.7 | 1.2 |
| 38.06 | 0.0063 | 6.8 | 6.4 | 5.8 | 6.2 | 3.6 | 5.6 |
| 39.25 | 0.0003 | 0.3 | 0.3 | 0.3 | 0.3 | 0.2 | 0.3 |
| 40.73 | 0.0084 | 9.2 | 8.7 | 7.9 | 8.3 | 5.2 | 7.5 |
| 42.16 | 0.0019 | 2.1 | 2.0 | 1.8 | 1.9 | 1.2 | 1.7 |
| 43.85 | 0.0210 | 23.4 | 22.1 | 20.6 | 21.3 | 14.0 | 19.2 |
| 48.31 | 0.0085 | 9.6 | 9.1 | 8.7 | 8.8 | 6.3 | 8.0 |
| 51.14 | 0.0074 | 8.4 | 7.9 | 7.6 | 7.7 | 5.7 | 7.0 |
| 51.76 | 0.0014 | 1.6 | 1.5 | 1.5 | 1.5 | 1.1 | 1.3 |
| 52.06 | 0.0023 | 2.6 | 2.5 | 2.4 | 2.4 | 1.8 | 2.2 |
| 52.43 | 0.0009 | 1.1 | 1.0 | 1.0 | 1.0 | 0.7 | 0.9 |
| 53.81 | 0.0043 | 4.9 | 4.7 | 4.5 | 4.5 | 3.5 | 4.1 |
| 54.62 | 0.0020 | 2.3 | 2.2 | 2.1 | 2.1 | 1.7 | 1.9 |
| 55.99 | 0.0008 | 0.9 | 0.8 | 0.8 | 0.8 | 0.6 | 0.7 |
| 57.30 | 0.0009 | 1.0 | 1.0 | 1.0 | 1.0 | 0.8 | 0.9 |
| 59.34 | 0.0010 | 1.1 | 1.1 | 1.1 | 1.1 | 0.9 | 1.0 |
| 60.00 | 0.0003 | 0.4 | 0.3 | 0.3 | 0.3 | 0.3 | 0.3 |
| 60.28 | 0.0016 | 1.9 | 1.8 | 1.8 | 1.8 | 1.5 | 1.6 |
| 60.84 | 0.0010 | 1.2 | 1.1 | 1.1 | 1.1 | 0.9 | 1.0 |
| 63.57 | 0.0007 | 0.8 | 0.7 | 0.7 | 0.7 | 0.6 | 0.7 |
| 65.16 | 0.0008 | 0.9 | 0.9 | 0.9 | 0.8 | 0.7 | 0.8 |
| 70.36 | 0.0007 | 0.8 | 0.8 | 0.8 | 0.8 | 0.7 | 0.7 |
| 70.84 | 0.0002 | 0.2 | 0.2 | 0.2 | 0.2 | 0.2 | 0.2 |
| 72.02 | 0.0002 | 0.2 | 0.2 | 0.2 | 0.2 | 0.2 | 0.2 |
| 72.55 | 0.0007 | 0.8 | 0.8 | 0.8 | 0.7 | 0.7 | 0.7 |
| 73.03 | 0.0004 | 0.5 | 0.5 | 0.5 | 0.5 | 0.4 | 0.4 |
| 73.25 | 0.0012 | 1.4 | 1.3 | 1.3 | 1.3 | 1.2 | 1.2 |
| 74.77 | 0.0005 | 0.6 | 0.6 | 0.6 | 0.6 | 0.5 | 0.6 |
| 74.99 | 0.0002 | 0.3 | 0.3 | 0.3 | 0.3 | 0.2 | 0.2 |
| 75.40 | 0.0005 | 0.6 | 0.5 | 0.6 | 0.5 | 0.5 | 0.5 |
| 77.66 | 0.0003 | 0.4 | 0.4 | 0.4 | 0.4 | 0.3 | 0.3 |
| 78.62 | 0.0004 | 0.5 | 0.5 | 0.5 | 0.5 | 0.5 | 0.5 |
| 79.06 | 0.0004 | 0.5 | 0.5 | 0.5 | 0.5 | 0.4 | 0.4 |
| 80.09 | 0.0011 | 1.3 | 1.3 | 1.3 | 1.3 | 1.2 | 1.2 |
| 81.13 | 0.0004 | 0.5 | 0.5 | 0.5 | 0.5 | 0.5 | 0.5 |
| 81.95 | 0.0007 | 0.8 | 0.8 | 0.8 | 0.8 | 0.7 | 0.7 |
| 82.52 | 0.0005 | 0.6 | 0.5 | 0.5 | 0.5 | 0.5 | 0.5 |
| 83.20 | 0.0003 | 0.4 | 0.4 | 0.4 | 0.4 | 0.4 | 0.3 |
| 97.26 | 0.0029 | 3.5 | 3.4 | 3.5 | 3.3 | 3.3 | 3.2 |
| 106.73 | 0.0022 | 2.8 | 2.6 | 2.7 | 2.6 | 2.6 | 2.5 |
| 117.43 | 0.0003 | 0.4 | 0.4 | 0.4 | 0.4 | 0.4 | 0.4 |
| 119.24 | 0.0009 | 1.1 | 1.0 | 1.1 | 1.0 | 1.1 | 1.0 |
| 120.02 | 0.0003 | 0.3 | 0.3 | 0.3 | 0.3 | 0.3 | 0.3 |
| 121.07 | 0.0004 | 0.5 | 0.5 | 0.5 | 0.5 | 0.5 | 0.5 |
| 122.34 | 0.0016 | 2.0 | 1.9 | 2.0 | 1.9 | 2.0 | 1.9 |
| 124.02 | 0.0010 | 1.3 | 1.2 | 1.3 | 1.2 | 1.2 | 1.2 |
| 125.18 | 0.0018 | 2.3 | 2.2 | 2.3 | 2.2 | 2.2 | 2.1 |
| 125.97 | 0.0025 | 3.2 | 3.1 | 3.2 | 3.1 | 3.1 | 3.0 |
| 128.16 | 0.0006 | 0.8 | 0.7 | 0.8 | 0.7 | 0.8 | 0.7 |
| 129.72 | 0.0016 | 2.0 | 1.9 | 2.0 | 1.9 | 2.0 | 1.9 |
| 130.79 | 0.0020 | 2.6 | 2.5 | 2.6 | 2.5 | 2.5 | 2.4 |
| 131.78 | 0.0041 | 5.2 | 5.0 | 5.2 | 5.0 | 5.1 | 4.8 |
| 134.10 | 0.0017 | 2.1 | 2.0 | 2.1 | 2.0 | 2.1 | 2.0 |
| 138.11 | 0.0011 | 1.4 | 1.4 | 1.4 | 1.4 | 1.4 | 1.3 |
| 139.82 | 0.0026 | 3.3 | 3.2 | 3.3 | 3.2 | 3.3 | 3.1 |
| 142.34 | 0.0015 | 1.9 | 1.9 | 1.9 | 1.9 | 1.9 | 1.8 |
| 143.48 | 0.0009 | 1.1 | 1.1 | 1.1 | 1.1 | 1.1 | 1.1 |
| 143.82 | 0.0009 | 1.1 | 1.1 | 1.1 | 1.1 | 1.1 | 1.1 |
| 146.07 | 0.0126 | 16.0 | 15.4 | 16.0 | 15.4 | 15.8 | 15.1 |
| 148.12 | 0.0078 | 9.9 | 9.6 | 9.9 | 9.6 | 9.8 | 9.4 |
| 152.90 | 0.0022 | 2.8 | 2.7 | 2.8 | 2.7 | 2.8 | 2.7 |
| 157.02 | 0.0079 | 10.0 | 9.7 | 10.0 | 9.7 | 9.9 | 9.6 |
| 160.75 | 0.0063 | 8.0 | 7.8 | 8.0 | 7.8 | 8.0 | 7.7 |
| 163.82 | 0.0015 | 1.9 | 1.9 | 1.9 | 1.9 | 1.9 | 1.9 |
| 166.33 | 0.0042 | 5.4 | 5.2 | 5.4 | 5.2 | 5.4 | 5.2 |
| Sum | 0.2210 | 243.1 | 232.2 | 256.0 | 243.5 | 255.3 | 249.9 |

Both edges move into the gap, so its shift is minus their sum. A band isn't parabolic over the whole sphere, so the sum is repeated with every mass halved and doubled, and the larger change is its error bar.

| T (K) | Shift of the gap (meV) | With the masses halved | Doubled | Error bar |
| --- | --- | --- | --- | --- |
| 0 | −475.3 | −421.2 | −519.3 | 54.1 |
| 300 | −499.5 | −481.2 | −497.1 | 18.3 |
| 600 | −505.2 | −543.7 | −445.7 | 59.5 |

Fröhlich's coupling constant, the sum of s e²k/2ħω averaged over directions, is 13.46 for holes and 13.62 for electrons with these masses. The carriers' calculation uses its own bands' thermally averaged masses and one effective phonon, so its constants differ.

### Thermal expansion

The supercells keep the static lattice. In the calculation of compression and biaxial strain, VASP's relaxations under pressure changed this polymorph's gap by dE/d ln V = 3.66 eV. The calculation of thermal expansion and heat capacity works to first order in the phonons' Grüneisen tensors, in the structure search's learned potential, which isn't PET-MAD. It gave the volume's expansion coefficient, in 10⁻⁶/K, as 20.6 at 100 K, 27.3 at 200 K, 30.2 at 300 K, 31.8 at 400 K and 33.5 at 600 K. That is joined by straight lines from zero at 0 K and integrated. This leaves out the expansion by zero-point motion, and takes the cell to swell in the shape in which it shrinks under pressure.

| T (K) | ΔV/V | Shift of the gap (meV) |
| --- | --- | --- |
| 300 | 0.00630 | 3.66 eV × 0.00630 = +23.1 |
| 600 | 0.01593 | 3.66 eV × 0.01593 = +58.4 |

### Error bars and the sum

The sampling error is the standard error over the patterns. The error from the choice of levels is the difference from the wide groups' mean shifts, of −156.1 meV at 0 K, −394.9 meV at 300 K and −732.5 meV at 600 K. The error from the size is the difference between the two supercells' wide groups at 300 K, |−394.9 − (−222.5)| = 172.4 meV, or that difference's standard error of 149.1 meV if it is more. It includes the smaller supercell's sampling noise and its coarser sum over the electrons' wave vectors, and tests no direction in which the two are equally long. At another temperature it is multiplied by the ratio of the wide groups' shifts, capped at 2. The error from the amplitudes is the shift times |1/√r − 1| at 0 K, and times |1/r − 1| above.

| T (K) | Sampling (meV) | Choice of levels (meV) | Supercell's size, by the wider groups (meV) | Amplitudes (meV) | In quadrature (meV) | DFT's restoring work over the harmonic one |
| --- | --- | --- | --- | --- | --- | --- |
| 0 | 13.5 | 49.2 | 68.1 | 4.9 | 85.3 | 1.05 |
| 300 | 124.4 | 220.6 | 172.4 | 114.0 | 326.9 | 1.23 |
| 600 | 185.0 | 394.0 | 319.8 | 340.6 | 638.5 | 1.43 |

The parts add up as follows, and their bars in quadrature.

| T (K) | In the supercell (meV) | By longer polar waves (meV) | By expansion (meV) | In all (meV) |
| --- | --- | --- | --- | --- |
| 0 | −205 ± 85 | −475 ± 54 | 0 | −680 ± 101 |
| 300 | −616 ± 327 | −500 ± 18 | +23 | −1093 ± 327 |
| 600 | −1127 ± 639 | −505 ± 60 | +58 | −1574 ± 641 |

Between 300 and 600 K the slope is (−1574 − (−1093))/300 = −1.603 meV/K. The patterns' own slopes in the supercell are −1.402, −2.128 and −1.580 meV/K, with a standard error of 0.218. The errors from the levels, the size and the amplitudes change between those temperatures by 0.578, 0.491 and 0.755 meV/K, and all four in quadrature give ±1.093 meV/K.

If one phonon of energy E did it all, the supercell's shift would be A coth(E/2kT). A least-squares fit to the three temperatures gives A = −210.2 meV and E = 19.3 meV, and misses by at most 26.5 meV. Fitted one at a time, the patterns give 27.0, 13.3 and 21.4 meV, a standard error of 4.0. Fitted in the same way, the wider groups of levels give 22.5. The supercell's mean phonon has 59.7 meV.

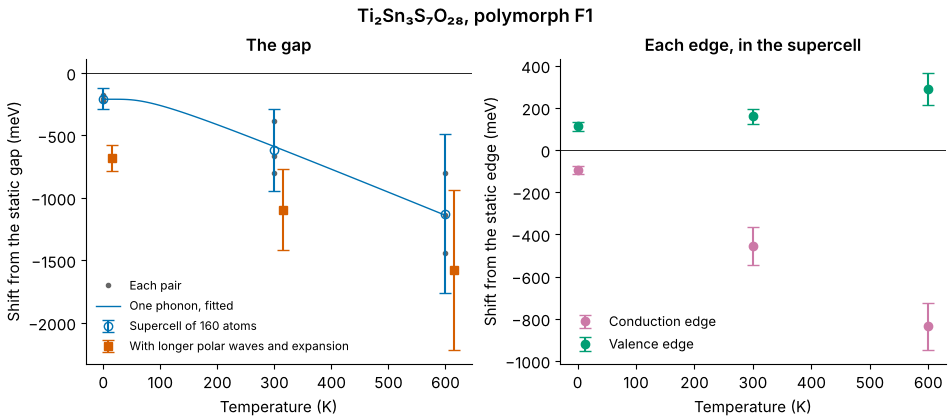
The gap's shift from its value with the atoms at rest, with its error bars (left), and each edge's shift in the main supercell, with its standard error (right). Points of one temperature are set a little apart.

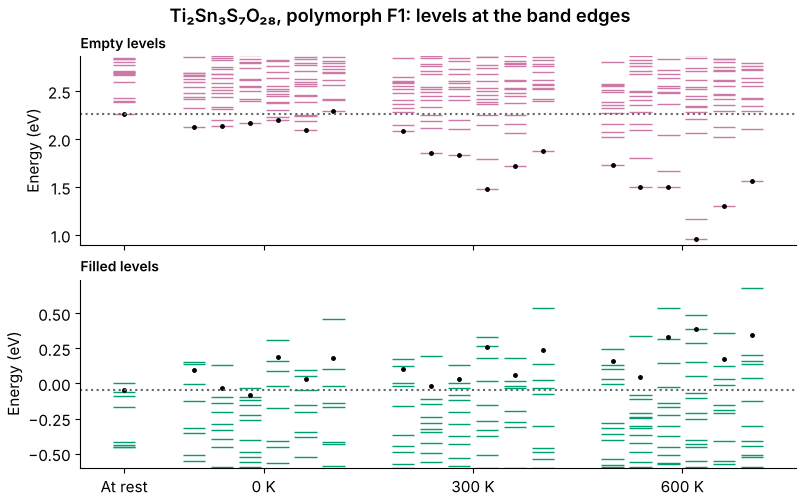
The levels at each band edge's wave vector in the main supercell, at rest and in each displaced arrangement that is used, measured from the highest filled level at rest. Black dots are the means that stand for the edges, and the dotted lines are those at rest.

### Limits

No bar covers the functional's error in the coupling, or the error of the expansion's part. Self-trapping and spin–orbit coupling are left out. Each edge is followed at one wave vector, and another may pass it.

The phonons are those of the potential's own structure, whose atoms lie up to 0.13 Å from DFT's.

At 600 K DFT's restoring work is over 1.25 times the harmonic one. The amplitudes' error is then one-sided, towards a smaller shift.

Fröhlich's coupling constant is 13.5 for holes and 13.6 for electrons, from the masses at the very edges and summed over all polar phonons (thermally averaged masses and one effective phonon, as used for mobility, give other values). The longer polar waves are taken only to lowest order, which no bar covers.

The longer polar waves' part is for a free electron and a free hole, and would be smaller for a bound pair. Its bar is from halving and doubling the masses.

The expansion by zero-point motion is left out.

### Wall time and hardware

Phonons by finite displacements in PET-MAD, supercells of 160 and 80 atoms: 214 s of wall time on 16 virtual x86-64 CPUs (AMD EPYC), loading included
VASP, r²SCAN+rVV10, self-consistent supercell of 160 atoms: a median of 78 min of wall time each (45 to 94 over 19 runs, to the nearest minute), on 60 virtual x86-64 CPUs of shared hosts
VASP, r²SCAN+rVV10, self-consistent supercell of 80 atoms: a median of 10 min of wall time each (6 to 14 over 5 runs, to the nearest minute), on 60 virtual x86-64 CPUs of shared hosts

## Molecular dynamics of Ti2Sn3S7O28, polymorph F1

Classical molecular dynamics in a learned interatomic potential, by velocity Verlet with stochastic rescaling of the velocities and of the cell, which sample the constant-temperature, constant-pressure ensemble. It asks whether the structure survives heat, where it melts, and how its atoms move. The nuclei are classical, which overstates the heat capacity and the expansion of light or stiffly bound atoms near room temperature, and understates their motion. The potential has no explicit electrons. The runs last tens of picoseconds in small boxes, so surviving them shows that nothing happens quickly, and says nothing of slow decomposition.

Polymorph F1 has several orderings. Those run were F1-1 (59%) and F1-2 (41%), with the shares that they stand for at 300 K, by which the averages are weighted. No run is long enough for the orderings to come to equilibrium, so each keeps the one that it began with unless atoms are seen to move.

### Ordering F1-1

#### The box

Relaxed again in the learned potential, the cell has 40 atoms, with a = 4.935, b = 9.520 and c = 12.225 Å, α = 104.0°, β = 96.0° and γ = 94.8°. Its volume is 13.766 Å³ per atom, 0.3% more than in r²SCAN+rVV10. This is the smallest cell with its shortest edges, and all directions below refer to it.

| Atom | Element | x | y | z |
| --- | --- | --- | --- | --- |
| 1 | O | 0.5792 | 0.2381 | 0.9463 |
| 2 | O | 0.1498 | 0.6801 | 0.5845 |
| 3 | O | 0.7195 | 0.9704 | 0.3692 |
| 4 | O | 0.3705 | 0.8097 | 0.4171 |
| 5 | O | 0.9861 | 0.8189 | 0.7525 |
| 6 | O | 0.1082 | 0.1572 | 0.8702 |
| 7 | O | 0.7004 | 0.5462 | 0.0653 |
| 8 | O | 0.5017 | 0.2633 | 0.3593 |
| 9 | O | 0.5116 | 0.1275 | 0.5558 |
| 10 | O | 0.6049 | 0.0453 | 0.7237 |
| 11 | O | 0.8767 | 0.4513 | 0.4101 |
| 12 | O | 0.7662 | 0.7937 | 0.0416 |
| 13 | O | 0.2821 | 0.6365 | 0.7664 |
| 14 | O | 0.8221 | 0.7475 | 0.4172 |
| 15 | O | 0.3117 | 0.3892 | 0.8542 |
| 16 | O | 0.8107 | 0.5655 | 0.6696 |
| 17 | O | 0.2118 | 0.3546 | 0.0349 |
| 18 | O | 0.5599 | 0.7440 | 0.2388 |
| 19 | O | 0.5649 | 0.4272 | 0.2401 |
| 20 | O | 0.9758 | 0.1186 | 0.6290 |
| 21 | O | 0.1448 | 0.6524 | 0.0458 |
| 22 | O | 0.4276 | 0.5152 | 0.4277 |
| 23 | O | 0.7931 | 0.5846 | 0.8866 |
| 24 | O | 0.7240 | 0.2989 | 0.7310 |
| 25 | O | 0.3078 | 0.3870 | 0.6176 |
| 26 | O | 0.1051 | 0.5752 | 0.2621 |
| 27 | O | 0.9593 | 0.1235 | 0.1735 |
| 28 | O | 0.2909 | 0.0066 | 0.0569 |
| 29 | S | 0.6207 | 0.8236 | 0.3610 |
| 30 | S | 0.3095 | 0.2830 | 0.9235 |
| 31 | S | 0.0529 | 0.6783 | 0.6940 |
| 32 | S | 0.7031 | 0.1476 | 0.6599 |
| 33 | S | 0.8425 | 0.6499 | 0.0078 |
| 34 | S | 0.5877 | 0.4101 | 0.3584 |
| 35 | S | 0.1733 | 0.0299 | 0.1616 |
| 36 | Ti | 0.5113 | 0.4713 | 0.7379 |
| 37 | Ti | 0.1228 | 0.6300 | 0.4088 |
| 38 | Sn | 0.3611 | 0.5478 | 0.1446 |
| 39 | Sn | 0.1338 | 0.1951 | 0.4860 |
| 40 | Sn | 0.7496 | 0.0118 | 0.8874 |

It was repeated 3×2×2 times, which gives 480 atoms and a box 14.6 Å wide at its narrowest. The time step was 2 fs, set by the lightest atom.

#### Heating until it flows

Three independent runs began at 100 K and were heated at 20 K/ps at zero pressure, with the cell free to change size and shape. The first run's table has every element. Each row is a mean over 2 ps. An element's order is the projection of its 20 strongest Bragg amplitudes on those of the crystal at rest, Re Σ F(hkl) F₀(hkl)* / Σ |F₀(hkl)|². Vibration lowers it gently, and melting takes it to 0. Its move is the mean squared shift, in Å², of its atoms' mean positions since two rows before. The order counts as lost from where its mean over the atoms stays under 0.25, which sliding layers or turning groups can bring about too. The box flows from where every element's move stays over 1.5 Å².

| T (K) | Enthalpy (meV/atom) | V (Å³/atom) | O order | S order | Ti order | Sn order | Mean order | O move | S move | Ti move | Sn move |
| --- | --- | --- | --- | --- | --- | --- | --- | --- | --- | --- | --- |
| 120 | 0.0 | 13.865 | 0.97 | 0.99 | 1.00 | 0.99 | 0.97 | 0.00 | 0.00 | 0.00 | 0.00 |
| 160 | 9.8 | 13.839 | 0.96 | 0.98 | 0.99 | 0.99 | 0.97 | 0.01 | 0.01 | 0.00 | 0.00 |
| 200 | 20.7 | 13.886 | 0.95 | 0.98 | 0.99 | 0.99 | 0.96 | 0.01 | 0.01 | 0.00 | 0.00 |
| 240 | 30.2 | 13.953 | 0.94 | 0.97 | 0.99 | 0.99 | 0.95 | 0.01 | 0.00 | 0.00 | 0.00 |
| 280 | 41.0 | 13.920 | 0.92 | 0.97 | 0.99 | 0.98 | 0.94 | 0.01 | 0.01 | 0.00 | 0.00 |
| 320 | 53.5 | 13.933 | 0.92 | 0.96 | 0.99 | 0.98 | 0.93 | 0.01 | 0.01 | 0.00 | 0.00 |
| 360 | 59.9 | 13.970 | 0.91 | 0.96 | 0.99 | 0.97 | 0.93 | 0.01 | 0.01 | 0.00 | 0.00 |
| 400 | 74.2 | 13.995 | 0.89 | 0.96 | 0.99 | 0.97 | 0.91 | 0.03 | 0.02 | 0.00 | 0.00 |
| 440 | 82.7 | 13.931 | 0.88 | 0.95 | 0.98 | 0.96 | 0.90 | 0.02 | 0.01 | 0.00 | 0.00 |
| 480 | 96.0 | 14.008 | 0.87 | 0.94 | 0.98 | 0.96 | 0.90 | 0.04 | 0.02 | 0.00 | 0.00 |
| 520 | 105.3 | 14.131 | 0.86 | 0.95 | 0.98 | 0.96 | 0.89 | 0.03 | 0.01 | 0.00 | 0.00 |
| 560 | 114.8 | 14.166 | 0.85 | 0.94 | 0.98 | 0.96 | 0.88 | 0.09 | 0.02 | 0.00 | 0.01 |
| 600 | 124.6 | 14.175 | 0.84 | 0.93 | 0.98 | 0.95 | 0.87 | 0.04 | 0.02 | 0.00 | 0.01 |
| 640 | 141.7 | 14.097 | 0.82 | 0.92 | 0.97 | 0.95 | 0.85 | 0.10 | 0.02 | 0.00 | 0.01 |
| 680 | 150.7 | 14.282 | 0.81 | 0.92 | 0.97 | 0.93 | 0.85 | 0.07 | 0.02 | 0.00 | 0.01 |
| 720 | 156.5 | 14.406 | 0.78 | 0.90 | 0.96 | 0.92 | 0.82 | 0.10 | 0.03 | 0.00 | 0.01 |
| 760 | 164.7 | 14.265 | 0.78 | 0.90 | 0.96 | 0.93 | 0.82 | 0.12 | 0.01 | 0.00 | 0.01 |
| 800 | 183.8 | 14.440 | 0.74 | 0.89 | 0.96 | 0.90 | 0.79 | 0.16 | 0.04 | 0.02 | 0.04 |
| 840 | 193.1 | 14.429 | 0.76 | 0.89 | 0.97 | 0.93 | 0.81 | 0.20 | 0.03 | 0.01 | 0.03 |
| 880 | 206.1 | 14.204 | 0.76 | 0.89 | 0.96 | 0.92 | 0.80 | 0.18 | 0.04 | 0.02 | 0.06 |
| 920 | 220.3 | 14.360 | 0.74 | 0.89 | 0.96 | 0.90 | 0.79 | 0.12 | 0.02 | 0.00 | 0.01 |
| 960 | 236.7 | 14.480 | 0.71 | 0.86 | 0.95 | 0.89 | 0.76 | 0.15 | 0.06 | 0.02 | 0.06 |
| 1000 | 239.4 | 14.467 | 0.67 | 0.84 | 0.94 | 0.84 | 0.72 | 0.21 | 0.07 | 0.03 | 0.11 |
| 1040 | 250.2 | 14.687 | 0.61 | 0.79 | 0.91 | 0.79 | 0.67 | 0.42 | 0.37 | 0.15 | 0.20 |
| 1080 | 257.1 | 14.756 | 0.63 | 0.81 | 0.92 | 0.82 | 0.69 | 0.17 | 0.11 | 0.02 | 0.05 |
| 1120 | 276.0 | 14.735 | 0.55 | 0.79 | 0.90 | 0.78 | 0.63 | 0.23 | 0.21 | 0.03 | 0.08 |
| 1160 | 292.1 | 14.831 | 0.53 | 0.76 | 0.89 | 0.75 | 0.61 | 0.48 | 0.43 | 0.20 | 0.33 |
| 1200 | 300.2 | 14.822 | 0.58 | 0.77 | 0.91 | 0.77 | 0.64 | 0.80 | 0.92 | 0.05 | 0.09 |
| 1240 | 317.9 | 14.895 | 0.56 | 0.75 | 0.90 | 0.80 | 0.63 | 0.52 | 0.23 | 0.17 | 0.24 |
| 1280 | 325.9 | 14.950 | 0.51 | 0.73 | 0.88 | 0.77 | 0.59 | 0.57 | 0.45 | 0.07 | 0.14 |
| 1320 | 335.6 | 15.006 | 0.54 | 0.76 | 0.89 | 0.78 | 0.61 | 0.64 | 0.82 | 0.12 | 0.15 |
| 1360 | 348.9 | 15.173 | 0.45 | 0.66 | 0.84 | 0.65 | 0.52 | 1.01 | 1.00 | 0.52 | 0.65 |
| 1400 | 367.2 | 15.875 | 0.08 | 0.42 | 0.55 | 0.34 | 0.19 | 2.60 | 2.91 | 1.49 | 2.00 |
| 1440 | 383.6 | 16.068 | 0.09 | 0.34 | 0.52 | 0.33 | 0.17 | 1.92 | 2.11 | 0.54 | 1.37 |
| 1480 | 395.1 | 15.940 | 0.03 | 0.36 | 0.50 | 0.28 | 0.13 | 1.38 | 1.11 | 0.42 | 1.14 |
| 1520 | 412.5 | 16.242 | -0.03 | 0.21 | 0.36 | 0.21 | 0.05 | 2.05 | 1.79 | 0.65 | 1.68 |
| 1560 | 445.6 | 16.393 | -0.01 | 0.10 | 0.36 | 0.15 | 0.04 | 2.57 | 1.99 | 0.64 | 2.82 |
| 1600 | 463.3 | 16.570 | -0.01 | 0.10 | 0.39 | 0.15 | 0.04 | 2.47 | 1.83 | 0.87 | 2.60 |
| 1640 | 465.6 | 16.644 | 0.04 | 0.11 | 0.41 | 0.15 | 0.08 | 3.08 | 2.34 | 0.97 | 2.40 |
| 1680 | 494.6 | 17.418 | 0.04 | 0.05 | 0.25 | 0.08 | 0.06 | 5.36 | 4.39 | 3.35 | 4.61 |
| 1720 | 516.0 | 17.773 | 0.01 | 0.04 | 0.18 | 0.04 | 0.03 | 7.12 | 6.11 | 4.87 | 4.30 |
| 1760 | 536.4 | 17.891 | -0.02 | 0.02 | 0.13 | 0.05 | 0.00 | 6.95 | 5.71 | 2.01 | 3.66 |
| 1800 | 549.3 | 18.383 | 0.01 | 0.03 | 0.05 | 0.05 | 0.02 | 8.63 | 8.82 | 3.36 | 6.09 |
| 1840 | 566.9 | 19.034 | 0.00 | 0.03 | 0.08 | 0.04 | 0.01 | 12.75 | 14.75 | 4.79 | 7.42 |
| 1880 | 591.2 | 19.227 | 0.00 | -0.02 | 0.03 | 0.05 | 0.00 | 11.99 | 12.98 | 6.79 | 7.69 |

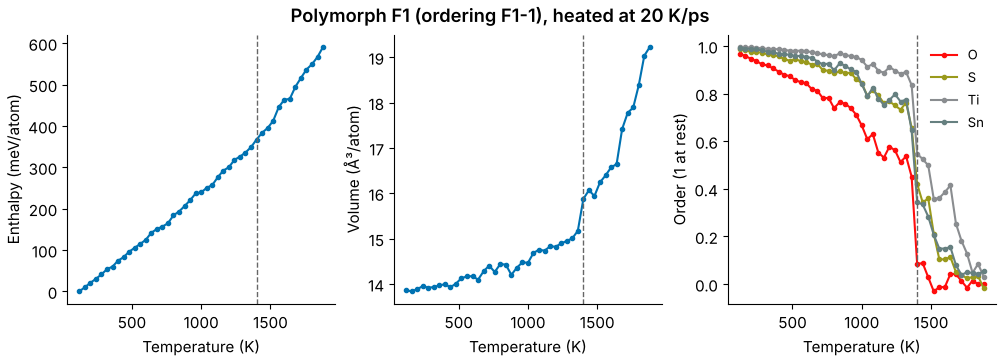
The enthalpy (from the first point), volume and each element's order as polymorph F1 (ordering F1-1) is heated at 20 K/ps in the learned potential. The dashed line, at 1400 K, is where the order's mean over the atoms falls under 0.25 for good.

Heated at 20 K/ps, the crystal lost its order at about 1400 K, and all its atoms flowed from about 1680 K.

Another run, with the order's mean over the atoms, and the least move among the elements:

| T (K) | Enthalpy (meV/atom) | V (Å³/atom) | Mean order | Move |
| --- | --- | --- | --- | --- |
| 120 | 0.0 | 13.873 | 0.97 | 0.00 |
| 160 | 10.9 | 13.816 | 0.97 | 0.00 |
| 200 | 21.7 | 13.842 | 0.95 | 0.00 |
| 240 | 33.2 | 13.909 | 0.94 | 0.00 |
| 280 | 42.3 | 13.948 | 0.94 | 0.00 |
| 320 | 52.6 | 13.973 | 0.93 | 0.00 |
| 360 | 63.3 | 13.927 | 0.92 | 0.00 |
| 400 | 74.6 | 14.087 | 0.91 | 0.00 |
| 440 | 85.8 | 14.095 | 0.90 | 0.00 |
| 480 | 97.6 | 14.165 | 0.90 | 0.00 |
| 520 | 104.8 | 14.138 | 0.89 | 0.00 |
| 560 | 118.2 | 14.169 | 0.88 | 0.00 |
| 600 | 122.8 | 14.072 | 0.88 | 0.00 |
| 640 | 134.9 | 14.160 | 0.87 | 0.00 |
| 680 | 151.6 | 14.269 | 0.82 | 0.00 |
| 720 | 163.7 | 14.299 | 0.83 | 0.00 |
| 760 | 179.1 | 14.379 | 0.80 | 0.01 |
| 800 | 181.1 | 14.356 | 0.82 | 0.01 |
| 840 | 187.8 | 14.270 | 0.81 | 0.01 |
| 880 | 207.3 | 14.419 | 0.79 | 0.01 |
| 920 | 212.5 | 14.389 | 0.79 | 0.01 |
| 960 | 230.5 | 14.468 | 0.73 | 0.01 |
| 1000 | 240.6 | 14.596 | 0.71 | 0.03 |
| 1040 | 248.5 | 14.633 | 0.71 | 0.03 |
| 1080 | 266.6 | 14.692 | 0.72 | 0.11 |
| 1120 | 279.3 | 14.788 | 0.68 | 0.05 |
| 1160 | 289.3 | 14.795 | 0.67 | 0.02 |
| 1200 | 301.6 | 14.577 | 0.69 | 0.04 |
| 1240 | 305.8 | 14.659 | 0.70 | 0.03 |
| 1280 | 322.3 | 14.861 | 0.64 | 0.05 |
| 1320 | 330.1 | 14.819 | 0.59 | 0.22 |
| 1360 | 352.5 | 15.252 | 0.28 | 1.06 |
| 1400 | 366.2 | 15.322 | 0.29 | 0.38 |
| 1440 | 386.5 | 15.781 | 0.17 | 0.74 |
| 1480 | 405.4 | 15.771 | 0.15 | 0.75 |
| 1520 | 416.5 | 16.023 | 0.11 | 0.66 |
| 1560 | 432.0 | 16.290 | 0.07 | 1.10 |
| 1600 | 458.4 | 16.533 | 0.04 | 0.77 |
| 1640 | 471.8 | 16.831 | 0.03 | 0.67 |
| 1680 | 494.2 | 17.303 | 0.01 | 2.36 |
| 1720 | 515.8 | 17.626 | 0.01 | 3.41 |
| 1760 | 526.3 | 17.852 | 0.00 | 3.08 |
| 1800 | 545.1 | 18.662 | 0.00 | 5.73 |
| 1840 | 579.5 | 18.979 | 0.00 | 8.12 |

Another run, with the order's mean over the atoms, and the least move among the elements:

| T (K) | Enthalpy (meV/atom) | V (Å³/atom) | Mean order | Move |
| --- | --- | --- | --- | --- |
| 120 | 0.0 | 13.841 | 0.98 | 0.00 |
| 160 | 9.6 | 13.859 | 0.97 | 0.00 |
| 200 | 20.7 | 13.831 | 0.96 | 0.00 |
| 240 | 29.9 | 13.928 | 0.94 | 0.00 |
| 280 | 42.2 | 13.978 | 0.93 | 0.00 |
| 320 | 52.8 | 14.013 | 0.91 | 0.00 |
| 360 | 64.7 | 14.022 | 0.92 | 0.00 |
| 400 | 75.7 | 13.972 | 0.91 | 0.00 |
| 440 | 84.0 | 14.040 | 0.89 | 0.00 |
| 480 | 96.2 | 14.149 | 0.89 | 0.00 |
| 520 | 106.3 | 14.171 | 0.88 | 0.00 |
| 560 | 117.2 | 14.145 | 0.88 | 0.00 |
| 600 | 135.5 | 14.187 | 0.86 | 0.00 |
| 640 | 141.8 | 14.287 | 0.86 | 0.00 |
| 680 | 147.6 | 14.254 | 0.84 | 0.00 |
| 720 | 157.7 | 14.204 | 0.83 | 0.00 |
| 760 | 169.5 | 14.303 | 0.83 | 0.01 |
| 800 | 189.3 | 14.408 | 0.80 | 0.01 |
| 840 | 193.8 | 14.367 | 0.78 | 0.02 |
| 880 | 205.0 | 14.445 | 0.80 | 0.01 |
| 920 | 213.7 | 14.453 | 0.80 | 0.03 |
| 960 | 227.9 | 14.479 | 0.78 | 0.02 |
| 1000 | 243.4 | 14.534 | 0.76 | 0.02 |
| 1040 | 250.9 | 14.473 | 0.75 | 0.04 |
| 1080 | 266.5 | 14.443 | 0.75 | 0.02 |
| 1120 | 264.1 | 14.474 | 0.76 | 0.02 |
| 1160 | 280.5 | 14.784 | 0.71 | 0.02 |
| 1200 | 288.8 | 14.859 | 0.69 | 0.02 |
| 1240 | 312.1 | 14.715 | 0.67 | 0.02 |
| 1280 | 312.2 | 14.824 | 0.60 | 0.04 |
| 1320 | 338.8 | 15.161 | 0.58 | 0.16 |
| 1360 | 359.0 | 15.187 | 0.57 | 0.05 |
| 1400 | 368.6 | 15.603 | 0.43 | 0.49 |
| 1440 | 374.6 | 15.623 | 0.41 | 0.12 |
| 1480 | 392.7 | 15.445 | 0.36 | 0.19 |
| 1520 | 406.2 | 15.696 | 0.17 | 0.73 |
| 1560 | 445.4 | 16.280 | 0.10 | 0.97 |
| 1600 | 448.4 | 16.307 | 0.06 | 0.92 |
| 1640 | 467.3 | 16.495 | 0.11 | 1.03 |
| 1680 | 490.1 | 17.391 | 0.09 | 2.90 |
| 1720 | 507.9 | 17.901 | 0.06 | 2.78 |
| 1760 | 533.0 | 18.615 | 0.02 | 3.08 |
| 1800 | 546.6 | 19.421 | -0.01 | 4.71 |
| 1840 | 556.4 | 19.544 | 0.01 | 5.04 |
| 1880 | 591.1 | 20.008 | 0.01 | 6.81 |
| 1920 | 605.0 | 20.072 | -0.01 | 8.14 |

Read in the same way, the runs give:

| Run | Order lost (K) | Flows (K) |
| --- | --- | --- |
| 1 | 1400 | 1680 |
| 2 | 1440 | 1680 |
| 3 | 1520 | 1680 |

Over 3 independent heating runs the order was lost at 1453 ± 35 K. That error is the runs' scatter, and leaves out the potential's own. It is the standard error of the mean, or half the step between rows if that is larger.

#### The crystal beside its own melt

A second copy of the box was melted, and cooled to 1200 K. That melt and the crystal were each followed there for 8 ps at zero pressure. The enthalpy is from the crystal at rest. Errors are from five blocks, and are doubled, since blocks so short are correlated.

|  | Enthalpy (meV/atom) | V (Å³/atom) |
| --- | --- | --- |
| Crystal | 339.3 ± 5.4 | 15.065 ± 0.242 |
| Melt | 397.8 ± 2.5 | 17.894 ± 0.409 |

So the heat of melting at that temperature is 397.8 − 339.3 = 58 ± 6 meV per atom, and the volume changes by 17.894/15.065 − 1 = 19%. A melt that is thick at that temperature may not have had time to settle, which those errors leave out.

A surface takes away the barrier to melting, so such a melt was stacked on a slab of the crystal 37.8 Å thick, cut across the b axis where that leaves the least dipole. That gave 1440 atoms, 61.3 Å long, with two interfaces of 377 Å². Copies settled for 4 ps at each temperature and then ran for 40 ps at zero pressure. Melting takes up heat and freezing gives it out, so the enthalpy shows which side grows. The table has it in meV per atom, from the mean of each run's first three values.

| Time (ps) | 960 K | 1080 K | 1200 K | 1320 K | 1440 K | 1570 K |
| --- | --- | --- | --- | --- | --- | --- |
| 1 | 3.6 | 1.0 | -0.4 | -1.4 | -2.3 | -6.9 |
| 3 | -1.6 | 2.8 | -2.7 | 0.9 | 0.3 | 0.7 |
| 5 | -2.1 | -3.7 | 3.1 | 0.5 | 1.9 | 6.3 |
| 7 | -3.2 | -2.6 | 1.1 | 5.7 | 4.7 | 12.2 |
| 9 | -2.6 | -2.5 | -0.5 | 4.6 | 1.0 | 13.0 |
| 11 | -8.6 | 0.1 | 0.8 | 6.6 | 4.5 | 10.8 |
| 13 | -2.3 | -2.9 | -1.0 | 9.2 | 10.8 | 11.9 |
| 15 | -2.2 | -2.0 | -0.5 | 7.9 | 15.5 | 18.5 |
| 17 | -3.3 | -1.9 | -2.2 | 15.1 | 10.2 | 12.8 |
| 19 | -9.2 | -0.1 | -3.6 | 14.5 | 16.9 | 19.0 |
| 21 | -7.4 | 1.3 | -6.6 | 18.5 | 22.3 | 16.0 |
| 23 | -5.4 | 1.5 | -0.4 | 10.7 | 17.0 | 20.8 |
| 25 | -5.1 | 0.0 | -0.6 | 17.7 | 21.7 | 17.3 |
| 27 | -3.0 | -7.5 | -3.9 | 8.7 | 19.9 | 26.2 |
| 29 | -3.5 | -3.1 | -1.8 | 12.3 | 17.3 | 27.2 |
| 31 | -8.6 | -4.5 | 5.0 | 14.4 | 19.6 | 20.1 |
| 33 | -5.6 | -3.7 | 3.8 | 18.9 | 25.8 | 21.7 |
| 35 | -8.5 | -1.1 | -0.2 | 15.1 | 27.0 | 27.0 |
| 37 | -7.4 | 0.0 | 0.5 | 16.7 | 26.3 | 27.7 |
| 39 | -8.5 | 1.3 | 1.4 | 16.7 | 23.0 | 23.8 |

The mean of the last three values, over the heat of melting of 58 meV per atom, is the run's rise, which is about the share of the box that melted between those times. It misses what melted sooner, so it can be small in a hot run whose slab has gone. Its error is from the scatter between successive values, taken 1.6 times since they are correlated. The table also gives the share of each element's atoms in the slab that ended within 1.5 Å of where they began, and the share of the melt's atoms within 0.7 Å of the crystal's lattice, carried on beyond its faces, at the start and at the end. A run melts if its rise is over 6% and over twice its error. If instead no element kept 30% of its places, its slab counts as gone, by melting while it settled, provided that a colder run melted. Otherwise it has only left its places, as sliding would do too. It grows if half the melt ends on the lattice, or if the enthalpy fell by 6% and the share on the lattice rose by 10 points, since a cold melt also gives out heat by relaxing.

| T (K) | Rise (%) | O kept (%) | S kept (%) | Ti kept (%) | Sn kept (%) | Melt on the lattice (%) | Verdict |
| --- | --- | --- | --- | --- | --- | --- | --- |
| 960 | -14 ± 5 | 88 | 88 | 100 | 85 | 8 to 4 | steady |
| 1080 | 0 ± 5 | 86 | 90 | 100 | 92 | 5 to 7 | steady |
| 1200 | 1 ± 5 | 36 | 38 | 48 | 35 | 7 to 5 | steady |
| 1320 | 28 ± 7 | 23 | 25 | 29 | 17 | 5 to 6 | melts |
| 1440 | 44 ± 6 | 4 | 6 | 6 | 6 | 6 to 4 | melts |
| 1570 | 45 ± 7 | 2 | 1 | 0 | 0 | 4 to 6 | melts |

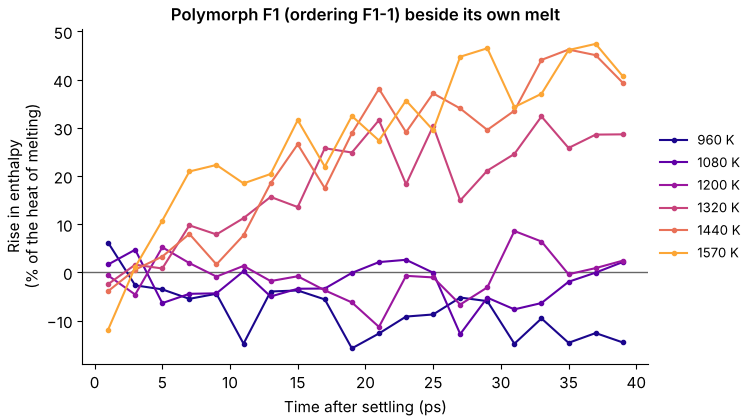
The enthalpy of a box of polymorph F1 (ordering F1-1) and its melt against time, at 6 temperatures, from each run's start and as a share of the heat of melting. A rising line is melting, and a falling one is growth or a relaxing melt. A level line is a slab that neither melts nor grows, or one that has already gone.

Beside its own melt it melted from 1320 K, and at 1200 K did not clearly melt in 40 ps. It was never seen to grow, so the melting point may be well below 1320 K, and below runs in which the slab stood. A complex crystal grows far more slowly than it melts, and a slab this thin can melt a little below the bulk. This is melting to a liquid of the same composition, and a real sample may first split into other compounds, which takes longer than any of these runs.

#### Runs at fixed temperatures

Independent runs began from the crystal at rest. Each settled for 10 ps and was measured for 20 ps at zero pressure, and then ran for 20 ps in its mean cell with a weak thermostat, so that the vibrations are undisturbed. The temperatures were chosen from the runs above. The enthalpy is measured from the crystal at rest, and errors are from five blocks.

| T set (K) | T found (K) | Enthalpy (meV/atom) | V (Å³/atom) | a (Å) | b (Å) | c (Å) | α (°) | β (°) | γ (°) |
| --- | --- | --- | --- | --- | --- | --- | --- | --- | --- |
| 300 | 303 | 79.6 ± 0.7 | 13.990 ± 0.021 | 4.963 ± 0.002 | 9.617 ± 0.023 | 12.246 ± 0.012 | 103.99 ± 0.06 | 96.36 ± 0.04 | 95.07 ± 0.20 |
| 525 | 516 | 136.6 ± 0.7 | 14.110 ± 0.024 | 4.989 ± 0.006 | 9.610 ± 0.024 | 12.285 ± 0.011 | 103.79 ± 0.06 | 96.34 ± 0.08 | 95.09 ± 0.37 |
| 750 | 751 | 201.1 ± 1.0 | 14.342 ± 0.045 | 5.000 ± 0.006 | 9.737 ± 0.041 | 12.311 ± 0.014 | 103.56 ± 0.15 | 96.56 ± 0.12 | 95.83 ± 0.17 |
| 1000 | 1012 | 274.7 ± 2.3 | 14.549 ± 0.033 | 5.021 ± 0.008 | 9.812 ± 0.044 | 12.356 ± 0.006 | 103.86 ± 0.18 | 96.02 ± 0.09 | 96.23 ± 0.16 |
| 1225 | 1233 | 347.2 ± 2.0 | 15.153 ± 0.045 | 5.043 ± 0.005 | 10.043 ± 0.016 | 12.305 ± 0.042 | 100.99 ± 0.32 | 96.41 ± 0.13 | 92.83 ± 0.34 |

A run that is still changing shows a drift. These are successive tenths of each measured stretch, as the enthalpy in meV per atom and V in Å³ per atom.

| Tenth | 300 K | 525 K | 750 K | 1000 K | 1225 K |
| --- | --- | --- | --- | --- | --- |
| 1 | 81.9, 13.972 | 135.4, 14.071 | 199.1, 14.438 | 282.2, 14.604 | 345.9, 15.034 |
| 2 | 80.3, 14.032 | 137.6, 14.178 | 199.6, 14.452 | 282.4, 14.667 | 352.9, 15.281 |
| 3 | 80.7, 13.979 | 133.2, 14.118 | 197.8, 14.392 | 272.0, 14.568 | 344.7, 15.095 |
| 4 | 80.1, 13.975 | 135.6, 14.045 | 200.3, 14.264 | 273.3, 14.500 | 337.5, 15.046 |
| 5 | 78.7, 13.908 | 135.4, 14.067 | 201.5, 14.135 | 268.2, 14.723 | 343.7, 15.067 |
| 6 | 77.1, 13.926 | 138.3, 14.061 | 199.4, 14.231 | 271.3, 14.504 | 345.0, 15.044 |
| 7 | 80.9, 14.082 | 138.6, 14.060 | 205.7, 14.300 | 275.7, 14.520 | 355.4, 15.396 |
| 8 | 80.8, 13.989 | 133.8, 14.101 | 203.1, 14.396 | 278.6, 14.476 | 348.9, 15.216 |
| 9 | 77.3, 14.012 | 139.3, 14.185 | 201.7, 14.362 | 272.7, 14.383 | 348.0, 15.146 |
| 10 | 78.4, 14.029 | 138.4, 14.212 | 203.0, 14.450 | 270.6, 14.545 | 349.9, 15.203 |

Straight lines were put through the runs at 300, 525, 750 and 1000 K. They take the two coldest runs, and further ones for as long as the framework stands, no element diffuses and the relaxed frame stays within 3 meV per atom of the coldest's (below). A line's slope is Σ (T − T̄) y / Σ (T − T̄)², where T is the temperature found and Σ (T − T̄)² = 279529 K². With y = ln V, the volume's expansion is 15.864/279529 = 57 ± 4 × 10⁻⁶/K. The same for a, b and c gives 16 ± 2, 31 ± 7 and 12 ± 1 × 10⁻⁶/K. With y the enthalpy in meV, the heat capacity is 76936/279529 = 0.2752 meV/K per atom, or 3.19 ± 0.04 k. The errors are from the blocks' errors, or from the points' scatter about the line where that is larger. These are means over that range with classical nuclei, and a classical harmonic crystal has exactly 3 k.

#### Whether it survives

The last frame of each run was relaxed at 0 K, cell and all. A crystal that only vibrated returns to its starting energy, one that gathered defects ends above it, and an end below it is a lower structure or distortion that this box can hold. The framework counts as standing if the order's mean over the atoms is over 0.2 and some element's is over 0.3.

| T (K) | O order | S order | Ti order | Sn order | Mean order | Relaxed energy (meV/atom) | Relaxed V (Å³/atom) | Atoms off their sites |
| --- | --- | --- | --- | --- | --- | --- | --- | --- |
| 300 | 0.92 | 0.97 | 0.99 | 0.98 | 0.94 | 0.1 | 13.776 | 1 O, 1 S |
| 525 | 0.85 | 0.94 | 0.98 | 0.96 | 0.88 | 0.2 | 13.830 | 6 O, 6 S |
| 750 | 0.78 | 0.90 | 0.96 | 0.92 | 0.82 | 0.4 | 13.802 | 4 O, 3 S |
| 1000 | 0.73 | 0.87 | 0.95 | 0.90 | 0.78 | 0.7 | 13.809 | 5 O, 3 S |
| 1225 | -0.07 | 0.23 | 0.30 | 0.19 | 0.02 | 17.4 | 14.520 | 321 O, 79 S, 24 Ti, 35 Sn |

The framework stood for 50 ps at 300, 525, 750 and 1000 K. It lost most or all of its order at 1225 K, whether by melting, by groups that turn or slide, or by a change of structure. That from 1225 K ended 17.4 meV per atom above the starting structure, with 459 atoms more than 0.7 Å from any starting site of their element, and 1000 K gave a higher state too. That from 750 K ended level with the starting structure, with 7 atoms more than 0.7 Å from any starting site of their element, and 300 and 525 K gave such a state too. No element's own diffusion was resolved while the framework stood.

Lost order needn't be melting: an element whose atoms stay, or that keeps a reflection well above chance (2/√atoms), is still ordered, as when groups turn or layers or chains slide. Its size is the Bragg amplitude per atom, at most 1, over three frames from the last fifth of the run, and only reflections over chance or 0.5 at rest are searched.

| T (K) | element | atoms | beyond 2 Å | beyond 6 Å | its strongest reflection | at rest | at the end | chance can give |
| --- | --- | --- | --- | --- | --- | --- | --- | --- |
| 1225 | O | 336 | 77 | 0 | 2 1 -4 | 0.44 | 0.29 | 0.11 |
| 1225 | S | 84 | 7 | 0 | 0 2 2 | 0.65 | 0.60 | 0.22 |
| 1225 | Ti | 24 | 3 | 0 | 0 1 -2 | 0.84 | 0.89 | 0.41 |
| 1225 | Sn | 36 | 9 | 0 | 0 1 1 | 0.81 | 0.81 | 0.33 |

#### Thermal motion

The atoms' paths were followed over the last 40 ps of each run.

The mean squared displacement of O, in Å²:

| Time (ps) | 300 K | 525 K | 750 K | 1000 K | 1225 K |
| --- | --- | --- | --- | --- | --- |
| 0.05 | 0.043 | 0.077 | 0.111 | 0.149 | 0.196 |
| 0.10 | 0.088 | 0.157 | 0.230 | 0.315 | 0.433 |
| 0.15 | 0.108 | 0.194 | 0.288 | 0.402 | 0.590 |
| 0.25 | 0.132 | 0.237 | 0.355 | 0.507 | 0.815 |
| 0.45 | 0.134 | 0.245 | 0.379 | 0.578 | 1.037 |
| 0.75 | 0.131 | 0.247 | 0.389 | 0.595 | 1.154 |
| 1.35 | 0.143 | 0.268 | 0.417 | 0.641 | 1.307 |
| 2.30 | 0.148 | 0.281 | 0.423 | 0.674 | 1.496 |
| 4.00 | 0.151 | 0.287 | 0.441 | 0.700 | 1.720 |
| 6.00 | 0.155 | 0.305 | 0.460 | 0.707 | 1.865 |
| 8.00 | 0.149 | 0.321 | 0.459 | 0.734 | 2.045 |
| 10.00 | 0.141 | 0.333 | 0.475 | 0.745 | 2.186 |
| 12.00 | 0.150 | 0.331 | 0.477 | 0.748 | 2.328 |
| 14.00 | 0.148 | 0.335 | 0.479 | 0.724 | 2.413 |
| 16.00 | 0.138 | 0.341 | 0.510 | 0.759 | 2.466 |

The mean squared displacement of S, in Å²:

| Time (ps) | 300 K | 525 K | 750 K | 1000 K | 1225 K |
| --- | --- | --- | --- | --- | --- |
| 0.05 | 0.019 | 0.033 | 0.047 | 0.063 | 0.087 |
| 0.10 | 0.046 | 0.082 | 0.120 | 0.162 | 0.226 |
| 0.15 | 0.069 | 0.122 | 0.179 | 0.242 | 0.349 |
| 0.25 | 0.099 | 0.171 | 0.251 | 0.348 | 0.536 |
| 0.45 | 0.104 | 0.177 | 0.265 | 0.400 | 0.690 |
| 0.75 | 0.098 | 0.169 | 0.261 | 0.393 | 0.730 |
| 1.35 | 0.104 | 0.170 | 0.256 | 0.395 | 0.789 |
| 2.30 | 0.106 | 0.176 | 0.250 | 0.416 | 0.895 |
| 4.00 | 0.108 | 0.171 | 0.243 | 0.422 | 1.027 |
| 6.00 | 0.107 | 0.176 | 0.266 | 0.401 | 1.094 |
| 8.00 | 0.108 | 0.179 | 0.246 | 0.412 | 1.215 |
| 10.00 | 0.108 | 0.180 | 0.241 | 0.422 | 1.278 |
| 12.00 | 0.110 | 0.185 | 0.250 | 0.422 | 1.384 |
| 14.00 | 0.105 | 0.180 | 0.231 | 0.374 | 1.429 |
| 16.00 | 0.098 | 0.179 | 0.252 | 0.419 | 1.475 |

The mean squared displacement of Ti, in Å²:

| Time (ps) | 300 K | 525 K | 750 K | 1000 K | 1225 K |
| --- | --- | --- | --- | --- | --- |
| 0.05 | 0.020 | 0.035 | 0.050 | 0.069 | 0.091 |
| 0.10 | 0.029 | 0.053 | 0.079 | 0.110 | 0.154 |
| 0.15 | 0.042 | 0.076 | 0.111 | 0.153 | 0.222 |
| 0.25 | 0.055 | 0.100 | 0.147 | 0.207 | 0.318 |
| 0.45 | 0.051 | 0.096 | 0.148 | 0.230 | 0.407 |
| 0.75 | 0.044 | 0.087 | 0.142 | 0.222 | 0.457 |
| 1.35 | 0.046 | 0.086 | 0.144 | 0.222 | 0.501 |
| 2.30 | 0.045 | 0.088 | 0.132 | 0.221 | 0.547 |
| 4.00 | 0.048 | 0.086 | 0.136 | 0.225 | 0.613 |
| 6.00 | 0.046 | 0.085 | 0.141 | 0.216 | 0.611 |
| 8.00 | 0.046 | 0.085 | 0.133 | 0.234 | 0.665 |
| 10.00 | 0.044 | 0.093 | 0.132 | 0.220 | 0.644 |
| 12.00 | 0.049 | 0.086 | 0.127 | 0.235 | 0.736 |
| 14.00 | 0.045 | 0.086 | 0.132 | 0.198 | 0.756 |
| 16.00 | 0.044 | 0.081 | 0.130 | 0.239 | 0.809 |

The mean squared displacement of Sn, in Å²:

| Time (ps) | 300 K | 525 K | 750 K | 1000 K | 1225 K |
| --- | --- | --- | --- | --- | --- |
| 0.05 | 0.013 | 0.024 | 0.035 | 0.046 | 0.064 |
| 0.10 | 0.039 | 0.071 | 0.103 | 0.139 | 0.190 |
| 0.15 | 0.063 | 0.119 | 0.173 | 0.236 | 0.324 |
| 0.25 | 0.092 | 0.179 | 0.266 | 0.378 | 0.545 |
| 0.45 | 0.086 | 0.171 | 0.277 | 0.430 | 0.719 |
| 0.75 | 0.067 | 0.132 | 0.235 | 0.381 | 0.782 |
| 1.35 | 0.071 | 0.140 | 0.245 | 0.395 | 0.896 |
| 2.30 | 0.073 | 0.143 | 0.230 | 0.395 | 1.031 |
| 4.00 | 0.075 | 0.138 | 0.234 | 0.413 | 1.236 |
| 6.00 | 0.073 | 0.141 | 0.247 | 0.390 | 1.401 |
| 8.00 | 0.075 | 0.146 | 0.242 | 0.393 | 1.571 |
| 10.00 | 0.073 | 0.147 | 0.231 | 0.420 | 1.768 |
| 12.00 | 0.076 | 0.147 | 0.227 | 0.404 | 1.985 |
| 14.00 | 0.075 | 0.145 | 0.227 | 0.381 | 2.002 |
| 16.00 | 0.078 | 0.149 | 0.227 | 0.390 | 2.171 |

U is the variance of an atom's position along one direction, for the atoms that kept to one site, with their mean position over each picosecond within 1 Å of it, and B = 8π²U is the thermal factor that diffraction would measure. Their errors are from the scatter among copies of one site, and from how far the run was off its temperature, and are doubled, since the copies don't move independently. The counts and the furthest move compare an atom's mean position in the last picosecond with that in the first, so they leave out vibration and fast turning. D is a sixth of the slope of the mean squared displacement, between a tenth and four tenths of the run. It is resolved if it's over three times its error, from resampling the atoms, and ten atoms went beyond 2 Å, or if it's over twice its error and five went beyond 6 Å. The element then diffuses if two went beyond 6 Å, and otherwise D is an upper limit. Short of that, it changes place if any atom went beyond 2 Å, and strays if over a quarter of its atoms didn't keep to one site. Otherwise it vibrates, off its site if half its atoms ended over 0.5 Å from any. The box counts as shifted if a fifth of every element went beyond 2 Å, or lay off its sites once relaxed (half, if that changed the energy by over 1.5 meV per atom). U and B are then upper limits, and only an element that went half as far again as any other gets a D. A run that lost its order gets no D, which would not be this crystal's.

| T (K) | Element | Atoms | Kept one site | Median from a site (Å) | U (Å²) | B (Å²) | Over 2 Å | Over 6 Å | Furthest (Å) | D (cm²/s) | Verdict |
| --- | --- | --- | --- | --- | --- | --- | --- | --- | --- | --- | --- |
| 300 | O | 336 | 320 | 0.05 | 0.0156 ± 0.0003 | 1.23 ± 0.03 | 0 | 0 | 1.2 | not resolved | vibrates |
| 300 | S | 84 | 84 | 0.04 | 0.0176 ± 0.0006 | 1.39 ± 0.05 | 0 | 0 | 0.5 | not resolved | vibrates |
| 300 | Ti | 24 | 24 | 0.03 | 0.0075 ± 0.0002 | 0.59 ± 0.02 | 0 | 0 | 0.1 | not resolved | vibrates |
| 300 | Sn | 36 | 36 | 0.04 | 0.0120 ± 0.0004 | 0.95 ± 0.03 | 0 | 0 | 0.2 | not resolved | vibrates |
| 525 | O | 336 | 314 | 0.07 | 0.0280 ± 0.0011 | 2.21 ± 0.08 | 5 | 0 | 2.4 | not resolved | changes place |
| 525 | S | 84 | 80 | 0.05 | 0.0238 ± 0.0011 | 1.88 ± 0.09 | 0 | 0 | 0.4 | not resolved | vibrates |
| 525 | Ti | 24 | 24 | 0.04 | 0.0143 ± 0.0006 | 1.13 ± 0.05 | 0 | 0 | 0.1 | not resolved | vibrates |
| 525 | Sn | 36 | 36 | 0.05 | 0.0237 ± 0.0010 | 1.87 ± 0.08 | 0 | 0 | 0.2 | not resolved | vibrates |
| 750 | O | 336 | 312 | 0.12 | 0.0429 ± 0.0003 | 3.39 ± 0.03 | 15 | 0 | 3.3 | not resolved | changes place |
| 750 | S | 84 | 78 | 0.09 | 0.0328 ± 0.0011 | 2.59 ± 0.09 | 0 | 0 | 1.9 | not resolved | vibrates |
| 750 | Ti | 24 | 24 | 0.07 | 0.0230 ± 0.0005 | 1.82 ± 0.04 | 0 | 0 | 0.2 | not resolved | vibrates |
| 750 | Sn | 36 | 36 | 0.10 | 0.0397 ± 0.0011 | 3.14 ± 0.09 | 0 | 0 | 0.3 | not resolved | vibrates |
| 1000 | O | 336 | 299 | 0.16 | 0.0668 ± 0.0017 | 5.27 ± 0.14 | 11 | 0 | 4.9 | not resolved | changes place |
| 1000 | S | 84 | 75 | 0.12 | 0.0452 ± 0.0019 | 3.57 ± 0.15 | 3 | 0 | 3.0 | not resolved | changes place |
| 1000 | Ti | 24 | 24 | 0.09 | 0.0376 ± 0.0015 | 2.97 ± 0.12 | 0 | 0 | 0.3 | not resolved | vibrates |
| 1000 | Sn | 36 | 33 | 0.12 | 0.0636 ± 0.0029 | 5.02 ± 0.23 | 0 | 0 | 0.5 | not resolved | vibrates |
| 1225 | O | 336 | 0 | 1.30 | none | none | 77 | 0 | 4.7 | not given | order lost |
| 1225 | S | 84 | 0 | 1.41 | none | none | 7 | 0 | 4.2 | not given | order lost |
| 1225 | Ti | 24 | 0 | 1.34 | none | none | 3 | 0 | 3.6 | not given | order lost |
| 1225 | Sn | 36 | 0 | 1.43 | none | none | 9 | 0 | 4.7 | not given | order lost |

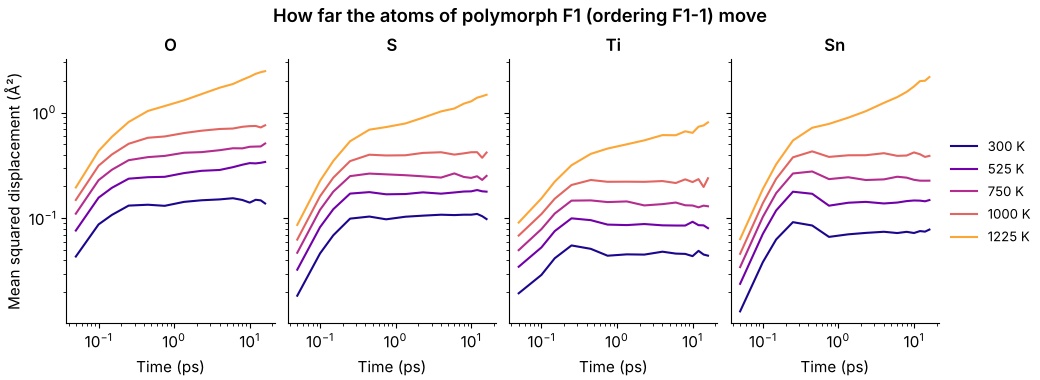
Each element's mean squared displacement against time in polymorph F1 (ordering F1-1), with no defects put in. A level line is bounded motion, such as vibration or a group's turning, and one that keeps rising is hopping, diffusion or the sliding of layers or chains, or, in a run that lost its order, flow.

#### Radial distributions

g(r) is the density of one element's atoms at a distance r from another's, over their mean density. It was gathered in the mean cell in steps of 0.05 Å, and is printed in steps of 0.1 Å from the first that isn't empty.

At 300 K:

| r (Å) | O–O | O–S | O–Ti | O–Sn | S–S | S–Ti | S–Sn | Ti–Ti | Ti–Sn | Sn–Sn |
| --- | --- | --- | --- | --- | --- | --- | --- | --- | --- | --- |
| 1.35 | 0 | 0.51 | 0 | 0 | 0 | 0 | 0 | 0 | 0 | 0 |
| 1.45 | 0 | 20.79 | 0 | 0 | 0 | 0 | 0 | 0 | 0 | 0 |
| 1.55 | 0 | 5.99 | 0.02 | 0 | 0 | 0 | 0 | 0 | 0 | 0 |
| 1.65 | 0 | 0.01 | 2.78 | 0 | 0 | 0 | 0 | 0 | 0 | 0 |
| 1.75 | 0 | 0 | 2.65 | 0 | 0 | 0 | 0 | 0 | 0 | 0 |
| 1.85 | 0 | 0 | 0.94 | 0 | 0 | 0 | 0 | 0 | 0 | 0 |
| 1.95 | 0 | 0 | 7.18 | 1.97 | 0 | 0 | 0 | 0 | 0 | 0 |
| 2.05 | 0 | 0 | 7.63 | 5.27 | 0 | 0 | 0 | 0 | 0 | 0 |
| 2.15 | 0 | 0 | 2.73 | 3.29 | 0 | 0 | 0 | 0 | 0 | 0 |
| 2.25 | 0.15 | 0 | 0.77 | 2.24 | 0 | 0 | 0 | 0 | 0 | 0 |
| 2.35 | 3.14 | 0 | 0.09 | 0.86 | 0 | 0 | 0 | 0 | 0 | 0 |
| 2.45 | 3.74 | 0 | 0.01 | 0.47 | 0 | 0 | 0 | 0 | 0 | 0 |
| 2.55 | 0.65 | 0.01 | 0 | 0.47 | 0 | 0 | 0 | 0 | 0 | 0 |
| 2.65 | 1.19 | 0.02 | 0 | 0.51 | 0 | 0 | 0 | 0 | 0 | 0 |
| 2.75 | 1.74 | 0.04 | 0 | 0.53 | 0 | 0 | 0 | 0 | 0 | 0 |
| 2.85 | 1.83 | 0.09 | 0 | 0.48 | 0 | 0 | 0 | 0 | 0 | 0 |
| 2.95 | 1.58 | 0.25 | 0 | 0.43 | 0 | 0.03 | 0 | 0 | 0 | 0 |
| 3.05 | 1.30 | 0.50 | 0.01 | 0.53 | 0 | 1.25 | 0.14 | 0 | 0 | 0 |
| 3.15 | 1.05 | 0.80 | 0.03 | 0.68 | 0 | 6.38 | 1.94 | 0 | 0 | 0 |
| 3.25 | 0.87 | 0.93 | 0.16 | 0.79 | 0 | 8.00 | 5.98 | 0 | 0 | 0 |
| 3.35 | 0.69 | 0.88 | 0.67 | 0.96 | 0 | 6.21 | 5.38 | 0 | 0.24 | 0 |
| 3.45 | 0.59 | 0.97 | 1.36 | 1.05 | 0.06 | 4.97 | 2.78 | 0 | 3.00 | 0 |
| 3.55 | 0.53 | 1.23 | 1.58 | 1.27 | 0.13 | 2.04 | 2.37 | 0 | 2.73 | 0 |
| 3.65 | 0.52 | 1.42 | 1.28 | 1.39 | 0.30 | 0.28 | 1.67 | 0 | 1.56 | 0 |
| 3.75 | 0.60 | 1.41 | 1.25 | 1.45 | 0.53 | 0.01 | 1.33 | 0 | 2.92 | 0 |
| 3.85 | 0.69 | 1.43 | 1.57 | 1.21 | 1.15 | 0 | 1.31 | 0 | 0.81 | 0 |
| 3.95 | 0.79 | 1.60 | 1.70 | 0.94 | 2.34 | 0 | 1.50 | 0 | 0.10 | 0 |
| 4.05 | 0.86 | 1.62 | 1.57 | 0.94 | 2.61 | 0 | 1.72 | 0 | 0.01 | 0 |
| 4.15 | 0.85 | 1.59 | 1.78 | 1.03 | 2.13 | 0 | 1.37 | 0 | 0.08 | 0 |
| 4.25 | 0.85 | 1.35 | 2.24 | 1.31 | 1.45 | 0.01 | 1.07 | 0 | 0.29 | 0 |
| 4.35 | 0.94 | 1.04 | 2.38 | 1.46 | 1.16 | 0.07 | 0.89 | 0 | 0.97 | 0 |
| 4.45 | 1.03 | 0.88 | 1.69 | 1.51 | 1.10 | 0.29 | 0.80 | 0 | 1.27 | 0.02 |
| 4.55 | 1.08 | 0.78 | 1.07 | 1.39 | 1.06 | 0.66 | 0.82 | 0 | 2.37 | 0.06 |
| 4.65 | 1.16 | 0.74 | 0.78 | 1.19 | 0.70 | 0.88 | 0.85 | 0.31 | 1.75 | 0.27 |
| 4.75 | 1.28 | 0.74 | 0.69 | 1.07 | 0.64 | 0.72 | 0.76 | 2.06 | 0.75 | 0.85 |
| 4.85 | 1.40 | 0.78 | 0.58 | 1.04 | 1.63 | 0.63 | 0.56 | 6.98 | 0.88 | 2.64 |
| 4.95 | 1.54 | 0.85 | 0.47 | 0.97 | 2.60 | 1.10 | 0.44 | 10.90 | 2.35 | 3.86 |
| 5.05 | 1.49 | 1.08 | 0.49 | 0.74 | 2.42 | 1.41 | 0.59 | 5.63 | 3.05 | 2.80 |
| 5.15 | 1.32 | 1.28 | 0.52 | 0.56 | 1.60 | 0.87 | 0.99 | 1.29 | 2.35 | 1.13 |
| 5.25 | 1.11 | 1.23 | 0.52 | 0.46 | 1.43 | 0.62 | 0.93 | 0.20 | 2.02 | 0.35 |
| 5.35 | 0.95 | 0.98 | 0.55 | 0.50 | 1.41 | 0.73 | 0.48 | 0 | 1.75 | 0.06 |
| 5.45 | 0.87 | 0.88 | 0.55 | 0.61 | 1.36 | 0.85 | 0.26 | 0.10 | 0.90 | 0.07 |
| 5.55 | 0.85 | 0.96 | 0.62 | 0.72 | 1.29 | 0.64 | 0.32 | 0.77 | 0.34 | 0.28 |
| 5.65 | 0.83 | 1.01 | 0.63 | 0.79 | 0.95 | 0.46 | 0.46 | 2.31 | 0.11 | 0.61 |
| 5.75 | 0.81 | 1.03 | 0.64 | 0.95 | 0.61 | 0.45 | 0.64 | 2.46 | 0.03 | 1.14 |
| 5.85 | 0.81 | 1.04 | 0.76 | 1.08 | 0.47 | 0.50 | 0.88 | 0.98 | 0.20 | 1.73 |
| 5.95 | 0.83 | 1.04 | 0.93 | 1.11 | 0.39 | 0.57 | 1.30 | 0.18 | 0.71 | 2.27 |

At 525 K:

| r (Å) | O–O | O–S | O–Ti | O–Sn | S–S | S–Ti | S–Sn | Ti–Ti | Ti–Sn | Sn–Sn |
| --- | --- | --- | --- | --- | --- | --- | --- | --- | --- | --- |
| 1.35 | 0 | 1.11 | 0 | 0 | 0 | 0 | 0 | 0 | 0 | 0 |
| 1.45 | 0 | 19.26 | 0 | 0 | 0 | 0 | 0 | 0 | 0 | 0 |
| 1.55 | 0 | 6.95 | 0.09 | 0 | 0 | 0 | 0 | 0 | 0 | 0 |
| 1.65 | 0 | 0.14 | 2.74 | 0 | 0 | 0 | 0 | 0 | 0 | 0 |
| 1.75 | 0 | 0 | 2.55 | 0 | 0 | 0 | 0 | 0 | 0 | 0 |
| 1.85 | 0 | 0 | 1.77 | 0.09 | 0 | 0 | 0 | 0 | 0 | 0 |
| 1.95 | 0 | 0 | 6.55 | 2.15 | 0 | 0 | 0 | 0 | 0 | 0 |
| 2.05 | 0 | 0 | 6.46 | 4.70 | 0 | 0 | 0 | 0 | 0 | 0 |
| 2.15 | 0 | 0 | 3.22 | 3.43 | 0 | 0 | 0 | 0 | 0 | 0 |
| 2.25 | 0.36 | 0 | 1.08 | 2.07 | 0 | 0 | 0 | 0 | 0 | 0 |
| 2.35 | 2.99 | 0 | 0.30 | 1.09 | 0 | 0 | 0 | 0 | 0 | 0 |
| 2.45 | 3.50 | 0 | 0.08 | 0.64 | 0 | 0 | 0 | 0 | 0 | 0 |
| 2.55 | 1.14 | 0.01 | 0.01 | 0.50 | 0 | 0 | 0 | 0 | 0 | 0 |
| 2.65 | 1.20 | 0.02 | 0 | 0.46 | 0 | 0 | 0 | 0 | 0 | 0 |
| 2.75 | 1.63 | 0.06 | 0 | 0.49 | 0 | 0 | 0 | 0 | 0 | 0 |
| 2.85 | 1.67 | 0.13 | 0 | 0.49 | 0 | 0 | 0 | 0 | 0 | 0 |
| 2.95 | 1.49 | 0.27 | 0 | 0.48 | 0 | 0.08 | 0.02 | 0 | 0 | 0 |
| 3.05 | 1.26 | 0.51 | 0.03 | 0.57 | 0 | 1.47 | 0.28 | 0 | 0 | 0 |
| 3.15 | 1.03 | 0.73 | 0.07 | 0.65 | 0 | 5.71 | 1.99 | 0 | 0 | 0 |
| 3.25 | 0.87 | 0.90 | 0.31 | 0.78 | 0.01 | 7.75 | 4.97 | 0 | 0.01 | 0 |
| 3.35 | 0.73 | 0.98 | 0.65 | 0.85 | 0.04 | 6.41 | 5.64 | 0 | 0.41 | 0 |
| 3.45 | 0.63 | 0.99 | 1.19 | 1.06 | 0.07 | 4.53 | 3.28 | 0 | 2.54 | 0 |
| 3.55 | 0.57 | 1.22 | 1.36 | 1.23 | 0.17 | 2.38 | 2.26 | 0 | 2.96 | 0 |
| 3.65 | 0.55 | 1.33 | 1.31 | 1.31 | 0.32 | 0.71 | 1.76 | 0 | 1.73 | 0 |
| 3.75 | 0.61 | 1.41 | 1.34 | 1.32 | 0.59 | 0.15 | 1.46 | 0 | 2.29 | 0 |
| 3.85 | 0.70 | 1.45 | 1.47 | 1.23 | 1.35 | 0.03 | 1.36 | 0 | 1.12 | 0 |
| 3.95 | 0.79 | 1.53 | 1.67 | 1.11 | 2.13 | 0 | 1.52 | 0 | 0.31 | 0 |
| 4.05 | 0.85 | 1.58 | 1.71 | 1.01 | 2.21 | 0 | 1.49 | 0 | 0.14 | 0 |
| 4.15 | 0.85 | 1.49 | 1.90 | 1.07 | 2.09 | 0.01 | 1.33 | 0 | 0.20 | 0 |
| 4.25 | 0.88 | 1.32 | 2.22 | 1.25 | 1.63 | 0.04 | 1.15 | 0 | 0.38 | 0 |
| 4.35 | 0.94 | 1.10 | 2.19 | 1.49 | 1.17 | 0.17 | 0.98 | 0 | 0.65 | 0.01 |
| 4.45 | 1.02 | 0.93 | 1.65 | 1.48 | 1.06 | 0.34 | 0.82 | 0 | 1.17 | 0.05 |
| 4.55 | 1.11 | 0.82 | 1.13 | 1.44 | 0.94 | 0.55 | 0.81 | 0.07 | 1.78 | 0.19 |
| 4.65 | 1.17 | 0.78 | 0.88 | 1.20 | 0.90 | 0.68 | 0.76 | 0.52 | 1.89 | 0.56 |
| 4.75 | 1.24 | 0.75 | 0.69 | 1.04 | 0.96 | 0.71 | 0.68 | 2.18 | 1.33 | 1.12 |
| 4.85 | 1.35 | 0.79 | 0.59 | 0.98 | 1.53 | 0.79 | 0.62 | 5.70 | 1.27 | 2.01 |
| 4.95 | 1.43 | 0.83 | 0.52 | 0.90 | 2.12 | 0.98 | 0.54 | 8.06 | 1.96 | 2.57 |
| 5.05 | 1.43 | 1.03 | 0.49 | 0.79 | 2.13 | 1.22 | 0.69 | 6.92 | 2.62 | 2.47 |
| 5.15 | 1.33 | 1.19 | 0.52 | 0.62 | 1.87 | 0.97 | 0.85 | 3.17 | 2.53 | 1.58 |
| 5.25 | 1.17 | 1.22 | 0.57 | 0.57 | 1.59 | 0.79 | 0.80 | 0.65 | 2.09 | 0.87 |
| 5.35 | 1.00 | 1.09 | 0.55 | 0.57 | 1.33 | 0.72 | 0.63 | 0.09 | 1.66 | 0.45 |
| 5.45 | 0.91 | 0.97 | 0.57 | 0.62 | 1.42 | 0.73 | 0.39 | 0.29 | 0.91 | 0.38 |
| 5.55 | 0.86 | 0.96 | 0.59 | 0.69 | 1.25 | 0.60 | 0.34 | 0.78 | 0.49 | 0.35 |
| 5.65 | 0.83 | 0.99 | 0.63 | 0.80 | 1.00 | 0.58 | 0.47 | 1.59 | 0.22 | 0.61 |
| 5.75 | 0.81 | 1.02 | 0.68 | 0.93 | 0.68 | 0.48 | 0.67 | 1.95 | 0.12 | 1.04 |
| 5.85 | 0.82 | 1.02 | 0.77 | 1.00 | 0.55 | 0.51 | 0.80 | 1.40 | 0.27 | 1.63 |
| 5.95 | 0.84 | 1.04 | 0.88 | 1.05 | 0.42 | 0.50 | 1.15 | 0.61 | 0.61 | 2.20 |

At 750 K:

| r (Å) | O–O | O–S | O–Ti | O–Sn | S–S | S–Ti | S–Sn | Ti–Ti | Ti–Sn | Sn–Sn |
| --- | --- | --- | --- | --- | --- | --- | --- | --- | --- | --- |
| 1.35 | 0 | 1.43 | 0 | 0 | 0 | 0 | 0 | 0 | 0 | 0 |
| 1.45 | 0 | 18.36 | 0 | 0 | 0 | 0 | 0 | 0 | 0 | 0 |
| 1.55 | 0 | 7.71 | 0.19 | 0 | 0 | 0 | 0 | 0 | 0 | 0 |
| 1.65 | 0 | 0.30 | 2.64 | 0 | 0 | 0 | 0 | 0 | 0 | 0 |
| 1.75 | 0 | 0 | 2.54 | 0 | 0 | 0 | 0 | 0 | 0 | 0 |
| 1.85 | 0 | 0 | 2.26 | 0.18 | 0 | 0 | 0 | 0 | 0 | 0 |
| 1.95 | 0 | 0 | 5.94 | 2.36 | 0 | 0 | 0 | 0 | 0 | 0 |
| 2.05 | 0 | 0 | 6.20 | 4.33 | 0 | 0 | 0 | 0 | 0 | 0 |
| 2.15 | 0.01 | 0 | 3.21 | 3.40 | 0 | 0 | 0 | 0 | 0 | 0 |
| 2.25 | 0.52 | 0 | 1.44 | 1.98 | 0 | 0 | 0 | 0 | 0 | 0 |
| 2.35 | 2.86 | 0 | 0.46 | 1.18 | 0 | 0 | 0 | 0 | 0 | 0 |
| 2.45 | 3.34 | 0 | 0.16 | 0.69 | 0 | 0 | 0 | 0 | 0 | 0 |
| 2.55 | 1.51 | 0.02 | 0.04 | 0.50 | 0 | 0 | 0 | 0 | 0 | 0 |
| 2.65 | 1.23 | 0.04 | 0.02 | 0.46 | 0 | 0 | 0 | 0 | 0 | 0 |
| 2.75 | 1.51 | 0.07 | 0 | 0.48 | 0 | 0 | 0 | 0 | 0 | 0 |
| 2.85 | 1.55 | 0.14 | 0.01 | 0.51 | 0 | 0.01 | 0.01 | 0 | 0 | 0 |
| 2.95 | 1.40 | 0.28 | 0.01 | 0.56 | 0 | 0.16 | 0.08 | 0 | 0 | 0 |
| 3.05 | 1.19 | 0.44 | 0.04 | 0.58 | 0 | 1.66 | 0.45 | 0 | 0 | 0 |
| 3.15 | 1.04 | 0.67 | 0.11 | 0.69 | 0 | 5.21 | 2.17 | 0 | 0 | 0 |
| 3.25 | 0.87 | 0.82 | 0.34 | 0.73 | 0.01 | 7.52 | 4.54 | 0 | 0.06 | 0 |
| 3.35 | 0.77 | 0.95 | 0.72 | 0.95 | 0.06 | 6.25 | 5.20 | 0 | 0.57 | 0 |
| 3.45 | 0.66 | 1.07 | 1.05 | 1.04 | 0.10 | 4.64 | 3.66 | 0 | 2.29 | 0 |
| 3.55 | 0.60 | 1.18 | 1.28 | 1.15 | 0.20 | 2.64 | 2.35 | 0 | 2.99 | 0 |
| 3.65 | 0.62 | 1.31 | 1.34 | 1.27 | 0.36 | 1.01 | 1.70 | 0 | 2.12 | 0 |
| 3.75 | 0.64 | 1.42 | 1.39 | 1.27 | 0.65 | 0.31 | 1.47 | 0 | 1.75 | 0 |
| 3.85 | 0.73 | 1.48 | 1.44 | 1.19 | 1.23 | 0.07 | 1.27 | 0 | 1.22 | 0 |
| 3.95 | 0.78 | 1.50 | 1.62 | 1.06 | 1.73 | 0.02 | 1.33 | 0 | 0.56 | 0 |
| 4.05 | 0.85 | 1.51 | 1.70 | 1.04 | 1.93 | 0 | 1.37 | 0 | 0.23 | 0 |
| 4.15 | 0.85 | 1.43 | 1.98 | 1.12 | 1.99 | 0.02 | 1.35 | 0 | 0.28 | 0 |
| 4.25 | 0.87 | 1.32 | 2.15 | 1.31 | 1.73 | 0.07 | 1.16 | 0 | 0.48 | 0.02 |
| 4.35 | 0.93 | 1.14 | 2.13 | 1.49 | 1.34 | 0.19 | 0.96 | 0 | 0.59 | 0.08 |
| 4.45 | 1.00 | 0.96 | 1.69 | 1.49 | 1.15 | 0.35 | 0.88 | 0.08 | 1.03 | 0.17 |
| 4.55 | 1.10 | 0.86 | 1.21 | 1.35 | 1.08 | 0.56 | 0.83 | 0.33 | 1.51 | 0.33 |
| 4.65 | 1.16 | 0.83 | 0.86 | 1.20 | 1.04 | 0.61 | 0.76 | 0.79 | 1.67 | 0.56 |
| 4.75 | 1.25 | 0.80 | 0.73 | 1.04 | 1.15 | 0.72 | 0.73 | 2.30 | 1.45 | 1.15 |
| 4.85 | 1.32 | 0.81 | 0.60 | 0.96 | 1.58 | 0.77 | 0.66 | 4.75 | 1.53 | 1.84 |
| 4.95 | 1.39 | 0.87 | 0.55 | 0.88 | 1.83 | 0.93 | 0.66 | 6.97 | 1.77 | 2.16 |
| 5.05 | 1.40 | 1.03 | 0.53 | 0.80 | 2.00 | 1.10 | 0.74 | 7.29 | 2.25 | 2.22 |
| 5.15 | 1.31 | 1.14 | 0.53 | 0.71 | 1.86 | 1.02 | 0.82 | 3.31 | 2.13 | 1.55 |
| 5.25 | 1.17 | 1.18 | 0.58 | 0.66 | 1.48 | 0.91 | 0.82 | 1.37 | 1.96 | 1.09 |
| 5.35 | 1.04 | 1.10 | 0.58 | 0.61 | 1.43 | 0.73 | 0.70 | 0.53 | 1.60 | 0.63 |
| 5.45 | 0.95 | 1.00 | 0.60 | 0.66 | 1.39 | 0.62 | 0.55 | 0.34 | 1.20 | 0.41 |
| 5.55 | 0.88 | 0.99 | 0.60 | 0.74 | 1.25 | 0.61 | 0.46 | 0.80 | 0.78 | 0.46 |
| 5.65 | 0.85 | 0.97 | 0.60 | 0.79 | 1.01 | 0.48 | 0.57 | 1.44 | 0.54 | 0.73 |
| 5.75 | 0.82 | 1.01 | 0.67 | 0.88 | 0.78 | 0.48 | 0.67 | 1.59 | 0.42 | 1.02 |
| 5.85 | 0.83 | 1.00 | 0.74 | 1.00 | 0.58 | 0.44 | 0.82 | 1.28 | 0.50 | 1.41 |
| 5.95 | 0.84 | 1.02 | 0.85 | 1.04 | 0.57 | 0.57 | 0.97 | 0.89 | 0.74 | 2.01 |

At 1000 K:

| r (Å) | O–O | O–S | O–Ti | O–Sn | S–S | S–Ti | S–Sn | Ti–Ti | Ti–Sn | Sn–Sn |
| --- | --- | --- | --- | --- | --- | --- | --- | --- | --- | --- |
| 1.35 | 0 | 1.76 | 0 | 0 | 0 | 0 | 0 | 0 | 0 | 0 |
| 1.45 | 0 | 17.66 | 0 | 0 | 0 | 0 | 0 | 0 | 0 | 0 |
| 1.55 | 0 | 8.10 | 0.24 | 0 | 0 | 0 | 0 | 0 | 0 | 0 |
| 1.65 | 0 | 0.60 | 2.63 | 0 | 0 | 0 | 0 | 0 | 0 | 0 |
| 1.75 | 0 | 0.01 | 2.65 | 0 | 0 | 0 | 0 | 0 | 0 | 0 |
| 1.85 | 0 | 0 | 2.71 | 0.33 | 0 | 0 | 0 | 0 | 0 | 0 |
| 1.95 | 0 | 0 | 5.57 | 2.28 | 0 | 0 | 0 | 0 | 0 | 0 |
| 2.05 | 0 | 0 | 5.28 | 4.12 | 0 | 0 | 0 | 0 | 0 | 0 |
| 2.15 | 0.05 | 0 | 3.24 | 3.36 | 0 | 0 | 0 | 0 | 0 | 0 |
| 2.25 | 0.68 | 0 | 1.66 | 2.08 | 0 | 0 | 0 | 0 | 0 | 0 |
| 2.35 | 2.71 | 0 | 0.73 | 1.17 | 0 | 0 | 0 | 0 | 0 | 0 |
| 2.45 | 3.28 | 0.01 | 0.27 | 0.70 | 0 | 0 | 0 | 0 | 0 | 0 |
| 2.55 | 1.74 | 0.02 | 0.13 | 0.57 | 0 | 0 | 0 | 0 | 0 | 0 |
| 2.65 | 1.28 | 0.03 | 0.06 | 0.51 | 0 | 0 | 0.01 | 0 | 0 | 0 |
| 2.75 | 1.43 | 0.09 | 0.03 | 0.50 | 0 | 0 | 0.01 | 0 | 0 | 0 |
| 2.85 | 1.45 | 0.16 | 0.01 | 0.51 | 0 | 0.02 | 0.04 | 0 | 0 | 0 |
| 2.95 | 1.31 | 0.27 | 0.03 | 0.53 | 0 | 0.31 | 0.17 | 0 | 0 | 0 |
| 3.05 | 1.19 | 0.44 | 0.07 | 0.57 | 0.01 | 1.72 | 0.71 | 0 | 0 | 0 |
| 3.15 | 1.00 | 0.66 | 0.18 | 0.66 | 0.01 | 4.83 | 2.17 | 0 | 0.01 | 0 |
| 3.25 | 0.85 | 0.81 | 0.39 | 0.78 | 0.04 | 7.03 | 4.20 | 0 | 0.09 | 0 |
| 3.35 | 0.76 | 0.98 | 0.65 | 0.88 | 0.05 | 6.23 | 5.04 | 0 | 0.68 | 0 |
| 3.45 | 0.69 | 1.07 | 1.02 | 1.01 | 0.17 | 4.55 | 3.82 | 0 | 2.37 | 0 |
| 3.55 | 0.64 | 1.18 | 1.17 | 1.16 | 0.21 | 2.86 | 2.50 | 0 | 2.71 | 0 |
| 3.65 | 0.64 | 1.27 | 1.28 | 1.17 | 0.37 | 1.32 | 1.65 | 0 | 1.85 | 0 |
| 3.75 | 0.69 | 1.38 | 1.32 | 1.24 | 0.63 | 0.46 | 1.40 | 0 | 1.81 | 0 |
| 3.85 | 0.72 | 1.45 | 1.47 | 1.17 | 1.29 | 0.18 | 1.30 | 0 | 1.31 | 0.02 |
| 3.95 | 0.80 | 1.46 | 1.64 | 1.15 | 1.69 | 0.08 | 1.25 | 0 | 0.55 | 0 |
| 4.05 | 0.84 | 1.46 | 1.78 | 1.07 | 1.75 | 0.05 | 1.20 | 0 | 0.41 | 0.02 |
| 4.15 | 0.86 | 1.40 | 2.05 | 1.22 | 1.84 | 0.06 | 1.14 | 0 | 0.30 | 0.04 |
| 4.25 | 0.89 | 1.31 | 2.06 | 1.39 | 1.56 | 0.09 | 1.14 | 0 | 0.47 | 0.07 |
| 4.35 | 0.95 | 1.13 | 2.00 | 1.48 | 1.38 | 0.23 | 1.02 | 0.02 | 0.73 | 0.14 |
| 4.45 | 1.01 | 1.01 | 1.67 | 1.47 | 1.24 | 0.30 | 0.95 | 0.12 | 0.97 | 0.15 |
| 4.55 | 1.08 | 0.89 | 1.26 | 1.30 | 1.12 | 0.55 | 0.83 | 0.35 | 1.32 | 0.43 |
| 4.65 | 1.16 | 0.85 | 0.98 | 1.14 | 1.06 | 0.64 | 0.82 | 0.77 | 1.64 | 0.67 |
| 4.75 | 1.23 | 0.82 | 0.76 | 1.02 | 1.25 | 0.69 | 0.74 | 2.03 | 1.60 | 1.00 |
| 4.85 | 1.31 | 0.83 | 0.63 | 0.95 | 1.47 | 0.80 | 0.65 | 3.54 | 1.60 | 1.62 |
| 4.95 | 1.32 | 0.87 | 0.55 | 0.87 | 1.69 | 0.94 | 0.75 | 5.87 | 1.74 | 1.88 |
| 5.05 | 1.35 | 0.98 | 0.56 | 0.80 | 1.87 | 1.01 | 0.77 | 6.30 | 2.01 | 1.86 |
| 5.15 | 1.28 | 1.11 | 0.55 | 0.76 | 1.86 | 0.99 | 0.82 | 4.50 | 2.16 | 1.63 |
| 5.25 | 1.19 | 1.20 | 0.61 | 0.71 | 1.60 | 0.86 | 0.81 | 2.40 | 1.91 | 1.12 |
| 5.35 | 1.07 | 1.15 | 0.62 | 0.70 | 1.54 | 0.70 | 0.78 | 1.23 | 1.42 | 0.87 |
| 5.45 | 0.98 | 1.04 | 0.59 | 0.71 | 1.40 | 0.61 | 0.62 | 0.85 | 1.15 | 0.61 |
| 5.55 | 0.91 | 1.00 | 0.60 | 0.74 | 1.25 | 0.56 | 0.56 | 0.86 | 0.92 | 0.59 |
| 5.65 | 0.86 | 1.00 | 0.61 | 0.79 | 1.04 | 0.53 | 0.59 | 1.28 | 0.70 | 0.79 |
| 5.75 | 0.84 | 1.01 | 0.68 | 0.87 | 0.85 | 0.55 | 0.69 | 1.54 | 0.55 | 1.14 |
| 5.85 | 0.84 | 0.99 | 0.74 | 0.94 | 0.63 | 0.47 | 0.80 | 1.04 | 0.67 | 1.49 |
| 5.95 | 0.86 | 0.98 | 0.81 | 1.01 | 0.58 | 0.50 | 0.93 | 0.93 | 0.80 | 1.85 |

At 1225 K:

| r (Å) | O–O | O–S | O–Ti | O–Sn | S–S | S–Ti | S–Sn | Ti–Ti | Ti–Sn | Sn–Sn |
| --- | --- | --- | --- | --- | --- | --- | --- | --- | --- | --- |
| 1.35 | 0 | 2.40 | 0 | 0 | 0 | 0 | 0 | 0 | 0 | 0 |
| 1.45 | 0 | 17.09 | 0.01 | 0 | 0 | 0 | 0 | 0 | 0 | 0 |
| 1.55 | 0 | 8.81 | 0.46 | 0 | 0 | 0 | 0 | 0 | 0 | 0 |
| 1.65 | 0 | 0.89 | 2.71 | 0 | 0 | 0 | 0 | 0 | 0 | 0 |
| 1.75 | 0 | 0.04 | 2.71 | 0.01 | 0 | 0 | 0 | 0 | 0 | 0 |
| 1.85 | 0 | 0 | 3.42 | 0.48 | 0 | 0 | 0 | 0 | 0 | 0 |
| 1.95 | 0 | 0 | 5.52 | 2.35 | 0 | 0 | 0 | 0 | 0 | 0 |
| 2.05 | 0.01 | 0 | 5.23 | 3.55 | 0 | 0 | 0 | 0 | 0 | 0 |
| 2.15 | 0.10 | 0 | 2.85 | 2.81 | 0 | 0 | 0 | 0 | 0 | 0 |
| 2.25 | 0.90 | 0 | 1.57 | 2.13 | 0 | 0 | 0 | 0 | 0 | 0 |
| 2.35 | 2.77 | 0 | 0.79 | 1.39 | 0 | 0 | 0 | 0 | 0 | 0 |
| 2.45 | 3.20 | 0.01 | 0.32 | 1.14 | 0 | 0 | 0 | 0 | 0 | 0 |
| 2.55 | 2.03 | 0.02 | 0.21 | 0.88 | 0 | 0.03 | 0.01 | 0 | 0 | 0 |
| 2.65 | 1.35 | 0.04 | 0.11 | 0.75 | 0 | 0.05 | 0.05 | 0 | 0 | 0 |
| 2.75 | 1.32 | 0.09 | 0.07 | 0.63 | 0 | 0.08 | 0.13 | 0 | 0 | 0 |
| 2.85 | 1.34 | 0.15 | 0.07 | 0.61 | 0 | 0.16 | 0.32 | 0 | 0 | 0 |
| 2.95 | 1.18 | 0.25 | 0.12 | 0.63 | 0 | 0.69 | 0.61 | 0 | 0.02 | 0 |
| 3.05 | 1.07 | 0.46 | 0.18 | 0.59 | 0.01 | 2.20 | 1.30 | 0.04 | 0 | 0 |
| 3.15 | 0.93 | 0.59 | 0.33 | 0.66 | 0.02 | 4.61 | 2.50 | 0 | 0.07 | 0 |
| 3.25 | 0.80 | 0.78 | 0.50 | 0.71 | 0.02 | 7.13 | 3.97 | 0.11 | 0.26 | 0 |
| 3.35 | 0.75 | 0.91 | 0.73 | 0.79 | 0.07 | 6.55 | 4.16 | 0.14 | 1.16 | 0 |
| 3.45 | 0.69 | 1.03 | 1.05 | 0.91 | 0.10 | 4.34 | 3.63 | 0.10 | 2.11 | 0.01 |
| 3.55 | 0.67 | 1.17 | 1.13 | 0.96 | 0.22 | 2.57 | 2.49 | 0.13 | 2.53 | 0.06 |
| 3.65 | 0.66 | 1.22 | 1.33 | 1.12 | 0.34 | 0.99 | 1.81 | 0.03 | 1.88 | 0.04 |
| 3.75 | 0.73 | 1.35 | 1.40 | 1.14 | 0.58 | 0.57 | 1.45 | 0 | 1.35 | 0.09 |
| 3.85 | 0.80 | 1.41 | 1.46 | 1.11 | 0.91 | 0.28 | 1.28 | 0.08 | 1.20 | 0.10 |
| 3.95 | 0.85 | 1.47 | 1.61 | 1.16 | 1.03 | 0.17 | 1.10 | 0 | 0.94 | 0.19 |
| 4.05 | 0.86 | 1.48 | 1.78 | 1.17 | 1.34 | 0.13 | 0.97 | 0 | 0.74 | 0.16 |
| 4.15 | 0.88 | 1.36 | 2.02 | 1.37 | 1.38 | 0.18 | 0.81 | 0.05 | 0.61 | 0.31 |
| 4.25 | 0.94 | 1.27 | 1.95 | 1.43 | 1.54 | 0.26 | 0.81 | 0 | 0.70 | 0.46 |
| 4.35 | 0.97 | 1.14 | 1.82 | 1.46 | 1.67 | 0.34 | 0.78 | 0.11 | 1.08 | 0.62 |
| 4.45 | 1.04 | 1.02 | 1.52 | 1.40 | 1.73 | 0.34 | 0.73 | 0.26 | 1.35 | 0.66 |
| 4.55 | 1.12 | 0.92 | 1.14 | 1.29 | 1.75 | 0.47 | 0.73 | 0.54 | 1.69 | 0.70 |
| 4.65 | 1.15 | 0.87 | 0.93 | 1.16 | 1.69 | 0.52 | 0.65 | 0.76 | 1.65 | 0.98 |
| 4.75 | 1.23 | 0.82 | 0.75 | 1.06 | 1.70 | 0.64 | 0.65 | 1.60 | 1.90 | 1.22 |
| 4.85 | 1.26 | 0.84 | 0.68 | 0.94 | 1.82 | 0.68 | 0.72 | 2.25 | 1.69 | 1.23 |
| 4.95 | 1.27 | 0.91 | 0.59 | 0.87 | 1.72 | 0.74 | 0.80 | 3.14 | 1.69 | 1.39 |
| 5.05 | 1.26 | 1.01 | 0.60 | 0.80 | 1.77 | 0.85 | 0.87 | 3.88 | 1.64 | 1.66 |
| 5.15 | 1.21 | 1.13 | 0.64 | 0.80 | 1.72 | 0.78 | 0.88 | 3.50 | 1.70 | 1.63 |
| 5.25 | 1.15 | 1.20 | 0.68 | 0.79 | 1.47 | 0.69 | 0.92 | 2.83 | 1.59 | 1.27 |
| 5.35 | 1.06 | 1.18 | 0.66 | 0.75 | 1.41 | 0.65 | 0.93 | 2.40 | 1.43 | 1.09 |
| 5.45 | 0.98 | 1.14 | 0.69 | 0.77 | 1.29 | 0.57 | 0.82 | 1.75 | 1.46 | 0.84 |
| 5.55 | 0.93 | 1.11 | 0.69 | 0.75 | 1.06 | 0.59 | 0.92 | 1.55 | 1.34 | 0.73 |
| 5.65 | 0.89 | 1.06 | 0.69 | 0.79 | 0.88 | 0.64 | 0.86 | 1.59 | 1.29 | 0.63 |
| 5.75 | 0.86 | 1.02 | 0.69 | 0.80 | 0.68 | 0.61 | 0.79 | 1.69 | 1.22 | 0.69 |
| 5.85 | 0.88 | 1.01 | 0.79 | 0.85 | 0.65 | 0.57 | 0.79 | 1.33 | 1.28 | 0.79 |
| 5.95 | 0.89 | 1.01 | 0.85 | 0.92 | 0.54 | 0.63 | 0.74 | 1.08 | 1.45 | 0.78 |

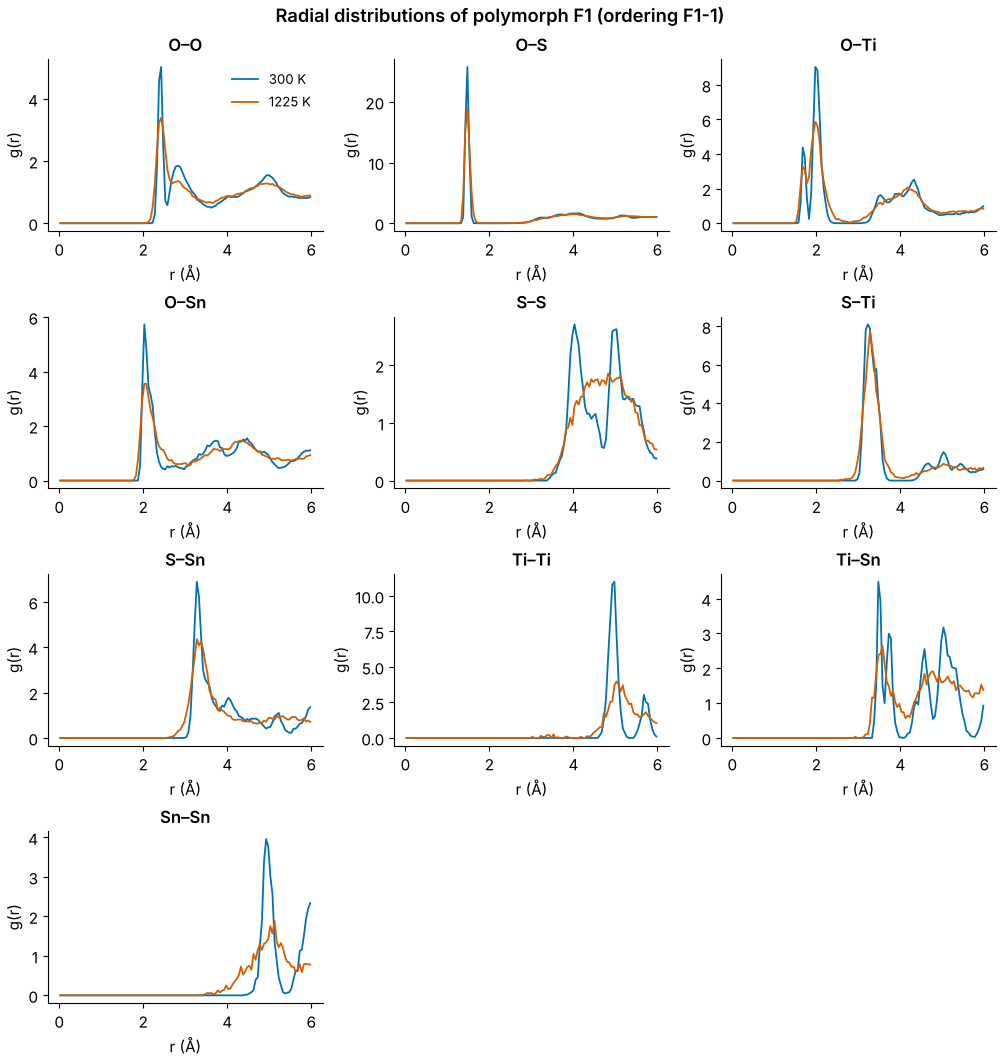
The radial distribution of each pair of elements in polymorph F1 (ordering F1-1), at 300 and 1225 K.

The number of neighbours is the integral of 4πr²ρ g(r) out to the minimum after the first peak, on the finer steps. A peak under 0.8 doesn't count, and a pair is left out unless g(r), smoothed, then falls to under 1 and under 0.6 of the peak within the range gathered.

| T (K) | Pair | Peak (Å) | Height | Minimum (Å) | Of the second round the first | Of the first round the second |
| --- | --- | --- | --- | --- | --- | --- |
| 300 | O–O | 2.43 | 5.0 | 2.60 | 2.81 | 2.81 |
| 750 | O–O | 2.43 | 3.8 | 3.60 | 9.07 | 9.07 |
| 1000 | O–O | 2.43 | 3.6 | 3.65 | 9.18 | 9.18 |
| 1225 | O–O | 2.43 | 3.4 | 3.60 | 8.48 | 8.48 |
| 300 | O–S | 1.48 | 25.8 | 1.80 | 0.93 | 3.71 |
| 525 | O–S | 1.48 | 23.1 | 1.85 | 0.93 | 3.71 |
| 750 | O–S | 1.48 | 21.6 | 1.90 | 0.93 | 3.71 |
| 1000 | O–S | 1.48 | 19.9 | 1.90 | 0.93 | 3.71 |
| 1225 | O–S | 1.48 | 19.0 | 2.05 | 0.93 | 3.71 |
| 300 | O–Ti | 1.98 | 9.0 | 2.65 | 0.43 | 6.00 |
| 525 | O–Ti | 1.98 | 7.6 | 2.75 | 0.43 | 6.00 |
| 750 | O–Ti | 2.02 | 6.9 | 2.85 | 0.43 | 6.00 |
| 1000 | O–Ti | 1.98 | 6.1 | 2.90 | 0.43 | 5.99 |
| 1225 | O–Ti | 1.98 | 5.9 | 2.80 | 0.42 | 5.89 |
| 300 | O–Sn | 2.02 | 5.7 | 2.95 | 0.54 | 5.04 |
| 525 | O–Sn | 2.02 | 4.9 | 2.75 | 0.49 | 4.54 |
| 750 | O–Sn | 2.08 | 4.4 | 2.70 | 0.46 | 4.33 |
| 1000 | O–Sn | 2.08 | 4.2 | 2.75 | 0.47 | 4.41 |
| 1225 | O–Sn | 2.02 | 3.6 | 3.05 | 0.58 | 5.38 |
| 300 | S–S | 4.03 | 2.7 | 4.70 | 3.99 | 3.99 |
| 525 | S–S | 3.98 | 2.4 | 4.65 | 3.79 | 3.79 |
| 300 | S–Ti | 3.23 | 8.1 | 3.90 | 1.43 | 5.00 |
| 525 | S–Ti | 3.23 | 7.9 | 4.05 | 1.43 | 5.00 |
| 750 | S–Ti | 3.28 | 7.7 | 4.10 | 1.43 | 5.00 |
| 1000 | S–Ti | 3.28 | 7.3 | 4.10 | 1.42 | 4.99 |
| 1225 | S–Ti | 3.28 | 7.7 | 4.05 | 1.40 | 4.88 |
| 300 | S–Sn | 3.28 | 6.9 | 5.50 | 3.77 | 8.79 |
| 525 | S–Sn | 3.33 | 6.0 | 5.55 | 3.80 | 8.88 |
| 750 | S–Sn | 3.33 | 5.3 | 5.55 | 3.81 | 8.89 |
| 1000 | S–Sn | 3.33 | 5.2 | 5.60 | 3.84 | 8.97 |
| 1225 | S–Sn | 3.28 | 4.4 | 4.75 | 2.49 | 5.80 |
| 300 | Ti–Ti | 4.98 | 11.0 | 5.40 | 3.00 | 3.00 |
| 525 | Ti–Ti | 4.98 | 8.8 | 5.40 | 3.00 | 3.00 |
| 750 | Ti–Ti | 5.03 | 8.0 | 5.45 | 3.02 | 3.02 |
| 1000 | Ti–Ti | 5.03 | 6.6 | 5.50 | 3.05 | 3.05 |
| 525 | Ti–Sn | 3.53 | 3.5 | 4.10 | 1.01 | 0.67 |
| 750 | Ti–Sn | 3.53 | 3.3 | 4.15 | 1.04 | 0.69 |
| 1000 | Ti–Sn | 3.53 | 2.9 | 4.15 | 1.02 | 0.68 |
| 1225 | Ti–Sn | 3.58 | 2.6 | 4.20 | 1.07 | 0.72 |
| 300 | Sn–Sn | 4.93 | 4.0 | 5.45 | 2.00 | 2.00 |
| 525 | Sn–Sn | 5.03 | 2.7 | 5.50 | 2.04 | 2.04 |
| 750 | Sn–Sn | 4.98 | 2.4 | 5.50 | 2.00 | 2.00 |
| 1000 | Sn–Sn | 5.08 | 2.0 | 5.50 | 1.96 | 1.96 |
| 1225 | Sn–Sn | 5.12 | 1.9 | 5.70 | 2.45 | 2.45 |

#### Vibrational spectra

Each element's spectrum is the power of the Fourier transform of its velocities, in overlapping windows of 4 ps, with the frequencies corrected for the time step. For comparison the 1440 harmonic modes of the same box were found at 0 K by finite displacements, up to 41.2 THz, and none is imaginary beyond 0.3i THz. The difference between the two is from expansion and anharmonic motion.

The spectrum of O in 1/THz, smoothed by a Gaussian of σ = 0.45 THz, up to 46.9 THz and without the empty rows:

| THz | Harmonic | 300 K | 525 K | 750 K | 1000 K | 1225 K |
| --- | --- | --- | --- | --- | --- | --- |
| 0.38 | 0.005 | 0.006 | 0.006 | 0.007 | 0.009 | 0.016 |
| 1.12 | 0.025 | 0.022 | 0.022 | 0.024 | 0.028 | 0.039 |
| 1.88 | 0.045 | 0.039 | 0.039 | 0.042 | 0.043 | 0.051 |
| 2.62 | 0.046 | 0.048 | 0.048 | 0.052 | 0.054 | 0.056 |
| 3.38 | 0.046 | 0.052 | 0.053 | 0.056 | 0.059 | 0.059 |
| 4.12 | 0.059 | 0.062 | 0.062 | 0.062 | 0.064 | 0.061 |
| 4.88 | 0.068 | 0.065 | 0.064 | 0.063 | 0.063 | 0.061 |
| 5.62 | 0.060 | 0.060 | 0.060 | 0.060 | 0.060 | 0.055 |
| 6.38 | 0.049 | 0.051 | 0.050 | 0.053 | 0.051 | 0.047 |
| 7.12 | 0.049 | 0.050 | 0.046 | 0.046 | 0.043 | 0.040 |
| 7.88 | 0.043 | 0.043 | 0.039 | 0.037 | 0.036 | 0.034 |
| 8.62 | 0.037 | 0.036 | 0.035 | 0.034 | 0.033 | 0.031 |
| 9.38 | 0.031 | 0.032 | 0.030 | 0.028 | 0.026 | 0.026 |
| 10.12 | 0.024 | 0.022 | 0.020 | 0.019 | 0.018 | 0.019 |
| 10.88 | 0.013 | 0.013 | 0.012 | 0.013 | 0.014 | 0.015 |
| 11.62 | 0.009 | 0.011 | 0.012 | 0.012 | 0.015 | 0.019 |
| 12.38 | 0.020 | 0.025 | 0.026 | 0.026 | 0.030 | 0.034 |
| 13.12 | 0.040 | 0.042 | 0.042 | 0.043 | 0.046 | 0.047 |
| 13.88 | 0.045 | 0.048 | 0.049 | 0.050 | 0.050 | 0.044 |
| 14.62 | 0.051 | 0.045 | 0.045 | 0.041 | 0.039 | 0.032 |
| 15.38 | 0.035 | 0.028 | 0.026 | 0.023 | 0.023 | 0.022 |
| 16.12 | 0.015 | 0.015 | 0.015 | 0.016 | 0.017 | 0.019 |
| 16.88 | 0.005 | 0.012 | 0.014 | 0.018 | 0.023 | 0.025 |
| 17.62 | 0.033 | 0.039 | 0.039 | 0.042 | 0.044 | 0.043 |
| 18.38 | 0.051 | 0.055 | 0.052 | 0.053 | 0.052 | 0.051 |
| 19.12 | 0.044 | 0.045 | 0.044 | 0.044 | 0.043 | 0.043 |
| 19.88 | 0.042 | 0.039 | 0.038 | 0.035 | 0.030 | 0.027 |
| 20.62 | 0.031 | 0.023 | 0.019 | 0.016 | 0.013 | 0.012 |
| 21.38 | 0.005 | 0.005 | 0.004 | 0.005 | 0.005 | 0.006 |
| 22.12 | 0.000 | 0.001 | 0.002 | 0.003 | 0.003 | 0.004 |
| 22.88 | 0.000 | 0.001 | 0.002 | 0.004 | 0.004 | 0.004 |
| 23.62 | 0.001 | 0.004 | 0.005 | 0.006 | 0.006 | 0.005 |
| 24.38 | 0.008 | 0.007 | 0.006 | 0.005 | 0.005 | 0.006 |
| 25.12 | 0.004 | 0.003 | 0.003 | 0.003 | 0.004 | 0.006 |
| 25.88 | 0.002 | 0.003 | 0.005 | 0.006 | 0.007 | 0.007 |
| 26.62 | 0.007 | 0.006 | 0.007 | 0.007 | 0.008 | 0.009 |
| 27.38 | 0.002 | 0.003 | 0.005 | 0.007 | 0.009 | 0.011 |
| 28.12 | 0.001 | 0.006 | 0.009 | 0.010 | 0.012 | 0.014 |
| 28.88 | 0.009 | 0.012 | 0.013 | 0.014 | 0.016 | 0.018 |
| 29.62 | 0.017 | 0.019 | 0.021 | 0.022 | 0.023 | 0.023 |
| 30.38 | 0.027 | 0.030 | 0.031 | 0.031 | 0.030 | 0.026 |
| 31.12 | 0.037 | 0.038 | 0.039 | 0.034 | 0.028 | 0.024 |
| 31.88 | 0.040 | 0.032 | 0.028 | 0.023 | 0.020 | 0.019 |
| 32.62 | 0.021 | 0.018 | 0.017 | 0.017 | 0.016 | 0.016 |
| 33.38 | 0.014 | 0.016 | 0.016 | 0.016 | 0.015 | 0.014 |
| 34.12 | 0.016 | 0.017 | 0.020 | 0.018 | 0.015 | 0.014 |
| 34.88 | 0.023 | 0.020 | 0.020 | 0.017 | 0.014 | 0.012 |
| 35.62 | 0.018 | 0.013 | 0.013 | 0.012 | 0.010 | 0.010 |
| 36.38 | 0.011 | 0.009 | 0.009 | 0.008 | 0.008 | 0.008 |
| 37.12 | 0.007 | 0.007 | 0.007 | 0.008 | 0.008 | 0.008 |
| 37.88 | 0.008 | 0.007 | 0.007 | 0.007 | 0.008 | 0.008 |
| 38.62 | 0.006 | 0.006 | 0.007 | 0.008 | 0.009 | 0.008 |
| 39.38 | 0.008 | 0.008 | 0.011 | 0.010 | 0.008 | 0.008 |
| 40.12 | 0.013 | 0.010 | 0.010 | 0.007 | 0.005 | 0.006 |
| 40.88 | 0.007 | 0.004 | 0.003 | 0.003 | 0.002 | 0.003 |
| 41.62 | 0.001 | 0.001 | 0.001 | 0.001 | 0.001 | 0.001 |
| 42.38 | 0.000 | 0.000 | 0.000 | 0.000 | 0.001 | 0.001 |
| 43.12 | 0.000 | 0.000 | 0.000 | 0.000 | 0.000 | 0.001 |

The spectrum of S in 1/THz, smoothed by a Gaussian of σ = 0.45 THz, up to 46.9 THz and without the empty rows:

| THz | Harmonic | 300 K | 525 K | 750 K | 1000 K | 1225 K |
| --- | --- | --- | --- | --- | --- | --- |
| 0.38 | 0.012 | 0.011 | 0.011 | 0.012 | 0.014 | 0.023 |
| 1.12 | 0.046 | 0.042 | 0.038 | 0.041 | 0.044 | 0.056 |
| 1.88 | 0.069 | 0.065 | 0.062 | 0.065 | 0.064 | 0.068 |
| 2.62 | 0.052 | 0.059 | 0.059 | 0.064 | 0.062 | 0.059 |
| 3.38 | 0.039 | 0.047 | 0.048 | 0.052 | 0.054 | 0.052 |
| 4.12 | 0.047 | 0.049 | 0.049 | 0.049 | 0.049 | 0.048 |
| 4.88 | 0.056 | 0.048 | 0.046 | 0.044 | 0.044 | 0.044 |
| 5.62 | 0.040 | 0.039 | 0.039 | 0.039 | 0.038 | 0.038 |
| 6.38 | 0.030 | 0.031 | 0.031 | 0.032 | 0.031 | 0.030 |
| 7.12 | 0.028 | 0.029 | 0.028 | 0.028 | 0.026 | 0.024 |
| 7.88 | 0.025 | 0.024 | 0.022 | 0.021 | 0.020 | 0.019 |
| 8.62 | 0.020 | 0.018 | 0.017 | 0.017 | 0.017 | 0.015 |
| 9.38 | 0.014 | 0.015 | 0.014 | 0.013 | 0.012 | 0.012 |
| 10.12 | 0.011 | 0.010 | 0.009 | 0.008 | 0.007 | 0.008 |
| 10.88 | 0.005 | 0.005 | 0.004 | 0.004 | 0.005 | 0.005 |
| 11.62 | 0.002 | 0.003 | 0.003 | 0.003 | 0.004 | 0.004 |
| 12.38 | 0.002 | 0.002 | 0.003 | 0.003 | 0.003 | 0.004 |
| 13.12 | 0.003 | 0.003 | 0.003 | 0.004 | 0.004 | 0.005 |
| 13.88 | 0.004 | 0.005 | 0.005 | 0.005 | 0.006 | 0.006 |
| 14.62 | 0.006 | 0.005 | 0.005 | 0.006 | 0.006 | 0.007 |
| 15.38 | 0.008 | 0.007 | 0.007 | 0.008 | 0.008 | 0.009 |
| 16.12 | 0.012 | 0.010 | 0.010 | 0.011 | 0.012 | 0.013 |
| 16.88 | 0.006 | 0.012 | 0.015 | 0.018 | 0.022 | 0.025 |
| 17.62 | 0.041 | 0.047 | 0.047 | 0.049 | 0.052 | 0.051 |
| 18.38 | 0.065 | 0.072 | 0.067 | 0.069 | 0.070 | 0.069 |
| 19.12 | 0.059 | 0.061 | 0.059 | 0.061 | 0.061 | 0.063 |
| 19.88 | 0.056 | 0.054 | 0.054 | 0.050 | 0.044 | 0.041 |
| 20.62 | 0.044 | 0.033 | 0.028 | 0.023 | 0.019 | 0.018 |
| 21.38 | 0.008 | 0.007 | 0.006 | 0.007 | 0.007 | 0.008 |
| 22.12 | 0.000 | 0.002 | 0.003 | 0.004 | 0.005 | 0.006 |
| 22.88 | 0.000 | 0.001 | 0.002 | 0.003 | 0.004 | 0.005 |
| 23.62 | 0.000 | 0.002 | 0.003 | 0.004 | 0.005 | 0.005 |
| 24.38 | 0.002 | 0.002 | 0.003 | 0.003 | 0.004 | 0.006 |
| 25.12 | 0.001 | 0.001 | 0.002 | 0.003 | 0.005 | 0.007 |
| 25.88 | 0.000 | 0.002 | 0.003 | 0.005 | 0.007 | 0.009 |
| 26.62 | 0.002 | 0.003 | 0.005 | 0.007 | 0.010 | 0.012 |
| 27.38 | 0.000 | 0.004 | 0.008 | 0.012 | 0.015 | 0.015 |
| 28.12 | 0.002 | 0.012 | 0.017 | 0.019 | 0.020 | 0.019 |
| 28.88 | 0.019 | 0.023 | 0.023 | 0.023 | 0.025 | 0.024 |
| 29.62 | 0.029 | 0.030 | 0.031 | 0.029 | 0.029 | 0.027 |
| 30.38 | 0.038 | 0.037 | 0.036 | 0.032 | 0.029 | 0.028 |
| 31.12 | 0.035 | 0.034 | 0.034 | 0.030 | 0.030 | 0.028 |
| 31.88 | 0.034 | 0.031 | 0.030 | 0.030 | 0.031 | 0.028 |
| 32.62 | 0.027 | 0.029 | 0.031 | 0.033 | 0.033 | 0.028 |
| 33.38 | 0.031 | 0.036 | 0.035 | 0.034 | 0.033 | 0.028 |
| 34.12 | 0.037 | 0.039 | 0.042 | 0.037 | 0.033 | 0.028 |
| 34.88 | 0.049 | 0.045 | 0.043 | 0.034 | 0.032 | 0.026 |
| 35.62 | 0.041 | 0.032 | 0.031 | 0.027 | 0.026 | 0.024 |
| 36.38 | 0.028 | 0.024 | 0.023 | 0.021 | 0.022 | 0.021 |
| 37.12 | 0.019 | 0.021 | 0.021 | 0.021 | 0.023 | 0.021 |
| 37.88 | 0.025 | 0.022 | 0.021 | 0.021 | 0.023 | 0.023 |
| 38.62 | 0.019 | 0.017 | 0.020 | 0.024 | 0.026 | 0.024 |
| 39.38 | 0.023 | 0.025 | 0.032 | 0.031 | 0.024 | 0.023 |
| 40.12 | 0.039 | 0.029 | 0.028 | 0.021 | 0.015 | 0.017 |
| 40.88 | 0.020 | 0.011 | 0.009 | 0.007 | 0.006 | 0.008 |
| 41.62 | 0.003 | 0.002 | 0.002 | 0.002 | 0.002 | 0.004 |
| 42.38 | 0.000 | 0.001 | 0.001 | 0.001 | 0.001 | 0.002 |
| 43.12 | 0.000 | 0.000 | 0.001 | 0.001 | 0.001 | 0.001 |
| 43.88 | 0.000 | 0.000 | 0.000 | 0.000 | 0.001 | 0.001 |

The spectrum of Ti in 1/THz, smoothed by a Gaussian of σ = 0.45 THz, up to 46.9 THz and without the empty rows:

| THz | Harmonic | 300 K | 525 K | 750 K | 1000 K | 1225 K |
| --- | --- | --- | --- | --- | --- | --- |
| 0.38 | 0.009 | 0.006 | 0.007 | 0.009 | 0.011 | 0.019 |
| 1.12 | 0.032 | 0.030 | 0.030 | 0.032 | 0.036 | 0.042 |
| 1.88 | 0.052 | 0.048 | 0.049 | 0.052 | 0.051 | 0.053 |
| 2.62 | 0.047 | 0.048 | 0.048 | 0.052 | 0.050 | 0.051 |
| 3.38 | 0.038 | 0.040 | 0.040 | 0.046 | 0.048 | 0.050 |
| 4.12 | 0.041 | 0.043 | 0.045 | 0.051 | 0.054 | 0.054 |
| 4.88 | 0.048 | 0.052 | 0.054 | 0.060 | 0.059 | 0.058 |
| 5.62 | 0.058 | 0.063 | 0.063 | 0.067 | 0.068 | 0.058 |
| 6.38 | 0.053 | 0.059 | 0.062 | 0.064 | 0.066 | 0.062 |
| 7.12 | 0.053 | 0.056 | 0.056 | 0.060 | 0.064 | 0.066 |
| 7.88 | 0.046 | 0.059 | 0.068 | 0.076 | 0.086 | 0.083 |
| 8.62 | 0.106 | 0.115 | 0.122 | 0.119 | 0.119 | 0.106 |
| 9.38 | 0.143 | 0.145 | 0.138 | 0.127 | 0.110 | 0.106 |
| 10.12 | 0.134 | 0.118 | 0.101 | 0.094 | 0.086 | 0.094 |
| 10.88 | 0.081 | 0.082 | 0.074 | 0.073 | 0.076 | 0.076 |
| 11.62 | 0.082 | 0.081 | 0.069 | 0.057 | 0.057 | 0.055 |
| 12.38 | 0.051 | 0.045 | 0.046 | 0.037 | 0.036 | 0.037 |
| 13.12 | 0.030 | 0.026 | 0.029 | 0.027 | 0.027 | 0.028 |
| 13.88 | 0.019 | 0.022 | 0.024 | 0.024 | 0.023 | 0.024 |
| 14.62 | 0.031 | 0.025 | 0.025 | 0.021 | 0.019 | 0.018 |
| 15.38 | 0.018 | 0.013 | 0.013 | 0.011 | 0.011 | 0.011 |
| 16.12 | 0.003 | 0.004 | 0.005 | 0.005 | 0.006 | 0.007 |
| 16.88 | 0.001 | 0.003 | 0.004 | 0.004 | 0.005 | 0.005 |
| 17.62 | 0.006 | 0.007 | 0.007 | 0.007 | 0.008 | 0.007 |
| 18.38 | 0.008 | 0.009 | 0.009 | 0.010 | 0.011 | 0.012 |
| 19.12 | 0.011 | 0.011 | 0.012 | 0.014 | 0.015 | 0.017 |
| 19.88 | 0.016 | 0.016 | 0.017 | 0.017 | 0.015 | 0.015 |
| 20.62 | 0.015 | 0.013 | 0.011 | 0.010 | 0.008 | 0.008 |
| 21.38 | 0.004 | 0.003 | 0.003 | 0.004 | 0.004 | 0.005 |
| 22.12 | 0.000 | 0.001 | 0.002 | 0.003 | 0.004 | 0.005 |
| 22.88 | 0.000 | 0.002 | 0.003 | 0.006 | 0.007 | 0.007 |
| 23.62 | 0.002 | 0.007 | 0.011 | 0.012 | 0.011 | 0.009 |
| 24.38 | 0.017 | 0.014 | 0.012 | 0.009 | 0.008 | 0.010 |
| 25.12 | 0.008 | 0.005 | 0.006 | 0.006 | 0.008 | 0.009 |
| 25.88 | 0.009 | 0.011 | 0.015 | 0.016 | 0.016 | 0.010 |
| 26.62 | 0.029 | 0.021 | 0.021 | 0.018 | 0.015 | 0.010 |
| 27.38 | 0.009 | 0.006 | 0.007 | 0.007 | 0.007 | 0.008 |
| 28.12 | 0.000 | 0.002 | 0.002 | 0.003 | 0.004 | 0.006 |
| 28.88 | 0.001 | 0.002 | 0.002 | 0.003 | 0.003 | 0.005 |
| 29.62 | 0.002 | 0.003 | 0.003 | 0.003 | 0.003 | 0.004 |
| 30.38 | 0.003 | 0.003 | 0.003 | 0.003 | 0.003 | 0.004 |
| 31.12 | 0.003 | 0.003 | 0.003 | 0.003 | 0.002 | 0.003 |
| 31.88 | 0.003 | 0.002 | 0.002 | 0.002 | 0.002 | 0.002 |
| 32.62 | 0.001 | 0.001 | 0.001 | 0.001 | 0.001 | 0.002 |
| 33.38 | 0.001 | 0.001 | 0.001 | 0.001 | 0.001 | 0.001 |
| 34.12 | 0.001 | 0.001 | 0.001 | 0.001 | 0.001 | 0.001 |
| 34.88 | 0.001 | 0.001 | 0.001 | 0.001 | 0.001 | 0.001 |
| 35.62 | 0.001 | 0.001 | 0.001 | 0.001 | 0.001 | 0.001 |
| 36.38 | 0.001 | 0.001 | 0.001 | 0.001 | 0.001 | 0.001 |

The spectrum of Sn in 1/THz, smoothed by a Gaussian of σ = 0.45 THz, up to 46.9 THz and without the empty rows:

| THz | Harmonic | 300 K | 525 K | 750 K | 1000 K | 1225 K |
| --- | --- | --- | --- | --- | --- | --- |
| 0.38 | 0.034 | 0.032 | 0.035 | 0.048 | 0.060 | 0.094 |
| 1.12 | 0.150 | 0.157 | 0.170 | 0.180 | 0.199 | 0.223 |
| 1.88 | 0.255 | 0.249 | 0.262 | 0.259 | 0.251 | 0.254 |
| 2.62 | 0.227 | 0.225 | 0.215 | 0.219 | 0.206 | 0.186 |
| 3.38 | 0.146 | 0.144 | 0.138 | 0.139 | 0.137 | 0.127 |
| 4.12 | 0.095 | 0.101 | 0.102 | 0.098 | 0.094 | 0.094 |
| 4.88 | 0.091 | 0.088 | 0.084 | 0.076 | 0.074 | 0.074 |
| 5.62 | 0.070 | 0.069 | 0.067 | 0.062 | 0.061 | 0.056 |
| 6.38 | 0.042 | 0.044 | 0.045 | 0.046 | 0.046 | 0.041 |
| 7.12 | 0.035 | 0.038 | 0.038 | 0.038 | 0.039 | 0.031 |
| 7.88 | 0.034 | 0.034 | 0.033 | 0.032 | 0.032 | 0.025 |
| 8.62 | 0.023 | 0.025 | 0.026 | 0.028 | 0.027 | 0.022 |
| 9.38 | 0.022 | 0.028 | 0.028 | 0.025 | 0.022 | 0.019 |
| 10.12 | 0.032 | 0.027 | 0.022 | 0.017 | 0.015 | 0.014 |
| 10.88 | 0.016 | 0.013 | 0.011 | 0.009 | 0.010 | 0.009 |
| 11.62 | 0.006 | 0.007 | 0.007 | 0.006 | 0.007 | 0.007 |
| 12.38 | 0.004 | 0.005 | 0.006 | 0.005 | 0.006 | 0.006 |
| 13.12 | 0.004 | 0.005 | 0.005 | 0.005 | 0.006 | 0.005 |
| 13.88 | 0.005 | 0.007 | 0.006 | 0.006 | 0.006 | 0.005 |
| 14.62 | 0.010 | 0.008 | 0.007 | 0.006 | 0.005 | 0.004 |
| 15.38 | 0.005 | 0.004 | 0.004 | 0.003 | 0.003 | 0.003 |
| 16.12 | 0.001 | 0.001 | 0.001 | 0.001 | 0.002 | 0.002 |
| 16.88 | 0.000 | 0.000 | 0.001 | 0.001 | 0.001 | 0.001 |
| 17.62 | 0.001 | 0.001 | 0.001 | 0.002 | 0.002 | 0.002 |
| 18.38 | 0.002 | 0.003 | 0.003 | 0.003 | 0.003 | 0.002 |
| 19.12 | 0.003 | 0.004 | 0.004 | 0.004 | 0.004 | 0.003 |
| 19.88 | 0.004 | 0.004 | 0.004 | 0.004 | 0.003 | 0.003 |
| 20.62 | 0.005 | 0.003 | 0.003 | 0.002 | 0.002 | 0.002 |
| 21.38 | 0.001 | 0.001 | 0.001 | 0.001 | 0.001 | 0.001 |
| 22.12 | 0.000 | 0.000 | 0.000 | 0.000 | 0.000 | 0.001 |

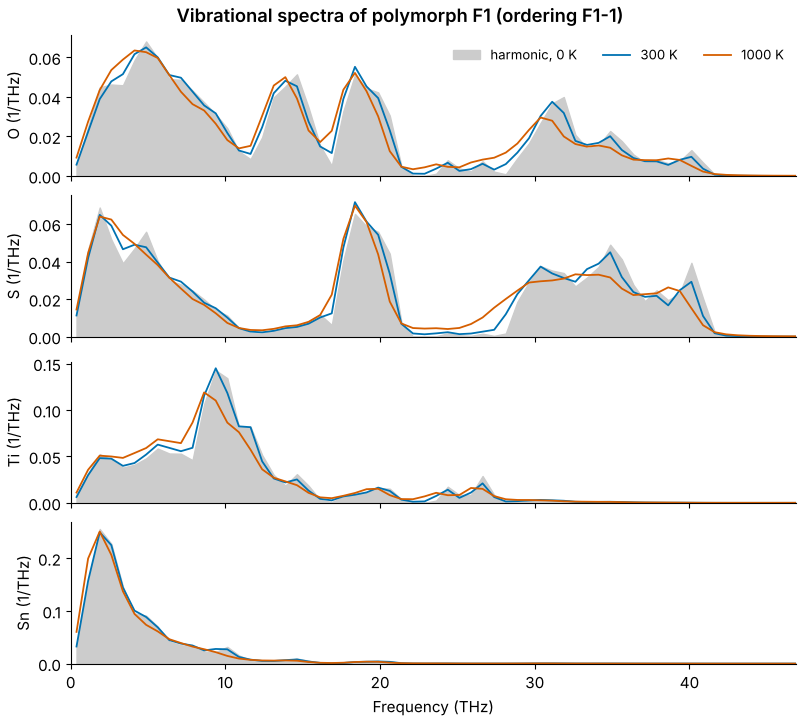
Each element's vibrational spectrum in polymorph F1 (ordering F1-1), from its velocities at 300 and 1000 K, over the harmonic spectrum of the same box at 0 K (grey). Each curve has an area of 1.

Each element's mean frequency is the first moment of its spectrum before smoothing, from 0.2 THz to a quarter above the highest harmonic mode. Broad tails count in it, so it can rise while the peaks fall. The table has it in THz, with the error from the scatter between parts of the run, and its change from the harmonic one.

| Element | Harmonic | 300 K | 525 K | 750 K | 1000 K | 1225 K |
| --- | --- | --- | --- | --- | --- | --- |
| O | 15.34 | 15.14 ± 0.07 (−1.3%) | 15.36 ± 0.08 (+0.1%) | 15.06 ± 0.08 (−1.9%) | 14.74 ± 0.13 (−3.9%) | 14.46 ± 0.07 (−5.7%) |
| S | 19.63 | 19.28 ± 0.10 (−1.8%) | 19.64 ± 0.15 (+0.1%) | 19.12 ± 0.12 (−2.6%) | 18.94 ± 0.20 (−3.5%) | 18.47 ± 0.12 (−5.9%) |
| Ti | 10.10 | 9.95 ± 0.06 (−1.5%) | 10.02 ± 0.07 (−0.8%) | 9.81 ± 0.13 (−2.9%) | 9.72 ± 0.06 (−3.8%) | 9.69 ± 0.06 (−4.1%) |
| Sn | 4.15 | 4.20 ± 0.04 (+1.2%) | 4.12 ± 0.08 (−0.8%) | 4.00 ± 0.07 (−3.7%) | 3.92 ± 0.05 (−5.6%) | 3.67 ± 0.02 (−11.7%) |

### Ordering F1-2

#### The box

Relaxed again in the learned potential, the cell has 40 atoms, with a = 4.933, b = 9.580 and c = 12.132 Å, α = 103.4°, β = 95.6° and γ = 95.6°. Its volume is 13.770 Å³ per atom, 0.8% more than in r²SCAN+rVV10. This is the smallest cell with its shortest edges, and all directions below refer to it.

| Atom | Element | x | y | z |
| --- | --- | --- | --- | --- |
| 1 | O | 0.5819 | 0.2419 | 0.9523 |
| 2 | O | 0.1723 | 0.6843 | 0.5865 |
| 3 | O | 0.7199 | 0.9657 | 0.3618 |
| 4 | O | 0.3545 | 0.8158 | 0.4123 |
| 5 | O | 0.9902 | 0.8137 | 0.7522 |
| 6 | O | 0.1105 | 0.1546 | 0.8816 |
| 7 | O | 0.6726 | 0.5560 | 0.0615 |
| 8 | O | 0.4903 | 0.2585 | 0.3461 |
| 9 | O | 0.5316 | 0.1307 | 0.5556 |
| 10 | O | 0.6019 | 0.0512 | 0.7279 |
| 11 | O | 0.8717 | 0.4416 | 0.4070 |
| 12 | O | 0.7945 | 0.7983 | 0.0378 |
| 13 | O | 0.2811 | 0.6308 | 0.7658 |
| 14 | O | 0.8010 | 0.7490 | 0.4247 |
| 15 | O | 0.3097 | 0.3812 | 0.8522 |
| 16 | O | 0.8139 | 0.5627 | 0.6636 |
| 17 | O | 0.2189 | 0.3601 | 0.0392 |
| 18 | O | 0.5606 | 0.7338 | 0.2388 |
| 19 | O | 0.5657 | 0.4409 | 0.2401 |
| 20 | O | 0.9871 | 0.1199 | 0.6357 |
| 21 | O | 0.1367 | 0.6379 | 0.0409 |
| 22 | O | 0.4264 | 0.5054 | 0.4301 |
| 23 | O | 0.7867 | 0.5876 | 0.8824 |
| 24 | O | 0.7347 | 0.3016 | 0.7318 |
| 25 | O | 0.3111 | 0.3834 | 0.6179 |
| 26 | O | 0.1079 | 0.5685 | 0.2461 |
| 27 | O | 0.9482 | 0.1170 | 0.1443 |
| 28 | O | 0.3390 | 0.9991 | 0.0766 |
| 29 | S | 0.6144 | 0.8212 | 0.3570 |
| 30 | S | 0.3084 | 0.2839 | 0.9300 |
| 31 | S | 0.0556 | 0.6754 | 0.6958 |
| 32 | S | 0.7124 | 0.1502 | 0.6634 |
| 33 | S | 0.8373 | 0.6494 | 0.0053 |
| 34 | S | 0.5791 | 0.4068 | 0.3515 |
| 35 | S | 0.1592 | 0.0284 | 0.1629 |
| 36 | Ti | 0.5129 | 0.4671 | 0.7394 |
| 37 | Ti | 0.3342 | 0.5517 | 0.1446 |
| 38 | Sn | 0.1453 | 0.1901 | 0.4886 |
| 39 | Sn | 0.7269 | 0.0226 | 0.9000 |
| 40 | Sn | 0.1170 | 0.6292 | 0.4158 |

It was repeated 3×2×2 times, which gives 480 atoms and a box 14.6 Å wide at its narrowest. The time step was 2 fs, set by the lightest atom.

#### Heating until it flows

Three independent runs began at 100 K and were heated at 20 K/ps at zero pressure, with the cell free to change size and shape. The first run's table has every element. Each row is a mean over 2 ps. An element's order is the projection of its 20 strongest Bragg amplitudes on those of the crystal at rest, Re Σ F(hkl) F₀(hkl)* / Σ |F₀(hkl)|². Vibration lowers it gently, and melting takes it to 0. Its move is the mean squared shift, in Å², of its atoms' mean positions since two rows before. The order counts as lost from where its mean over the atoms stays under 0.25, which sliding layers or turning groups can bring about too. The box flows from where every element's move stays over 1.5 Å².

| T (K) | Enthalpy (meV/atom) | V (Å³/atom) | O order | S order | Ti order | Sn order | Mean order | O move | S move | Ti move | Sn move |
| --- | --- | --- | --- | --- | --- | --- | --- | --- | --- | --- | --- |
| 120 | 0.0 | 13.811 | 0.97 | 0.99 | 1.00 | 0.99 | 0.98 | 0.00 | 0.00 | 0.00 | 0.00 |
| 160 | 10.5 | 13.836 | 0.96 | 0.99 | 1.00 | 0.99 | 0.97 | 0.00 | 0.00 | 0.00 | 0.00 |
| 200 | 20.4 | 13.870 | 0.95 | 0.98 | 0.99 | 0.98 | 0.96 | 0.00 | 0.00 | 0.00 | 0.00 |
| 240 | 30.5 | 13.919 | 0.94 | 0.98 | 0.99 | 0.97 | 0.95 | 0.00 | 0.00 | 0.00 | 0.00 |
| 280 | 41.2 | 13.910 | 0.93 | 0.97 | 0.99 | 0.97 | 0.95 | 0.00 | 0.00 | 0.00 | 0.00 |
| 320 | 55.1 | 14.027 | 0.91 | 0.96 | 0.99 | 0.96 | 0.93 | 0.01 | 0.01 | 0.00 | 0.01 |
| 360 | 65.0 | 14.068 | 0.89 | 0.95 | 0.99 | 0.96 | 0.91 | 0.03 | 0.02 | 0.00 | 0.00 |
| 400 | 73.6 | 13.957 | 0.88 | 0.95 | 0.99 | 0.96 | 0.91 | 0.05 | 0.03 | 0.00 | 0.01 |
| 440 | 81.6 | 14.062 | 0.87 | 0.94 | 0.98 | 0.95 | 0.89 | 0.03 | 0.02 | 0.00 | 0.00 |
| 480 | 96.3 | 14.124 | 0.86 | 0.94 | 0.98 | 0.95 | 0.89 | 0.05 | 0.03 | 0.00 | 0.00 |
| 520 | 107.5 | 14.199 | 0.86 | 0.94 | 0.98 | 0.96 | 0.89 | 0.02 | 0.01 | 0.00 | 0.00 |
| 560 | 118.6 | 14.239 | 0.85 | 0.94 | 0.98 | 0.95 | 0.88 | 0.04 | 0.03 | 0.00 | 0.01 |
| 600 | 125.8 | 14.343 | 0.84 | 0.92 | 0.98 | 0.94 | 0.87 | 0.04 | 0.02 | 0.00 | 0.01 |
| 640 | 137.2 | 14.267 | 0.79 | 0.91 | 0.97 | 0.93 | 0.83 | 0.06 | 0.02 | 0.00 | 0.01 |
| 680 | 147.3 | 14.299 | 0.81 | 0.91 | 0.97 | 0.92 | 0.84 | 0.07 | 0.02 | 0.00 | 0.01 |
| 720 | 152.7 | 14.234 | 0.81 | 0.92 | 0.98 | 0.92 | 0.85 | 0.08 | 0.02 | 0.00 | 0.01 |
| 760 | 175.3 | 14.230 | 0.79 | 0.90 | 0.97 | 0.92 | 0.83 | 0.06 | 0.01 | 0.00 | 0.01 |
| 800 | 187.3 | 14.444 | 0.76 | 0.89 | 0.96 | 0.91 | 0.80 | 0.08 | 0.03 | 0.01 | 0.02 |
| 840 | 191.7 | 14.342 | 0.75 | 0.89 | 0.97 | 0.89 | 0.80 | 0.13 | 0.04 | 0.00 | 0.02 |
| 880 | 203.0 | 14.337 | 0.75 | 0.89 | 0.96 | 0.88 | 0.79 | 0.12 | 0.03 | 0.01 | 0.03 |
| 920 | 223.2 | 14.396 | 0.72 | 0.88 | 0.96 | 0.88 | 0.77 | 0.12 | 0.03 | 0.01 | 0.01 |
| 960 | 231.5 | 14.660 | 0.70 | 0.85 | 0.95 | 0.86 | 0.75 | 0.19 | 0.07 | 0.07 | 0.08 |
| 1000 | 248.1 | 14.625 | 0.68 | 0.84 | 0.95 | 0.85 | 0.73 | 0.12 | 0.05 | 0.01 | 0.04 |
| 1040 | 253.6 | 14.534 | 0.61 | 0.80 | 0.93 | 0.75 | 0.67 | 0.31 | 0.17 | 0.15 | 0.26 |
| 1080 | 273.1 | 14.607 | 0.65 | 0.83 | 0.94 | 0.82 | 0.71 | 0.13 | 0.07 | 0.02 | 0.08 |
| 1120 | 270.4 | 14.585 | 0.68 | 0.83 | 0.94 | 0.84 | 0.73 | 0.16 | 0.08 | 0.07 | 0.17 |
| 1160 | 289.9 | 14.763 | 0.57 | 0.78 | 0.91 | 0.77 | 0.64 | 0.34 | 0.38 | 0.07 | 0.14 |
| 1200 | 299.4 | 14.930 | 0.59 | 0.80 | 0.92 | 0.76 | 0.66 | 0.73 | 1.36 | 0.04 | 0.10 |
| 1240 | 305.5 | 14.957 | 0.52 | 0.75 | 0.89 | 0.70 | 0.59 | 0.45 | 0.49 | 0.21 | 0.42 |
| 1280 | 325.5 | 14.844 | 0.55 | 0.77 | 0.90 | 0.73 | 0.62 | 0.99 | 1.53 | 0.09 | 0.23 |
| 1320 | 338.2 | 14.879 | 0.42 | 0.68 | 0.81 | 0.65 | 0.51 | 0.76 | 0.80 | 0.23 | 0.24 |
| 1360 | 361.1 | 15.368 | 0.18 | 0.46 | 0.63 | 0.45 | 0.27 | 1.60 | 1.14 | 0.96 | 0.98 |
| 1400 | 378.7 | 15.477 | 0.14 | 0.45 | 0.57 | 0.44 | 0.24 | 1.48 | 0.95 | 0.47 | 0.52 |
| 1440 | 390.7 | 15.843 | 0.10 | 0.40 | 0.53 | 0.40 | 0.20 | 1.05 | 0.39 | 0.19 | 0.85 |
| 1480 | 396.9 | 15.974 | 0.07 | 0.34 | 0.42 | 0.33 | 0.16 | 1.47 | 1.11 | 0.43 | 1.32 |
| 1520 | 440.2 | 16.181 | 0.03 | 0.31 | 0.42 | 0.30 | 0.12 | 1.91 | 1.29 | 0.91 | 1.71 |
| 1560 | 444.9 | 16.591 | 0.02 | 0.23 | 0.37 | 0.20 | 0.09 | 1.98 | 1.07 | 1.30 | 1.72 |
| 1600 | 450.1 | 16.916 | 0.04 | 0.21 | 0.31 | 0.18 | 0.10 | 2.31 | 1.30 | 0.80 | 1.38 |
| 1640 | 465.6 | 16.896 | -0.01 | 0.13 | 0.26 | 0.13 | 0.04 | 3.34 | 2.58 | 1.40 | 1.70 |
| 1680 | 498.0 | 17.158 | -0.02 | 0.12 | 0.26 | 0.14 | 0.03 | 3.80 | 2.76 | 2.04 | 2.66 |
| 1720 | 504.3 | 17.697 | -0.02 | 0.03 | 0.16 | 0.08 | 0.00 | 5.16 | 4.69 | 2.33 | 5.04 |
| 1760 | 525.7 | 17.833 | -0.02 | 0.00 | 0.09 | 0.05 | 0.00 | 7.00 | 6.98 | 4.19 | 7.00 |
| 1800 | 534.9 | 17.991 | 0.00 | 0.00 | 0.08 | 0.05 | 0.01 | 7.66 | 7.88 | 2.80 | 6.16 |
| 1840 | 557.3 | 18.691 | 0.00 | 0.00 | 0.04 | 0.01 | 0.01 | 8.53 | 8.89 | 4.78 | 4.83 |
| 1880 | 563.3 | 19.097 | -0.01 | 0.00 | 0.03 | 0.02 | 0.00 | 7.61 | 6.37 | 4.19 | 6.76 |

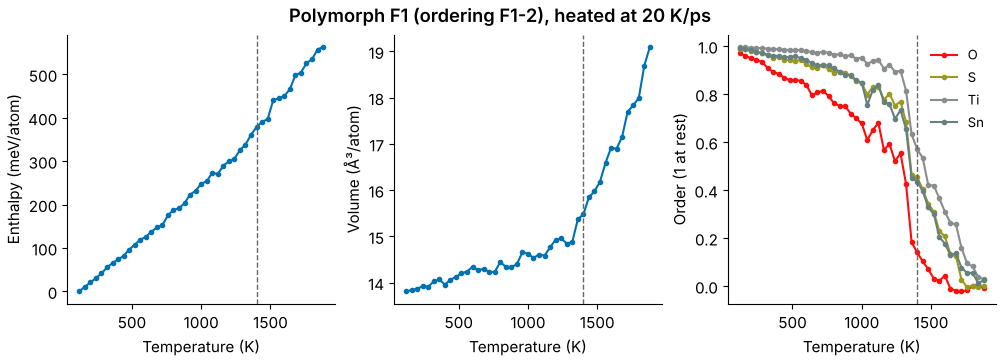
The enthalpy (from the first point), volume and each element's order as polymorph F1 (ordering F1-2) is heated at 20 K/ps in the learned potential. The dashed line, at 1400 K, is where the order's mean over the atoms falls under 0.25 for good.

Heated at 20 K/ps, the crystal lost its order at about 1400 K, and all its atoms flowed from about 1680 K.

Another run, with the order's mean over the atoms, and the least move among the elements:

| T (K) | Enthalpy (meV/atom) | V (Å³/atom) | Mean order | Move |
| --- | --- | --- | --- | --- |
| 120 | 0.0 | 13.910 | 0.98 | 0.00 |
| 160 | 9.7 | 13.890 | 0.97 | 0.00 |
| 200 | 20.1 | 13.878 | 0.96 | 0.00 |
| 240 | 29.9 | 13.915 | 0.95 | 0.00 |
| 280 | 41.2 | 13.894 | 0.94 | 0.00 |
| 320 | 52.1 | 13.946 | 0.93 | 0.00 |
| 360 | 62.5 | 14.099 | 0.91 | 0.00 |
| 400 | 73.4 | 14.070 | 0.90 | 0.00 |
| 440 | 84.4 | 14.046 | 0.90 | 0.00 |
| 480 | 97.6 | 14.063 | 0.89 | 0.00 |
| 520 | 106.0 | 14.169 | 0.87 | 0.00 |
| 560 | 117.3 | 14.312 | 0.86 | 0.00 |
| 600 | 126.6 | 14.331 | 0.85 | 0.00 |
| 640 | 143.8 | 14.322 | 0.82 | 0.01 |
| 680 | 150.1 | 14.291 | 0.83 | 0.02 |
| 720 | 164.8 | 14.229 | 0.84 | 0.01 |
| 760 | 176.3 | 14.327 | 0.83 | 0.01 |
| 800 | 178.6 | 14.270 | 0.82 | 0.01 |
| 840 | 193.1 | 14.279 | 0.80 | 0.01 |
| 880 | 207.1 | 14.501 | 0.79 | 0.01 |
| 920 | 215.0 | 14.394 | 0.80 | 0.01 |
| 960 | 229.8 | 14.500 | 0.76 | 0.01 |
| 1000 | 243.1 | 14.449 | 0.75 | 0.02 |
| 1040 | 249.1 | 14.521 | 0.75 | 0.01 |
| 1080 | 263.1 | 14.530 | 0.74 | 0.02 |
| 1120 | 275.0 | 14.622 | 0.70 | 0.02 |
| 1160 | 293.3 | 14.622 | 0.67 | 0.03 |
| 1200 | 306.6 | 14.697 | 0.66 | 0.07 |
| 1240 | 316.0 | 14.756 | 0.60 | 0.09 |
| 1280 | 318.2 | 14.738 | 0.61 | 0.07 |
| 1320 | 347.2 | 14.933 | 0.51 | 0.29 |
| 1360 | 359.2 | 15.103 | 0.38 | 0.57 |
| 1400 | 371.1 | 15.303 | 0.28 | 0.46 |
| 1440 | 386.6 | 15.413 | 0.11 | 0.59 |
| 1480 | 409.6 | 15.493 | 0.07 | 0.83 |
| 1520 | 431.8 | 16.056 | 0.06 | 0.86 |
| 1560 | 449.1 | 16.916 | 0.06 | 1.53 |
| 1600 | 463.0 | 17.353 | 0.02 | 2.84 |
| 1640 | 471.6 | 17.453 | 0.03 | 3.44 |
| 1680 | 486.4 | 17.954 | 0.03 | 2.84 |
| 1720 | 507.5 | 17.716 | 0.02 | 2.39 |

Another run, with the order's mean over the atoms, and the least move among the elements:

| T (K) | Enthalpy (meV/atom) | V (Å³/atom) | Mean order | Move |
| --- | --- | --- | --- | --- |
| 120 | 0.0 | 13.775 | 0.98 | 0.00 |
| 160 | 10.1 | 13.788 | 0.96 | 0.00 |
| 200 | 19.6 | 13.853 | 0.96 | 0.00 |
| 240 | 30.5 | 13.851 | 0.95 | 0.00 |
| 280 | 40.6 | 13.968 | 0.93 | 0.00 |
| 320 | 52.0 | 13.971 | 0.93 | 0.00 |
| 360 | 62.2 | 13.974 | 0.92 | 0.00 |
| 400 | 72.1 | 13.964 | 0.91 | 0.00 |
| 440 | 84.5 | 14.047 | 0.90 | 0.00 |
| 480 | 94.8 | 14.153 | 0.89 | 0.00 |
| 520 | 105.1 | 14.125 | 0.89 | 0.00 |
| 560 | 116.6 | 14.085 | 0.88 | 0.00 |
| 600 | 131.4 | 14.119 | 0.86 | 0.00 |
| 640 | 139.5 | 14.143 | 0.84 | 0.00 |
| 680 | 149.8 | 14.204 | 0.84 | 0.00 |
| 720 | 161.0 | 14.283 | 0.82 | 0.00 |
| 760 | 175.8 | 14.269 | 0.78 | 0.01 |
| 800 | 185.3 | 14.391 | 0.81 | 0.01 |
| 840 | 196.6 | 14.371 | 0.80 | 0.01 |
| 880 | 201.4 | 14.339 | 0.80 | 0.00 |
| 920 | 213.0 | 14.436 | 0.79 | 0.01 |
| 960 | 223.1 | 14.473 | 0.76 | 0.01 |
| 1000 | 245.0 | 14.604 | 0.75 | 0.01 |
| 1040 | 246.4 | 14.628 | 0.74 | 0.01 |
| 1080 | 273.1 | 14.639 | 0.70 | 0.04 |
| 1120 | 276.0 | 14.778 | 0.59 | 0.16 |
| 1160 | 291.2 | 14.921 | 0.52 | 0.24 |
| 1200 | 297.3 | 14.906 | 0.52 | 0.11 |
| 1240 | 312.0 | 14.831 | 0.45 | 0.24 |
| 1280 | 331.6 | 14.846 | 0.41 | 0.38 |
| 1320 | 343.5 | 15.178 | 0.35 | 0.31 |
| 1360 | 367.0 | 15.290 | 0.26 | 0.30 |
| 1400 | 370.7 | 15.687 | 0.13 | 0.51 |
| 1440 | 391.0 | 15.848 | 0.06 | 0.74 |
| 1480 | 406.0 | 15.819 | 0.03 | 0.48 |
| 1520 | 422.2 | 16.273 | 0.08 | 0.47 |
| 1560 | 437.6 | 16.355 | 0.03 | 0.72 |
| 1600 | 442.0 | 16.678 | 0.06 | 0.66 |
| 1640 | 454.1 | 16.912 | 0.07 | 0.94 |
| 1680 | 474.2 | 17.303 | 0.05 | 0.73 |
| 1720 | 498.7 | 17.093 | 0.07 | 0.93 |
| 1760 | 508.9 | 16.940 | 0.03 | 1.90 |
| 1800 | 518.8 | 17.431 | 0.03 | 2.47 |
| 1840 | 534.2 | 17.475 | 0.02 | 3.20 |
| 1880 | 552.2 | 17.525 | 0.02 | 2.70 |
| 1920 | 561.8 | 18.109 | 0.01 | 3.40 |

Read in the same way, the runs give:

| Run | Order lost (K) | Flows (K) |
| --- | --- | --- |
| 1 | 1400 | 1680 |
| 2 | 1440 | 1560 |
| 3 | 1400 | 1760 |

Over 3 independent heating runs the order was lost at 1413 ± 20 K. That error is the runs' scatter, and leaves out the potential's own. It is the standard error of the mean, or half the step between rows if that is larger.

#### The crystal beside its own melt

A second copy of the box was melted, and cooled to 1200 K. That melt and the crystal were each followed there for 8 ps at zero pressure. The enthalpy is from the crystal at rest. Errors are from five blocks, and are doubled, since blocks so short are correlated.

|  | Enthalpy (meV/atom) | V (Å³/atom) |
| --- | --- | --- |
| Crystal | 334.9 ± 6.4 | 14.842 ± 0.145 |
| Melt | 397.2 ± 4.2 | 17.470 ± 0.097 |

So the heat of melting at that temperature is 397.2 − 334.9 = 62 ± 8 meV per atom, and the volume changes by 17.470/14.842 − 1 = 18%. A melt that is thick at that temperature may not have had time to settle, which those errors leave out.

A surface takes away the barrier to melting, so such a melt was stacked on a slab of the crystal 38.7 Å thick, cut across the b axis where that leaves the least dipole. That gave 1440 atoms, 62.8 Å long, with two interfaces of 370 Å². Copies settled for 4 ps at each temperature and then ran for 40 ps at zero pressure. Melting takes up heat and freezing gives it out, so the enthalpy shows which side grows. The table has it in meV per atom, from the mean of each run's first three values.

| Time (ps) | 960 K | 1080 K | 1200 K | 1320 K | 1440 K | 1570 K |
| --- | --- | --- | --- | --- | --- | --- |
| 1 | 3.5 | -0.7 | -2.0 | -1.5 | -0.7 | -5.3 |
| 3 | -2.4 | 0.9 | 0.4 | 0.5 | 2.6 | 0.0 |
| 5 | -1.0 | -0.2 | 1.6 | 0.9 | -1.9 | 5.4 |
| 7 | -1.9 | -2.0 | 1.7 | 3.1 | -1.2 | 3.5 |
| 9 | -2.9 | -0.7 | -1.5 | 6.1 | 12.1 | -0.6 |
| 11 | -0.2 | -1.4 | -7.0 | 4.3 | -2.7 | 9.9 |
| 13 | -6.3 | 2.5 | -0.5 | 4.8 | 7.9 | 9.1 |
| 15 | -3.9 | -0.4 | 0.8 | 10.1 | 7.3 | 12.4 |
| 17 | -2.2 | 1.8 | -9.6 | 8.0 | 13.1 | 20.9 |
| 19 | 0.0 | 1.3 | -2.2 | 11.3 | 12.1 | 19.2 |
| 21 | -6.6 | 5.6 | -4.2 | 12.1 | 17.4 | 19.5 |
| 23 | -4.7 | 5.9 | -4.1 | 10.8 | 14.3 | 17.6 |
| 25 | -8.6 | 10.8 | -0.6 | 3.6 | 17.8 | 23.0 |
| 27 | -2.7 | 8.8 | -8.3 | 9.7 | 18.8 | 26.6 |
| 29 | -3.3 | 7.0 | -3.2 | 15.2 | 18.9 | 11.8 |
| 31 | -10.2 | 6.3 | -8.8 | 15.9 | 14.9 | 13.1 |
| 33 | -7.7 | 3.9 | -8.8 | 11.8 | 15.0 | 13.8 |
| 35 | -11.2 | 3.1 | -2.8 | 9.6 | 14.8 | 16.7 |
| 37 | -4.7 | 6.3 | -4.6 | 10.0 | 15.4 | 18.9 |
| 39 | -6.1 | 8.1 | -1.2 | 12.0 | 22.8 | 18.7 |

The mean of the last three values, over the heat of melting of 62 meV per atom, is the run's rise, which is about the share of the box that melted between those times. It misses what melted sooner, so it can be small in a hot run whose slab has gone. Its error is from the scatter between successive values, taken 1.6 times since they are correlated. The table also gives the share of each element's atoms in the slab that ended within 1.5 Å of where they began, and the share of the melt's atoms within 0.7 Å of the crystal's lattice, carried on beyond its faces, at the start and at the end. A run melts if its rise is over 6% and over twice its error. If instead no element kept 30% of its places, its slab counts as gone, by melting while it settled, provided that a colder run melted. Otherwise it has only left its places, as sliding would do too. It grows if half the melt ends on the lattice, or if the enthalpy fell by 6% and the share on the lattice rose by 10 points, since a cold melt also gives out heat by relaxing.

| T (K) | Rise (%) | O kept (%) | S kept (%) | Ti kept (%) | Sn kept (%) | Melt on the lattice (%) | Verdict |
| --- | --- | --- | --- | --- | --- | --- | --- |
| 960 | -12 ± 6 | 68 | 68 | 75 | 69 | 4 to 6 | steady |
| 1080 | 9 ± 3 | 35 | 39 | 38 | 46 | 7 to 5 | melts |
| 1200 | -5 ± 7 | 41 | 48 | 56 | 44 | 5 to 6 | steady |
| 1320 | 17 ± 5 | 17 | 25 | 21 | 24 | 6 to 6 | melts |
| 1440 | 28 ± 9 | 2 | 3 | 2 | 3 | 6 to 6 | melts |
| 1570 | 29 ± 8 | 0 | 0 | 2 | 0 | 5 to 6 | melts |

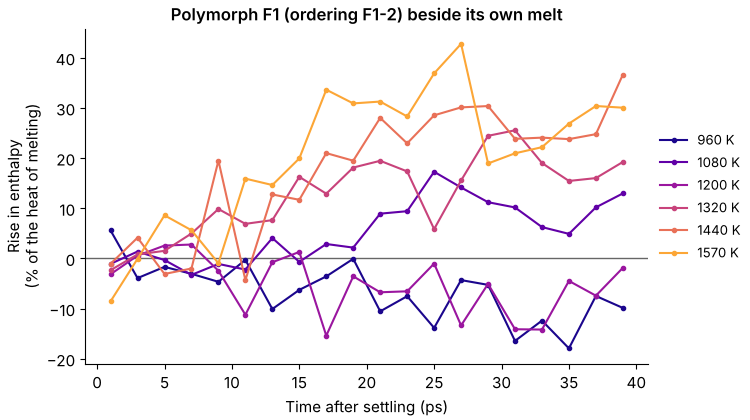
The enthalpy of a box of polymorph F1 (ordering F1-2) and its melt against time, at 6 temperatures, from each run's start and as a share of the heat of melting. A rising line is melting, and a falling one is growth or a relaxing melt. A level line is a slab that neither melts nor grows, or one that has already gone.

Beside its own melt it melted from 1320 K, and at 1200 K did not clearly melt in 40 ps. It was never seen to grow, so the melting point may be well below 1320 K, and below runs in which the slab stood. A complex crystal grows far more slowly than it melts, and a slab this thin can melt a little below the bulk. This is melting to a liquid of the same composition, and a real sample may first split into other compounds, which takes longer than any of these runs.

#### Runs at fixed temperatures

Independent runs began from the crystal at rest. Each settled for 10 ps and was measured for 20 ps at zero pressure, and then ran for 20 ps in its mean cell with a weak thermostat, so that the vibrations are undisturbed. The temperatures were chosen from the runs above. The enthalpy is measured from the crystal at rest, and errors are from five blocks.

| T set (K) | T found (K) | Enthalpy (meV/atom) | V (Å³/atom) | a (Å) | b (Å) | c (Å) | α (°) | β (°) | γ (°) |
| --- | --- | --- | --- | --- | --- | --- | --- | --- | --- |
| 300 | 299 | 78.7 ± 0.3 | 13.997 ± 0.009 | 4.945 ± 0.003 | 9.691 ± 0.010 | 12.174 ± 0.010 | 103.66 ± 0.13 | 95.81 ± 0.06 | 95.32 ± 0.26 |
| 525 | 523 | 138.7 ± 1.3 | 14.116 ± 0.026 | 4.966 ± 0.005 | 9.706 ± 0.020 | 12.204 ± 0.014 | 103.55 ± 0.12 | 95.71 ± 0.05 | 95.51 ± 0.41 |
| 750 | 759 | 203.3 ± 2.1 | 14.263 ± 0.058 | 4.988 ± 0.007 | 9.747 ± 0.044 | 12.264 ± 0.012 | 104.00 ± 0.25 | 95.93 ± 0.11 | 95.70 ± 0.20 |
| 1000 | 997 | 273.1 ± 2.4 | 14.667 ± 0.047 | 5.021 ± 0.011 | 10.026 ± 0.029 | 12.227 ± 0.031 | 102.95 ± 0.44 | 96.33 ± 0.17 | 98.36 ± 0.22 |
| 1225 | 1214 | 347.5 ± 4.5 | 15.297 ± 0.161 | 5.081 ± 0.005 | 10.198 ± 0.070 | 12.325 ± 0.041 | 103.80 ± 0.43 | 97.06 ± 0.33 | 94.15 ± 0.27 |

A run that is still changing shows a drift. These are successive tenths of each measured stretch, as the enthalpy in meV per atom and V in Å³ per atom.

| Tenth | 300 K | 525 K | 750 K | 1000 K | 1225 K |
| --- | --- | --- | --- | --- | --- |
| 1 | 77.7, 14.001 | 142.1, 14.189 | 211.0, 14.466 | 273.8, 14.478 | 341.5, 14.877 |
| 2 | 79.2, 14.057 | 139.5, 14.090 | 208.4, 14.383 | 267.9, 14.627 | 332.3, 14.977 |
| 3 | 79.2, 14.024 | 137.4, 14.094 | 206.2, 14.429 | 266.9, 14.670 | 353.3, 15.153 |
| 4 | 78.8, 13.937 | 140.3, 14.097 | 203.9, 14.307 | 269.1, 14.627 | 352.6, 15.193 |
| 5 | 78.8, 13.921 | 136.2, 14.046 | 196.7, 14.212 | 270.2, 14.785 | 335.8, 14.911 |
| 6 | 80.5, 14.045 | 133.5, 14.017 | 196.3, 14.079 | 287.1, 14.870 | 337.5, 15.179 |
| 7 | 77.6, 13.975 | 137.7, 14.120 | 199.1, 14.069 | 277.3, 14.655 | 343.0, 15.444 |
| 8 | 78.4, 13.992 | 136.6, 14.122 | 205.5, 14.204 | 280.4, 14.746 | 361.1, 15.669 |
| 9 | 78.1, 14.004 | 141.7, 14.246 | 199.7, 14.219 | 270.2, 14.578 | 360.7, 15.788 |
| 10 | 78.7, 14.011 | 142.4, 14.136 | 206.0, 14.266 | 267.7, 14.632 | 357.4, 15.776 |

Straight lines were put through the runs at 300, 525 and 750 K. They take the two coldest runs, and further ones for as long as the framework stands, no element diffuses and the relaxed frame stays within 3 meV per atom of the coldest's (below). A line's slope is Σ (T − T̄) y / Σ (T − T̄)², where T is the temperature found and Σ (T − T̄)² = 105824 K². With y = ln V, the volume's expansion is 4.346/105824 = 41 ± 9 × 10⁻⁶/K. The same for a, b and c gives 19 ± 3, 12 ± 10 and 16 ± 3 × 10⁻⁶/K. With y the enthalpy in meV, the heat capacity is 28665/105824 = 0.2709 meV/K per atom, or 3.14 ± 0.05 k. The errors are from the blocks' errors, or from the points' scatter about the line where that is larger. These are means over that range with classical nuclei, and a classical harmonic crystal has exactly 3 k.

#### Whether it survives

The last frame of each run was relaxed at 0 K, cell and all. A crystal that only vibrated returns to its starting energy, one that gathered defects ends above it, and an end below it is a lower structure or distortion that this box can hold. The framework counts as standing if the order's mean over the atoms is over 0.2 and some element's is over 0.3.

| T (K) | O order | S order | Ti order | Sn order | Mean order | Relaxed energy (meV/atom) | Relaxed V (Å³/atom) | Atoms off their sites |
| --- | --- | --- | --- | --- | --- | --- | --- | --- |
| 300 | 0.91 | 0.96 | 0.99 | 0.97 | 0.93 | 0.1 | 13.785 | 1 O, 1 S |
| 525 | 0.84 | 0.93 | 0.98 | 0.94 | 0.87 | 0.4 | 13.821 | 5 O, 2 S |
| 750 | 0.76 | 0.89 | 0.96 | 0.89 | 0.80 | 0.7 | 13.757 | 15 O, 2 S |
| 1000 | 0.52 | 0.73 | 0.90 | 0.69 | 0.59 | 4.3 | 14.087 | 129 O, 33 S, 3 Ti, 13 Sn |
| 1225 | -0.06 | 0.19 | 0.32 | 0.20 | 0.02 | 30.7 | 14.464 | 316 O, 79 S, 24 Ti, 34 Sn |

The framework stood for 50 ps at 300, 525, 750 and 1000 K. It lost most or all of its order at 1225 K, whether by melting, by groups that turn or slide, or by a change of structure. That from 1225 K ended 30.7 meV per atom above the starting structure, with 453 atoms more than 0.7 Å from any starting site of their element, and 750 and 1000 K gave a higher state too. That from 525 K ended level with the starting structure, with 7 atoms more than 0.7 Å from any starting site of their element, and 300 K gave such a state too. O diffused through the standing framework at 1000 K, with D = 1.3 × 10⁻⁶ cm²/s at 1000 K. O changed place at 750 K without travelling far, whether by hops, by groups that turn or by a part that slid. Most Sn atoms were at some time over 1 Å from their first site at 1000 K, though no D was resolved. Wide swings, groups that turn or tilt, and a few hops can each do that.

Lost order needn't be melting: an element whose atoms stay, or that keeps a reflection well above chance (2/√atoms), is still ordered, as when groups turn or layers or chains slide. Its size is the Bragg amplitude per atom, at most 1, over three frames from the last fifth of the run, and only reflections over chance or 0.5 at rest are searched.

| T (K) | element | atoms | beyond 2 Å | beyond 6 Å | its strongest reflection | at rest | at the end | chance can give |
| --- | --- | --- | --- | --- | --- | --- | --- | --- |
| 1225 | O | 336 | 124 | 5 | 2 1 -4 | 0.44 | 0.20 | 0.11 |
| 1225 | S | 84 | 25 | 2 | 0 2 2 | 0.64 | 0.56 | 0.22 |
| 1225 | Ti | 24 | 6 | 0 | 0 1 0 | 0.96 | 0.86 | 0.41 |
| 1225 | Sn | 36 | 6 | 0 | 0 2 -2 | 0.88 | 0.73 | 0.33 |

#### Thermal motion

The atoms' paths were followed over the last 40 ps of each run.

The mean squared displacement of O, in Å²:

| Time (ps) | 300 K | 525 K | 750 K | 1000 K | 1225 K |
| --- | --- | --- | --- | --- | --- |
| 0.05 | 0.043 | 0.078 | 0.109 | 0.151 | 0.195 |
| 0.10 | 0.088 | 0.160 | 0.226 | 0.321 | 0.435 |
| 0.15 | 0.109 | 0.198 | 0.286 | 0.418 | 0.601 |
| 0.25 | 0.131 | 0.238 | 0.354 | 0.535 | 0.836 |
| 0.45 | 0.131 | 0.241 | 0.384 | 0.628 | 1.082 |
| 0.75 | 0.127 | 0.243 | 0.386 | 0.696 | 1.274 |
| 1.35 | 0.135 | 0.275 | 0.421 | 0.789 | 1.516 |
| 2.30 | 0.143 | 0.279 | 0.434 | 0.933 | 1.725 |
| 4.00 | 0.147 | 0.283 | 0.454 | 1.131 | 2.063 |
| 6.00 | 0.155 | 0.290 | 0.482 | 1.314 | 2.287 |
| 8.00 | 0.155 | 0.295 | 0.507 | 1.498 | 2.599 |
| 10.00 | 0.152 | 0.278 | 0.508 | 1.682 | 2.805 |
| 12.00 | 0.151 | 0.301 | 0.524 | 1.781 | 2.989 |
| 14.00 | 0.159 | 0.308 | 0.535 | 1.996 | 3.317 |
| 16.00 | 0.150 | 0.307 | 0.552 | 2.035 | 3.463 |

The mean squared displacement of S, in Å²:

| Time (ps) | 300 K | 525 K | 750 K | 1000 K | 1225 K |
| --- | --- | --- | --- | --- | --- |
| 0.05 | 0.019 | 0.033 | 0.047 | 0.063 | 0.084 |
| 0.10 | 0.046 | 0.084 | 0.120 | 0.163 | 0.222 |
| 0.15 | 0.067 | 0.122 | 0.180 | 0.245 | 0.346 |
| 0.25 | 0.092 | 0.169 | 0.254 | 0.354 | 0.537 |
| 0.45 | 0.091 | 0.170 | 0.275 | 0.428 | 0.729 |
| 0.75 | 0.086 | 0.161 | 0.261 | 0.474 | 0.859 |
| 1.35 | 0.090 | 0.167 | 0.260 | 0.529 | 1.043 |
| 2.30 | 0.095 | 0.162 | 0.253 | 0.654 | 1.213 |
| 4.00 | 0.095 | 0.161 | 0.247 | 0.896 | 1.491 |
| 6.00 | 0.098 | 0.161 | 0.256 | 1.176 | 1.721 |
| 8.00 | 0.101 | 0.166 | 0.263 | 1.440 | 1.947 |
| 10.00 | 0.104 | 0.163 | 0.253 | 1.738 | 2.154 |
| 12.00 | 0.097 | 0.156 | 0.243 | 1.975 | 2.441 |
| 14.00 | 0.102 | 0.185 | 0.245 | 2.319 | 2.643 |
| 16.00 | 0.098 | 0.159 | 0.261 | 2.317 | 2.793 |

The mean squared displacement of Ti, in Å²:

| Time (ps) | 300 K | 525 K | 750 K | 1000 K | 1225 K |
| --- | --- | --- | --- | --- | --- |
| 0.05 | 0.020 | 0.035 | 0.050 | 0.070 | 0.091 |
| 0.10 | 0.030 | 0.054 | 0.079 | 0.115 | 0.158 |
| 0.15 | 0.041 | 0.075 | 0.109 | 0.161 | 0.229 |
| 0.25 | 0.051 | 0.093 | 0.137 | 0.206 | 0.321 |
| 0.45 | 0.049 | 0.088 | 0.138 | 0.230 | 0.413 |
| 0.75 | 0.048 | 0.089 | 0.135 | 0.252 | 0.491 |
| 1.35 | 0.046 | 0.090 | 0.135 | 0.288 | 0.584 |
| 2.30 | 0.045 | 0.079 | 0.119 | 0.356 | 0.616 |
| 4.00 | 0.043 | 0.076 | 0.118 | 0.443 | 0.724 |
| 6.00 | 0.045 | 0.079 | 0.125 | 0.489 | 0.750 |
| 8.00 | 0.044 | 0.079 | 0.126 | 0.493 | 0.888 |
| 10.00 | 0.044 | 0.077 | 0.130 | 0.511 | 1.046 |
| 12.00 | 0.043 | 0.083 | 0.117 | 0.435 | 1.035 |
| 14.00 | 0.047 | 0.089 | 0.117 | 0.436 | 1.218 |
| 16.00 | 0.045 | 0.086 | 0.122 | 0.400 | 1.353 |

The mean squared displacement of Sn, in Å²:

| Time (ps) | 300 K | 525 K | 750 K | 1000 K | 1225 K |
| --- | --- | --- | --- | --- | --- |
| 0.05 | 0.014 | 0.024 | 0.034 | 0.046 | 0.062 |
| 0.10 | 0.040 | 0.070 | 0.100 | 0.139 | 0.184 |
| 0.15 | 0.066 | 0.115 | 0.170 | 0.237 | 0.316 |
| 0.25 | 0.096 | 0.169 | 0.262 | 0.378 | 0.538 |
| 0.45 | 0.095 | 0.167 | 0.280 | 0.452 | 0.740 |
| 0.75 | 0.078 | 0.137 | 0.229 | 0.464 | 0.842 |
| 1.35 | 0.078 | 0.151 | 0.242 | 0.528 | 0.954 |
| 2.30 | 0.082 | 0.140 | 0.230 | 0.623 | 1.079 |
| 4.00 | 0.075 | 0.140 | 0.233 | 0.730 | 1.285 |
| 6.00 | 0.082 | 0.139 | 0.241 | 0.780 | 1.400 |
| 8.00 | 0.080 | 0.149 | 0.250 | 0.847 | 1.565 |
| 10.00 | 0.080 | 0.144 | 0.237 | 0.868 | 1.727 |
| 12.00 | 0.079 | 0.147 | 0.232 | 0.831 | 1.909 |
| 14.00 | 0.085 | 0.160 | 0.216 | 0.880 | 2.070 |
| 16.00 | 0.085 | 0.148 | 0.245 | 0.897 | 2.348 |

U is the variance of an atom's position along one direction, for the atoms that kept to one site, with their mean position over each picosecond within 1 Å of it, and B = 8π²U is the thermal factor that diffraction would measure. Their errors are from the scatter among copies of one site, and from how far the run was off its temperature, and are doubled, since the copies don't move independently. The counts and the furthest move compare an atom's mean position in the last picosecond with that in the first, so they leave out vibration and fast turning. D is a sixth of the slope of the mean squared displacement, between a tenth and four tenths of the run. It is resolved if it's over three times its error, from resampling the atoms, and ten atoms went beyond 2 Å, or if it's over twice its error and five went beyond 6 Å. The element then diffuses if two went beyond 6 Å, and otherwise D is an upper limit. Short of that, it changes place if any atom went beyond 2 Å, and strays if over a quarter of its atoms didn't keep to one site. Otherwise it vibrates, off its site if half its atoms ended over 0.5 Å from any. The box counts as shifted if a fifth of every element went beyond 2 Å, or lay off its sites once relaxed (half, if that changed the energy by over 1.5 meV per atom). U and B are then upper limits, and only an element that went half as far again as any other gets a D. A run that lost its order gets no D, which would not be this crystal's.

| T (K) | Element | Atoms | Kept one site | Median from a site (Å) | U (Å²) | B (Å²) | Over 2 Å | Over 6 Å | Furthest (Å) | D (cm²/s) | Verdict |
| --- | --- | --- | --- | --- | --- | --- | --- | --- | --- | --- | --- |
| 300 | O | 336 | 317 | 0.05 | 0.0161 ± 0.0002 | 1.27 ± 0.01 | 1 | 0 | 2.1 | not resolved | changes place |
| 300 | S | 84 | 82 | 0.04 | 0.0147 ± 0.0009 | 1.16 ± 0.07 | 0 | 0 | 0.9 | not resolved | vibrates |
| 300 | Ti | 24 | 24 | 0.03 | 0.0074 ± 0.0002 | 0.58 ± 0.01 | 0 | 0 | 0.1 | not resolved | vibrates |
| 300 | Sn | 36 | 36 | 0.05 | 0.0133 ± 0.0003 | 1.05 ± 0.02 | 0 | 0 | 0.1 | not resolved | vibrates |
| 525 | O | 336 | 312 | 0.08 | 0.0281 ± 0.0002 | 2.22 ± 0.02 | 3 | 0 | 2.4 | not resolved | changes place |
| 525 | S | 84 | 80 | 0.06 | 0.0238 ± 0.0007 | 1.88 ± 0.05 | 0 | 0 | 0.8 | not resolved | vibrates |
| 525 | Ti | 24 | 24 | 0.05 | 0.0139 ± 0.0003 | 1.10 ± 0.02 | 0 | 0 | 0.1 | not resolved | vibrates |
| 525 | Sn | 36 | 36 | 0.07 | 0.0243 ± 0.0006 | 1.92 ± 0.04 | 0 | 0 | 0.2 | not resolved | vibrates |
| 750 | O | 336 | 312 | 0.11 | 0.0444 ± 0.0011 | 3.51 ± 0.09 | 10 | 0 | 2.5 | at most 1.24e-7 ± 3.55e-8 | changes place |
| 750 | S | 84 | 81 | 0.08 | 0.0386 ± 0.0017 | 3.05 ± 0.13 | 0 | 0 | 0.7 | not resolved | vibrates |
| 750 | Ti | 24 | 24 | 0.06 | 0.0210 ± 0.0006 | 1.66 ± 0.05 | 0 | 0 | 0.2 | not resolved | vibrates |
| 750 | Sn | 36 | 35 | 0.10 | 0.0387 ± 0.0016 | 3.06 ± 0.12 | 0 | 0 | 0.4 | not resolved | vibrates |
| 1000 | O | 336 | 155 | 0.35 | 0.0939 ± 0.0016 | 7.41 ± 0.13 | 29 | 6 | 12.4 | 1.30e-6 ± 4.55e-7 | diffuses |
| 1000 | S | 84 | 47 | 0.35 | 0.0679 ± 0.0024 | 5.36 ± 0.19 | 6 | 3 | 10.9 | not resolved | changes place |
| 1000 | Ti | 24 | 19 | 0.29 | 0.0657 ± 0.0045 | 5.19 ± 0.36 | 0 | 0 | 0.5 | not resolved | vibrates |
| 1000 | Sn | 36 | 15 | 0.34 | 0.0791 ± 0.0052 | 6.24 ± 0.41 | 3 | 0 | 2.7 | not resolved | changes place |
| 1225 | O | 336 | 0 | 1.19 | none | none | 124 | 5 | 7.7 | not given | order lost |
| 1225 | S | 84 | 0 | 1.34 | none | none | 25 | 2 | 7.2 | not given | order lost |
| 1225 | Ti | 24 | 0 | 1.31 | none | none | 6 | 0 | 3.4 | not given | order lost |
| 1225 | Sn | 36 | 0 | 1.42 | none | none | 6 | 0 | 5.0 | not given | order lost |

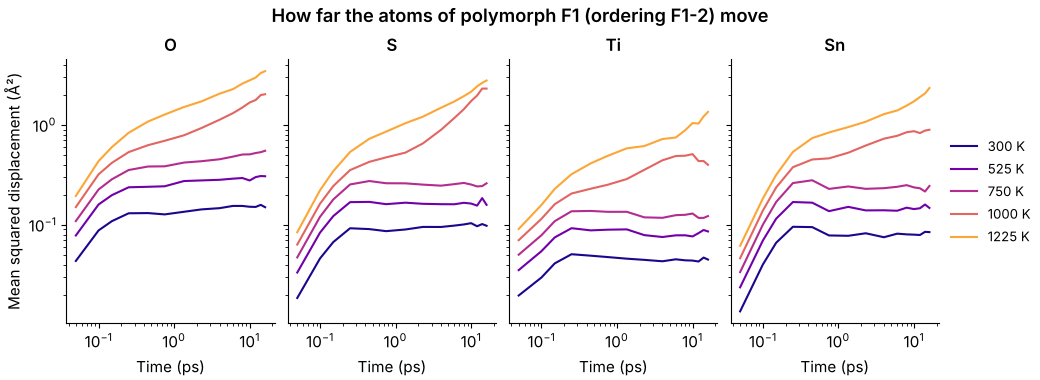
Each element's mean squared displacement against time in polymorph F1 (ordering F1-2), with no defects put in. A level line is bounded motion, such as vibration or a group's turning, and one that keeps rising is hopping, diffusion or the sliding of layers or chains, or, in a run that lost its order, flow.

#### Radial distributions

g(r) is the density of one element's atoms at a distance r from another's, over their mean density. It was gathered in the mean cell in steps of 0.05 Å, and is printed in steps of 0.1 Å from the first that isn't empty.

At 300 K:

| r (Å) | O–O | O–S | O–Ti | O–Sn | S–S | S–Ti | S–Sn | Ti–Ti | Ti–Sn | Sn–Sn |
| --- | --- | --- | --- | --- | --- | --- | --- | --- | --- | --- |
| 1.35 | 0 | 0.54 | 0 | 0 | 0 | 0 | 0 | 0 | 0 | 0 |
| 1.45 | 0 | 20.95 | 0 | 0 | 0 | 0 | 0 | 0 | 0 | 0 |
| 1.55 | 0 | 5.80 | 0 | 0 | 0 | 0 | 0 | 0 | 0 | 0 |
| 1.65 | 0 | 0.01 | 2.65 | 0 | 0 | 0 | 0 | 0 | 0 | 0 |
| 1.75 | 0 | 0 | 2.80 | 0 | 0 | 0 | 0 | 0 | 0 | 0 |
| 1.85 | 0 | 0 | 1.27 | 0.01 | 0 | 0 | 0 | 0 | 0 | 0 |
| 1.95 | 0 | 0 | 5.76 | 2.14 | 0 | 0 | 0 | 0 | 0 | 0 |
| 2.05 | 0 | 0 | 8.26 | 5.28 | 0 | 0 | 0 | 0 | 0 | 0 |
| 2.15 | 0 | 0 | 3.38 | 3.20 | 0 | 0 | 0 | 0 | 0 | 0 |
| 2.25 | 0.14 | 0 | 0.56 | 2.52 | 0 | 0 | 0 | 0 | 0 | 0 |
| 2.35 | 3.18 | 0 | 0.04 | 0.83 | 0 | 0 | 0 | 0 | 0 | 0 |
| 2.45 | 3.76 | 0.01 | 0.01 | 0.23 | 0 | 0 | 0 | 0 | 0 | 0 |
| 2.55 | 0.64 | 0.02 | 0 | 0.23 | 0 | 0 | 0 | 0 | 0 | 0 |
| 2.65 | 1.12 | 0.04 | 0 | 0.35 | 0 | 0 | 0 | 0 | 0 | 0 |
| 2.75 | 1.72 | 0.08 | 0 | 0.46 | 0 | 0 | 0 | 0 | 0 | 0 |
| 2.85 | 1.80 | 0.15 | 0 | 0.54 | 0 | 0 | 0 | 0 | 0 | 0 |
| 2.95 | 1.61 | 0.28 | 0 | 0.70 | 0 | 0 | 0.01 | 0 | 0 | 0 |
| 3.05 | 1.30 | 0.44 | 0.01 | 0.72 | 0 | 0.29 | 0.63 | 0 | 0 | 0 |
| 3.15 | 1.01 | 0.65 | 0.05 | 0.75 | 0 | 4.76 | 3.38 | 0 | 0 | 0 |
| 3.25 | 0.85 | 0.81 | 0.23 | 0.80 | 0 | 9.63 | 4.04 | 0 | 0 | 0 |
| 3.35 | 0.73 | 0.89 | 0.50 | 0.98 | 0.02 | 9.48 | 5.46 | 0 | 0.12 | 0 |
| 3.45 | 0.65 | 1.04 | 0.89 | 1.21 | 0.05 | 4.12 | 3.72 | 0 | 2.94 | 0 |
| 3.55 | 0.58 | 1.33 | 1.35 | 1.28 | 0.15 | 0.84 | 2.34 | 0 | 2.93 | 0 |
| 3.65 | 0.58 | 1.50 | 1.71 | 1.23 | 0.30 | 0.04 | 1.40 | 0 | 1.92 | 0 |
| 3.75 | 0.62 | 1.43 | 1.80 | 1.24 | 0.42 | 0 | 0.99 | 0 | 2.60 | 0 |
| 3.85 | 0.65 | 1.30 | 1.78 | 1.09 | 1.09 | 0.01 | 0.78 | 0 | 0.81 | 0 |
| 3.95 | 0.80 | 1.39 | 1.71 | 0.92 | 2.40 | 0.03 | 0.94 | 0 | 0.08 | 0 |
| 4.05 | 0.91 | 1.63 | 1.67 | 0.84 | 2.80 | 0.05 | 1.32 | 0 | 0 | 0 |
| 4.15 | 0.82 | 1.62 | 1.72 | 1.01 | 2.00 | 0.10 | 1.49 | 0 | 0 | 0.06 |
| 4.25 | 0.78 | 1.47 | 2.22 | 1.27 | 1.33 | 0.07 | 1.40 | 0 | 0 | 0.26 |
| 4.35 | 0.82 | 1.18 | 2.64 | 1.54 | 1.17 | 0.19 | 1.10 | 0 | 0 | 0.70 |
| 4.45 | 0.97 | 0.93 | 1.86 | 1.39 | 1.09 | 0.48 | 0.85 | 0 | 0.03 | 1.17 |
| 4.55 | 1.10 | 0.77 | 1.08 | 1.19 | 1.00 | 0.85 | 0.72 | 0 | 0.22 | 1.17 |
| 4.65 | 1.16 | 0.71 | 0.78 | 0.90 | 0.73 | 1.19 | 0.61 | 0.15 | 1.20 | 1.32 |
| 4.75 | 1.24 | 0.74 | 0.68 | 0.83 | 0.86 | 1.01 | 0.51 | 1.54 | 2.13 | 1.76 |
| 4.85 | 1.47 | 0.76 | 0.53 | 0.90 | 1.78 | 1.10 | 0.43 | 5.30 | 2.02 | 2.78 |
| 4.95 | 1.63 | 0.90 | 0.43 | 0.94 | 2.69 | 1.55 | 0.36 | 9.97 | 1.56 | 4.14 |
| 5.05 | 1.55 | 1.08 | 0.35 | 0.94 | 2.51 | 1.67 | 0.51 | 7.37 | 1.51 | 2.87 |
| 5.15 | 1.31 | 1.22 | 0.28 | 0.95 | 1.59 | 1.24 | 0.67 | 2.47 | 1.94 | 1.39 |
| 5.25 | 1.09 | 1.21 | 0.27 | 0.96 | 1.20 | 0.66 | 0.63 | 0.28 | 2.03 | 0.99 |
| 5.35 | 0.95 | 1.05 | 0.44 | 0.83 | 1.33 | 0.33 | 0.63 | 0 | 1.41 | 0.82 |
| 5.45 | 0.87 | 0.89 | 0.54 | 0.77 | 1.50 | 0.36 | 0.58 | 0 | 1.16 | 0.63 |
| 5.55 | 0.83 | 0.92 | 0.65 | 0.71 | 1.21 | 0.53 | 0.52 | 0 | 1.50 | 0.33 |
| 5.65 | 0.84 | 0.99 | 0.73 | 0.74 | 0.73 | 0.38 | 0.63 | 0.05 | 1.57 | 0.09 |
| 5.75 | 0.85 | 1.01 | 0.78 | 0.85 | 0.54 | 0.35 | 0.83 | 0.66 | 1.24 | 0.07 |
| 5.85 | 0.84 | 1.06 | 0.84 | 0.98 | 0.53 | 0.57 | 1.09 | 2.01 | 0.96 | 0.34 |
| 5.95 | 0.81 | 1.07 | 0.97 | 1.02 | 0.45 | 0.59 | 1.14 | 2.72 | 0.97 | 0.76 |

At 525 K:

| r (Å) | O–O | O–S | O–Ti | O–Sn | S–S | S–Ti | S–Sn | Ti–Ti | Ti–Sn | Sn–Sn |
| --- | --- | --- | --- | --- | --- | --- | --- | --- | --- | --- |
| 1.35 | 0 | 0.84 | 0 | 0 | 0 | 0 | 0 | 0 | 0 | 0 |
| 1.45 | 0 | 19.50 | 0 | 0 | 0 | 0 | 0 | 0 | 0 | 0 |
| 1.55 | 0 | 7.00 | 0.06 | 0 | 0 | 0 | 0 | 0 | 0 | 0 |
| 1.65 | 0 | 0.11 | 2.64 | 0 | 0 | 0 | 0 | 0 | 0 | 0 |
| 1.75 | 0 | 0 | 2.76 | 0 | 0 | 0 | 0 | 0 | 0 | 0 |
| 1.85 | 0 | 0 | 1.71 | 0.06 | 0 | 0 | 0 | 0 | 0 | 0 |
| 1.95 | 0 | 0 | 5.64 | 2.37 | 0 | 0 | 0 | 0 | 0 | 0 |
| 2.05 | 0 | 0 | 6.94 | 4.77 | 0 | 0 | 0 | 0 | 0 | 0 |
| 2.15 | 0 | 0 | 3.65 | 3.21 | 0 | 0 | 0 | 0 | 0 | 0 |
| 2.25 | 0.34 | 0 | 1.09 | 2.26 | 0 | 0 | 0 | 0 | 0 | 0 |
| 2.35 | 2.99 | 0.01 | 0.25 | 1.07 | 0 | 0 | 0 | 0 | 0 | 0 |
| 2.45 | 3.53 | 0.01 | 0.04 | 0.42 | 0 | 0 | 0 | 0 | 0 | 0 |
| 2.55 | 1.15 | 0.03 | 0 | 0.30 | 0 | 0 | 0 | 0 | 0 | 0 |
| 2.65 | 1.15 | 0.05 | 0 | 0.42 | 0 | 0 | 0 | 0 | 0 | 0 |
| 2.75 | 1.54 | 0.09 | 0 | 0.50 | 0 | 0 | 0 | 0 | 0 | 0 |
| 2.85 | 1.71 | 0.16 | 0 | 0.55 | 0 | 0 | 0 | 0 | 0 | 0 |
| 2.95 | 1.55 | 0.29 | 0 | 0.66 | 0 | 0.04 | 0.09 | 0 | 0 | 0 |
| 3.05 | 1.27 | 0.45 | 0.02 | 0.65 | 0 | 0.76 | 0.91 | 0 | 0 | 0 |
| 3.15 | 0.99 | 0.63 | 0.11 | 0.73 | 0 | 4.49 | 2.95 | 0 | 0 | 0 |
| 3.25 | 0.86 | 0.84 | 0.25 | 0.85 | 0.02 | 9.09 | 4.02 | 0 | 0 | 0 |
| 3.35 | 0.74 | 0.94 | 0.49 | 0.94 | 0.05 | 8.35 | 4.88 | 0 | 0.29 | 0 |
| 3.45 | 0.64 | 1.09 | 0.92 | 1.08 | 0.12 | 4.64 | 3.84 | 0 | 2.40 | 0 |
| 3.55 | 0.59 | 1.21 | 1.28 | 1.21 | 0.23 | 1.58 | 2.47 | 0 | 3.08 | 0 |
| 3.65 | 0.61 | 1.38 | 1.60 | 1.21 | 0.30 | 0.28 | 1.47 | 0 | 2.19 | 0 |
| 3.75 | 0.65 | 1.37 | 1.71 | 1.18 | 0.58 | 0.05 | 1.05 | 0 | 1.95 | 0 |
| 3.85 | 0.66 | 1.44 | 1.75 | 1.12 | 1.22 | 0.04 | 0.96 | 0 | 1.18 | 0.01 |
| 3.95 | 0.78 | 1.47 | 1.74 | 1.01 | 2.03 | 0.04 | 1.07 | 0 | 0.26 | 0 |
| 4.05 | 0.86 | 1.52 | 1.81 | 0.95 | 2.26 | 0.07 | 1.30 | 0 | 0.06 | 0.07 |
| 4.15 | 0.85 | 1.51 | 1.88 | 1.05 | 2.03 | 0.11 | 1.43 | 0 | 0 | 0.12 |
| 4.25 | 0.82 | 1.39 | 2.15 | 1.32 | 1.59 | 0.15 | 1.32 | 0 | 0 | 0.40 |
| 4.35 | 0.90 | 1.18 | 2.33 | 1.42 | 1.21 | 0.25 | 1.14 | 0 | 0.01 | 0.76 |
| 4.45 | 1.01 | 0.99 | 1.80 | 1.35 | 1.10 | 0.52 | 0.92 | 0 | 0.08 | 0.96 |
| 4.55 | 1.09 | 0.81 | 1.25 | 1.22 | 0.97 | 0.74 | 0.70 | 0.09 | 0.33 | 1.24 |
| 4.65 | 1.15 | 0.76 | 0.82 | 0.99 | 0.88 | 0.94 | 0.57 | 0.47 | 1.08 | 1.47 |
| 4.75 | 1.24 | 0.73 | 0.67 | 0.92 | 1.11 | 1.06 | 0.55 | 1.69 | 1.81 | 1.57 |
| 4.85 | 1.40 | 0.79 | 0.57 | 0.89 | 1.67 | 1.22 | 0.42 | 4.88 | 2.13 | 2.53 |
| 4.95 | 1.49 | 0.90 | 0.44 | 0.87 | 2.28 | 1.41 | 0.42 | 8.14 | 1.66 | 3.31 |
| 5.05 | 1.48 | 1.05 | 0.37 | 0.93 | 2.20 | 1.43 | 0.49 | 6.78 | 1.71 | 2.87 |
| 5.15 | 1.32 | 1.15 | 0.30 | 0.98 | 1.76 | 1.20 | 0.65 | 3.90 | 1.84 | 1.77 |
| 5.25 | 1.15 | 1.19 | 0.34 | 0.93 | 1.44 | 0.81 | 0.70 | 1.02 | 1.67 | 1.30 |
| 5.35 | 1.01 | 1.12 | 0.43 | 0.84 | 1.40 | 0.45 | 0.66 | 0.14 | 1.41 | 0.80 |
| 5.45 | 0.92 | 1.00 | 0.54 | 0.77 | 1.38 | 0.36 | 0.60 | 0.04 | 1.26 | 0.63 |
| 5.55 | 0.84 | 0.98 | 0.63 | 0.76 | 1.17 | 0.47 | 0.60 | 0.02 | 1.52 | 0.42 |
| 5.65 | 0.85 | 0.96 | 0.74 | 0.77 | 0.85 | 0.45 | 0.70 | 0.14 | 1.37 | 0.26 |
| 5.75 | 0.83 | 1.00 | 0.76 | 0.84 | 0.61 | 0.44 | 0.74 | 0.67 | 1.19 | 0.23 |
| 5.85 | 0.82 | 1.03 | 0.85 | 0.94 | 0.52 | 0.49 | 0.92 | 1.46 | 1.06 | 0.48 |
| 5.95 | 0.81 | 1.03 | 0.94 | 0.96 | 0.45 | 0.59 | 1.06 | 2.11 | 1.12 | 0.81 |

At 750 K:

| r (Å) | O–O | O–S | O–Ti | O–Sn | S–S | S–Ti | S–Sn | Ti–Ti | Ti–Sn | Sn–Sn |
| --- | --- | --- | --- | --- | --- | --- | --- | --- | --- | --- |
| 1.35 | 0 | 1.40 | 0 | 0 | 0 | 0 | 0 | 0 | 0 | 0 |
| 1.45 | 0 | 18.49 | 0 | 0 | 0 | 0 | 0 | 0 | 0 | 0 |
| 1.55 | 0 | 7.54 | 0.11 | 0 | 0 | 0 | 0 | 0 | 0 | 0 |
| 1.65 | 0 | 0.26 | 2.41 | 0 | 0 | 0 | 0 | 0 | 0 | 0 |
| 1.75 | 0 | 0 | 2.82 | 0 | 0 | 0 | 0 | 0 | 0 | 0 |
| 1.85 | 0 | 0 | 2.25 | 0.19 | 0 | 0 | 0 | 0 | 0 | 0 |
| 1.95 | 0 | 0 | 5.37 | 2.40 | 0 | 0 | 0 | 0 | 0 | 0 |
| 2.05 | 0 | 0 | 6.08 | 4.60 | 0 | 0 | 0 | 0 | 0 | 0 |
| 2.15 | 0.01 | 0 | 3.73 | 3.21 | 0 | 0 | 0 | 0 | 0 | 0 |
| 2.25 | 0.54 | 0 | 1.47 | 2.14 | 0 | 0 | 0 | 0 | 0 | 0 |
| 2.35 | 2.84 | 0.01 | 0.44 | 1.09 | 0 | 0 | 0 | 0 | 0 | 0 |
| 2.45 | 3.39 | 0.02 | 0.13 | 0.55 | 0 | 0 | 0 | 0 | 0 | 0 |
| 2.55 | 1.44 | 0.03 | 0.04 | 0.46 | 0 | 0 | 0 | 0 | 0 | 0 |
| 2.65 | 1.19 | 0.06 | 0.01 | 0.43 | 0 | 0 | 0 | 0 | 0 | 0 |
| 2.75 | 1.49 | 0.08 | 0 | 0.46 | 0 | 0 | 0 | 0 | 0 | 0 |
| 2.85 | 1.57 | 0.17 | 0 | 0.51 | 0 | 0 | 0.01 | 0 | 0 | 0 |
| 2.95 | 1.46 | 0.28 | 0.01 | 0.57 | 0 | 0.09 | 0.15 | 0 | 0 | 0 |
| 3.05 | 1.22 | 0.45 | 0.04 | 0.66 | 0 | 0.96 | 0.86 | 0 | 0 | 0 |
| 3.15 | 1.02 | 0.64 | 0.10 | 0.70 | 0.01 | 4.16 | 2.59 | 0 | 0 | 0 |
| 3.25 | 0.87 | 0.81 | 0.28 | 0.82 | 0.02 | 8.39 | 4.04 | 0 | 0.01 | 0 |
| 3.35 | 0.75 | 0.94 | 0.57 | 0.95 | 0.06 | 8.06 | 4.83 | 0 | 0.50 | 0 |
| 3.45 | 0.67 | 1.11 | 0.85 | 1.08 | 0.13 | 4.85 | 3.94 | 0 | 2.25 | 0 |
| 3.55 | 0.63 | 1.21 | 1.19 | 1.15 | 0.26 | 1.94 | 2.55 | 0 | 2.95 | 0 |
| 3.65 | 0.63 | 1.29 | 1.54 | 1.22 | 0.33 | 0.70 | 1.63 | 0 | 2.27 | 0 |
| 3.75 | 0.67 | 1.38 | 1.66 | 1.19 | 0.61 | 0.18 | 1.22 | 0 | 1.95 | 0 |
| 3.85 | 0.69 | 1.43 | 1.68 | 1.07 | 1.23 | 0.07 | 1.08 | 0 | 1.16 | 0.03 |
| 3.95 | 0.77 | 1.46 | 1.69 | 1.06 | 1.91 | 0.07 | 1.13 | 0 | 0.33 | 0.01 |
| 4.05 | 0.86 | 1.50 | 1.92 | 1.02 | 2.12 | 0.07 | 1.15 | 0 | 0.06 | 0.13 |
| 4.15 | 0.84 | 1.45 | 1.98 | 1.09 | 1.84 | 0.12 | 1.27 | 0 | 0.04 | 0.27 |
| 4.25 | 0.84 | 1.36 | 2.17 | 1.33 | 1.62 | 0.14 | 1.18 | 0 | 0 | 0.57 |
| 4.35 | 0.90 | 1.15 | 2.19 | 1.46 | 1.16 | 0.28 | 1.06 | 0 | 0.01 | 0.69 |
| 4.45 | 1.00 | 1.00 | 1.83 | 1.34 | 1.15 | 0.50 | 0.92 | 0.02 | 0.08 | 1.00 |
| 4.55 | 1.08 | 0.89 | 1.25 | 1.25 | 1.05 | 0.65 | 0.71 | 0.15 | 0.38 | 1.10 |
| 4.65 | 1.18 | 0.81 | 0.90 | 1.06 | 1.02 | 0.90 | 0.65 | 0.56 | 0.89 | 1.00 |
| 4.75 | 1.26 | 0.77 | 0.68 | 0.93 | 1.26 | 1.02 | 0.57 | 2.03 | 1.77 | 1.74 |
| 4.85 | 1.36 | 0.82 | 0.56 | 0.90 | 1.61 | 1.22 | 0.47 | 3.89 | 1.78 | 2.49 |
| 4.95 | 1.42 | 0.90 | 0.49 | 0.89 | 2.01 | 1.36 | 0.50 | 6.27 | 2.04 | 2.79 |
| 5.05 | 1.38 | 1.01 | 0.39 | 0.86 | 1.99 | 1.35 | 0.53 | 6.87 | 1.83 | 2.73 |
| 5.15 | 1.32 | 1.13 | 0.40 | 0.88 | 1.84 | 1.16 | 0.62 | 4.60 | 1.69 | 2.10 |
| 5.25 | 1.17 | 1.15 | 0.36 | 0.88 | 1.56 | 0.89 | 0.71 | 2.04 | 1.60 | 1.31 |
| 5.35 | 1.03 | 1.14 | 0.44 | 0.83 | 1.36 | 0.64 | 0.70 | 0.58 | 1.37 | 0.89 |
| 5.45 | 0.94 | 1.05 | 0.55 | 0.77 | 1.39 | 0.43 | 0.65 | 0.19 | 1.34 | 0.63 |
| 5.55 | 0.88 | 0.99 | 0.59 | 0.81 | 1.20 | 0.46 | 0.65 | 0.09 | 1.31 | 0.48 |
| 5.65 | 0.84 | 0.98 | 0.64 | 0.83 | 0.95 | 0.38 | 0.62 | 0.34 | 1.31 | 0.43 |
| 5.75 | 0.85 | 1.00 | 0.72 | 0.87 | 0.67 | 0.45 | 0.74 | 0.78 | 1.22 | 0.38 |
| 5.85 | 0.84 | 1.00 | 0.80 | 0.91 | 0.57 | 0.43 | 0.86 | 1.55 | 1.27 | 0.66 |
| 5.95 | 0.83 | 1.00 | 0.89 | 0.92 | 0.49 | 0.53 | 0.97 | 1.84 | 1.12 | 0.78 |

At 1000 K:

| r (Å) | O–O | O–S | O–Ti | O–Sn | S–S | S–Ti | S–Sn | Ti–Ti | Ti–Sn | Sn–Sn |
| --- | --- | --- | --- | --- | --- | --- | --- | --- | --- | --- |
| 1.35 | 0 | 1.98 | 0 | 0 | 0 | 0 | 0 | 0 | 0 | 0 |
| 1.45 | 0 | 17.49 | 0 | 0 | 0 | 0 | 0 | 0 | 0 | 0 |
| 1.55 | 0 | 8.32 | 0.28 | 0 | 0 | 0 | 0 | 0 | 0 | 0 |
| 1.65 | 0 | 0.58 | 2.41 | 0 | 0 | 0 | 0 | 0 | 0 | 0 |
| 1.75 | 0 | 0.01 | 2.85 | 0 | 0 | 0 | 0 | 0 | 0 | 0 |
| 1.85 | 0 | 0 | 2.98 | 0.41 | 0 | 0 | 0 | 0 | 0 | 0 |
| 1.95 | 0 | 0 | 5.33 | 2.64 | 0 | 0 | 0 | 0 | 0 | 0 |
| 2.05 | 0 | 0 | 5.21 | 3.98 | 0 | 0 | 0 | 0 | 0 | 0 |
| 2.15 | 0.05 | 0 | 3.31 | 3.01 | 0 | 0 | 0 | 0 | 0 | 0 |
| 2.25 | 0.75 | 0 | 1.71 | 2.07 | 0 | 0 | 0 | 0 | 0 | 0 |
| 2.35 | 2.80 | 0.01 | 0.69 | 1.21 | 0 | 0 | 0 | 0 | 0 | 0 |
| 2.45 | 3.26 | 0.02 | 0.23 | 0.83 | 0 | 0 | 0 | 0 | 0 | 0 |
| 2.55 | 1.76 | 0.03 | 0.10 | 0.64 | 0 | 0.02 | 0 | 0 | 0 | 0 |
| 2.65 | 1.27 | 0.05 | 0.07 | 0.58 | 0 | 0 | 0.02 | 0 | 0 | 0 |
| 2.75 | 1.36 | 0.08 | 0.05 | 0.54 | 0 | 0.01 | 0.02 | 0 | 0 | 0 |
| 2.85 | 1.41 | 0.17 | 0.03 | 0.54 | 0 | 0.05 | 0.09 | 0 | 0 | 0 |
| 2.95 | 1.34 | 0.27 | 0.05 | 0.52 | 0 | 0.30 | 0.35 | 0 | 0 | 0 |
| 3.05 | 1.15 | 0.43 | 0.10 | 0.56 | 0 | 1.41 | 1.08 | 0 | 0 | 0 |
| 3.15 | 0.98 | 0.63 | 0.16 | 0.65 | 0.02 | 4.34 | 2.51 | 0 | 0 | 0 |
| 3.25 | 0.85 | 0.79 | 0.41 | 0.78 | 0.04 | 7.34 | 3.89 | 0 | 0.10 | 0 |
| 3.35 | 0.73 | 0.94 | 0.60 | 0.86 | 0.08 | 7.20 | 4.47 | 0 | 0.77 | 0 |
| 3.45 | 0.69 | 1.09 | 0.86 | 1.00 | 0.15 | 5.06 | 3.71 | 0 | 2.19 | 0 |
| 3.55 | 0.66 | 1.15 | 1.21 | 1.04 | 0.23 | 2.28 | 2.56 | 0 | 2.62 | 0.01 |
| 3.65 | 0.68 | 1.25 | 1.38 | 1.10 | 0.41 | 0.99 | 1.78 | 0 | 2.29 | 0 |
| 3.75 | 0.71 | 1.37 | 1.59 | 1.06 | 0.64 | 0.39 | 1.36 | 0 | 1.75 | 0 |
| 3.85 | 0.74 | 1.40 | 1.59 | 1.08 | 1.16 | 0.23 | 1.29 | 0 | 1.15 | 0.02 |
| 3.95 | 0.80 | 1.50 | 1.76 | 1.10 | 1.57 | 0.19 | 1.16 | 0 | 0.53 | 0.11 |
| 4.05 | 0.85 | 1.49 | 1.84 | 1.10 | 1.76 | 0.16 | 1.15 | 0.02 | 0.25 | 0.13 |
| 4.15 | 0.87 | 1.42 | 2.06 | 1.26 | 1.59 | 0.15 | 1.05 | 0.11 | 0.13 | 0.32 |
| 4.25 | 0.89 | 1.29 | 2.15 | 1.43 | 1.50 | 0.22 | 0.93 | 0.02 | 0.04 | 0.73 |
| 4.35 | 0.94 | 1.15 | 2.01 | 1.52 | 1.36 | 0.37 | 0.82 | 0.08 | 0.09 | 1.02 |
| 4.45 | 1.02 | 1.01 | 1.68 | 1.39 | 1.38 | 0.42 | 0.60 | 0.18 | 0.31 | 1.10 |
| 4.55 | 1.09 | 0.89 | 1.34 | 1.19 | 1.24 | 0.58 | 0.70 | 0.39 | 0.53 | 0.99 |
| 4.65 | 1.17 | 0.82 | 0.97 | 1.08 | 1.38 | 0.69 | 0.68 | 0.88 | 1.04 | 1.35 |
| 4.75 | 1.24 | 0.80 | 0.75 | 1.00 | 1.57 | 0.93 | 0.63 | 2.05 | 1.40 | 1.43 |
| 4.85 | 1.30 | 0.84 | 0.61 | 0.91 | 1.66 | 1.03 | 0.59 | 4.00 | 1.70 | 1.76 |
| 4.95 | 1.34 | 0.91 | 0.56 | 0.87 | 1.70 | 1.18 | 0.67 | 5.00 | 1.77 | 2.34 |
| 5.05 | 1.33 | 1.03 | 0.48 | 0.84 | 1.78 | 1.16 | 0.72 | 5.28 | 1.59 | 2.23 |
| 5.15 | 1.25 | 1.13 | 0.46 | 0.85 | 1.81 | 1.07 | 0.78 | 4.67 | 1.58 | 2.16 |
| 5.25 | 1.17 | 1.17 | 0.47 | 0.82 | 1.57 | 1.05 | 0.80 | 2.91 | 1.38 | 1.48 |
| 5.35 | 1.05 | 1.18 | 0.51 | 0.80 | 1.36 | 0.84 | 0.79 | 1.54 | 1.14 | 1.17 |
| 5.45 | 0.96 | 1.12 | 0.55 | 0.81 | 1.31 | 0.70 | 0.72 | 0.89 | 1.21 | 0.85 |
| 5.55 | 0.91 | 1.03 | 0.59 | 0.81 | 1.12 | 0.57 | 0.74 | 0.59 | 1.33 | 0.59 |
| 5.65 | 0.87 | 1.01 | 0.61 | 0.83 | 0.95 | 0.57 | 0.77 | 0.78 | 1.37 | 0.72 |
| 5.75 | 0.84 | 0.99 | 0.66 | 0.83 | 0.73 | 0.56 | 0.65 | 1.12 | 1.42 | 0.88 |
| 5.85 | 0.86 | 0.96 | 0.84 | 0.85 | 0.63 | 0.58 | 0.72 | 1.34 | 1.16 | 0.96 |
| 5.95 | 0.86 | 1.01 | 0.92 | 0.87 | 0.57 | 0.52 | 0.74 | 1.06 | 1.20 | 1.08 |

At 1225 K:

| r (Å) | O–O | O–S | O–Ti | O–Sn | S–S | S–Ti | S–Sn | Ti–Ti | Ti–Sn | Sn–Sn |
| --- | --- | --- | --- | --- | --- | --- | --- | --- | --- | --- |
| 1.35 | 0 | 2.54 | 0 | 0 | 0 | 0 | 0 | 0 | 0 | 0 |
| 1.45 | 0 | 16.92 | 0 | 0 | 0 | 0 | 0 | 0 | 0 | 0 |
| 1.55 | 0 | 8.81 | 0.52 | 0 | 0 | 0 | 0 | 0 | 0 | 0 |
| 1.65 | 0 | 1.11 | 2.60 | 0 | 0 | 0 | 0 | 0 | 0 | 0 |
| 1.75 | 0 | 0.06 | 2.92 | 0.01 | 0 | 0 | 0 | 0 | 0 | 0 |
| 1.85 | 0 | 0 | 3.79 | 0.44 | 0 | 0 | 0 | 0 | 0 | 0 |
| 1.95 | 0 | 0 | 5.04 | 2.65 | 0 | 0 | 0 | 0 | 0 | 0 |
| 2.05 | 0 | 0 | 4.52 | 3.73 | 0 | 0 | 0 | 0 | 0 | 0 |
| 2.15 | 0.10 | 0 | 2.76 | 2.98 | 0 | 0 | 0 | 0 | 0 | 0 |
| 2.25 | 0.91 | 0 | 1.53 | 2.08 | 0 | 0 | 0 | 0 | 0 | 0 |
| 2.35 | 2.70 | 0.02 | 0.85 | 1.36 | 0 | 0 | 0 | 0 | 0 | 0 |
| 2.45 | 3.22 | 0.02 | 0.34 | 1.07 | 0 | 0.02 | 0 | 0 | 0 | 0 |
| 2.55 | 2.02 | 0.03 | 0.27 | 0.82 | 0 | 0.10 | 0 | 0 | 0 | 0 |
| 2.65 | 1.32 | 0.04 | 0.16 | 0.73 | 0 | 0.24 | 0.01 | 0 | 0 | 0 |
| 2.75 | 1.25 | 0.10 | 0.10 | 0.65 | 0 | 0.31 | 0.10 | 0 | 0 | 0 |
| 2.85 | 1.30 | 0.15 | 0.11 | 0.59 | 0 | 0.33 | 0.27 | 0 | 0 | 0 |
| 2.95 | 1.24 | 0.28 | 0.12 | 0.58 | 0.01 | 0.57 | 0.54 | 0 | 0 | 0 |
| 3.05 | 1.08 | 0.41 | 0.17 | 0.58 | 0.01 | 2.08 | 1.35 | 0 | 0 | 0 |
| 3.15 | 0.94 | 0.57 | 0.30 | 0.64 | 0.04 | 4.20 | 2.65 | 0 | 0.05 | 0 |
| 3.25 | 0.83 | 0.72 | 0.45 | 0.70 | 0.04 | 6.16 | 3.63 | 0 | 0.24 | 0 |
| 3.35 | 0.75 | 0.89 | 0.67 | 0.82 | 0.08 | 6.26 | 4.22 | 0 | 1.10 | 0 |
| 3.45 | 0.70 | 1.01 | 0.96 | 0.83 | 0.16 | 4.09 | 3.69 | 0 | 1.81 | 0 |
| 3.55 | 0.69 | 1.11 | 1.13 | 0.97 | 0.20 | 2.44 | 2.62 | 0 | 2.76 | 0.07 |
| 3.65 | 0.70 | 1.19 | 1.32 | 0.98 | 0.46 | 1.24 | 2.00 | 0.03 | 2.23 | 0.11 |
| 3.75 | 0.72 | 1.33 | 1.52 | 1.01 | 0.62 | 0.71 | 1.62 | 0.03 | 1.67 | 0.14 |
| 3.85 | 0.78 | 1.41 | 1.59 | 1.09 | 0.89 | 0.36 | 1.27 | 0.06 | 1.05 | 0.21 |
| 3.95 | 0.83 | 1.47 | 1.67 | 1.12 | 1.14 | 0.23 | 1.03 | 0.10 | 0.62 | 0.46 |
| 4.05 | 0.85 | 1.45 | 1.82 | 1.21 | 1.26 | 0.27 | 0.95 | 0.15 | 0.33 | 0.53 |
| 4.15 | 0.89 | 1.42 | 1.96 | 1.38 | 1.36 | 0.33 | 0.80 | 0.24 | 0.24 | 0.60 |
| 4.25 | 0.92 | 1.31 | 2.03 | 1.47 | 1.50 | 0.39 | 0.80 | 0.47 | 0.31 | 0.81 |
| 4.35 | 0.97 | 1.16 | 1.87 | 1.55 | 1.59 | 0.40 | 0.73 | 0.34 | 0.31 | 0.94 |
| 4.45 | 1.02 | 1.08 | 1.53 | 1.37 | 1.63 | 0.45 | 0.71 | 0.92 | 0.46 | 0.90 |
| 4.55 | 1.11 | 0.95 | 1.18 | 1.21 | 1.67 | 0.63 | 0.63 | 1.21 | 0.67 | 1.16 |
| 4.65 | 1.17 | 0.88 | 0.95 | 1.09 | 1.62 | 0.65 | 0.62 | 1.18 | 0.95 | 0.99 |
| 4.75 | 1.23 | 0.83 | 0.76 | 0.99 | 1.73 | 0.84 | 0.65 | 1.64 | 1.11 | 1.20 |
| 4.85 | 1.27 | 0.85 | 0.70 | 0.92 | 1.77 | 0.90 | 0.62 | 3.36 | 1.28 | 1.55 |
| 4.95 | 1.28 | 0.91 | 0.63 | 0.87 | 1.61 | 1.02 | 0.68 | 3.69 | 1.31 | 1.66 |
| 5.05 | 1.27 | 0.98 | 0.59 | 0.85 | 1.72 | 0.89 | 0.72 | 4.39 | 1.44 | 2.22 |
| 5.15 | 1.21 | 1.07 | 0.59 | 0.84 | 1.62 | 1.00 | 0.75 | 4.47 | 1.27 | 1.97 |
| 5.25 | 1.14 | 1.13 | 0.62 | 0.79 | 1.54 | 0.95 | 0.76 | 3.25 | 1.10 | 1.62 |
| 5.35 | 1.07 | 1.16 | 0.66 | 0.81 | 1.44 | 0.87 | 0.74 | 2.74 | 1.17 | 1.28 |
| 5.45 | 1.00 | 1.11 | 0.66 | 0.83 | 1.25 | 0.79 | 0.76 | 1.90 | 1.21 | 1.01 |
| 5.55 | 0.92 | 1.10 | 0.67 | 0.82 | 1.15 | 0.84 | 0.79 | 1.28 | 1.21 | 1.26 |
| 5.65 | 0.89 | 1.06 | 0.69 | 0.82 | 0.94 | 0.72 | 0.78 | 1.24 | 1.16 | 0.94 |
| 5.75 | 0.88 | 1.01 | 0.76 | 0.82 | 0.81 | 0.71 | 0.79 | 1.15 | 1.29 | 1.15 |
| 5.85 | 0.89 | 1.03 | 0.84 | 0.85 | 0.72 | 0.67 | 0.78 | 0.81 | 1.17 | 1.38 |
| 5.95 | 0.88 | 1.03 | 0.85 | 0.88 | 0.68 | 0.63 | 0.82 | 0.73 | 1.18 | 1.31 |

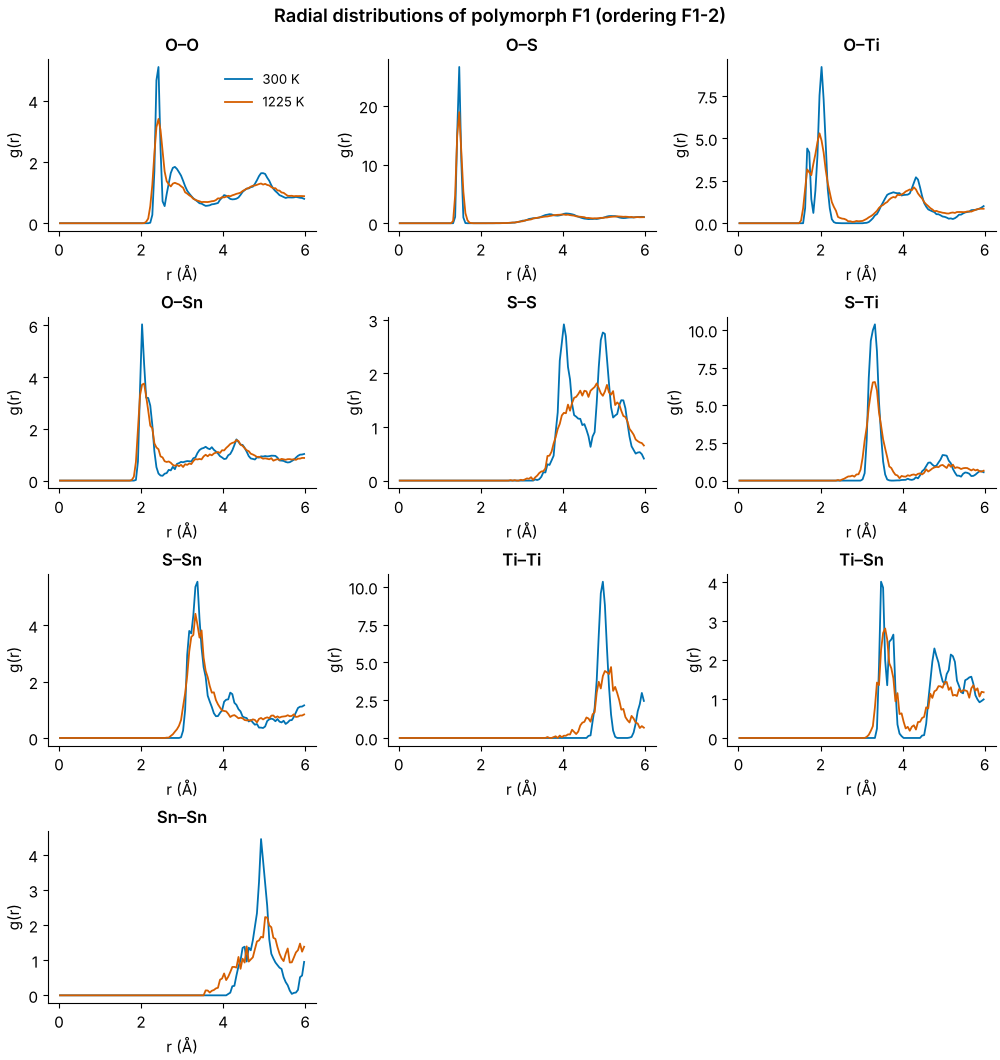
The radial distribution of each pair of elements in polymorph F1 (ordering F1-2), at 300 and 1225 K.

The number of neighbours is the integral of 4πr²ρ g(r) out to the minimum after the first peak, on the finer steps. A peak under 0.8 doesn't count, and a pair is left out unless g(r), smoothed, then falls to under 1 and under 0.6 of the peak within the range gathered.

| T (K) | Pair | Peak (Å) | Height | Minimum (Å) | Of the second round the first | Of the first round the second |
| --- | --- | --- | --- | --- | --- | --- |
| 300 | O–O | 2.43 | 5.1 | 2.60 | 2.83 | 2.83 |
| 750 | O–O | 2.43 | 3.9 | 3.65 | 9.39 | 9.39 |
| 1000 | O–O | 2.43 | 3.5 | 3.60 | 8.81 | 8.81 |
| 1225 | O–O | 2.43 | 3.4 | 3.60 | 8.40 | 8.40 |
| 300 | O–S | 1.48 | 26.6 | 1.80 | 0.93 | 3.71 |
| 525 | O–S | 1.48 | 23.5 | 1.85 | 0.93 | 3.71 |
| 750 | O–S | 1.48 | 21.5 | 1.90 | 0.93 | 3.71 |
| 1000 | O–S | 1.48 | 19.5 | 1.95 | 0.93 | 3.71 |
| 1225 | O–S | 1.48 | 18.9 | 1.95 | 0.93 | 3.71 |
| 300 | O–Ti | 2.02 | 9.2 | 2.65 | 0.43 | 6.00 |
| 525 | O–Ti | 2.02 | 7.4 | 2.75 | 0.43 | 6.00 |
| 750 | O–Ti | 2.02 | 6.6 | 2.85 | 0.43 | 6.00 |
| 1000 | O–Ti | 1.98 | 5.6 | 2.85 | 0.42 | 5.94 |
| 1225 | O–Ti | 1.98 | 5.3 | 2.80 | 0.41 | 5.71 |
| 300 | O–Sn | 2.02 | 6.0 | 2.55 | 0.43 | 4.05 |
| 525 | O–Sn | 2.02 | 5.0 | 2.60 | 0.44 | 4.11 |
| 750 | O–Sn | 2.02 | 4.7 | 2.70 | 0.46 | 4.32 |
| 1000 | O–Sn | 2.08 | 4.0 | 2.95 | 0.53 | 4.99 |
| 1225 | O–Sn | 2.08 | 3.8 | 2.95 | 0.54 | 5.07 |
| 300 | S–S | 4.03 | 2.9 | 4.70 | 3.94 | 3.94 |
| 525 | S–S | 4.03 | 2.4 | 4.65 | 3.76 | 3.76 |
| 300 | S–Ti | 3.33 | 10.4 | 3.80 | 1.43 | 5.00 |
| 525 | S–Ti | 3.28 | 9.5 | 3.85 | 1.43 | 5.01 |
| 750 | S–Ti | 3.28 | 9.1 | 3.95 | 1.43 | 5.02 |
| 1000 | S–Ti | 3.28 | 7.4 | 4.15 | 1.44 | 5.03 |
| 1225 | S–Ti | 3.33 | 6.5 | 4.00 | 1.33 | 4.65 |
| 300 | S–Sn | 3.38 | 5.6 | 3.90 | 1.76 | 4.11 |
| 525 | S–Sn | 3.38 | 5.1 | 4.95 | 2.95 | 6.89 |
| 750 | S–Sn | 3.33 | 5.0 | 4.95 | 2.92 | 6.82 |
| 1000 | S–Sn | 3.38 | 4.5 | 4.85 | 2.69 | 6.27 |
| 1225 | S–Sn | 3.33 | 4.4 | 4.80 | 2.50 | 5.84 |
| 300 | Ti–Ti | 4.98 | 10.4 | 5.45 | 3.00 | 3.00 |
| 525 | Ti–Ti | 4.98 | 8.7 | 5.55 | 3.00 | 3.00 |
| 750 | Ti–Ti | 5.03 | 7.3 | 5.55 | 3.01 | 3.01 |
| 1000 | Ti–Ti | 5.12 | 5.5 | 5.60 | 3.11 | 3.11 |
| 300 | Ti–Sn | 3.48 | 4.0 | 4.15 | 1.00 | 0.67 |
| 525 | Ti–Sn | 3.53 | 3.5 | 4.25 | 1.00 | 0.67 |
| 750 | Ti–Sn | 3.53 | 3.1 | 4.30 | 1.00 | 0.67 |
| 1000 | Ti–Sn | 3.53 | 2.7 | 4.30 | 1.00 | 0.67 |
| 1225 | Ti–Sn | 3.58 | 2.8 | 4.20 | 0.98 | 0.66 |
| 300 | Sn–Sn | 4.93 | 4.4 | 5.75 | 3.34 | 3.34 |
| 525 | Sn–Sn | 4.98 | 3.4 | 5.75 | 3.34 | 3.34 |
| 750 | Sn–Sn | 4.98 | 2.9 | 5.70 | 3.27 | 3.27 |
| 1000 | Sn–Sn | 4.98 | 2.5 | 5.60 | 3.06 | 3.06 |

#### Vibrational spectra

Each element's spectrum is the power of the Fourier transform of its velocities, in overlapping windows of 4 ps, with the frequencies corrected for the time step. For comparison the 1440 harmonic modes of the same box were found at 0 K by finite displacements, up to 41.3 THz, and none is imaginary beyond 0.3i THz. The difference between the two is from expansion and anharmonic motion.

The spectrum of O in 1/THz, smoothed by a Gaussian of σ = 0.45 THz, up to 46.9 THz and without the empty rows:

| THz | Harmonic | 300 K | 525 K | 750 K | 1000 K | 1225 K |
| --- | --- | --- | --- | --- | --- | --- |
| 0.38 | 0.005 | 0.006 | 0.006 | 0.008 | 0.012 | 0.018 |
| 1.12 | 0.025 | 0.023 | 0.023 | 0.025 | 0.030 | 0.041 |
| 1.88 | 0.043 | 0.042 | 0.042 | 0.042 | 0.046 | 0.055 |
| 2.62 | 0.043 | 0.051 | 0.052 | 0.052 | 0.055 | 0.060 |
| 3.38 | 0.053 | 0.058 | 0.058 | 0.059 | 0.060 | 0.062 |
| 4.12 | 0.058 | 0.060 | 0.062 | 0.062 | 0.060 | 0.061 |
| 4.88 | 0.061 | 0.059 | 0.061 | 0.060 | 0.059 | 0.059 |
| 5.62 | 0.056 | 0.056 | 0.057 | 0.057 | 0.055 | 0.053 |
| 6.38 | 0.051 | 0.053 | 0.054 | 0.053 | 0.049 | 0.046 |
| 7.12 | 0.051 | 0.051 | 0.051 | 0.047 | 0.044 | 0.039 |
| 7.88 | 0.050 | 0.045 | 0.041 | 0.040 | 0.038 | 0.034 |
| 8.62 | 0.038 | 0.037 | 0.036 | 0.034 | 0.033 | 0.030 |
| 9.38 | 0.032 | 0.030 | 0.029 | 0.027 | 0.026 | 0.024 |
| 10.12 | 0.018 | 0.019 | 0.018 | 0.019 | 0.019 | 0.018 |
| 10.88 | 0.014 | 0.015 | 0.015 | 0.015 | 0.016 | 0.016 |
| 11.62 | 0.013 | 0.013 | 0.013 | 0.014 | 0.017 | 0.021 |
| 12.38 | 0.019 | 0.024 | 0.025 | 0.027 | 0.033 | 0.037 |
| 13.12 | 0.037 | 0.040 | 0.044 | 0.045 | 0.049 | 0.049 |
| 13.88 | 0.048 | 0.048 | 0.052 | 0.052 | 0.047 | 0.042 |
| 14.62 | 0.051 | 0.047 | 0.043 | 0.039 | 0.034 | 0.029 |
| 15.38 | 0.032 | 0.028 | 0.025 | 0.022 | 0.022 | 0.022 |
| 16.12 | 0.016 | 0.018 | 0.016 | 0.016 | 0.017 | 0.019 |
| 16.88 | 0.008 | 0.012 | 0.016 | 0.019 | 0.023 | 0.026 |
| 17.62 | 0.027 | 0.030 | 0.034 | 0.038 | 0.041 | 0.042 |
| 18.38 | 0.046 | 0.046 | 0.050 | 0.052 | 0.051 | 0.049 |
| 19.12 | 0.047 | 0.047 | 0.050 | 0.048 | 0.045 | 0.040 |
| 19.88 | 0.052 | 0.047 | 0.042 | 0.037 | 0.029 | 0.024 |
| 20.62 | 0.028 | 0.022 | 0.017 | 0.015 | 0.012 | 0.011 |
| 21.38 | 0.004 | 0.004 | 0.004 | 0.004 | 0.005 | 0.006 |
| 22.12 | 0.000 | 0.001 | 0.002 | 0.003 | 0.004 | 0.005 |
| 22.88 | 0.000 | 0.001 | 0.002 | 0.003 | 0.004 | 0.005 |
| 23.62 | 0.001 | 0.004 | 0.005 | 0.005 | 0.005 | 0.005 |
| 24.38 | 0.006 | 0.005 | 0.005 | 0.004 | 0.005 | 0.006 |
| 25.12 | 0.004 | 0.004 | 0.005 | 0.006 | 0.006 | 0.006 |
| 25.88 | 0.007 | 0.007 | 0.007 | 0.009 | 0.007 | 0.008 |
| 26.62 | 0.006 | 0.005 | 0.006 | 0.007 | 0.008 | 0.009 |
| 27.38 | 0.002 | 0.003 | 0.005 | 0.007 | 0.008 | 0.011 |
| 28.12 | 0.003 | 0.006 | 0.007 | 0.009 | 0.010 | 0.013 |
| 28.88 | 0.009 | 0.009 | 0.010 | 0.013 | 0.015 | 0.018 |
| 29.62 | 0.012 | 0.015 | 0.017 | 0.020 | 0.023 | 0.022 |
| 30.38 | 0.026 | 0.030 | 0.031 | 0.031 | 0.029 | 0.024 |
| 31.12 | 0.041 | 0.036 | 0.033 | 0.032 | 0.030 | 0.023 |
| 31.88 | 0.032 | 0.030 | 0.027 | 0.025 | 0.024 | 0.019 |
| 32.62 | 0.024 | 0.022 | 0.021 | 0.020 | 0.018 | 0.016 |
| 33.38 | 0.022 | 0.018 | 0.017 | 0.016 | 0.016 | 0.014 |
| 34.12 | 0.017 | 0.016 | 0.016 | 0.016 | 0.016 | 0.014 |
| 34.88 | 0.019 | 0.018 | 0.017 | 0.016 | 0.014 | 0.012 |
| 35.62 | 0.016 | 0.013 | 0.012 | 0.011 | 0.010 | 0.009 |
| 36.38 | 0.010 | 0.007 | 0.006 | 0.007 | 0.008 | 0.008 |
| 37.12 | 0.004 | 0.004 | 0.005 | 0.007 | 0.008 | 0.008 |
| 37.88 | 0.004 | 0.008 | 0.009 | 0.009 | 0.009 | 0.008 |
| 38.62 | 0.014 | 0.011 | 0.009 | 0.008 | 0.009 | 0.009 |
| 39.38 | 0.009 | 0.009 | 0.008 | 0.008 | 0.008 | 0.009 |
| 40.12 | 0.010 | 0.012 | 0.007 | 0.007 | 0.005 | 0.006 |
| 40.88 | 0.007 | 0.006 | 0.003 | 0.003 | 0.002 | 0.003 |
| 41.62 | 0.001 | 0.001 | 0.001 | 0.001 | 0.001 | 0.001 |
| 42.38 | 0.000 | 0.000 | 0.000 | 0.001 | 0.001 | 0.001 |

The spectrum of S in 1/THz, smoothed by a Gaussian of σ = 0.45 THz, up to 46.9 THz and without the empty rows:

| THz | Harmonic | 300 K | 525 K | 750 K | 1000 K | 1225 K |
| --- | --- | --- | --- | --- | --- | --- |
| 0.38 | 0.007 | 0.010 | 0.010 | 0.013 | 0.018 | 0.026 |
| 1.12 | 0.033 | 0.038 | 0.039 | 0.044 | 0.046 | 0.060 |
| 1.88 | 0.069 | 0.066 | 0.063 | 0.066 | 0.063 | 0.071 |
| 2.62 | 0.061 | 0.063 | 0.062 | 0.063 | 0.060 | 0.061 |
| 3.38 | 0.047 | 0.052 | 0.054 | 0.055 | 0.055 | 0.054 |
| 4.12 | 0.042 | 0.047 | 0.051 | 0.049 | 0.049 | 0.048 |
| 4.88 | 0.045 | 0.046 | 0.048 | 0.044 | 0.043 | 0.043 |
| 5.62 | 0.049 | 0.041 | 0.041 | 0.039 | 0.037 | 0.036 |
| 6.38 | 0.036 | 0.034 | 0.034 | 0.033 | 0.032 | 0.029 |
| 7.12 | 0.029 | 0.029 | 0.029 | 0.027 | 0.026 | 0.023 |
| 7.88 | 0.024 | 0.023 | 0.022 | 0.021 | 0.021 | 0.019 |
| 8.62 | 0.018 | 0.018 | 0.019 | 0.018 | 0.017 | 0.016 |
| 9.38 | 0.015 | 0.015 | 0.015 | 0.014 | 0.013 | 0.011 |
| 10.12 | 0.011 | 0.010 | 0.009 | 0.009 | 0.008 | 0.007 |
| 10.88 | 0.006 | 0.006 | 0.006 | 0.005 | 0.005 | 0.005 |
| 11.62 | 0.004 | 0.004 | 0.004 | 0.003 | 0.004 | 0.004 |
| 12.38 | 0.001 | 0.002 | 0.003 | 0.003 | 0.004 | 0.004 |
| 13.12 | 0.003 | 0.003 | 0.004 | 0.004 | 0.004 | 0.005 |
| 13.88 | 0.006 | 0.005 | 0.005 | 0.005 | 0.005 | 0.006 |
| 14.62 | 0.005 | 0.005 | 0.005 | 0.005 | 0.006 | 0.007 |
| 15.38 | 0.007 | 0.009 | 0.007 | 0.007 | 0.008 | 0.009 |
| 16.12 | 0.013 | 0.015 | 0.012 | 0.011 | 0.012 | 0.013 |
| 16.88 | 0.010 | 0.013 | 0.017 | 0.019 | 0.022 | 0.025 |
| 17.62 | 0.033 | 0.035 | 0.041 | 0.044 | 0.049 | 0.051 |
| 18.38 | 0.060 | 0.059 | 0.066 | 0.068 | 0.070 | 0.069 |
| 19.12 | 0.065 | 0.065 | 0.072 | 0.068 | 0.067 | 0.061 |
| 19.88 | 0.069 | 0.063 | 0.059 | 0.051 | 0.044 | 0.037 |
| 20.62 | 0.038 | 0.030 | 0.025 | 0.021 | 0.018 | 0.017 |
| 21.38 | 0.005 | 0.006 | 0.006 | 0.006 | 0.007 | 0.009 |
| 22.12 | 0.000 | 0.002 | 0.003 | 0.004 | 0.005 | 0.006 |
| 22.88 | 0.000 | 0.001 | 0.002 | 0.003 | 0.004 | 0.005 |
| 23.62 | 0.000 | 0.002 | 0.003 | 0.004 | 0.004 | 0.006 |
| 24.38 | 0.002 | 0.002 | 0.003 | 0.003 | 0.005 | 0.006 |
| 25.12 | 0.001 | 0.002 | 0.003 | 0.004 | 0.005 | 0.007 |
| 25.88 | 0.002 | 0.003 | 0.004 | 0.006 | 0.007 | 0.009 |
| 26.62 | 0.001 | 0.003 | 0.005 | 0.007 | 0.010 | 0.012 |
| 27.38 | 0.002 | 0.005 | 0.008 | 0.011 | 0.013 | 0.015 |
| 28.12 | 0.006 | 0.010 | 0.014 | 0.017 | 0.017 | 0.018 |
| 28.88 | 0.018 | 0.018 | 0.019 | 0.021 | 0.022 | 0.021 |
| 29.62 | 0.023 | 0.024 | 0.025 | 0.026 | 0.026 | 0.024 |
| 30.38 | 0.029 | 0.031 | 0.029 | 0.028 | 0.028 | 0.026 |
| 31.12 | 0.031 | 0.028 | 0.027 | 0.029 | 0.031 | 0.026 |
| 31.88 | 0.030 | 0.032 | 0.032 | 0.033 | 0.034 | 0.027 |
| 32.62 | 0.035 | 0.036 | 0.040 | 0.036 | 0.034 | 0.027 |
| 33.38 | 0.047 | 0.042 | 0.040 | 0.034 | 0.033 | 0.028 |
| 34.12 | 0.044 | 0.038 | 0.037 | 0.035 | 0.034 | 0.028 |
| 34.88 | 0.040 | 0.039 | 0.037 | 0.036 | 0.031 | 0.026 |
| 35.62 | 0.036 | 0.032 | 0.029 | 0.026 | 0.025 | 0.022 |
| 36.38 | 0.026 | 0.019 | 0.016 | 0.018 | 0.021 | 0.021 |
| 37.12 | 0.009 | 0.010 | 0.015 | 0.020 | 0.022 | 0.022 |
| 37.88 | 0.012 | 0.023 | 0.028 | 0.028 | 0.025 | 0.024 |
| 38.62 | 0.042 | 0.034 | 0.026 | 0.024 | 0.025 | 0.027 |
| 39.38 | 0.028 | 0.027 | 0.023 | 0.024 | 0.023 | 0.026 |
| 40.12 | 0.031 | 0.035 | 0.023 | 0.022 | 0.016 | 0.017 |
| 40.88 | 0.022 | 0.017 | 0.009 | 0.008 | 0.007 | 0.008 |
| 41.62 | 0.003 | 0.003 | 0.002 | 0.002 | 0.003 | 0.003 |
| 42.38 | 0.000 | 0.001 | 0.001 | 0.001 | 0.001 | 0.002 |
| 43.12 | 0.000 | 0.000 | 0.001 | 0.001 | 0.001 | 0.001 |
| 43.88 | 0.000 | 0.000 | 0.000 | 0.000 | 0.001 | 0.001 |
| 44.62 | 0.000 | 0.000 | 0.000 | 0.000 | 0.000 | 0.001 |

The spectrum of Ti in 1/THz, smoothed by a Gaussian of σ = 0.45 THz, up to 46.9 THz and without the empty rows:

| THz | Harmonic | 300 K | 525 K | 750 K | 1000 K | 1225 K |
| --- | --- | --- | --- | --- | --- | --- |
| 0.38 | 0.008 | 0.007 | 0.007 | 0.008 | 0.012 | 0.020 |
| 1.12 | 0.025 | 0.027 | 0.026 | 0.028 | 0.033 | 0.045 |
| 1.88 | 0.046 | 0.047 | 0.049 | 0.048 | 0.051 | 0.059 |
| 2.62 | 0.051 | 0.055 | 0.058 | 0.055 | 0.057 | 0.060 |
| 3.38 | 0.048 | 0.050 | 0.051 | 0.054 | 0.059 | 0.058 |
| 4.12 | 0.041 | 0.047 | 0.052 | 0.055 | 0.058 | 0.057 |
| 4.88 | 0.051 | 0.054 | 0.057 | 0.058 | 0.058 | 0.058 |
| 5.62 | 0.056 | 0.061 | 0.064 | 0.064 | 0.060 | 0.059 |
| 6.38 | 0.064 | 0.068 | 0.069 | 0.067 | 0.062 | 0.058 |
| 7.12 | 0.057 | 0.062 | 0.065 | 0.062 | 0.066 | 0.065 |
| 7.88 | 0.066 | 0.067 | 0.073 | 0.077 | 0.082 | 0.080 |
| 8.62 | 0.095 | 0.096 | 0.101 | 0.105 | 0.105 | 0.092 |
| 9.38 | 0.100 | 0.108 | 0.109 | 0.113 | 0.111 | 0.097 |
| 10.12 | 0.105 | 0.120 | 0.110 | 0.111 | 0.105 | 0.095 |
| 10.88 | 0.134 | 0.116 | 0.106 | 0.093 | 0.080 | 0.080 |
| 11.62 | 0.106 | 0.075 | 0.060 | 0.050 | 0.051 | 0.058 |
| 12.38 | 0.026 | 0.026 | 0.025 | 0.027 | 0.032 | 0.037 |
| 13.12 | 0.017 | 0.022 | 0.025 | 0.025 | 0.026 | 0.027 |
| 13.88 | 0.024 | 0.025 | 0.026 | 0.026 | 0.025 | 0.023 |
| 14.62 | 0.031 | 0.029 | 0.025 | 0.023 | 0.020 | 0.016 |
| 15.38 | 0.020 | 0.015 | 0.012 | 0.011 | 0.011 | 0.010 |
| 16.12 | 0.002 | 0.004 | 0.004 | 0.005 | 0.005 | 0.006 |
| 16.88 | 0.001 | 0.003 | 0.003 | 0.004 | 0.005 | 0.005 |
| 17.62 | 0.003 | 0.004 | 0.005 | 0.005 | 0.006 | 0.007 |
| 18.38 | 0.007 | 0.007 | 0.009 | 0.010 | 0.011 | 0.011 |
| 19.12 | 0.012 | 0.012 | 0.013 | 0.014 | 0.015 | 0.015 |
| 19.88 | 0.017 | 0.017 | 0.017 | 0.016 | 0.015 | 0.015 |
| 20.62 | 0.017 | 0.014 | 0.011 | 0.010 | 0.009 | 0.010 |
| 21.38 | 0.004 | 0.004 | 0.004 | 0.004 | 0.005 | 0.007 |
| 22.12 | 0.000 | 0.001 | 0.002 | 0.003 | 0.005 | 0.006 |
| 22.88 | 0.000 | 0.002 | 0.004 | 0.006 | 0.007 | 0.007 |
| 23.62 | 0.003 | 0.008 | 0.009 | 0.009 | 0.008 | 0.008 |
| 24.38 | 0.013 | 0.011 | 0.010 | 0.009 | 0.009 | 0.009 |
| 25.12 | 0.010 | 0.011 | 0.013 | 0.015 | 0.012 | 0.009 |
| 25.88 | 0.026 | 0.022 | 0.021 | 0.023 | 0.016 | 0.011 |
| 26.62 | 0.022 | 0.014 | 0.013 | 0.012 | 0.012 | 0.010 |
| 27.38 | 0.002 | 0.003 | 0.004 | 0.005 | 0.006 | 0.008 |
| 28.12 | 0.001 | 0.002 | 0.003 | 0.004 | 0.004 | 0.006 |
| 28.88 | 0.002 | 0.002 | 0.002 | 0.003 | 0.003 | 0.004 |
| 29.62 | 0.002 | 0.002 | 0.002 | 0.002 | 0.002 | 0.004 |
| 30.38 | 0.001 | 0.002 | 0.002 | 0.002 | 0.002 | 0.004 |
| 31.12 | 0.002 | 0.002 | 0.002 | 0.002 | 0.002 | 0.003 |
| 31.88 | 0.003 | 0.003 | 0.002 | 0.002 | 0.002 | 0.002 |
| 32.62 | 0.002 | 0.002 | 0.002 | 0.001 | 0.002 | 0.002 |
| 33.38 | 0.001 | 0.001 | 0.001 | 0.001 | 0.001 | 0.001 |
| 34.12 | 0.001 | 0.001 | 0.001 | 0.001 | 0.001 | 0.001 |
| 34.88 | 0.001 | 0.001 | 0.001 | 0.001 | 0.001 | 0.001 |
| 35.62 | 0.001 | 0.001 | 0.001 | 0.001 | 0.001 | 0.001 |
| 36.38 | 0.001 | 0.001 | 0.000 | 0.000 | 0.001 | 0.001 |

The spectrum of Sn in 1/THz, smoothed by a Gaussian of σ = 0.45 THz, up to 46.9 THz and without the empty rows:

| THz | Harmonic | 300 K | 525 K | 750 K | 1000 K | 1225 K |
| --- | --- | --- | --- | --- | --- | --- |
| 0.38 | 0.038 | 0.039 | 0.037 | 0.049 | 0.071 | 0.097 |
| 1.12 | 0.150 | 0.163 | 0.165 | 0.185 | 0.196 | 0.226 |
| 1.88 | 0.230 | 0.243 | 0.246 | 0.252 | 0.252 | 0.245 |
| 2.62 | 0.229 | 0.233 | 0.224 | 0.209 | 0.202 | 0.178 |
| 3.38 | 0.164 | 0.159 | 0.152 | 0.140 | 0.138 | 0.127 |
| 4.12 | 0.109 | 0.102 | 0.105 | 0.102 | 0.098 | 0.095 |
| 4.88 | 0.083 | 0.077 | 0.077 | 0.076 | 0.070 | 0.070 |
| 5.62 | 0.057 | 0.055 | 0.056 | 0.055 | 0.050 | 0.054 |
| 6.38 | 0.037 | 0.040 | 0.042 | 0.042 | 0.039 | 0.041 |
| 7.12 | 0.034 | 0.035 | 0.037 | 0.037 | 0.034 | 0.034 |
| 7.88 | 0.036 | 0.034 | 0.034 | 0.035 | 0.033 | 0.032 |
| 8.62 | 0.029 | 0.031 | 0.034 | 0.033 | 0.031 | 0.027 |
| 9.38 | 0.034 | 0.030 | 0.031 | 0.027 | 0.025 | 0.019 |
| 10.12 | 0.025 | 0.022 | 0.020 | 0.019 | 0.018 | 0.014 |
| 10.88 | 0.016 | 0.015 | 0.014 | 0.014 | 0.012 | 0.010 |
| 11.62 | 0.012 | 0.009 | 0.009 | 0.008 | 0.007 | 0.007 |
| 12.38 | 0.003 | 0.004 | 0.005 | 0.005 | 0.006 | 0.006 |
| 13.12 | 0.003 | 0.005 | 0.006 | 0.005 | 0.006 | 0.005 |
| 13.88 | 0.006 | 0.006 | 0.006 | 0.006 | 0.006 | 0.005 |
| 14.62 | 0.007 | 0.006 | 0.006 | 0.005 | 0.005 | 0.004 |
| 15.38 | 0.005 | 0.004 | 0.003 | 0.003 | 0.003 | 0.003 |
| 16.12 | 0.001 | 0.001 | 0.002 | 0.001 | 0.002 | 0.002 |
| 16.88 | 0.000 | 0.001 | 0.001 | 0.001 | 0.001 | 0.001 |
| 17.62 | 0.001 | 0.001 | 0.001 | 0.001 | 0.002 | 0.002 |
| 18.38 | 0.002 | 0.002 | 0.003 | 0.003 | 0.003 | 0.003 |
| 19.12 | 0.003 | 0.004 | 0.005 | 0.005 | 0.004 | 0.004 |
| 19.88 | 0.006 | 0.005 | 0.005 | 0.004 | 0.003 | 0.003 |
| 20.62 | 0.003 | 0.002 | 0.002 | 0.002 | 0.002 | 0.001 |
| 21.38 | 0.000 | 0.000 | 0.001 | 0.001 | 0.001 | 0.001 |
| 30.38 | 0.000 | 0.000 | 0.000 | 0.001 | 0.000 | 0.000 |
| 31.12 | 0.001 | 0.001 | 0.000 | 0.000 | 0.000 | 0.000 |

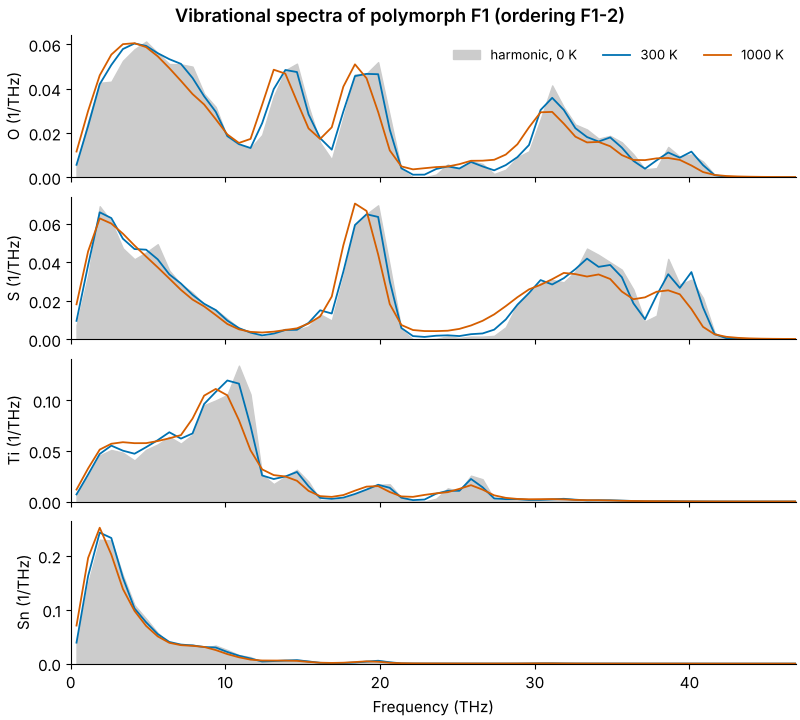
Each element's vibrational spectrum in polymorph F1 (ordering F1-2), from its velocities at 300 and 1000 K, over the harmonic spectrum of the same box at 0 K (grey). Each curve has an area of 1.

Each element's mean frequency is the first moment of its spectrum before smoothing, from 0.2 THz to a quarter above the highest harmonic mode. Broad tails count in it, so it can rise while the peaks fall. The table has it in THz, with the error from the scatter between parts of the run, and its change from the harmonic one.

| Element | Harmonic | 300 K | 525 K | 750 K | 1000 K | 1225 K |
| --- | --- | --- | --- | --- | --- | --- |
| O | 15.36 | 15.12 ± 0.09 (−1.6%) | 14.88 ± 0.13 (−3.1%) | 14.97 ± 0.08 (−2.5%) | 14.77 ± 0.05 (−3.8%) | 14.33 ± 0.10 (−6.7%) |
| S | 19.66 | 19.38 ± 0.12 (−1.4%) | 18.96 ± 0.22 (−3.6%) | 18.91 ± 0.09 (−3.8%) | 18.87 ± 0.14 (−4.0%) | 18.31 ± 0.15 (−6.9%) |
| Ti | 10.10 | 9.86 ± 0.06 (−2.4%) | 9.80 ± 0.14 (−3.0%) | 9.84 ± 0.07 (−2.6%) | 9.65 ± 0.08 (−4.5%) | 9.55 ± 0.09 (−5.5%) |
| Sn | 4.20 | 4.11 ± 0.04 (−2.1%) | 4.16 ± 0.04 (−0.9%) | 4.06 ± 0.04 (−3.4%) | 3.91 ± 0.02 (−6.8%) | 3.72 ± 0.06 (−11.5%) |

### Over the orderings

Averaged over these orderings, with their spread and their mean error in quadrature, the volume at 300 K is 13.993 ± 0.016 Å³ per atom, the volume's expansion is 50 ± 10 × 10⁻⁶/K and the heat capacity is 3.17 ± 0.05 k per atom.

## NMR shieldings of Ti2Sn3S7O28, polymorph F1

A magnetic field drives currents in the electrons, whose own field at a nucleus is −σB. The shielding tensor σ has principal values σ₁₁ ≤ σ₂₂ ≤ σ₃₃. Their mean is the isotropic shielding, which places a line under fast spinning. The span σ₃₃ − σ₁₁ and the skew, 3(mean − σ₂₂)/span, give the shape of a powder's line at rest. A spectrum shows shifts and not shieldings, δ = σ(reference) − σ, so each reference here is calculated too.

VASP finds the currents by linear response with gauge-including projectors (GIPAW), at a cutoff of 600 eV and with scalar relativity. It has that response neither for hybrids nor with the kinetic-energy density, so the functional is r²SCAN-L, the form of r²SCAN that takes the density's Laplacian in its place, on the structures as r²SCAN+rVV10 relaxed them. Its gaps are too narrow, which tends to stretch the differences between sites. The k-meshes are moved off Γ, which makes them converge faster, and each crystal is run on two. Their difference is the error bar, which leaves out the functional's error, vibrations and spin–orbit coupling. That last omission matters at and beside Sn.

VASP lists each atom's tensor without and with the field of the sample's own magnetisation. The first is used here, and that field is added for a sphere from the valence electrons' susceptibility, since spherical cores add nothing to another nucleus's isotropic shielding. VASP has two approximations to that susceptibility, and this is the one called vGv, whereas its own second column takes pGv. The tensors are then averaged over the crystal's symmetry, of which VASP may use only a part.

Orderings of polymorph F1: F1-1, P1, 40 atoms, standing for orderings with 59% of the polymorph's weight at 300 K; F1-2, P1, 40 atoms, standing for orderings with 41% of the polymorph's weight at 300 K.

For reference, SnS2O8, TiSO5, SnO2 and S are relaxed in the same way and put through the same calculation. They made up the lowest mixture of competing phases at 0 K in the learned potential of the structure search. DFT may favour another mixture, so a sample that split could hold other phases, with other spectra.

### Ti2Sn3S7O28, polymorph F1, ordering F1-1

Within 0.02 Å its space group is P1, and its cell of 40 atoms has these vectors in Å, which fix x, y and z: a₁ = (4.9295, 0.0000, 0.0000); a₂ = (-0.7893, 9.4408, 0.0000); a₃ = (-1.2515, -3.1018, 11.7977). Each atom's number in VASP's tables for this cell (a supercell has its own), its site and its fractional coordinates are:

```
  1 O1    0.58407 0.23829 0.94629
  2 O2    0.15267 0.68119 0.58463
  3 O3    0.72204 0.97362 0.36658
  4 O4    0.37098 0.81316 0.41611
  5 O5    0.98845 0.82258 0.75208
  6 O6    0.11332 0.15208 0.86814
  7 O7    0.70046 0.54367 0.06362
  8 O8    0.50305 0.26139 0.36150
  9 O9    0.51465 0.12433 0.55509
 10 O10   0.59883 0.04305 0.72402
 11 O11   0.87972 0.45071 0.40985
 12 O12   0.76596 0.79603 0.04517
 13 O13   0.28362 0.63808 0.76711
 14 O14   0.82505 0.75178 0.41935
 15 O15   0.31126 0.38805 0.85354
 16 O16   0.81027 0.56712 0.66999
 17 O17   0.20676 0.35073 0.03341
 18 O18   0.56757 0.74355 0.23880
 19 O19   0.56612 0.42143 0.23891
 20 O20   0.97776 0.11250 0.63006
 21 O21   0.14635 0.65222 0.04341
 22 O22   0.43037 0.51662 0.42670
 23 O23   0.78943 0.58923 0.88631
 24 O24   0.72668 0.29788 0.73002
 25 O25   0.30632 0.38788 0.61815
 26 O26   0.10228 0.57641 0.26206
 27 O27   0.94292 0.12843 0.17161
 28 O28   0.28094 0.00756 0.05980
 29 S1    0.62347 0.82630 0.36019
 30 S2    0.31098 0.28046 0.92288
 31 S3    0.05512 0.67991 0.69452
 32 S4    0.70406 0.14371 0.65950
 33 S5    0.84220 0.65093 0.00841
 34 S6    0.58996 0.40851 0.35808
 35 S7    0.15374 0.03138 0.16263
 36 Ti1   0.51464 0.46997 0.73878
 37 Ti2   0.12468 0.63264 0.41002
 38 Sn1   0.35826 0.54606 0.14528
 39 Sn2   0.13867 0.19889 0.48769
 40 Sn3   0.75070 0.00835 0.88768
```

| Site | Atoms in the cell | Neighbours (within 1.2 times either atom's nearest, as they are or scaled by covalent radii, with no atom but hydrogen between; a cation among anions lists only those) |
| --- | --- | --- |
| O1 | 1 | 1 S at 1.46 Å; 1 Sn at 2.36 Å |
| O2 | 1 | 1 S at 1.48 Å; 1 Ti at 2.07 Å |
| O3 | 1 | 1 S at 1.42 Å |
| O4 | 1 | 1 S at 1.49 Å; 1 Ti at 1.99 Å |
| O5 | 1 | 1 S at 1.45 Å; 1 Sn at 2.56 Å |
| O6 | 1 | 1 S at 1.47 Å; 1 Sn at 2.22 Å |
| O7 | 1 | 1 S at 1.51 Å; 1 Sn at 2.05 Å |
| O8 | 1 | 1 S at 1.44 Å |
| O9 | 1 | 1 S at 1.47 Å; 1 Sn at 2.19 Å |
| O10 | 1 | 1 S at 1.47 Å; 1 Sn at 2.18 Å |
| O11 | 1 | 1 S at 1.48 Å; 1 Ti at 2.02 Å |
| O12 | 1 | 1 S at 1.43 Å |
| O13 | 1 | 1 S at 1.50 Å; 1 Ti at 2.02 Å |
| O14 | 1 | 1 S at 1.49 Å; 1 Ti at 1.93 Å |
| O15 | 1 | 1 S at 1.48 Å; 1 Ti at 2.07 Å |
| O16 | 1 | 1 S at 1.50 Å; 1 Ti at 2.02 Å |
| O17 | 1 | 1 S at 1.52 Å; 1 Sn at 2.05 Å |
| O18 | 1 | 1 S at 1.49 Å; 1 Sn at 2.07 Å |
| O19 | 1 | 1 S at 1.49 Å; 1 Sn at 2.09 Å |
| O20 | 1 | 1 S at 1.47 Å; 1 Sn at 2.28 Å |
| O21 | 1 | 1 S at 1.52 Å; 1 Sn at 2.05 Å |
| O22 | 1 | 1 S at 1.49 Å; 1 Ti at 1.96 Å |
| O23 | 1 | 1 S at 1.46 Å; 1 Ti at 2.15 Å |
| O24 | 1 | 1 S at 1.49 Å; 1 Ti at 2.00 Å |
| O25 | 1 | 1 Ti at 1.69 Å; 1 Sn at 2.13 Å |
| O26 | 1 | 1 Ti at 1.75 Å; 1 Sn at 1.99 Å |
| O27 | 1 | 1 S at 1.44 Å |
| O28 | 1 | 1 S at 1.44 Å |
| S1 | 1 | 4 O at 1.42–1.49 Å |
| S2 | 1 | 4 O at 1.46–1.52 Å |
| S3 | 1 | 4 O at 1.45–1.50 Å |
| S4 | 1 | 4 O at 1.47–1.49 Å |
| S5 | 1 | 4 O at 1.43–1.52 Å |
| S6 | 1 | 4 O at 1.44–1.49 Å |
| S7 | 1 | 2 O at 1.44 Å |
| Ti1 | 1 | 6 O at 1.69–2.15 Å |
| Ti2 | 1 | 6 O at 1.75–2.07 Å |
| Sn1 | 1 | 6 O at 1.99–2.09 Å |
| Sn2 | 1 | 3 O at 2.13–2.28 Å |
| Sn3 | 1 | 4 O at 2.18–2.56 Å |

The main mesh makes the crystal repeat after at least 14.8 Å, with 12 k-points. On it r²SCAN-L's least direct gap is 2.29 eV. VASP's susceptibility, in 10⁻⁶ cm³ per mole of cells, and its tensors, in ppm, are:

```
Approximate magnetic susceptibility, vGv (10^-6 cm^3/mole)
     1       -234.357855         -6.702094         -2.152659
     2         -6.450891       -237.832493         -1.357918
     3         -2.056759         -1.339512       -235.222942

CSA tensor (J. Mason, Solid State Nucl. Magn. Reson. 2, 285 (1993))
  for chemical shielding  (including the isotropic core contribution)
  BDIR labels direction of applied magnetic field (i.e. B0)
  For BDIR==1, B0 along x-axis, etc.
  Induced field listed along cartesian directions for each BDIR
 ------------------------------------------------------------------------------------------
                 EXCLUDING G=0 CONTRIBUTION              INCLUDING G=0 CONTRIBUTION
 ------------------------------------------------------------------------------------------
  ion  BDIR            X           Y           Z                X           Y           Z
          (   iso_shield        span        skew ) (   iso_shield        span        skew )
 ------------------------------------------------------------------------------------------
    1     1     110.7071    -34.7112     24.8027         118.0774    -34.5575     24.8862
          2     -28.4620     72.4768      4.4500         -28.3208     79.9411      4.4447
          3      21.0292      4.2807     45.8879          21.1033      4.2959     53.3459
          (      76.3572     99.9101      0.3605 ) (      83.7881     99.7787      0.3574 )
    2     1      13.1860     12.2452     -5.9066          20.5563     12.3989     -5.8232
          2      12.9360      1.1512      1.6866          13.0773      8.6155      1.6813
          3     -35.6727    -31.7990    172.6604         -35.5987    -31.7838    180.1184
          (      62.3325    183.6913      0.7418 ) (      69.7634    183.8247      0.7393 )
    3     1      57.1486    -18.3213      9.6157          64.5189    -18.1676      9.6991
          2      26.7421    141.4348      2.6169          26.8833    148.8991      2.6116
          3       8.8256     43.6220     95.0861           8.8996     43.6372    102.5441
          (      97.8898     96.5714      0.3359 ) (     105.3207     96.7208      0.3346 )
    4     1       7.3657     29.2759     15.5844          14.7360     29.4296     15.6678
          2      88.5632     57.2074    -29.5627          88.7045     64.6717    -29.5680
          3      44.6843     -6.9072    -59.9768          44.7583     -6.8920    -52.5188
          (       1.5321    180.0423      0.1573 ) (       8.9630    180.2768      0.1579 )
    5     1      81.8332    -16.9517     -1.6722          89.2035    -16.7980     -1.5887
          2     -24.0223    114.5841     41.0071         -23.8810    122.0484     41.0018
          3     -14.1832     53.2203     97.6271         -14.1091     53.2355    105.0851
          (      98.0148    103.6600      0.5633 ) (     105.4457    103.5635      0.5636 )
    6     1      94.2983     51.5183     15.1439         101.6686     51.6720     15.2274
          2      42.1012    106.1307     32.7016          42.2424    113.5950     32.6963
          3      11.2525     28.3163     74.4272          11.3265     28.3315     81.8852
          (      91.6187    112.3173      0.6161 ) (      99.0496    112.5430      0.6174 )
    7     1      91.2240     36.3562    -23.5948          98.5943     36.5099    -23.5113
          2      56.5605    130.6391    -35.8994          56.7017    138.1034    -35.9047
          3     -24.7834    -14.5850     66.8357         -24.7094    -14.5698     74.2937
          (      96.2329    120.9749      0.7886 ) (     103.6638    121.0253      0.7921 )
    8     1      65.3969     18.2992     -1.3193          72.7673     18.4529     -1.2359
          2      31.2569    131.0287      2.9286          31.3981    138.4930      2.9233
          3     -19.4370    -32.1988     60.8726         -19.3629    -32.1836     68.3306
          (      85.7661     90.8419      0.7763 ) (      93.1969     90.9039      0.7803 )
    9     1     101.4951     13.0992     26.9998         108.8655     13.2529     27.0832
          2       9.1579     73.6606    -15.8796           9.2992     81.1249    -15.8849
          3      24.1562    -23.7215    110.9544          24.2302    -23.7063    118.4124
          (      95.3700     78.5411     -0.0861 ) (     102.8009     78.6993     -0.0887 )
   10     1      61.6946     10.4118     -6.1973          69.0650     10.5655     -6.1138
          2      18.6626     98.8531    -44.0127          18.8039    106.3174    -44.0180
          3     -21.3819    -60.4419    107.2729         -21.3079    -60.4267    114.7309
          (      89.2735    109.1173      0.8640 ) (      96.7044    109.1832      0.8638 )
   11     1      46.5781     21.8150     13.4332          53.9484     21.9687     13.5167
          2      60.3246     48.2407      8.9443          60.4658     55.7051      8.9390
          3     -12.2309     -6.1321    -25.4244         -12.1569     -6.1169    -17.9664
          (      23.1315    113.9574      0.4420 ) (      30.5624    114.0664      0.4459 )
   12     1      53.3374     -4.2499     -4.8081          60.7078     -4.0962     -4.7246
          2     -10.4003     74.0499     20.7057         -10.2591     81.5142     20.7005
          3      -2.2304     21.8435     56.5605          -2.1563     21.8587     64.0185
          (      61.3159     47.9029      0.6015 ) (      68.7468     47.8376      0.6018 )
   13     1       6.5585    -40.6541    -54.5099          13.9288    -40.5004    -54.4265
          2     -64.8646     54.6126    -43.3999         -64.7234     62.0770    -43.4052
          3     -89.5191     -3.8268   -103.8834         -89.4450     -3.8116    -96.4254
          (     -14.2374    240.4743     -0.3742 ) (      -6.8065    240.2193     -0.3752 )
   14     1      70.2850    -72.2420     12.6997          77.6553    -72.0883     12.7831
          2     -76.1207     25.4774     -2.7076         -75.9794     32.9417     -2.7129
          3     -35.8254     33.8619   -126.2144         -35.7513     33.8771   -118.7564
          (     -10.1507    254.6327      0.2255 ) (      -2.7198    254.4272      0.2240 )
   15     1      24.4742     19.0323    -40.2443          31.8445     19.1860    -40.1609
          2       0.5693     75.1867    -47.8443           0.7105     82.6510    -47.8496
          3     -26.2536    -51.3293     42.1585         -26.1796    -51.3141     49.6165
          (      47.2731    128.9258      0.3477 ) (      54.7040    128.8518      0.3522 )
   16     1      49.7458     39.5866    -43.2916          57.1161     39.7403    -43.2081
          2      39.8241     60.0847    -29.1108          39.9653     67.5491    -29.1161
          3    -103.2700    -78.2703    -76.7393        -103.1959    -78.2550    -69.2812
          (      11.0304    249.8652     -0.0700 ) (      18.4613    249.8491     -0.0680 )
   17     1      67.5825    -15.1941    -35.4300          74.9528    -15.0404    -35.3465
          2      -5.0507     68.9629     14.3407          -4.9095     76.4272     14.3354
          3     -24.4294     31.6588    143.0966         -24.3553     31.6740    150.5546
          (      93.2140    103.8908      0.8794 ) (     100.6449    103.7690      0.8811 )
   18     1      92.9604    -15.0900     33.8837         100.3307    -14.9363     33.9672
          2      -4.9094    111.4570     -3.2955          -4.7682    118.9213     -3.3008
          3      10.0104     24.9561    139.3889          10.0844     24.9714    146.8469
          (     114.6021     70.5466     -0.0510 ) (     122.0330     70.6227     -0.0470 )
   19     1      90.4801     29.6489    -16.1456          97.8504     29.8026    -16.0622
          2      23.9124    133.6751    -12.6213          24.0537    141.1395    -12.6266
          3       9.0024    -27.9976    138.7000           9.0764    -27.9824    146.1580
          (     120.9518     85.8534     -0.0630 ) (     128.3826     86.0762     -0.0670 )
   20     1     109.9099      7.5915    -45.1111         117.2802      7.7452    -45.0276
          2      13.8847     47.1952    -13.1694          14.0260     54.6595    -13.1747
          3     -27.2783    -11.1044     66.8780         -27.2043    -11.0892     74.3360
          (      74.6610     93.1113      0.7750 ) (      82.0919     92.9549      0.7776 )
   21     1     168.7108    -14.9170     42.2174         176.0811    -14.7633     42.3009
          2      -0.8323     62.2468    -10.9800          -0.6910     69.7111    -10.9852
          3      32.5327    -17.8334     73.8815          32.6067    -17.8181     81.3395
          (     101.6130    132.9154      0.6697 ) (     109.0439    132.9087      0.6686 )
   22     1      51.2591    -38.2638      2.3411          58.6294    -38.1101      2.4245
          2     -61.4807     48.5985     10.6740         -61.3395     56.0629     10.6687
          3      41.5127    -20.0168   -108.4264          41.5867    -20.0016   -100.9684
          (      -2.8563    212.9551     -0.0585 ) (       4.5746    212.7989     -0.0606 )
   23     1      57.3024      2.0826     23.8337          64.6727      2.2363     23.9172
          2      -8.6905     55.9745     29.8424          -8.5492     63.4388     29.8371
          3      12.2839     20.8014    130.6358          12.3579     20.8166    138.0938
          (      81.3042     99.2594      0.6442 ) (      88.7351     99.2338      0.6495 )
   24     1      20.0098    -74.4737    -66.5911          27.3801    -74.3200    -66.5076
          2     -37.6032     57.5947     -6.0739         -37.4620     65.0591     -6.0791
          3     -42.9376    -46.5223    -65.6008         -42.8635    -46.5071    -58.1428
          (       4.0013    206.0333     -0.2408 ) (      11.4321    205.7676     -0.2416 )
   25     1    -547.0452    176.6706    442.3530        -539.6748    176.8243    442.4365
          2     134.4484   -802.4170    164.6463         134.5897   -794.9527    164.6410
          3     412.8605    215.1158    -50.8461         412.9346    215.1310    -43.3881
          (    -466.7694   1127.5959      0.8202 ) (    -459.3385   1127.8136      0.8200 )
   26     1    -568.1387     11.5900     68.1510        -560.7683     11.7437     68.2345
          2      -9.9476   -501.9708      3.7871          -9.8064   -494.5065      3.7818
          3     -95.5186     35.4309    222.7746         -95.4445     35.4461    230.2326
          (    -282.4450    791.9361      0.8335 ) (    -275.0141    792.0238      0.8333 )
   27     1    -242.8653     62.2550    344.1092        -235.4950     62.4087    344.1927
          2     125.1649    -76.1865     54.6650         125.3062    -68.7222     54.6597
          3     262.0319    119.5533   -519.5157         262.1060    119.5685   -512.0577
          (    -279.5225    780.0566     -0.3509 ) (    -272.0916    780.2815     -0.3504 )
   28     1    -415.7560    366.1803     46.5145        -408.3857    366.3340     46.5980
          2     314.1638   -245.3282     79.2339         314.3051   -237.8639     79.2286
          3     129.4729      6.0908   -118.2592         129.5470      6.1060   -110.8012
          (    -259.7812    747.7617     -0.4085 ) (    -252.3503    748.0989     -0.4084 )
   29     1     125.0125     41.4692     -3.9401         132.3828     41.6229     -3.8567
          2      43.2812    281.5303      8.5193          43.4225    288.9947      8.5140
          3     -14.3393      0.9823    115.6124         -14.2652      0.9975    123.0704
          (     174.0517    187.4164      0.7856 ) (     181.4826    187.4959      0.7871 )
   30     1     192.2253      3.9046     53.8694         199.5957      4.0583     53.9528
          2     -27.7140    162.5829     -5.1091         -27.5728    170.0472     -5.1144
          3      22.8499    -36.5403    137.6916          22.9239    -36.5251    145.1496
          (     164.1666    105.3129      0.1453 ) (     171.5975    105.3283      0.1418 )
   31     1     119.1796    -30.5187     -6.7417         126.5499    -30.3650     -6.6582
          2     -30.8998    184.9610     34.4784         -30.7586    192.4253     34.4731
          3     -33.6345     42.4323    158.2594         -33.5604     42.4475    165.7174
          (     154.1333    118.6846      0.5856 ) (     161.5642    118.5534      0.5856 )
   32     1     187.3800     -8.2571     14.3544         194.7503     -8.1034     14.4378
          2      22.0016    144.3701      0.0546          22.1429    151.8344      0.0493
          3     -29.3861     -6.3311    154.9006         -29.3121     -6.3159    162.3586
          (     162.2169     47.2845      0.5542 ) (     169.6478     47.2479      0.5516 )
   33     1     107.2239    -29.9589    -14.1541         114.5942    -29.8052    -14.0707
          2     -71.2967    204.9347     73.0047         -71.1555    212.3990     72.9994
          3      -9.0025     67.6484    183.4958          -8.9285     67.6636    190.9538
          (     165.2181    196.3936      0.4455 ) (     172.6490    196.2854      0.4457 )
   34     1     133.2200     44.4071     16.6220         140.5904     44.5608     16.7054
          2      48.8135    234.9498      3.8032          48.9548    242.4142      3.7979
          3       4.6737     -0.1530    130.6413           4.7477     -0.1378    138.0993
          (     166.2704    142.5929      0.6632 ) (     173.7013    142.8864      0.6609 )
   35     1    -364.5413    129.0101    193.4229        -357.1710    129.1638    193.5063
          2     121.2078   -144.2704    -33.8416         121.3490   -136.8061    -33.8468
          3     190.1048    -26.5405   -293.1377         190.1788    -26.5253   -285.6797
          (    -267.3165    489.9315     -0.5458 ) (    -259.8856    490.2458     -0.5454 )
   36     1    -123.8476     72.6847    209.4330        -116.4773     72.8384    209.5164
          2     107.7632   -223.8088    117.0032         107.9045   -216.3445    116.9979
          3     260.6826    117.2201    147.2426         260.7567    117.2354    154.7006
          (     -66.8046    602.7549      0.8742 ) (     -59.3737    603.0354      0.8735 )
   37     1    -163.3074     47.4477   -100.0487        -155.9371     47.6014    -99.9653
          2      -9.3237   -144.7518     16.2013          -9.1824   -137.2875     16.1960
          3      -0.0486     12.7523    170.2447           0.0255     12.7675    177.7027
          (     -45.9382    360.4408      0.7279 ) (     -38.5073    360.5847      0.7264 )
   38     1    3544.2006    -66.7824    -41.6029        3551.5710    -66.6287    -41.5195
          2      21.3774   3504.9068    -14.3342          21.5186   3512.3711    -14.3395
          3     -54.0107     25.6365   3550.9743         -53.9367     25.6517   3558.4323
          (    3533.3606    111.9302      0.5531 ) (    3540.7915    111.6392      0.5554 )
   39     1    3768.6560     36.1526    104.1887        3776.0263     36.3063    104.2721
          2      24.0955   3795.8793     62.6826          24.2367   3803.3436     62.6773
          3     158.4158     62.9836   4157.1161         158.4899     62.9988   4164.5741
          (    3907.2171    482.2250      0.7528 ) (    3914.6480    482.4432      0.7521 )
   40     1    3890.1198     54.5125    -80.7587        3897.4901     54.6662    -80.6752
          2      48.6256   4142.8619   -250.3633          48.7668   4150.3262   -250.3686
          3      -0.7912   -210.8921   4047.6290          -0.7172   -210.8769   4055.0870
          (    4026.8702    480.6249      0.9132 ) (    4034.3011    480.6484      0.9136 )
```

The susceptibility's mean is -235.8. For a cell of 549.1 Å³ that is -0.713×10⁻⁶ by volume, so the sample's own field adds −(8π/3) × (-0.713) = 5.97 ppm. Atom 1's tensor without that term has the diagonal 110.71, 72.48, 45.89, whose mean is 76.36. With the term, and averaged over like atoms, O1 has 82.33 ppm. Like atoms differ by at most 0.00 ppm before they are averaged.

| Site | σ₁₁ | σ₂₂ | σ₃₃ | Isotropic |
| --- | --- | --- | --- | --- |
| O1 | 38.4 | 70.5 | 138.2 | 82.3 |
| O2 | -1.0 | 23.0 | 182.8 | 68.3 |
| O3 | 60.9 | 93.0 | 157.6 | 103.9 |
| O4 | -77.9 | -2.0 | 102.4 | 7.5 |
| O5 | 61.9 | 84.5 | 165.5 | 104.0 |
| O6 | 52.9 | 74.4 | 165.5 | 97.6 |
| O7 | 57.6 | 70.3 | 178.7 | 102.2 |
| O8 | 58.1 | 68.1 | 149.0 | 91.7 |
| O9 | 60.9 | 103.7 | 139.5 | 101.3 |
| O10 | 56.4 | 63.8 | 165.5 | 95.2 |
| O11 | -19.5 | 12.2 | 94.7 | 29.1 |
| O12 | 48.1 | 57.7 | 96.0 | 67.3 |
| O13 | -143.4 | 21.8 | 96.8 | -8.3 |
| O14 | -121.9 | -23.1 | 132.5 | -4.2 |
| O15 | -3.6 | 38.1 | 125.2 | 53.2 |
| O16 | -110.8 | 22.7 | 139.1 | 17.0 |
| O17 | 62.6 | 68.7 | 166.3 | 99.2 |
| O18 | 84.7 | 121.7 | 155.3 | 120.6 |
| O19 | 82.9 | 128.9 | 169.0 | 126.9 |
| O20 | 46.2 | 56.5 | 139.2 | 80.6 |
| O21 | 56.0 | 78.0 | 188.8 | 107.6 |
| O22 | -105.5 | 7.5 | 107.4 | 3.1 |
| O23 | 48.4 | 65.8 | 147.6 | 87.3 |
| O24 | -101.2 | 26.6 | 104.6 | 10.0 |
| O25 | -870.6 | -769.1 | 257.2 | -460.8 |
| O26 | -562.5 | -496.4 | 229.5 | -276.5 |
| O27 | -709.3 | -182.4 | 71.1 | -273.5 |
| O28 | -678.8 | -152.0 | 69.4 | -253.8 |
| S1 | 110.8 | 130.8 | 298.4 | 180.0 |
| S2 | 120.0 | 165.2 | 225.3 | 170.1 |
| S3 | 112.4 | 136.9 | 231.0 | 160.1 |
| S4 | 148.9 | 159.4 | 196.2 | 168.2 |
| S5 | 87.7 | 142.0 | 283.9 | 171.2 |
| S6 | 116.6 | 140.7 | 259.5 | 172.2 |
| S7 | -551.0 | -172.3 | -60.7 | -261.3 |
| Ti1 | -274.5 | -236.4 | 328.5 | -60.8 |
| Ti2 | -176.6 | -127.2 | 184.0 | -40.0 |
| Sn1 | 3493.9 | 3518.6 | 3605.5 | 3539.3 |
| Sn2 | 3732.5 | 3792.2 | 4214.9 | 3913.2 |
| Sn3 | 3865.7 | 3886.5 | 4346.3 | 4032.8 |

The coarser mesh makes the crystal repeat after at least 9.5 Å, with 3 k-points. On it r²SCAN-L's least direct gap is 2.30 eV. VASP's susceptibility, in 10⁻⁶ cm³ per mole of cells, and its tensors, in ppm, are:

```
Approximate magnetic susceptibility, vGv (10^-6 cm^3/mole)
     1       -236.295835         -7.321077         -2.473028
     2         -7.643732       -238.512858         -1.601207
     3         -2.626282         -1.500789       -239.197661

CSA tensor (J. Mason, Solid State Nucl. Magn. Reson. 2, 285 (1993))
  for chemical shielding  (including the isotropic core contribution)
  BDIR labels direction of applied magnetic field (i.e. B0)
  For BDIR==1, B0 along x-axis, etc.
  Induced field listed along cartesian directions for each BDIR
 ------------------------------------------------------------------------------------------
                 EXCLUDING G=0 CONTRIBUTION              INCLUDING G=0 CONTRIBUTION
 ------------------------------------------------------------------------------------------
  ion  BDIR            X           Y           Z                X           Y           Z
          (   iso_shield        span        skew ) (   iso_shield        span        skew )
 ------------------------------------------------------------------------------------------
    1     1      91.3046    -32.7365     31.4298          98.7272    -32.5560     31.5180
          2     -28.3530     79.3170      4.0698         -28.1954     86.7733      4.0697
          3      23.9332     14.9602     32.1567          24.0039     14.9722     39.7338
          (      67.5928    105.1840     -0.0414 ) (      75.0781    104.9713     -0.0454 )
    2     1       7.4516     14.9491    -16.0838          14.8742     15.1296    -15.9956
          2       8.7966     12.1351     -4.6307           8.9542     19.5914     -4.6307
          3     -46.5903    -17.9281    157.4567         -46.5195    -17.9161    165.0338
          (      59.0145    169.4444      0.7500 ) (      66.4998    169.6860      0.7468 )
    3     1      47.6665    -17.4690     17.5528          55.0891    -17.2885     17.6410
          2      27.8040    140.7655      5.1441          27.9617    148.2217      5.1441
          3       1.4137     30.6560     74.4207           1.4845     30.6680     81.9978
          (      87.6176    101.1961      0.4520 ) (      95.1029    101.2983      0.4491 )
    4     1       6.8708     30.0819     16.5390          14.2934     30.2625     16.6272
          2      86.4878     56.1678    -29.8299          86.6454     63.6240    -29.8300
          3      47.7734     -0.5284    -48.7230          47.8441     -0.5164    -41.1459
          (       4.7718    171.5308      0.1560 ) (      12.2572    171.7365      0.1565 )
    5     1      71.6070     -4.8022    -14.0091          79.0297     -4.6217    -13.9209
          2     -24.9723    117.4259     40.6263         -24.8147    124.8822     40.6263
          3     -35.0484     73.1026    122.1513         -34.9776     73.1146    129.7284
          (     103.7281    126.1001      0.8061 ) (     111.2134    126.0832      0.8044 )
    6     1      93.8080     51.7479     14.4755         101.2306     51.9284     14.5637
          2      43.8404    108.0868     33.7693          43.9981    115.5430     33.7693
          3       6.1718     28.2764     68.2395           6.2425     28.2885     75.8166
          (      90.0447    116.2514      0.5826 ) (      97.5301    116.4626      0.5839 )
    7     1      81.7627     36.8100    -21.5928          89.1853     36.9906    -21.5046
          2      53.2354    130.9000    -37.0469          53.3930    138.3562    -37.0469
          3     -22.9003    -11.8748     61.9567         -22.8296    -11.8628     69.5338
          (      91.5398    120.6010      0.7835 ) (      99.0251    120.6138      0.7874 )
    8     1      65.8573     17.2942     -0.2486          73.2800     17.4747     -0.1604
          2      28.3026    132.5161      1.0241          28.4603    139.9724      1.0241
          3     -10.7751    -20.1084     51.7637         -10.7043    -20.0964     59.3407
          (      83.3790     91.0523      0.7881 ) (      90.8644     90.9844      0.7947 )
    9     1     108.7630      9.1576     40.5391         116.1856      9.3382     40.6273
          2      10.9669     74.2203    -14.5685          11.1245     81.6766    -14.5686
          3      27.7292    -20.9170    104.9986          27.7999    -20.9049    112.5757
          (      95.9940     87.9469      0.1015 ) (     103.4793     88.1658      0.0988 )
   10     1      54.5670      3.5638     -7.6205          61.9896      3.7444     -7.5323
          2      16.1714    104.3302    -40.9438          16.3290    111.7864    -40.9438
          3     -22.5528    -61.6687    113.4689         -22.4821    -61.6567    121.0460
          (      90.7887    112.8520      0.8564 ) (      98.2740    112.8323      0.8595 )
   11     1      35.5161     20.0243     14.2409          42.9387     20.2048     14.3291
          2      61.8218     47.8906     11.1936          61.9795     55.3469     11.1935
          3      -3.8432     -6.5169    -20.5736          -3.7724     -6.5049    -12.9965
          (      20.9444    104.4503      0.5847 ) (      28.4297    104.5100      0.5901 )
   12     1      33.2205      0.5566     -9.1712          40.6431      0.7372     -9.0830
          2     -14.6578     74.0385     18.6877         -14.5002     81.4948     18.6876
          3      -3.8120      9.8357     53.6832          -3.7413      9.8477     61.2603
          (      53.6474     52.0016      0.3982 ) (      61.1327     51.9282      0.3954 )
   13     1      -4.0704    -37.4865    -54.1209           3.3523    -37.3060    -54.0327
          2     -64.9412     56.1767    -40.7548         -64.7836     63.6329    -40.7549
          3     -75.4991     -5.2770    -95.5669         -75.4284     -5.2650    -87.9898
          (     -14.4868    225.9272     -0.3180 ) (      -7.0015    225.5771     -0.3190 )
   14     1      69.2718    -70.8775     13.0975          76.6944    -70.6970     13.1856
          2     -77.1552     26.4747     -2.7197         -76.9976     33.9310     -2.7197
          3     -34.7399     33.3656   -129.0578         -34.6692     33.3776   -121.4807
          (     -11.1038    256.8022      0.2073 ) (      -3.6184    256.4897      0.2061 )
   15     1      27.3039     19.8952    -34.0250          34.7265     20.0757    -33.9368
          2       0.6680     78.7732    -44.5666           0.8256     86.2294    -44.5666
          3     -19.9115    -51.3968     32.5646         -19.8408    -51.3848     40.1417
          (      46.2139    122.7049      0.3714 ) (      53.6992    122.5871      0.3770 )
   16     1      48.2540     38.2541    -44.1823          55.6766     38.4346    -44.0941
          2      40.6608     61.8883    -28.3741          40.8184     69.3445    -28.3741
          3    -104.3559    -77.8402    -76.9130        -104.2852    -77.8282    -69.3359
          (      11.0764    250.7103     -0.0786 ) (      18.5617    250.6400     -0.0760 )
   17     1      57.7910    -12.0032    -36.8069          65.2136    -11.8227    -36.7187
          2      -5.5578     76.3492      9.4922          -5.4002     83.8055      9.4922
          3     -26.9758     41.5549    131.4554         -26.9051     41.5669    139.0324
          (      88.5319    106.9778      0.6079 ) (      96.0172    106.9610      0.6075 )
   18     1      98.5007    -14.9992     35.3739         105.9234    -14.8187     35.4621
          2      -4.9578    111.6819     -5.4281          -4.8002    119.1381     -5.4281
          3       3.8023     26.8067    136.1597           3.8730     26.8187    143.7368
          (     115.4474     61.9930     -0.0775 ) (     122.9327     62.1021     -0.0688 )
   19     1      91.3232     28.9547     -6.3965          98.7458     29.1352     -6.3083
          2      23.4384    130.9621    -13.0994          23.5961    138.4184    -13.0994
          3      13.1842    -27.0790    137.0476          13.2549    -27.0670    144.6247
          (     119.7776     82.3092     -0.2068 ) (     127.2629     82.5718     -0.2121 )
   20     1      96.4234     10.0815    -40.4713         103.8460     10.2620    -40.3831
          2      14.7149     42.7732    -15.4794          14.8725     50.2294    -15.4794
          3     -26.5548    -13.5838     67.3525         -26.4841    -13.5718     74.9296
          (      68.8497     86.9119      0.7139 ) (      76.3350     86.8447      0.7151 )
   21     1     170.0121    -12.9770     42.9603         177.4347    -12.7964     43.0485
          2       1.0098     65.6566    -10.4707           1.1674     73.1128    -10.4707
          3      30.8368    -19.4072     77.0956          30.9075    -19.3952     84.6727
          (     104.2548    131.4630      0.6322 ) (     111.7401    131.4692      0.6309 )
   22     1      50.9635    -36.9100      4.2035          58.3861    -36.7295      4.2917
          2     -59.5001     49.0513     11.3147         -59.3425     56.5075     11.3147
          3      41.2175    -16.4177   -111.2843          41.2882    -16.4057   -103.7072
          (      -3.7565    214.2841     -0.1012 ) (       3.7288    214.0131     -0.1032 )
   23     1      56.8319      1.3944     24.3480          64.2545      1.5749     24.4362
          2     -10.0246     64.0780     32.9537          -9.8670     71.5342     32.9537
          3       9.6376     25.3472    134.1353           9.7084     25.3592    141.7124
          (      85.0151    102.7607      0.6215 ) (      92.5004    102.8018      0.6271 )
   24     1      20.9045    -71.1708    -65.7736          28.3272    -70.9902    -65.6854
          2     -36.5291     56.8071     -5.0804         -36.3715     64.2634     -5.0805
          3     -42.0074    -45.4845    -62.0276         -41.9367    -45.4725    -54.4505
          (       5.2280    199.4620     -0.2527 ) (      12.7133    199.0906     -0.2539 )
   25     1    -555.8413    174.4025    440.1357        -548.4187    174.5830    440.2239
          2     134.1667   -803.3606    164.7200         134.3244   -795.9044    164.7200
          3     413.4761    218.9918    -51.4210         413.5468    219.0038    -43.8439
          (    -470.2077   1126.2769      0.8282 ) (    -462.7223   1126.6116      0.8279 )
   26     1    -571.9679     13.5352     64.6326        -564.5453     13.7158     64.7208
          2      -8.5320   -500.1746      6.5467          -8.3743   -492.7183      6.5466
          3     -95.2070     36.1246    221.0000         -95.1363     36.1366    228.5771
          (    -283.7142    794.3028      0.8195 ) (    -276.2288    794.4650      0.8194 )
   27     1    -244.0036     62.4870    347.3109        -236.5809     62.6676    347.3991
          2     125.1194    -76.3160     54.3305         125.2770    -68.8598     54.3304
          3     262.9524    118.6691   -520.4880         263.0231    118.6811   -512.9109
          (    -280.2692    783.0369     -0.3541 ) (    -272.7839    783.2183     -0.3535 )
   28     1    -420.7744    367.1901     49.1351        -413.3517    367.3707     49.2233
          2     312.7704   -246.8893     79.8964         312.9280   -239.4331     79.8964
          3     131.4073      3.2162   -120.1541         131.4780      3.2282   -112.5770
          (    -262.6059    749.2748     -0.4106 ) (    -255.1206    749.6568     -0.4106 )
   29     1     126.0701     42.1082     -3.3385         133.4927     42.2888     -3.2503
          2      43.4503    281.2320      9.3371          43.6080    288.6882      9.3370
          3     -19.4165      4.9908    117.8548         -19.3457      5.0028    125.4319
          (     175.0523    188.8060      0.7273 ) (     182.5376    188.8241      0.7286 )
   30     1     197.5954      6.1824     52.6501         205.0180      6.3629     52.7383
          2     -28.8137    165.3915     -2.9216         -28.6561    172.8478     -2.9216
          3      23.4146    -39.4131    138.2293          23.4853    -39.4011    145.8064
          (     167.0721    107.5638      0.1173 ) (     174.5574    107.5272      0.1149 )
   31     1     113.3868    -28.6372    -12.4353         120.8095    -28.4567    -12.3471
          2     -29.8229    184.4616     32.1809         -29.6653    191.9178     32.1809
          3     -34.1419     44.0337    148.4447         -34.0711     44.0457    156.0218
          (     148.7644    121.3961      0.5901 ) (     156.2497    121.2300      0.5896 )
   32     1     189.6191     -8.9330     16.6188         197.0417     -8.7525     16.7070
          2      20.8066    144.4040      0.9253          20.9642    151.8602      0.9253
          3     -29.2167     -6.4182    155.3162         -29.1460     -6.4062    162.8933
          (     163.1131     48.2827      0.5386 ) (     170.5984     48.3036      0.5320 )
   33     1     109.1376    -30.4797    -14.2912         116.5602    -30.2992    -14.2030
          2     -69.1396    206.4114     72.7190         -68.9820    213.8676     72.7190
          3     -10.6600     69.2715    182.2043         -10.5893     69.2835    189.7813
          (     165.9178    194.9797      0.4824 ) (     173.4031    194.8447      0.4824 )
   34     1     132.7404     45.3115     15.4440         140.1630     45.4920     15.5322
          2      50.7696    234.5394      4.5282          50.9272    241.9957      4.5281
          3       6.9493     -3.1199    127.2576           7.0200     -3.1079    134.8346
          (     164.8458    145.6096      0.6660 ) (     172.3311    145.8675      0.6630 )
   35     1    -367.7963    128.8886    196.0305        -360.3737    129.0691    196.1187
          2     118.9974   -143.4028    -32.7464         119.1550   -135.9465    -32.7464
          3     191.2359    -27.9946   -293.8677         191.3066    -27.9826   -286.2906
          (    -268.3556    492.3606     -0.5562 ) (    -260.8703    492.6587     -0.5558 )
   36     1    -116.7932     60.3323    207.6208        -109.3706     60.5128    207.7090
          2     101.5887   -217.3386    122.6768         101.7463   -209.8824    122.6768
          3     258.5180    116.2831    147.8460         258.5888    116.2951    155.4231
          (     -62.0953    585.7894      0.9340 ) (     -54.6099    586.1654      0.9331 )
   37     1    -164.7331     49.8426    -97.8102        -157.3105     50.0231    -97.7220
          2      -8.7422   -142.9567     18.3794          -8.5845   -135.5004     18.3794
          3      -1.5871     14.6106    175.1904          -1.5164     14.6227    182.7675
          (     -44.1665    367.2715      0.7089 ) (     -36.6811    367.5115      0.7075 )
   38     1    3534.4895    -65.5534    -34.9140        3541.9121    -65.3729    -34.8258
          2      21.3118   3502.1664    -11.4982          21.4694   3509.6227    -11.4982
          3     -56.6123     25.2451   3552.5110         -56.5416     25.2572   3560.0881
          (    3529.7223    109.3048      0.5440 ) (    3537.2076    109.0495      0.5470 )
   39     1    3764.4914     34.4567     97.5623        3771.9140     34.6372     97.6505
          2      25.0082   3797.6844     61.1610          25.1658   3805.1407     61.1610
          3     155.8868     59.5610   4157.1262         155.9576     59.5730   4164.7033
          (    3906.4340    480.1995      0.7339 ) (    3913.9193    480.4826      0.7334 )
   40     1    3884.2214     55.4742    -93.3840        3891.6440     55.6547    -93.2958
          2      44.8336   4135.6817   -253.8887          44.9912   4143.1379   -253.8887
          3       8.3658   -230.4003   4043.0511           8.4365   -230.3883   4050.6281
          (    4020.9847    502.4616      0.8724 ) (    4028.4700    502.4403      0.8730 )
```

The susceptibility's mean is -238.0. For a cell of 549.1 Å³ that is -0.720×10⁻⁶ by volume, so the sample's own field adds −(8π/3) × (-0.720) = 6.03 ppm. Atom 1's tensor without that term has the diagonal 91.30, 79.32, 32.16, whose mean is 67.59. With the term, and averaged over like atoms, O1 has 73.62 ppm. Like atoms differ by at most 0.00 ppm before they are averaged.

| Site | σ₁₁ | σ₂₂ | σ₃₃ | Isotropic |
| --- | --- | --- | --- | --- |
| O1 | 20.3 | 75.3 | 125.3 | 73.6 |
| O2 | 1.3 | 22.9 | 171.0 | 65.0 |
| O3 | 50.6 | 78.4 | 151.9 | 93.6 |
| O4 | -70.6 | 1.8 | 101.2 | 10.8 |
| O5 | 63.6 | 76.0 | 189.7 | 109.8 |
| O6 | 49.1 | 73.4 | 165.7 | 96.1 |
| O7 | 53.0 | 65.9 | 173.7 | 97.6 |
| O8 | 55.9 | 65.3 | 147.0 | 89.4 |
| O9 | 59.4 | 99.1 | 147.5 | 102.0 |
| O10 | 56.6 | 64.5 | 169.4 | 96.8 |
| O11 | -15.1 | 6.4 | 89.6 | 27.0 |
| O12 | 37.1 | 52.8 | 89.1 | 59.7 |
| O13 | -133.3 | 15.5 | 92.4 | -8.5 |
| O14 | -124.6 | -22.6 | 132.0 | -5.1 |
| O15 | -1.4 | 36.9 | 121.2 | 52.2 |
| O16 | -111.4 | 23.5 | 139.3 | 17.1 |
| O17 | 51.9 | 72.9 | 158.9 | 94.6 |
| O18 | 89.7 | 122.9 | 151.8 | 121.5 |
| O19 | 81.6 | 131.7 | 164.2 | 125.8 |
| O20 | 41.9 | 54.1 | 128.7 | 74.9 |
| O21 | 58.4 | 82.6 | 189.8 | 110.3 |
| O22 | -108.5 | 9.7 | 105.6 | 2.3 |
| O23 | 50.4 | 69.6 | 153.2 | 91.0 |
| O24 | -96.7 | 28.1 | 102.4 | 11.3 |
| O25 | -872.0 | -775.1 | 254.5 | -464.2 |
| O26 | -566.4 | -494.6 | 228.0 | -277.7 |
| O27 | -712.0 | -182.0 | 71.3 | -274.2 |
| O28 | -682.7 | -154.0 | 67.0 | -256.6 |
| S1 | 109.6 | 135.2 | 298.5 | 181.1 |
| S2 | 121.4 | 169.0 | 228.9 | 173.1 |
| S3 | 106.1 | 130.9 | 227.4 | 154.8 |
| S4 | 149.3 | 160.5 | 197.6 | 169.1 |
| S5 | 90.2 | 140.6 | 285.1 | 171.9 |
| S6 | 114.1 | 138.6 | 260.0 | 170.9 |
| S7 | -554.3 | -171.1 | -61.6 | -262.3 |
| Ti1 | -258.0 | -238.4 | 328.2 | -56.1 |
| Ti2 | -178.6 | -124.8 | 188.9 | -38.1 |
| Sn1 | 3491.2 | 3515.8 | 3600.2 | 3535.8 |
| Sn2 | 3731.0 | 3795.0 | 4211.4 | 3912.5 |
| Sn3 | 3848.9 | 3880.8 | 4351.3 | 4027.0 |

| Site | Atoms | Isotropic shielding (ppm) | Span (ppm) | Skew |
| --- | --- | --- | --- | --- |
| O1 | 1 | 82.3 ± 8.7 | 99.8 ± 5.2 | +0.36 |
| O2 | 1 | 68.3 ± 3.3 | 183.8 ± 14.2 | +0.74 |
| O3 | 1 | 103.9 ± 10.2 | 96.7 ± 4.6 | +0.34 |
| O4 | 1 | 7.5 ± 3.3 | 180.3 ± 8.5 | +0.16 |
| O5 | 1 | 104.0 ± 5.8 | 103.6 ± 22.5 | +0.56 |
| O6 | 1 | 97.6 ± 1.5 | 112.6 ± 3.9 | +0.62 |
| O7 | 1 | 102.2 ± 4.6 | 121.1 ± 0.4 | +0.79 |
| O8 | 1 | 91.7 ± 2.3 | 91.0 ± 0.1 | +0.78 |
| O9 | 1 | 101.3 ± 0.7 | 78.6 ± 9.5 | -0.09 |
| O10 | 1 | 95.2 ± 1.6 | 109.1 ± 3.7 | +0.86 |
| O11 | 1 | 29.1 ± 2.1 | 114.1 ± 9.5 | +0.45 |
| O12 | 1 | 67.3 ± 7.6 | 47.9 ± 4.1 | +0.60 |
| O13 | 1 | -8.3 ± 0.2 | 240.3 ± 14.6 | -0.38 |
| O14 | 1 | -4.2 ± 0.9 | 254.5 ± 2.1 | +0.22 |
| O15 | 1 | 53.2 ± 1.0 | 128.8 ± 6.3 | +0.35 |
| O16 | 1 | 17.0 ± 0.1 | 249.9 ± 0.8 | -0.07 |
| O17 | 1 | 99.2 ± 4.6 | 103.7 ± 3.2 | +0.88 |
| O18 | 1 | 120.6 ± 0.9 | 70.6 ± 8.5 | -0.05 |
| O19 | 1 | 126.9 ± 1.1 | 86.0 ± 3.5 | -0.07 |
| O20 | 1 | 80.6 ± 5.8 | 93.0 ± 6.2 | +0.78 |
| O21 | 1 | 107.6 ± 2.7 | 132.9 ± 1.4 | +0.67 |
| O22 | 1 | 3.1 ± 0.8 | 212.8 ± 1.2 | -0.06 |
| O23 | 1 | 87.3 ± 3.8 | 99.2 ± 3.6 | +0.65 |
| O24 | 1 | 10.0 ± 1.3 | 205.8 ± 6.7 | -0.24 |
| O25 | 1 | -460.8 ± 3.4 | 1127.8 ± 1.2 | +0.82 |
| O26 | 1 | -276.5 ± 1.2 | 792.0 ± 2.4 | +0.83 |
| O27 | 1 | -273.5 ± 0.7 | 780.3 ± 3.0 | -0.35 |
| O28 | 1 | -253.8 ± 2.8 | 748.1 ± 1.6 | -0.41 |
| S1 | 1 | 180.0 ± 1.1 | 187.6 ± 1.4 | +0.79 |
| S2 | 1 | 170.1 ± 3.0 | 105.3 ± 2.2 | +0.14 |
| S3 | 1 | 160.1 ± 5.3 | 118.6 ± 2.7 | +0.59 |
| S4 | 1 | 168.2 ± 1.0 | 47.3 ± 1.0 | +0.56 |
| S5 | 1 | 171.2 ± 0.8 | 196.3 ± 1.4 | +0.45 |
| S6 | 1 | 172.2 ± 1.4 | 142.9 ± 3.0 | +0.66 |
| S7 | 1 | -261.3 ± 1.0 | 490.3 ± 2.4 | -0.55 |
| Ti1 | 1 | -60.8 ± 4.8 | 603.0 ± 16.9 | +0.87 |
| Ti2 | 1 | -40.0 ± 1.8 | 360.6 ± 6.9 | +0.73 |
| Sn1 | 1 | 3539.3 ± 3.6 | 111.6 ± 2.6 | +0.56 |
| Sn2 | 1 | 3913.2 ± 0.7 | 482.4 ± 2.0 | +0.75 |
| Sn3 | 1 | 4032.8 ± 5.8 | 480.6 ± 21.8 | +0.91 |

### Ti2Sn3S7O28, polymorph F1, ordering F1-2

Within 0.02 Å its space group is P1, and its cell of 40 atoms has these vectors in Å, which fix x, y and z: a₁ = (4.9271, 0.0000, 0.0000); a₂ = (-0.8714, 9.4575, 0.0000); a₃ = (-1.1618, -2.9693, 11.7218). Each atom's number in VASP's tables for this cell (a supercell has its own), its site and its fractional coordinates are:

```
  1 O1    0.58686 0.24099 0.95226
  2 O2    0.17158 0.68921 0.58720
  3 O3    0.70515 0.97120 0.35025
  4 O4    0.34825 0.82436 0.40961
  5 O5    0.98790 0.81729 0.75456
  6 O6    0.11590 0.14843 0.88057
  7 O7    0.67232 0.55199 0.05983
  8 O8    0.48679 0.25850 0.35282
  9 O9    0.54521 0.12654 0.55483
 10 O10   0.60130 0.04689 0.72802
 11 O11   0.87410 0.44037 0.40544
 12 O12   0.79290 0.79997 0.04301
 13 O13   0.28201 0.63194 0.76576
 14 O14   0.80365 0.76540 0.43006
 15 O15   0.30881 0.37894 0.85086
 16 O16   0.81342 0.56372 0.66351
 17 O17   0.21528 0.35732 0.03790
 18 O18   0.56693 0.72739 0.24000
 19 O19   0.55810 0.43176 0.23808
 20 O20   0.99748 0.11472 0.63984
 21 O21   0.13845 0.63733 0.04010
 22 O22   0.43401 0.51347 0.43075
 23 O23   0.78517 0.59169 0.88251
 24 O24   0.73825 0.29997 0.73254
 25 O25   0.31310 0.38259 0.61615
 26 O26   0.10192 0.57029 0.24527
 27 O27   0.93842 0.11915 0.14022
 28 O28   0.33581 0.99781 0.08032
 29 S1    0.61063 0.82722 0.35492
 30 S2    0.31024 0.28034 0.92886
 31 S3    0.05523 0.67775 0.69616
 32 S4    0.71991 0.14567 0.66419
 33 S5    0.83793 0.64948 0.00636
 34 S6    0.57836 0.40654 0.35287
 35 S7    0.14604 0.02860 0.16342
 36 Ti1   0.51562 0.46532 0.73900
 37 Ti2   0.33479 0.54855 0.14457
 38 Sn1   0.15514 0.18833 0.48961
 39 Sn2   0.72880 0.01595 0.90041
 40 Sn3   0.11170 0.63432 0.41445
```

| Site | Atoms in the cell | Neighbours (within 1.2 times either atom's nearest, as they are or scaled by covalent radii, with no atom but hydrogen between; a cation among anions lists only those) |
| --- | --- | --- |
| O1 | 1 | 1 S at 1.47 Å; 1 Sn at 2.28 Å |
| O2 | 1 | 1 S at 1.51 Å; 1 Sn at 2.03 Å |
| O3 | 1 | 1 S at 1.42 Å |
| O4 | 1 | 1 S at 1.51 Å; 1 Sn at 2.07 Å |
| O5 | 1 | 1 S at 1.43 Å |
| O6 | 1 | 1 S at 1.47 Å; 1 Sn at 2.25 Å |
| O7 | 1 | 1 S at 1.48 Å; 1 Ti at 2.04 Å |
| O8 | 1 | 1 S at 1.44 Å |
| O9 | 1 | 1 S at 1.48 Å; 1 Sn at 2.19 Å |
| O10 | 1 | 1 S at 1.47 Å; 1 Sn at 2.22 Å |
| O11 | 1 | 1 S at 1.51 Å; 1 Sn at 2.06 Å |
| O12 | 1 | 1 S at 1.44 Å |
| O13 | 1 | 1 S at 1.49 Å; 1 Ti at 2.02 Å |
| O14 | 1 | 1 S at 1.51 Å; 1 Sn at 2.04 Å |
| O15 | 1 | 1 S at 1.48 Å; 1 Ti at 2.05 Å |
| O16 | 1 | 1 S at 1.49 Å; 1 Ti at 2.07 Å |
| O17 | 1 | 1 S at 1.49 Å; 1 Ti at 1.97 Å |
| O18 | 1 | 1 S at 1.48 Å; 1 Ti at 2.00 Å |
| O19 | 1 | 1 S at 1.47 Å; 1 Ti at 2.08 Å |
| O20 | 1 | 1 S at 1.47 Å; 1 Sn at 2.28 Å |
| O21 | 1 | 1 S at 1.52 Å; 1 Ti at 1.92 Å |
| O22 | 1 | 1 S at 1.50 Å; 1 Sn at 2.06 Å |
| O23 | 1 | 1 S at 1.46 Å; 1 Ti at 2.13 Å |
| O24 | 1 | 1 S at 1.50 Å; 1 Ti at 1.99 Å |
| O25 | 1 | 1 Ti at 1.69 Å; 1 Sn at 2.13 Å |
| O26 | 1 | 1 Ti at 1.75 Å; 1 Sn at 2.00 Å |
| O27 | 1 | 1 S at 1.44 Å |
| O28 | 1 | 1 S at 1.44 Å |
| S1 | 1 | 4 O at 1.42–1.51 Å |
| S2 | 1 | 4 O at 1.47–1.49 Å |
| S3 | 1 | 4 O at 1.43–1.51 Å |
| S4 | 1 | 4 O at 1.47–1.50 Å |
| S5 | 1 | 4 O at 1.44–1.52 Å |
| S6 | 1 | 4 O at 1.44–1.51 Å |
| S7 | 1 | 2 O at 1.44 Å |
| Ti1 | 1 | 6 O at 1.69–2.13 Å |
| Ti2 | 1 | 6 O at 1.75–2.08 Å |
| Sn1 | 1 | 3 O at 2.13–2.28 Å |
| Sn2 | 1 | 3 O at 2.22–2.28 Å |
| Sn3 | 1 | 6 O at 2.00–2.07 Å |

The main mesh makes the crystal repeat after at least 14.8 Å, with 12 k-points. On it r²SCAN-L's least direct gap is 2.62 eV. VASP's susceptibility, in 10⁻⁶ cm³ per mole of cells, and its tensors, in ppm, are:

```
Approximate magnetic susceptibility, vGv (10^-6 cm^3/mole)
     1       -231.607833         -4.680599         -2.563648
     2         -4.756881       -232.080791          0.929973
     3         -2.500873          0.934247       -237.154325

CSA tensor (J. Mason, Solid State Nucl. Magn. Reson. 2, 285 (1993))
  for chemical shielding  (including the isotropic core contribution)
  BDIR labels direction of applied magnetic field (i.e. B0)
  For BDIR==1, B0 along x-axis, etc.
  Induced field listed along cartesian directions for each BDIR
 ------------------------------------------------------------------------------------------
                 EXCLUDING G=0 CONTRIBUTION              INCLUDING G=0 CONTRIBUTION
 ------------------------------------------------------------------------------------------
  ion  BDIR            X           Y           Z                X           Y           Z
          (   iso_shield        span        skew ) (   iso_shield        span        skew )
 ------------------------------------------------------------------------------------------
    1     1     107.4927    -31.7253     26.7639         114.8650    -31.6098     26.8224
          2     -35.6915     80.1360     -4.4460         -35.5906     87.5301     -4.4967
          3      24.7394     -4.3162     54.5966          24.7928     -4.3636     62.1096
          (      80.7418     96.0377      0.5259 ) (      88.1682     95.8937      0.5258 )
    2     1     106.8069     18.0844    -45.8658         114.1792     18.1999    -45.8073
          2      18.5499     85.1893    -32.7555          18.6507     92.5833    -32.8062
          3     -27.6793    -23.4584    168.8031         -27.6259    -23.5058    176.3161
          (     120.2664    121.9745      0.7196 ) (     127.6929    122.1609      0.7170 )
    3     1      73.5523      9.8836    -14.0086          80.9246      9.9991    -13.9502
          2      17.3399    126.6375      6.7062          17.4408    134.0316      6.6555
          3     -11.2900    -16.4577     64.8267         -11.2366    -16.5051     72.3397
          (      88.3389     75.2860      0.3882 ) (      95.7653     75.2299      0.3930 )
    4     1     155.3207      7.4294    -14.6756         162.6930      7.5449    -14.6172
          2     -15.0418     75.8127    -28.2711         -14.9409     83.2067    -28.3218
          3     -14.1655    -31.1360     60.4829         -14.1121    -31.1834     67.9959
          (      97.2054    121.5844     -0.0260 ) (     104.6319    121.4987     -0.0272 )
    5     1      72.7637    -20.8279     -3.9811          80.1360    -20.7124     -3.9226
          2     -24.3099    102.1925     31.9502         -24.2090    109.5866     31.8995
          3     -11.0622     36.6008     93.9338         -11.0088     36.5534    101.4468
          (      89.6300     84.2667      0.5754 ) (      97.0565     84.0959      0.5751 )
    6     1     117.9823     60.3411     19.4765         125.3546     60.4566     19.5349
          2      42.2006    116.5280     25.0762          42.3015    123.9221     25.0255
          3       8.6032     22.7603     70.9926           8.6565     22.7129     78.5056
          (     101.8343    117.4091      0.7612 ) (     109.2608    117.4228      0.7643 )
    7     1      80.7446     37.6632    -45.5950          88.1169     37.7787    -45.5365
          2     -13.3374     -0.1297     -2.9169         -13.2365      7.2643     -2.9676
          3     -78.4094    -54.8663     35.6154         -78.3560    -54.9137     43.1284
          (      38.7434    152.7791      0.5709 ) (      46.1699    152.7237      0.5718 )
    8     1      68.8787     11.1354     -6.8377          76.2510     11.2509     -6.7793
          2      33.6968    124.0307     -6.8895          33.7976    131.4247     -6.9402
          3      -0.0926      6.1898     49.7657          -0.0393      6.1424     57.2787
          (      80.8917     83.1059      0.6913 ) (      88.3182     83.0336      0.6970 )
    9     1      97.0896     14.2899     30.1676         104.4619     14.4053     30.2261
          2       8.2472     69.3582    -13.7481           8.3481     76.7523    -13.7988
          3      26.1915    -21.6321    111.0368          26.2449    -21.6795    118.5498
          (      92.4949     82.0639      0.0298 ) (      99.9213     82.2958      0.0275 )
   10     1      62.8017     14.6942     -6.9556          70.1740     14.8097     -6.8971
          2      20.4498     92.6112    -40.2720          20.5506    100.0052    -40.3227
          3     -25.5410    -59.0746    105.3065         -25.4876    -59.1220    112.8195
          (      86.9065    106.9645      0.8294 ) (      94.3329    107.1523      0.8277 )
   11     1     127.5245     21.9894     33.3777         134.8968     22.1049     33.4362
          2      11.0840     45.6451     11.1087          11.1849     53.0392     11.0580
          3      29.9372     14.5739     57.3679          29.9906     14.5265     64.8809
          (      76.8458    106.6392      0.7675 ) (      84.2723    106.6081      0.7705 )
   12     1      57.2981     30.4687      8.0049          64.6704     30.5842      8.0634
          2      -0.1825     80.2264     24.4607          -0.0817     87.6205     24.4100
          3       8.1805      7.5054     54.8261           8.2338      7.4580     62.3391
          (      64.1169     48.6680      0.8841 ) (      71.5433     48.6204      0.8931 )
   13     1       8.6771    -38.1011    -49.7719          16.0494    -37.9856    -49.7135
          2     -65.3975     50.3112    -47.5282         -65.2967     57.7052    -47.5789
          3     -88.5378     -7.0404    -94.3086         -88.4844     -7.0878    -86.7956
          (     -11.7734    228.4591     -0.4008 ) (      -4.3470    228.2019     -0.4021 )
   14     1     113.6506    -49.8325     42.8874         121.0229    -49.7170     42.9459
          2     -50.0897     94.2238    -34.4181         -49.9888    101.6178    -34.4688
          3      42.5396    -41.1931    111.2765          42.5930    -41.2405    118.7895
          (     106.3836    141.1996      0.7269 ) (     113.8101    141.1311      0.7284 )
   15     1      22.2107     23.1695    -48.7381          29.5830     23.2850    -48.6796
          2       2.6828     57.3426    -49.7522           2.7836     64.7367    -49.8029
          3     -32.8304    -50.1408     29.7155         -32.7770    -50.1882     37.2285
          (      36.4229    134.9075      0.2782 ) (      43.8494    134.8987      0.2821 )
   16     1      50.7890     36.4977    -33.4178          58.1613     36.6132    -33.3593
          2      39.5604     67.4580    -20.1624          39.6613     74.8521    -20.2131
          3     -79.6017    -64.3032    -52.2725         -79.5483    -64.3506    -44.7595
          (      21.9915    206.1925     -0.0067 ) (      29.4180    206.1606     -0.0043 )
   17     1     -73.8964     14.2942     55.9157         -66.5241     14.4097     55.9742
          2     -33.0100     35.3723    113.1349         -32.9092     42.7663    113.0842
          3      29.2507     63.5032      9.4300          29.3041     63.4558     16.9430
          (      -9.6980    224.0195      0.3147 ) (      -2.2716    223.9913      0.3151 )
   18     1     -14.9727      9.7015     79.6791          -7.6004      9.8170     79.7375
          2      -4.5532     62.7251     41.0880          -4.4523     70.1192     41.0373
          3      61.1673     15.4074      5.5528          61.2207     15.3600     13.0659
          (      17.7684    166.3682     -0.4493 ) (      25.1949    166.4437     -0.4484 )
   19     1      31.0690     -3.6118     45.6488          38.4413     -3.4963     45.7072
          2      -6.3133     75.0167    -39.9160          -6.2124     82.4107    -39.9667
          3      19.4827    -21.9809     45.1096          19.5361    -22.0283     52.6226
          (      50.3984    100.8727      0.0591 ) (      57.8249    100.9843      0.0569 )
   20     1     112.1059      4.1828    -41.2939         119.4782      4.2983    -41.2354
          2      12.7829     51.8915     -8.7143          12.8838     59.2855     -8.7650
          3     -23.2449     -4.7795     72.2082         -23.1915     -4.8270     79.7212
          (      78.7352     81.7622      0.8744 ) (      86.1616     81.7597      0.8719 )
   21     1    -134.3012    -50.2393     81.9958        -126.9289    -50.1238     82.0543
          2    -106.9222      2.6536    -83.8816        -106.8214     10.0477    -83.9323
          3     161.3761    -53.5045    -29.9541         161.4295    -53.5519    -22.4410
          (     -53.8672    349.4433      0.1693 ) (     -46.4408    349.4914      0.1691 )
   22     1     102.0245    -10.9990    -27.8477         109.3968    -10.8835    -27.7892
          2     -20.5405    113.2134     24.2382         -20.4397    120.6075     24.1875
          3     -40.5511     50.2485    103.4519         -40.4978     50.2011    110.9649
          (     106.2299    103.5441      0.4259 ) (     113.6564    103.3563      0.4249 )
   23     1      55.2193      9.0110      8.9079          62.5916      9.1265      8.9664
          2       1.0951     51.2818     23.8861           1.1960     58.6758     23.8354
          3      11.1530     29.6486    150.2967          11.2064     29.6012    157.8097
          (      85.5992    114.3092      0.8127 ) (      93.0257    114.4317      0.8124 )
   24     1      19.5743    -80.0282    -66.5360          26.9466    -79.9127    -66.4775
          2     -40.5256     50.6363    -12.7538         -40.4247     58.0303    -12.8045
          3     -41.1308    -57.1878    -81.5543         -41.0775    -57.2352    -74.0413
          (      -3.7812    221.5003     -0.2553 ) (       3.6452    221.2560     -0.2563 )
   25     1    -561.6921    181.3666    419.5143        -554.3198    181.4821    419.5728
          2     142.7421   -797.1186    168.9831         142.8430   -789.7246    168.9324
          3     392.0928    220.6122    -24.5850         392.1462    220.5648    -17.0719
          (    -461.1319   1132.3914      0.7805 ) (    -453.7054   1132.6228      0.7802 )
   26     1    -123.4896      9.6706   -504.7136        -116.1173      9.7861   -504.6551
          2      45.8019   -461.4500    -71.0716          45.9027   -454.0559    -71.1223
          3    -308.3151    -32.8796   -274.5663        -308.2617    -32.9270   -267.0533
          (    -286.5020    834.6055      0.6328 ) (    -279.0755    834.4811      0.6331 )
   27     1    -357.7890     70.2370    349.2441        -350.4167     70.3525    349.3026
          2     121.1436    -51.3333     33.6283         121.2445    -43.9392     33.5776
          3     266.6173     80.6193   -341.9833         266.6707     80.5719   -334.4703
          (    -250.3685    721.0664     -0.4028 ) (    -242.9421    721.1846     -0.4027 )
   28     1    -406.2576    347.7706    -48.1511        -398.8853    347.8861    -48.0926
          2     278.2407   -233.0938    174.3197         278.3416   -225.6997    174.2690
          3      25.9425    112.9507   -127.5320          25.9959    112.9033   -120.0190
          (    -255.6278    730.5161     -0.3392 ) (    -248.2013    730.6900     -0.3394 )
   29     1     104.3436     46.3505      8.8253         111.7159     46.4660      8.8838
          2      64.7281    280.8460     -2.9431          64.8290    288.2400     -2.9938
          3     -14.5527     13.6683    117.9358         -14.4993     13.6209    125.4488
          (     167.7084    209.2487      0.7066 ) (     175.1349    209.3592      0.7052 )
   30     1     174.7282     16.2123     33.8200         182.1005     16.3277     33.8785
          2     -16.5295    156.8976     -0.9842         -16.4286    164.2917     -1.0349
          3      14.5850    -19.8468    154.6388          14.6384    -19.8942    162.1518
          (     162.0882     56.9074      0.1461 ) (     169.5147     57.0044      0.1432 )
   31     1     127.6650    -45.0317     12.4132         135.0373    -44.9162     12.4717
          2     -46.8907    218.4064     62.1295         -46.7899    225.8004     62.0788
          3     -28.1148     62.6525    124.5118         -28.0614     62.6051    132.0248
          (     156.8611    177.2675      0.6345 ) (     164.2875    177.0674      0.6345 )
   32     1     181.4166     -3.9250     10.4449         188.7889     -3.8095     10.5034
          2      23.9239    151.3149     -3.0565          24.0248    158.7090     -3.1072
          3     -35.3273    -11.6484    146.4505         -35.2739    -11.6958    153.9635
          (     159.7273     48.6286      0.6226 ) (     167.1538     48.5768      0.6262 )
   33     1     100.8680    -15.7186    -16.4946         108.2403    -15.6031    -16.4361
          2     -32.2563    213.0619     41.1494         -32.1554    220.4560     41.0987
          3     -18.8278     32.6368    167.7499         -18.7744     32.5894    175.2629
          (     160.5599    145.6469      0.2720 ) (     167.9864    145.5555      0.2701 )
   34     1     110.0626     29.9789     -7.0124         117.4349     30.0944     -6.9539
          2      52.8243    232.7258     -9.2822          52.9251    240.1198     -9.3329
          3      -4.6508    -30.7693    153.4543          -4.5974    -30.8167    160.9673
          (     165.4142    152.5067      0.3240 ) (     172.8407    152.6621      0.3222 )
   35     1    -436.1853    170.3880    106.8073        -428.8130    170.5034    106.8658
          2     168.1981   -164.8901     -8.0928         168.2990   -157.4960     -8.1435
          3     129.5576    -11.8862   -185.6472         129.6109    -11.9336   -178.1342
          (    -262.2409    486.7543     -0.5646 ) (    -254.8144    486.9608     -0.5650 )
   36     1    -147.2713     66.3062    212.1506        -139.8990     66.4217    212.2091
          2     104.1282   -234.6518    126.8706         104.2291   -227.2577    126.8199
          3     253.2711    126.7439    165.4783         253.3245    126.6965    172.9913
          (     -72.1483    618.9895      0.9018 ) (     -64.7218    619.2521      0.9011 )
   37     1     -12.4045    -45.9703   -155.9105          -5.0322    -45.8549   -155.8521
          2      46.7243   -196.9011    -18.3362          46.8252   -189.5071    -18.3869
          3    -222.5687     13.1104     33.0362        -222.5154     13.0630     40.5492
          (     -58.7565    397.9659      0.9152 ) (     -51.3300    397.9609      0.9148 )
   38     1    3735.1761     41.2514    118.8886        3742.5484     41.3669    118.9470
          2      29.3832   3774.9549     88.0488          29.4841   3782.3489     87.9981
          3     186.4660    103.6039   4104.5727         186.5193    103.5565   4112.0857
          (    3871.5679    504.7121      0.7254 ) (    3878.9943    504.8820      0.7253 )
   39     1    3917.0540      9.7873    -55.9544        3924.4263      9.9028    -55.8959
          2      34.3144   4249.5151   -192.5782          34.4153   4256.9091   -192.6289
          3      12.1478   -161.3870   3991.9246          12.2012   -161.4344   3999.4376
          (    4052.8312    444.8066      0.8961 ) (    4060.2577    444.7587      0.8971 )
   40     1    3455.4771     39.6097    -56.3817        3462.8494     39.7252    -56.3232
          2     -12.9490   3526.0777      2.2745         -12.8481   3533.4718      2.2238
          3      35.9005     26.4769   3570.5508          35.9538     26.4295   3578.0638
          (    3517.3685    123.4371     -0.1933 ) (    3524.7950    123.5601     -0.1939 )
```

The susceptibility's mean is -233.6. For a cell of 546.2 Å³ that is -0.710×10⁻⁶ by volume, so the sample's own field adds −(8π/3) × (-0.710) = 5.95 ppm. Atom 1's tensor without that term has the diagonal 107.49, 80.14, 54.60, whose mean is 80.74. With the term, and averaged over like atoms, O1 has 86.69 ppm. Like atoms differ by at most 0.00 ppm before they are averaged.

| Site | σ₁₁ | σ₂₂ | σ₃₃ | Isotropic |
| --- | --- | --- | --- | --- |
| O1 | 47.1 | 69.9 | 143.0 | 86.7 |
| O2 | 79.7 | 97.0 | 201.9 | 126.2 |
| O3 | 61.6 | 84.4 | 136.8 | 94.3 |
| O4 | 41.9 | 104.2 | 163.4 | 103.2 |
| O5 | 61.6 | 79.5 | 145.7 | 95.6 |
| O6 | 64.0 | 77.9 | 181.5 | 107.8 |
| O7 | -17.1 | 15.6 | 135.6 | 44.7 |
| O8 | 55.0 | 67.5 | 138.0 | 86.8 |
| O9 | 57.7 | 97.7 | 140.0 | 98.4 |
| O10 | 54.1 | 63.3 | 161.2 | 92.9 |
| O11 | 43.2 | 55.4 | 149.8 | 82.8 |
| O12 | 53.0 | 55.6 | 101.6 | 70.1 |
| O13 | -135.2 | 24.8 | 93.0 | -5.8 |
| O14 | 58.9 | 78.1 | 200.0 | 112.3 |
| O15 | -18.7 | 29.7 | 116.1 | 42.4 |
| O16 | -75.3 | 28.2 | 130.9 | 27.9 |
| O17 | -104.0 | -27.3 | 120.0 | -3.7 |
| O18 | -72.0 | 48.6 | 94.5 | 23.7 |
| O19 | 6.8 | 54.5 | 107.8 | 56.3 |
| O20 | 55.7 | 60.9 | 137.4 | 84.7 |
| O21 | -212.8 | -67.6 | 136.7 | -47.9 |
| O22 | 67.8 | 97.5 | 171.2 | 112.2 |
| O23 | 49.8 | 60.6 | 164.3 | 91.5 |
| O24 | -117.9 | 21.1 | 103.3 | 2.2 |
| O25 | -874.2 | -749.8 | 258.4 | -455.2 |
| O26 | -609.7 | -456.7 | 224.7 | -280.6 |
| O27 | -653.4 | -147.6 | 67.8 | -244.4 |
| O28 | -656.4 | -167.0 | 74.4 | -249.7 |
| S1 | 93.6 | 124.4 | 302.9 | 173.7 |
| S2 | 140.9 | 165.3 | 197.9 | 168.0 |
| S3 | 93.0 | 125.4 | 270.1 | 162.8 |
| S4 | 146.5 | 155.5 | 195.0 | 165.7 |
| S5 | 100.3 | 153.4 | 245.9 | 166.5 |
| S6 | 103.2 | 155.0 | 255.9 | 171.4 |
| S7 | -545.6 | -164.6 | -58.6 | -256.3 |
| Ti1 | -282.8 | -252.2 | 336.5 | -66.2 |
| Ti2 | -191.1 | -174.1 | 206.8 | -52.8 |
| Sn1 | 3686.1 | 3755.4 | 4191.0 | 3877.5 |
| Sn2 | 3902.9 | 3925.8 | 4347.6 | 4058.8 |
| Sn3 | 3457.5 | 3531.3 | 3581.1 | 3523.3 |

The coarser mesh makes the crystal repeat after at least 9.5 Å, with 3 k-points. On it r²SCAN-L's least direct gap is 2.63 eV. VASP's susceptibility, in 10⁻⁶ cm³ per mole of cells, and its tensors, in ppm, are:

```
Approximate magnetic susceptibility, vGv (10^-6 cm^3/mole)
     1       -227.673322         -6.213935         -3.112613
     2         -6.583984       -234.857883          1.525217
     3         -2.963658          1.766374       -242.810744

CSA tensor (J. Mason, Solid State Nucl. Magn. Reson. 2, 285 (1993))
  for chemical shielding  (including the isotropic core contribution)
  BDIR labels direction of applied magnetic field (i.e. B0)
  For BDIR==1, B0 along x-axis, etc.
  Induced field listed along cartesian directions for each BDIR
 ------------------------------------------------------------------------------------------
                 EXCLUDING G=0 CONTRIBUTION              INCLUDING G=0 CONTRIBUTION
 ------------------------------------------------------------------------------------------
  ion  BDIR            X           Y           Z                X           Y           Z
          (   iso_shield        span        skew ) (   iso_shield        span        skew )
 ------------------------------------------------------------------------------------------
    1     1      90.8941    -30.6481     31.9150          98.1739    -30.4641     31.9788
          2     -36.9848     83.8963     -9.2351         -36.8243     91.3574     -9.3081
          3      26.8411      7.1149     41.3558          26.9029      7.0397     49.0392
          (      72.0488    103.6145      0.2180 ) (      79.5235    103.2868      0.2161 )
    2     1     102.5988     21.6093    -55.3261         109.8786     21.7932    -55.2623
          2      18.3592     90.0398    -32.1639          18.5197     97.5009    -32.2369
          3     -37.2689    -14.2119    157.5533         -37.2071    -14.2872    165.2367
          (     116.7307    120.1841      0.7940 ) (     124.2054    120.5150      0.7898 )
    3     1      69.6903     18.2229     -8.7351          76.9701     18.4068     -8.6713
          2      16.2527    131.5998      8.8589          16.4132    139.0609      8.7858
          3      -7.9408     -9.4280     76.9388          -7.8789     -9.5033     84.6222
          (      92.7430     75.0279      0.4730 ) (     100.2177     75.1987      0.4703 )
    4     1     155.5103      8.4090    -15.1774         162.7901      8.5930    -15.1136
          2     -14.9527     79.0915    -27.6165         -14.7922     86.5527    -27.6896
          3     -11.9008    -33.6893     51.6320         -11.8389    -33.7645     59.3154
          (      95.4113    126.8614     -0.0752 ) (     102.8860    126.5568     -0.0777 )
    5     1      73.2480    -14.8360     -7.4379          80.5278    -14.6520     -7.3741
          2     -26.8964    106.1938     30.7694         -26.7360    113.6549     30.6964
          3     -23.1640     50.1735    117.1135         -23.1021     50.0982    124.7968
          (      98.8518     97.4896      0.7562 ) (     106.3265     97.3937      0.7555 )
    6     1     121.6071     61.4436     25.1920         128.8869     61.6276     25.2557
          2      44.6658    118.5529     27.7821          44.8262    126.0141     27.7090
          3       5.6946     23.5100     66.9137           5.7564     23.4348     74.5970
          (     102.3579    125.5843      0.7364 ) (     109.8327    125.4825      0.7429 )
    7     1      73.8938     40.2919    -52.1627          81.1736     40.4758    -52.0989
          2     -13.3122     -3.3250     -2.7949         -13.1517      4.1361     -2.8680
          3     -81.3047    -53.3137     27.3655         -81.2428    -53.3890     35.0488
          (      32.6448    157.3716      0.5998 ) (      40.1195    157.2111      0.6022 )
    8     1      73.7563     10.0862    -15.4976          81.0361     10.2702    -15.4338
          2      33.0384    130.4320     -7.6695          33.1989    137.8931     -7.7426
          3      -1.9915      3.1601     64.1966          -1.9296      3.0848     71.8799
          (      89.4616     80.5220      0.6194 ) (      96.9364     80.5174      0.6256 )
    9     1     106.6951     16.8087     37.3817         113.9748     16.9927     37.4455
          2      10.3838     67.7890    -14.0894          10.5442     75.2501    -14.1625
          3      26.6616    -21.5676    110.2632          26.7234    -21.6429    117.9466
          (      94.9158     91.2813      0.0127 ) (     102.3905     91.5605      0.0089 )
   10     1      59.9026      4.2505    -14.7590          67.1824      4.4344    -14.6953
          2      19.0268    109.0856    -32.9901          19.1872    116.5467    -33.0631
          3     -26.1095    -58.1813    109.4640         -26.0476    -58.2565    117.1473
          (      92.8174    108.2988      0.7234 ) (     100.2921    108.5044      0.7268 )
   11     1     132.3323     24.2333     32.1528         139.6121     24.4173     32.2166
          2       7.4152     45.4316     10.1651           7.5757     52.8928     10.0921
          3      23.9396     13.3272     52.8999          24.0015     13.2520     60.5832
          (      76.8879    108.1699      0.7641 ) (      84.3627    107.9416      0.7686 )
   12     1      35.6793     41.6482     16.4504          42.9590     41.8322     16.5142
          2      -2.2050     80.2119     26.5331          -2.0446     87.6731     26.4600
          3       7.1542     -2.7564     57.3650           7.2160     -2.8317     65.0483
          (      57.7521     67.6923      0.2283 ) (      65.2268     68.0500      0.2176 )
   13     1       3.9096    -34.8855    -48.3499          11.1894    -34.7016    -48.2861
          2     -65.5954     53.3603    -45.1945         -65.4350     60.8214    -45.2676
          3     -78.3411     -7.4930    -87.6352         -78.2792     -7.5682    -79.9519
          (     -10.1218    217.5640     -0.3613 ) (      -2.6470    217.1556     -0.3631 )
   14     1     112.7694    -50.9527     42.9915         120.0491    -50.7688     43.0553
          2     -49.8290     93.5149    -35.6904         -49.6686    100.9760    -35.7634
          3      44.1842    -38.6205    106.3118          44.2460    -38.6958    113.9951
          (     104.1987    140.6920      0.7657 ) (     111.6734    140.5608      0.7672 )
   15     1      24.3090     28.5850    -43.4028          31.5888     28.7689    -43.3390
          2       4.8165     56.6951    -44.4231           4.9770     64.1562    -44.4962
          3     -23.2246    -51.1181     21.5745         -23.1627    -51.1933     29.2579
          (      34.1929    124.6744      0.3585 ) (      41.6676    124.6846      0.3660 )
   16     1      51.3121     33.0328    -32.2254          58.5919     33.2168    -32.1616
          2      38.5503     73.2633    -19.6658          38.7107     80.7244    -19.7388
          3     -80.4362    -63.8512    -52.5941         -80.3743    -63.9264    -44.9108
          (      23.9938    206.9486     -0.0549 ) (      31.4685    206.8632     -0.0507 )
   17     1     -81.2686     13.6677     47.5032         -73.9888     13.8517     47.5670
          2     -35.5219     40.4905    113.1595         -35.3615     47.9516    113.0865
          3      23.7679     78.2019    -12.5133          23.8298     78.1267     -4.8300
          (     -17.7638    232.8042      0.3997 ) (     -10.2891    232.7654      0.4008 )
   18     1     -14.1535     12.3175     76.2042          -6.8737     12.5014     76.2680
          2      -3.5219     63.3282     40.2649          -3.3614     70.7893     40.1918
          3      58.7947     15.0754      5.8530          58.8566     15.0002     13.5363
          (      18.3426    162.2284     -0.4160 ) (      25.8173    162.3652     -0.4145 )
   19     1      31.8116     -6.4806     50.2376          39.0913     -6.2966     50.3014
          2      -8.2183     75.4680    -36.7669          -8.0578     82.9291    -36.8400
          3      21.2375    -20.5358     42.2072          21.2993    -20.6111     49.8905
          (      49.8289    103.3831      0.0112 ) (      57.3037    103.5360      0.0085 )
   20     1     111.2465      2.6011    -40.3935         118.5263      2.7850    -40.3297
          2       8.6561     51.9198     -8.1084           8.8166     59.3810     -8.1814
          3     -23.9760     -5.6663     73.2331         -23.9141     -5.7416     80.9164
          (      78.7998     81.2485      0.8177 ) (      86.2746     81.1133      0.8161 )
   21     1    -132.4111    -48.9403     81.4248        -125.1313    -48.7563     81.4886
          2    -110.3288      4.8160    -82.3645        -110.1683     12.2771    -82.4375
          3     157.2989    -55.4163    -30.9583         157.3608    -55.4916    -23.2749
          (     -52.8511    346.8395      0.1808 ) (     -45.3764    346.9504      0.1802 )
   22     1     103.4870    -11.1264    -25.0457         110.7667    -10.9424    -24.9819
          2     -19.0504    114.2326     25.6412         -18.8900    121.6937     25.5681
          3     -38.7525     48.3711     98.1790         -38.6906     48.2959    105.8624
          (     105.2995    101.4128      0.3589 ) (     112.7743    101.1192      0.3583 )
   23     1      53.2644      4.8156     11.3673          60.5442      4.9996     11.4311
          2       2.2931     57.5944     34.6611           2.4535     65.0555     34.5881
          3      15.7361     31.5623    151.1751          15.7980     31.4870    158.8585
          (      87.3447    116.5312      0.9202 ) (      94.8194    116.6104      0.9262 )
   24     1      21.1385    -77.9137    -65.9317          28.4183    -77.7297    -65.8679
          2     -40.4281     49.8344    -10.4531         -40.2677     57.2956    -10.5261
          3     -40.1008    -52.9278    -77.1879         -40.0390    -53.0031    -69.5046
          (      -2.0716    214.8087     -0.2382 ) (       5.4031    214.3813     -0.2402 )
   25     1    -561.6345    177.7633    412.1346        -554.3547    177.9473    412.1984
          2     139.3479   -796.4584    169.5966         139.5083   -788.9973    169.5236
          3     391.5698    221.6059    -23.2337         391.6316    221.5306    -15.5504
          (    -460.4422   1126.2437      0.7837 ) (    -452.9675   1126.6095      0.7834 )
   26     1    -122.9064     12.8043   -505.4673        -115.6266     12.9883   -505.4035
          2      48.4562   -460.3729    -73.7022          48.6166   -452.9118    -73.7753
          3    -311.0962    -31.8113   -274.5622        -311.0343    -31.8866   -266.8789
          (    -285.9472    838.2304      0.6312 ) (    -278.4724    838.0495      0.6315 )
   27     1    -371.1390     76.0954    352.1073        -363.8592     76.2794    352.1711
          2     117.1444    -49.1756     32.3859         117.3049    -41.7145     32.3128
          3     278.5198     77.9719   -345.0538         278.5817     77.8967   -337.3705
          (    -255.1228    736.8863     -0.4213 ) (    -247.6481    737.0699     -0.4212 )
   28     1    -411.8008    347.3803    -53.4309        -404.5211    347.5642    -53.3671
          2     275.1813   -234.3443    172.3197         275.3417   -226.8832    172.2467
          3      31.6232    106.6580   -127.9503          31.6851    106.5827   -120.2670
          (    -258.0318    725.5737     -0.3515 ) (    -250.5571    725.9130     -0.3520 )
   29     1     102.8992     46.0817      8.2516         110.1790     46.2657      8.3154
          2      64.1796    280.9033     -2.9556          64.3401    288.3644     -3.0286
          3     -11.4999     10.6695    115.4868         -11.4380     10.5942    123.1701
          (     166.4298    209.6868      0.7262 ) (     173.9045    210.0025      0.7224 )
   30     1     176.3256     16.8973     31.0112         183.6054     17.0813     31.0750
          2     -18.3590    156.3781      1.8602         -18.1986    163.8393      1.7871
          3      13.8195    -24.9627    157.9803          13.8813    -25.0379    165.6636
          (     163.5614     54.7235      0.2059 ) (     171.0361     54.7768      0.1993 )
   31     1     127.7716    -43.5053     11.1485         135.0514    -43.3213     11.2123
          2     -46.0742    218.3299     59.0526         -45.9137    225.7910     58.9795
          3     -27.6939     63.5843    117.1759         -27.6320     63.5090    124.8592
          (     154.4258    177.7645      0.6240 ) (     161.9005    177.4183      0.6258 )
   32     1     183.5109     -5.1824     13.1939         190.7906     -4.9984     13.2576
          2      24.8150    150.5554     -2.0079          24.9754    158.0165     -2.0809
          3     -34.8757    -11.7366    145.5983         -34.8138    -11.8119    153.2816
          (     159.8882     49.2420      0.6276 ) (     167.3629     49.0433      0.6323 )
   33     1     104.7702    -19.1270    -13.8565         112.0500    -18.9431    -13.7927
          2     -33.5587    212.4370     42.6668         -33.3982    219.8981     42.5938
          3     -20.4762     35.1961    165.8382         -20.4143     35.1208    173.5216
          (     161.0151    144.2024      0.3573 ) (     168.4899    144.2015      0.3527 )
   34     1     106.1315     30.1825     -7.5296         113.4113     30.3665     -7.4658
          2      49.8903    231.2727    -10.3633          50.0507    238.7338    -10.4363
          3      -5.7557    -30.2143    152.5592          -5.6938    -30.2895    160.2425
          (     163.3211    153.3571      0.3039 ) (     170.7959    153.7232      0.2997 )
   35     1    -440.0271    169.2769    108.9219        -432.7473    169.4609    108.9857
          2     164.7929   -164.9632     -9.6476         164.9534   -157.5020     -9.7207
          3     135.1085    -15.4352   -185.8583         135.1703    -15.5105   -178.1750
          (    -263.6162    488.0012     -0.5879 ) (    -256.1414    488.3866     -0.5887 )
   36     1    -147.1738     54.8657    209.1611        -139.8941     55.0496    209.2249
          2     101.6839   -233.7007    132.2295         101.8444   -226.2396    132.1565
          3     253.2749    124.8667    162.7549         253.3368    124.7914    170.4382
          (     -72.7066    607.1645      0.9445 ) (     -65.2318    607.6098      0.9432 )
   37     1     -12.2374    -47.7877   -153.3729          -4.9577    -47.6037   -153.3091
          2      42.9162   -196.4022    -16.4711          43.0767   -188.9411    -16.5442
          3    -222.8789      9.2257     36.1404        -222.8170      9.1504     43.8238
          (     -57.4997    398.9441      0.8972 ) (     -50.0250    398.8946      0.8973 )
   38     1    3742.3138     44.7805    113.4930        3749.5936     44.9645    113.5568
          2      32.3498   3775.2699     85.3665          32.5103   3782.7310     85.2934
          3     182.1067     98.7291   4105.3116         182.1686     98.6538   4112.9949
          (    3874.2985    492.9972      0.7483 ) (    3881.7732    493.4048      0.7474 )
   39     1    3912.6919      7.2143    -68.1387        3919.9716      7.3983    -68.0749
          2      41.8898   4244.1451   -195.8234          42.0502   4251.6062   -195.8964
          3      17.0871   -171.8309   3985.7775          17.1490   -171.9062   3993.4608
          (    4047.5381    457.1075      0.8686 ) (    4055.0129    457.0636      0.8704 )
   40     1    3458.7263     40.9432    -58.1303        3466.0061     41.1272    -58.0665
          2     -11.6336   3531.1776      2.2751         -11.4732   3538.6388      2.2020
          3      37.9996     23.2863   3564.0294          38.0615     23.2110   3571.7127
          (    3517.9778    114.1659     -0.3376 ) (    3525.4525    114.5334     -0.3392 )
```

The susceptibility's mean is -235.1. For a cell of 546.2 Å³ that is -0.715×10⁻⁶ by volume, so the sample's own field adds −(8π/3) × (-0.715) = 5.99 ppm. Atom 1's tensor without that term has the diagonal 90.89, 83.90, 41.36, whose mean is 72.05. With the term, and averaged over like atoms, O1 has 78.04 ppm. Like atoms differ by at most 0.00 ppm before they are averaged.

| Site | σ₁₁ | σ₂₂ | σ₃₃ | Isotropic |
| --- | --- | --- | --- | --- |
| O1 | 30.1 | 70.6 | 133.4 | 78.0 |
| O2 | 78.3 | 91.0 | 198.8 | 122.7 |
| O3 | 67.0 | 86.9 | 142.2 | 98.7 |
| O4 | 36.5 | 104.7 | 163.0 | 101.4 |
| O5 | 68.4 | 80.3 | 165.8 | 104.8 |
| O6 | 61.1 | 77.3 | 186.6 | 108.3 |
| O7 | -24.2 | 7.1 | 133.0 | 38.6 |
| O8 | 63.6 | 78.7 | 144.1 | 95.4 |
| O9 | 55.3 | 100.6 | 146.8 | 100.9 |
| O10 | 57.7 | 72.5 | 166.2 | 98.8 |
| O11 | 42.7 | 55.2 | 150.7 | 82.9 |
| O12 | 32.2 | 58.8 | 100.3 | 63.7 |
| O13 | -125.8 | 22.1 | 91.3 | -4.1 |
| O14 | 57.9 | 74.2 | 198.4 | 110.2 |
| O15 | -14.5 | 25.0 | 110.1 | 40.2 |
| O16 | -75.2 | 33.5 | 131.6 | 30.0 |
| O17 | -112.6 | -42.9 | 120.2 | -11.8 |
| O18 | -68.1 | 46.8 | 94.3 | 24.3 |
| O19 | 4.2 | 55.5 | 107.7 | 55.8 |
| O20 | 55.3 | 62.7 | 136.4 | 84.8 |
| O21 | -209.9 | -67.7 | 137.0 | -46.9 |
| O22 | 66.8 | 99.2 | 167.9 | 111.3 |
| O23 | 53.0 | 57.3 | 169.6 | 93.3 |
| O24 | -111.8 | 21.0 | 102.5 | 3.9 |
| O25 | -870.6 | -748.7 | 256.0 | -454.5 |
| O26 | -610.8 | -456.4 | 227.3 | -280.0 |
| O27 | -669.4 | -145.7 | 67.7 | -249.1 |
| O28 | -657.6 | -166.9 | 68.4 | -252.0 |
| S1 | 92.7 | 121.8 | 302.7 | 172.4 |
| S2 | 144.0 | 165.9 | 198.8 | 169.5 |
| S3 | 90.2 | 123.4 | 267.7 | 160.4 |
| S4 | 146.5 | 155.5 | 195.6 | 165.9 |
| S5 | 103.4 | 150.0 | 247.6 | 167.0 |
| S6 | 100.1 | 154.0 | 253.8 | 169.3 |
| S7 | -549.7 | -161.8 | -61.3 | -257.6 |
| Ti1 | -275.0 | -257.8 | 332.6 | -66.7 |
| Ti2 | -191.3 | -170.8 | 207.6 | -51.5 |
| Sn1 | 3695.0 | 3757.3 | 4188.5 | 3880.3 |
| Sn2 | 3891.3 | 3920.9 | 4348.3 | 4053.5 |
| Sn3 | 3460.2 | 3536.9 | 3574.8 | 3524.0 |

| Site | Atoms | Isotropic shielding (ppm) | Span (ppm) | Skew |
| --- | --- | --- | --- | --- |
| O1 | 1 | 86.7 ± 8.7 | 95.9 ± 7.4 | +0.52 |
| O2 | 1 | 126.2 ± 3.5 | 122.2 ± 1.7 | +0.72 |
| O3 | 1 | 94.3 ± 4.4 | 75.2 ± <0.1 | +0.39 |
| O4 | 1 | 103.2 ± 1.8 | 121.5 ± 5.1 | -0.03 |
| O5 | 1 | 95.6 ± 9.3 | 84.1 ± 13.3 | +0.58 |
| O6 | 1 | 107.8 ± 0.6 | 117.5 ± 8.1 | +0.76 |
| O7 | 1 | 44.7 ± 6.1 | 152.7 ± 4.5 | +0.57 |
| O8 | 1 | 86.8 ± 8.6 | 83.0 ± 2.5 | +0.70 |
| O9 | 1 | 98.4 ± 2.5 | 82.3 ± 9.2 | +0.03 |
| O10 | 1 | 92.9 ± 5.9 | 107.1 ± 1.3 | +0.83 |
| O11 | 1 | 82.8 ± 0.1 | 106.7 ± 1.3 | +0.77 |
| O12 | 1 | 70.1 ± 6.3 | 48.7 ± 19.4 | +0.89 |
| O13 | 1 | -5.8 ± 1.7 | 228.2 ± 11.0 | -0.40 |
| O14 | 1 | 112.3 ± 2.1 | 141.1 ± 0.5 | +0.73 |
| O15 | 1 | 42.4 ± 2.2 | 134.9 ± 10.2 | +0.28 |
| O16 | 1 | 27.9 ± 2.0 | 206.1 ± 0.7 | +0.00 |
| O17 | 1 | -3.7 ± 8.0 | 224.0 ± 8.8 | +0.32 |
| O18 | 1 | 23.7 ± 0.6 | 166.5 ± 4.1 | -0.45 |
| O19 | 1 | 56.3 ± 0.5 | 101.0 ± 2.6 | +0.06 |
| O20 | 1 | 84.7 ± 0.1 | 81.7 ± 0.7 | +0.87 |
| O21 | 1 | -47.9 ± 1.1 | 349.5 ± 2.5 | +0.17 |
| O22 | 1 | 112.2 ± 0.9 | 103.4 ± 2.2 | +0.42 |
| O23 | 1 | 91.5 ± 1.8 | 114.5 ± 2.2 | +0.81 |
| O24 | 1 | 2.2 ± 1.7 | 221.2 ± 6.8 | -0.26 |
| O25 | 1 | -455.2 ± 0.7 | 1132.7 ± 6.0 | +0.78 |
| O26 | 1 | -280.6 ± 0.6 | 834.5 ± 3.6 | +0.63 |
| O27 | 1 | -244.4 ± 4.7 | 721.2 ± 15.9 | -0.40 |
| O28 | 1 | -249.7 ± 2.4 | 730.7 ± 4.8 | -0.34 |
| S1 | 1 | 173.7 ± 1.2 | 209.4 ± 0.6 | +0.71 |
| S2 | 1 | 168.0 ± 1.5 | 57.0 ± 2.2 | +0.14 |
| S3 | 1 | 162.8 ± 2.4 | 177.1 ± 0.4 | +0.63 |
| S4 | 1 | 165.7 ± 0.2 | 48.6 ± 0.5 | +0.63 |
| S5 | 1 | 166.5 ± 0.5 | 145.6 ± 1.3 | +0.27 |
| S6 | 1 | 171.4 ± 2.1 | 152.7 ± 1.0 | +0.32 |
| S7 | 1 | -256.3 ± 1.3 | 487.0 ± 1.4 | -0.56 |
| Ti1 | 1 | -66.2 ± 0.5 | 619.3 ± 11.7 | +0.90 |
| Ti2 | 1 | -52.8 ± 1.3 | 398.0 ± 0.9 | +0.91 |
| Sn1 | 1 | 3877.5 ± 2.8 | 504.9 ± 11.5 | +0.73 |
| Sn2 | 1 | 4058.8 ± 5.3 | 444.7 ± 12.3 | +0.90 |
| Sn3 | 1 | 3523.3 ± 0.6 | 123.6 ± 9.0 | -0.19 |

### SnS2O8, a competing phase

Within 0.02 Å its space group is Pbca, and its cell of 88 atoms has these vectors in Å, which fix x, y and z: a₁ = (-9.0555, 0.0000, 0.0000); a₂ = (0.0000, 0.0000, -9.3368); a₃ = (0.0000, -13.0475, 0.0000). Each atom's number in VASP's tables for this cell (a supercell has its own), its site and its fractional coordinates are:

```
  1 O1    0.69552 0.99342 0.01979
  2 O1    0.80448 0.99342 0.51979
  3 O2    0.98407 0.99777 0.13703
  4 O2    0.51593 0.99777 0.63703
  5 O3    0.47257 0.02067 0.17506
  6 O3    0.02743 0.02067 0.67506
  7 O4    0.23495 0.08873 0.77085
  8 O4    0.26505 0.08873 0.27085
  9 O5    0.72642 0.18524 0.41724
 10 O5    0.77358 0.18524 0.91724
 11 O6    0.96633 0.19754 0.49228
 12 O6    0.53367 0.19754 0.99228
 13 O7    0.01361 0.23299 0.77338
 14 O7    0.48639 0.23299 0.27338
 15 O8    0.74388 0.22385 0.10318
 16 O8    0.75612 0.22385 0.60318
 17 O8    0.24388 0.27615 0.10318
 18 O8    0.25612 0.27615 0.60318
 19 O7    0.98639 0.26701 0.27338
 20 O7    0.51361 0.26701 0.77338
 21 O6    0.03367 0.30246 0.99228
 22 O6    0.46633 0.30246 0.49228
 23 O5    0.22642 0.31476 0.41724
 24 O5    0.27358 0.31476 0.91724
 25 O4    0.76505 0.41127 0.27085
 26 O4    0.73495 0.41127 0.77085
 27 O3    0.52743 0.47933 0.67506
 28 O3    0.97257 0.47933 0.17506
 29 O2    0.48407 0.50223 0.13703
 30 O2    0.01593 0.50223 0.63703
 31 O1    0.19552 0.50658 0.01979
 32 O1    0.30448 0.50658 0.51979
 33 O1    0.69552 0.49342 0.48021
 34 O1    0.80448 0.49342 0.98021
 35 O2    0.51593 0.49777 0.86297
 36 O2    0.98407 0.49777 0.36297
 37 O3    0.47257 0.52067 0.32494
 38 O3    0.02743 0.52067 0.82494
 39 O4    0.26505 0.58873 0.22915
 40 O4    0.23495 0.58873 0.72915
 41 O5    0.72642 0.68524 0.08276
 42 O5    0.77358 0.68524 0.58276
 43 O6    0.53367 0.69754 0.50772
 44 O6    0.96633 0.69754 0.00772
 45 O7    0.48639 0.73299 0.22662
 46 O7    0.01361 0.73299 0.72662
 47 O8    0.74388 0.72385 0.39682
 48 O8    0.75612 0.72385 0.89682
 49 O8    0.24388 0.77615 0.39682
 50 O8    0.25612 0.77615 0.89682
 51 O7    0.51361 0.76701 0.72662
 52 O7    0.98639 0.76701 0.22662
 53 O6    0.46633 0.80246 0.00772
 54 O6    0.03367 0.80246 0.50772
 55 O5    0.22642 0.81476 0.08276
 56 O5    0.27358 0.81476 0.58276
 57 O4    0.73495 0.91127 0.72915
 58 O4    0.76505 0.91127 0.22915
 59 O3    0.52743 0.97933 0.82494
 60 O3    0.97257 0.97933 0.32494
 61 O2    0.01593 0.00223 0.86297
 62 O2    0.48407 0.00223 0.36297
 63 O1    0.19552 0.00658 0.48021
 64 O1    0.30448 0.00658 0.98021
 65 S1    0.06909 0.08083 0.77784
 66 S1    0.43091 0.08083 0.27784
 67 S1    0.93091 0.41917 0.27784
 68 S1    0.56909 0.41917 0.77784
 69 S1    0.43091 0.58083 0.22216
 70 S1    0.06909 0.58083 0.72216
 71 S1    0.56909 0.91917 0.72216
 72 S1    0.93091 0.91917 0.22216
 73 S2    0.69022 0.15394 0.01469
 74 S2    0.80978 0.15394 0.51469
 75 S2    0.19022 0.34606 0.01469
 76 S2    0.30978 0.34606 0.51469
 77 S2    0.69022 0.65394 0.48531
 78 S2    0.80978 0.65394 0.98531
 79 S2    0.19022 0.84606 0.48531
 80 S2    0.30978 0.84606 0.98531
 81 Sn1   0.10378 0.14327 0.37378
 82 Sn1   0.39622 0.14327 0.87378
 83 Sn1   0.60378 0.35673 0.37378
 84 Sn1   0.89622 0.35673 0.87378
 85 Sn1   0.10378 0.64327 0.12622
 86 Sn1   0.39622 0.64327 0.62622
 87 Sn1   0.60378 0.85673 0.12622
 88 Sn1   0.89622 0.85673 0.62622
```

| Site | Atoms in the cell | Neighbours (within 1.2 times either atom's nearest, as they are or scaled by covalent radii, with no atom but hydrogen between; a cation among anions lists only those) |
| --- | --- | --- |
| O1 | 8 | 1 S at 1.50 Å; 1 Sn at 2.06 Å |
| O2 | 8 | 1 S at 1.42 Å |
| O3 | 8 | 1 S at 1.50 Å; 1 Sn at 2.04 Å |
| O4 | 8 | 1 S at 1.51 Å; 1 Sn at 2.05 Å |
| O5 | 8 | 1 S at 1.51 Å; 1 Sn at 2.03 Å |
| O6 | 8 | 1 S at 1.50 Å; 1 Sn at 2.05 Å |
| O7 | 8 | 1 S at 1.51 Å; 1 Sn at 2.04 Å |
| O8 | 8 | 1 S at 1.41 Å |
| S1 | 8 | 4 O at 1.42–1.51 Å |
| S2 | 8 | 4 O at 1.41–1.51 Å |
| Sn1 | 8 | 6 O at 2.03–2.06 Å |

The main mesh makes the crystal repeat after at least 18.1 Å, with 8 k-points. On it r²SCAN-L's least direct gap is 3.72 eV. VASP's susceptibility, in 10⁻⁶ cm³ per mole of cells, and its tensors, in ppm, are:

```
Approximate magnetic susceptibility, vGv (10^-6 cm^3/mole)
     1       -575.386375          0.000000         -0.000000
     2          0.000000       -583.699756          0.000000
     3          0.000000          0.000000       -587.701947

CSA tensor (J. Mason, Solid State Nucl. Magn. Reson. 2, 285 (1993))
  for chemical shielding  (including the isotropic core contribution)
  BDIR labels direction of applied magnetic field (i.e. B0)
  For BDIR==1, B0 along x-axis, etc.
  Induced field listed along cartesian directions for each BDIR
 ------------------------------------------------------------------------------------------
                 EXCLUDING G=0 CONTRIBUTION              INCLUDING G=0 CONTRIBUTION
 ------------------------------------------------------------------------------------------
  ion  BDIR            X           Y           Z                X           Y           Z
          (   iso_shield        span        skew ) (   iso_shield        span        skew )
 ------------------------------------------------------------------------------------------
    1     1      54.8777      0.6946      8.9104          63.7473      0.6946      8.9104
          2      -1.8981     56.3202      1.4797          -1.8981     65.2012      1.4797
          3       9.7284    -21.6813    150.1433           9.7284    -21.6813    159.1395
          (      87.1138     98.2402      0.9699 ) (      96.0293     98.3618      0.9697 )
    2     1      54.8777     -0.6946     -8.9104          63.7473     -0.6946     -8.9104
          2       1.8981     56.3202      1.4797           1.8981     65.2012      1.4797
          3      -9.7284    -21.6813    150.1433          -9.7284    -21.6813    159.1395
          (      87.1138     98.2402      0.9699 ) (      96.0293     98.3618      0.9697 )
    3     1      61.8626    -19.8645     15.4255          70.7321    -19.8645     15.4255
          2     -16.1879     85.7666    -24.0332         -16.1879     94.6476    -24.0332
          3      10.4840    -21.1404     69.8059          10.4840    -21.1404     78.8020
          (      72.4784     59.6890      0.9366 ) (      81.3939     59.7188      0.9342 )
    4     1      61.8626     19.8645    -15.4255          70.7321     19.8645    -15.4255
          2      16.1879     85.7666    -24.0332          16.1879     94.6476    -24.0332
          3     -10.4840    -21.1404     69.8059         -10.4840    -21.1404     78.8020
          (      72.4784     59.6890      0.9366 ) (      81.3939     59.7188      0.9342 )
    5     1      72.2240    -27.9464    -11.2980          81.0935    -27.9464    -11.2980
          2     -45.1825    153.1562     49.9965         -45.1825    162.0372     49.9965
          3     -12.4430     22.1128     72.3190         -12.4430     22.1128     81.3152
          (      99.2331    123.7468      0.9411 ) (     108.1486    123.7250      0.9407 )
    6     1      72.2240     27.9464     11.2980          81.0935     27.9464     11.2980
          2      45.1825    153.1562     49.9965          45.1825    162.0372     49.9965
          3      12.4430     22.1128     72.3190          12.4430     22.1128     81.3152
          (      99.2331    123.7468      0.9411 ) (     108.1486    123.7250      0.9407 )
    7     1     160.0410     13.1604      2.9399         168.9105     13.1604      2.9399
          2     -12.6277     53.3412      6.8442         -12.6277     62.2222      6.8442
          3      -0.0041      8.6585     61.2823          -0.0041      8.6585     70.2784
          (      91.5548    111.4641      0.6878 ) (     100.4704    111.4215      0.6867 )
    8     1     160.0410    -13.1604     -2.9399         168.9105    -13.1604     -2.9399
          2      12.6277     53.3412      6.8442          12.6277     62.2222      6.8442
          3       0.0041      8.6585     61.2823           0.0041      8.6585     70.2784
          (      91.5548    111.4641      0.6878 ) (     100.4704    111.4215      0.6867 )
    9     1      82.2569     32.4863    -16.6526          91.1264     32.4863    -16.6526
          2      55.9965    140.4942    -34.9273          55.9965    149.3751    -34.9273
          3      -7.5207    -19.9112     66.6033          -7.5207    -19.9112     75.5994
          (      96.4515    116.7308      0.9218 ) (     105.3670    116.6848      0.9218 )
   10     1      82.2569    -32.4863     16.6526          91.1264    -32.4863     16.6526
          2     -55.9965    140.4942    -34.9273         -55.9965    149.3751    -34.9273
          3       7.5207    -19.9112     66.6033           7.5207    -19.9112     75.5994
          (      96.4515    116.7308      0.9218 ) (     105.3670    116.6848      0.9218 )
   11     1     133.7373    -32.4887     16.3729         142.6069    -32.4887     16.3729
          2     -28.3506     53.3658     -7.1081         -28.3506     62.2468     -7.1081
          3      15.9075    -17.3070     49.3050          15.9075    -17.3070     58.3011
          (      78.8027    109.7895      0.7657 ) (      87.7183    109.7391      0.7652 )
   12     1     133.7373     32.4887    -16.3729         142.6069     32.4887    -16.3729
          2      28.3506     53.3658     -7.1081          28.3506     62.2468     -7.1081
          3     -15.9075    -17.3070     49.3050         -15.9075    -17.3070     58.3011
          (      78.8027    109.7895      0.7657 ) (      87.7183    109.7391      0.7652 )
   13     1      59.6164     -3.2180    -26.5791          68.4859     -3.2180    -26.5791
          2      -0.2620     50.9849    -17.2756          -0.2620     59.8659    -17.2756
          3     -42.5055      6.7998    170.9639         -42.5055      6.7998    179.9600
          (      93.8550    133.8228      0.9058 ) (     102.7706    133.9283      0.9059 )
   14     1      59.6164      3.2180     26.5791          68.4859      3.2180     26.5791
          2       0.2620     50.9849    -17.2756           0.2620     59.8659    -17.2756
          3      42.5055      6.7998    170.9639          42.5055      6.7998    179.9600
          (      93.8550    133.8228      0.9058 ) (     102.7706    133.9283      0.9059 )
   15     1      73.0427      1.1929     -1.5651          81.9123      1.1929     -1.5651
          2      15.6911     99.8004     23.2483          15.6911    108.6814     23.2483
          3      11.1155     35.5065     79.4223          11.1155     35.5065     88.4184
          (      84.0885     64.1443      0.6009 ) (      93.0040     64.1063      0.6032 )
   16     1      73.0427     -1.1929      1.5651          81.9123     -1.1929      1.5651
          2     -15.6911     99.8004     23.2483         -15.6911    108.6814     23.2483
          3     -11.1155     35.5065     79.4223         -11.1155     35.5065     88.4184
          (      84.0885     64.1443      0.6009 ) (      93.0040     64.1063      0.6032 )
   17     1      73.0427      1.1929      1.5651          81.9123      1.1929      1.5651
          2      15.6911     99.8004    -23.2483          15.6911    108.6814    -23.2483
          3     -11.1155    -35.5065     79.4223         -11.1155    -35.5065     88.4184
          (      84.0885     64.1443      0.6009 ) (      93.0040     64.1063      0.6032 )
   18     1      73.0427     -1.1929     -1.5651          81.9123     -1.1929     -1.5651
          2     -15.6911     99.8004    -23.2483         -15.6911    108.6814    -23.2483
          3      11.1155    -35.5065     79.4223          11.1155    -35.5065     88.4184
          (      84.0885     64.1443      0.6009 ) (      93.0040     64.1063      0.6032 )
   19     1      59.6164      3.2180    -26.5791          68.4859      3.2180    -26.5791
          2       0.2620     50.9849     17.2756           0.2620     59.8659     17.2756
          3     -42.5055     -6.7998    170.9639         -42.5055     -6.7998    179.9600
          (      93.8550    133.8228      0.9058 ) (     102.7706    133.9283      0.9059 )
   20     1      59.6164     -3.2180     26.5791          68.4859     -3.2180     26.5791
          2      -0.2620     50.9849     17.2756          -0.2620     59.8659     17.2756
          3      42.5055     -6.7998    170.9639          42.5055     -6.7998    179.9600
          (      93.8550    133.8228      0.9058 ) (     102.7706    133.9283      0.9059 )
   21     1     133.7373     32.4887     16.3729         142.6069     32.4887     16.3729
          2      28.3506     53.3658      7.1081          28.3506     62.2468      7.1081
          3      15.9075     17.3070     49.3050          15.9075     17.3070     58.3011
          (      78.8027    109.7895      0.7657 ) (      87.7183    109.7391      0.7652 )
   22     1     133.7373    -32.4887    -16.3729         142.6069    -32.4887    -16.3729
          2     -28.3506     53.3658      7.1081         -28.3506     62.2468      7.1081
          3     -15.9075     17.3070     49.3050         -15.9075     17.3070     58.3011
          (      78.8027    109.7895      0.7657 ) (      87.7183    109.7391      0.7652 )
   23     1      82.2569     32.4863     16.6526          91.1264     32.4863     16.6526
          2      55.9965    140.4942     34.9273          55.9965    149.3751     34.9273
          3       7.5207     19.9112     66.6033           7.5207     19.9112     75.5994
          (      96.4515    116.7308      0.9218 ) (     105.3670    116.6848      0.9218 )
   24     1      82.2569    -32.4863    -16.6526          91.1264    -32.4863    -16.6526
          2     -55.9965    140.4942     34.9273         -55.9965    149.3751     34.9273
          3      -7.5207     19.9112     66.6033          -7.5207     19.9112     75.5994
          (      96.4515    116.7308      0.9218 ) (     105.3670    116.6848      0.9218 )
   25     1     160.0410    -13.1604      2.9399         168.9105    -13.1604      2.9399
          2      12.6277     53.3412     -6.8442          12.6277     62.2222     -6.8442
          3      -0.0041     -8.6585     61.2823          -0.0041     -8.6585     70.2784
          (      91.5548    111.4641      0.6878 ) (     100.4704    111.4215      0.6867 )
   26     1     160.0410     13.1604     -2.9399         168.9105     13.1604     -2.9399
          2     -12.6277     53.3412     -6.8442         -12.6277     62.2222     -6.8442
          3       0.0041     -8.6585     61.2823           0.0041     -8.6585     70.2784
          (      91.5548    111.4641      0.6878 ) (     100.4704    111.4215      0.6867 )
   27     1      72.2240     27.9464    -11.2980          81.0935     27.9464    -11.2980
          2      45.1825    153.1562    -49.9965          45.1825    162.0372    -49.9965
          3     -12.4430    -22.1128     72.3190         -12.4430    -22.1128     81.3152
          (      99.2331    123.7468      0.9411 ) (     108.1486    123.7250      0.9407 )
   28     1      72.2240    -27.9464     11.2980          81.0935    -27.9464     11.2980
          2     -45.1825    153.1562    -49.9965         -45.1825    162.0372    -49.9965
          3      12.4430    -22.1128     72.3190          12.4430    -22.1128     81.3152
          (      99.2331    123.7468      0.9411 ) (     108.1486    123.7250      0.9407 )
   29     1      61.8626    -19.8645    -15.4255          70.7321    -19.8645    -15.4255
          2     -16.1879     85.7666     24.0332         -16.1879     94.6476     24.0332
          3     -10.4840     21.1404     69.8059         -10.4840     21.1404     78.8020
          (      72.4784     59.6890      0.9366 ) (      81.3939     59.7188      0.9342 )
   30     1      61.8626     19.8645     15.4255          70.7321     19.8645     15.4255
          2      16.1879     85.7666     24.0332          16.1879     94.6476     24.0332
          3      10.4840     21.1404     69.8059          10.4840     21.1404     78.8020
          (      72.4784     59.6890      0.9366 ) (      81.3939     59.7188      0.9342 )
   31     1      54.8777      0.6946     -8.9104          63.7473      0.6946     -8.9104
          2      -1.8981     56.3202     -1.4797          -1.8981     65.2012     -1.4797
          3      -9.7284     21.6813    150.1433          -9.7284     21.6813    159.1395
          (      87.1138     98.2402      0.9699 ) (      96.0293     98.3618      0.9697 )
   32     1      54.8777     -0.6946      8.9104          63.7473     -0.6946      8.9104
          2       1.8981     56.3202     -1.4797           1.8981     65.2012     -1.4797
          3       9.7284     21.6813    150.1433           9.7284     21.6813    159.1395
          (      87.1138     98.2402      0.9699 ) (      96.0293     98.3618      0.9697 )
   33     1      54.8777     -0.6946      8.9104          63.7473     -0.6946      8.9104
          2       1.8981     56.3202     -1.4797           1.8981     65.2012     -1.4797
          3       9.7284     21.6813    150.1433           9.7284     21.6813    159.1395
          (      87.1138     98.2402      0.9699 ) (      96.0293     98.3618      0.9697 )
   34     1      54.8777      0.6946     -8.9104          63.7473      0.6946     -8.9104
          2      -1.8981     56.3202     -1.4797          -1.8981     65.2012     -1.4797
          3      -9.7284     21.6813    150.1433          -9.7284     21.6813    159.1395
          (      87.1138     98.2402      0.9699 ) (      96.0293     98.3618      0.9697 )
   35     1      61.8626    -19.8645    -15.4255          70.7321    -19.8645    -15.4255
          2     -16.1879     85.7666     24.0332         -16.1879     94.6476     24.0332
          3     -10.4840     21.1404     69.8059         -10.4840     21.1404     78.8020
          (      72.4784     59.6890      0.9366 ) (      81.3939     59.7188      0.9342 )
   36     1      61.8626     19.8645     15.4255          70.7321     19.8645     15.4255
          2      16.1879     85.7666     24.0332          16.1879     94.6476     24.0332
          3      10.4840     21.1404     69.8059          10.4840     21.1404     78.8020
          (      72.4784     59.6890      0.9366 ) (      81.3939     59.7188      0.9342 )
   37     1      72.2240     27.9464    -11.2980          81.0935     27.9464    -11.2980
          2      45.1825    153.1562    -49.9965          45.1825    162.0372    -49.9965
          3     -12.4430    -22.1128     72.3190         -12.4430    -22.1128     81.3152
          (      99.2331    123.7468      0.9411 ) (     108.1486    123.7250      0.9407 )
   38     1      72.2240    -27.9464     11.2980          81.0935    -27.9464     11.2980
          2     -45.1825    153.1562    -49.9965         -45.1825    162.0372    -49.9965
          3      12.4430    -22.1128     72.3190          12.4430    -22.1128     81.3152
          (      99.2331    123.7468      0.9411 ) (     108.1486    123.7250      0.9407 )
   39     1     160.0410     13.1604     -2.9399         168.9105     13.1604     -2.9399
          2     -12.6277     53.3412     -6.8442         -12.6277     62.2222     -6.8442
          3       0.0041     -8.6585     61.2823           0.0041     -8.6585     70.2784
          (      91.5548    111.4641      0.6878 ) (     100.4704    111.4215      0.6867 )
   40     1     160.0410    -13.1604      2.9399         168.9105    -13.1604      2.9399
          2      12.6277     53.3412     -6.8442          12.6277     62.2222     -6.8442
          3      -0.0041     -8.6585     61.2823          -0.0041     -8.6585     70.2784
          (      91.5548    111.4641      0.6878 ) (     100.4704    111.4215      0.6867 )
   41     1      82.2569    -32.4863    -16.6526          91.1264    -32.4863    -16.6526
          2     -55.9965    140.4942     34.9273         -55.9965    149.3751     34.9273
          3      -7.5207     19.9112     66.6033          -7.5207     19.9112     75.5994
          (      96.4515    116.7308      0.9218 ) (     105.3670    116.6848      0.9218 )
   42     1      82.2569     32.4863     16.6526          91.1264     32.4863     16.6526
          2      55.9965    140.4942     34.9273          55.9965    149.3751     34.9273
          3       7.5207     19.9112     66.6033           7.5207     19.9112     75.5994
          (      96.4515    116.7308      0.9218 ) (     105.3670    116.6848      0.9218 )
   43     1     133.7373    -32.4887    -16.3729         142.6069    -32.4887    -16.3729
          2     -28.3506     53.3658      7.1081         -28.3506     62.2468      7.1081
          3     -15.9075     17.3070     49.3050         -15.9075     17.3070     58.3011
          (      78.8027    109.7895      0.7657 ) (      87.7183    109.7391      0.7652 )
   44     1     133.7373     32.4887     16.3729         142.6069     32.4887     16.3729
          2      28.3506     53.3658      7.1081          28.3506     62.2468      7.1081
          3      15.9075     17.3070     49.3050          15.9075     17.3070     58.3011
          (      78.8027    109.7895      0.7657 ) (      87.7183    109.7391      0.7652 )
   45     1      59.6164     -3.2180     26.5791          68.4859     -3.2180     26.5791
          2      -0.2620     50.9849     17.2756          -0.2620     59.8659     17.2756
          3      42.5055     -6.7998    170.9639          42.5055     -6.7998    179.9600
          (      93.8550    133.8228      0.9058 ) (     102.7706    133.9283      0.9059 )
   46     1      59.6164      3.2180    -26.5791          68.4859      3.2180    -26.5791
          2       0.2620     50.9849     17.2756           0.2620     59.8659     17.2756
          3     -42.5055     -6.7998    170.9639         -42.5055     -6.7998    179.9600
          (      93.8550    133.8228      0.9058 ) (     102.7706    133.9283      0.9059 )
   47     1      73.0427     -1.1929     -1.5651          81.9123     -1.1929     -1.5651
          2     -15.6911     99.8004    -23.2483         -15.6911    108.6814    -23.2483
          3      11.1155    -35.5065     79.4223          11.1155    -35.5065     88.4184
          (      84.0885     64.1443      0.6009 ) (      93.0040     64.1063      0.6032 )
   48     1      73.0427      1.1929      1.5651          81.9123      1.1929      1.5651
          2      15.6911     99.8004    -23.2483          15.6911    108.6814    -23.2483
          3     -11.1155    -35.5065     79.4223         -11.1155    -35.5065     88.4184
          (      84.0885     64.1443      0.6009 ) (      93.0040     64.1063      0.6032 )
   49     1      73.0427     -1.1929      1.5651          81.9123     -1.1929      1.5651
          2     -15.6911     99.8004     23.2483         -15.6911    108.6814     23.2483
          3     -11.1155     35.5065     79.4223         -11.1155     35.5065     88.4184
          (      84.0885     64.1443      0.6009 ) (      93.0040     64.1063      0.6032 )
   50     1      73.0427      1.1929     -1.5651          81.9123      1.1929     -1.5651
          2      15.6911     99.8004     23.2483          15.6911    108.6814     23.2483
          3      11.1155     35.5065     79.4223          11.1155     35.5065     88.4184
          (      84.0885     64.1443      0.6009 ) (      93.0040     64.1063      0.6032 )
   51     1      59.6164      3.2180     26.5791          68.4859      3.2180     26.5791
          2       0.2620     50.9849    -17.2756           0.2620     59.8659    -17.2756
          3      42.5055      6.7998    170.9639          42.5055      6.7998    179.9600
          (      93.8550    133.8228      0.9058 ) (     102.7706    133.9283      0.9059 )
   52     1      59.6164     -3.2180    -26.5791          68.4859     -3.2180    -26.5791
          2      -0.2620     50.9849    -17.2756          -0.2620     59.8659    -17.2756
          3     -42.5055      6.7998    170.9639         -42.5055      6.7998    179.9600
          (      93.8550    133.8228      0.9058 ) (     102.7706    133.9283      0.9059 )
   53     1     133.7373     32.4887    -16.3729         142.6069     32.4887    -16.3729
          2      28.3506     53.3658     -7.1081          28.3506     62.2468     -7.1081
          3     -15.9075    -17.3070     49.3050         -15.9075    -17.3070     58.3011
          (      78.8027    109.7895      0.7657 ) (      87.7183    109.7391      0.7652 )
   54     1     133.7373    -32.4887     16.3729         142.6069    -32.4887     16.3729
          2     -28.3506     53.3658     -7.1081         -28.3506     62.2468     -7.1081
          3      15.9075    -17.3070     49.3050          15.9075    -17.3070     58.3011
          (      78.8027    109.7895      0.7657 ) (      87.7183    109.7391      0.7652 )
   55     1      82.2569    -32.4863     16.6526          91.1264    -32.4863     16.6526
          2     -55.9965    140.4942    -34.9273         -55.9965    149.3751    -34.9273
          3       7.5207    -19.9112     66.6033           7.5207    -19.9112     75.5994
          (      96.4515    116.7308      0.9218 ) (     105.3670    116.6848      0.9218 )
   56     1      82.2569     32.4863    -16.6526          91.1264     32.4863    -16.6526
          2      55.9965    140.4942    -34.9273          55.9965    149.3751    -34.9273
          3      -7.5207    -19.9112     66.6033          -7.5207    -19.9112     75.5994
          (      96.4515    116.7308      0.9218 ) (     105.3670    116.6848      0.9218 )
   57     1     160.0410    -13.1604     -2.9399         168.9105    -13.1604     -2.9399
          2      12.6277     53.3412      6.8442          12.6277     62.2222      6.8442
          3       0.0041      8.6585     61.2823           0.0041      8.6585     70.2784
          (      91.5548    111.4641      0.6878 ) (     100.4704    111.4215      0.6867 )
   58     1     160.0410     13.1604      2.9399         168.9105     13.1604      2.9399
          2     -12.6277     53.3412      6.8442         -12.6277     62.2222      6.8442
          3      -0.0041      8.6585     61.2823          -0.0041      8.6585     70.2784
          (      91.5548    111.4641      0.6878 ) (     100.4704    111.4215      0.6867 )
   59     1      72.2240    -27.9464    -11.2980          81.0935    -27.9464    -11.2980
          2     -45.1825    153.1562     49.9965         -45.1825    162.0372     49.9965
          3     -12.4430     22.1128     72.3190         -12.4430     22.1128     81.3152
          (      99.2331    123.7468      0.9411 ) (     108.1486    123.7250      0.9407 )
   60     1      72.2240     27.9464     11.2980          81.0935     27.9464     11.2980
          2      45.1825    153.1562     49.9965          45.1825    162.0372     49.9965
          3      12.4430     22.1128     72.3190          12.4430     22.1128     81.3152
          (      99.2331    123.7468      0.9411 ) (     108.1486    123.7250      0.9407 )
   61     1      61.8626    -19.8645     15.4255          70.7321    -19.8645     15.4255
          2     -16.1879     85.7666    -24.0332         -16.1879     94.6476    -24.0332
          3      10.4840    -21.1404     69.8059          10.4840    -21.1404     78.8020
          (      72.4784     59.6890      0.9366 ) (      81.3939     59.7188      0.9342 )
   62     1      61.8626     19.8645    -15.4255          70.7321     19.8645    -15.4255
          2      16.1879     85.7666    -24.0332          16.1879     94.6476    -24.0332
          3     -10.4840    -21.1404     69.8059         -10.4840    -21.1404     78.8020
          (      72.4784     59.6890      0.9366 ) (      81.3939     59.7188      0.9342 )
   63     1      54.8777     -0.6946     -8.9104          63.7473     -0.6946     -8.9104
          2       1.8981     56.3202      1.4797           1.8981     65.2012      1.4797
          3      -9.7284    -21.6813    150.1433          -9.7284    -21.6813    159.1395
          (      87.1138     98.2402      0.9699 ) (      96.0293     98.3618      0.9697 )
   64     1      54.8777      0.6946      8.9104          63.7473      0.6946      8.9104
          2      -1.8981     56.3202      1.4797          -1.8981     65.2012      1.4797
          3       9.7284    -21.6813    150.1433           9.7284    -21.6813    159.1395
          (      87.1138     98.2402      0.9699 ) (      96.0293     98.3618      0.9697 )
   65     1     123.3832    -56.0849     26.8985         132.2528    -56.0849     26.8985
          2     -47.4386    228.3859    -92.7234         -47.4386    237.2668    -92.7234
          3      44.9387    -95.0987    153.2788          44.9387    -95.0987    162.2749
          (     168.3493    223.2602      0.8851 ) (     177.2648    223.2114      0.8859 )
   66     1     123.3832     56.0849    -26.8985         132.2528     56.0849    -26.8985
          2      47.4386    228.3859    -92.7234          47.4386    237.2668    -92.7234
          3     -44.9387    -95.0987    153.2788         -44.9387    -95.0987    162.2749
          (     168.3493    223.2602      0.8851 ) (     177.2648    223.2114      0.8859 )
   67     1     123.3832     56.0849     26.8985         132.2528     56.0849     26.8985
          2      47.4386    228.3859     92.7234          47.4386    237.2668     92.7234
          3      44.9387     95.0987    153.2788          44.9387     95.0987    162.2749
          (     168.3493    223.2602      0.8851 ) (     177.2648    223.2114      0.8859 )
   68     1     123.3832    -56.0849    -26.8985         132.2528    -56.0849    -26.8985
          2     -47.4386    228.3859     92.7234         -47.4386    237.2668     92.7234
          3     -44.9387     95.0987    153.2788         -44.9387     95.0987    162.2749
          (     168.3493    223.2602      0.8851 ) (     177.2648    223.2114      0.8859 )
   69     1     123.3832    -56.0849    -26.8985         132.2528    -56.0849    -26.8985
          2     -47.4386    228.3859     92.7234         -47.4386    237.2668     92.7234
          3     -44.9387     95.0987    153.2788         -44.9387     95.0987    162.2749
          (     168.3493    223.2602      0.8851 ) (     177.2648    223.2114      0.8859 )
   70     1     123.3832     56.0849     26.8985         132.2528     56.0849     26.8985
          2      47.4386    228.3859     92.7234          47.4386    237.2668     92.7234
          3      44.9387     95.0987    153.2788          44.9387     95.0987    162.2749
          (     168.3493    223.2602      0.8851 ) (     177.2648    223.2114      0.8859 )
   71     1     123.3832     56.0849    -26.8985         132.2528     56.0849    -26.8985
          2      47.4386    228.3859    -92.7234          47.4386    237.2668    -92.7234
          3     -44.9387    -95.0987    153.2788         -44.9387    -95.0987    162.2749
          (     168.3493    223.2602      0.8851 ) (     177.2648    223.2114      0.8859 )
   72     1     123.3832    -56.0849     26.8985         132.2528    -56.0849     26.8985
          2     -47.4386    228.3859    -92.7234         -47.4386    237.2668    -92.7234
          3      44.9387    -95.0987    153.2788          44.9387    -95.0987    162.2749
          (     168.3493    223.2602      0.8851 ) (     177.2648    223.2114      0.8859 )
   73     1     120.4564     50.8091     22.5136         129.3259     50.8091     22.5136
          2      80.2735    242.4963     83.3109          80.2735    251.3773     83.3109
          3      32.9039     98.5528    146.6857          32.9039     98.5528    155.6818
          (     169.8795    238.0169      0.8355 ) (     178.7950    238.0093      0.8354 )
   74     1     120.4564    -50.8091    -22.5136         129.3259    -50.8091    -22.5136
          2     -80.2735    242.4963     83.3109         -80.2735    251.3773     83.3109
          3     -32.9039     98.5528    146.6857         -32.9039     98.5528    155.6818
          (     169.8795    238.0169      0.8355 ) (     178.7950    238.0093      0.8354 )
   75     1     120.4564     50.8091    -22.5136         129.3259     50.8091    -22.5136
          2      80.2735    242.4963    -83.3109          80.2735    251.3773    -83.3109
          3     -32.9039    -98.5528    146.6857         -32.9039    -98.5528    155.6818
          (     169.8795    238.0169      0.8355 ) (     178.7950    238.0093      0.8354 )
   76     1     120.4564    -50.8091     22.5136         129.3259    -50.8091     22.5136
          2     -80.2735    242.4963    -83.3109         -80.2735    251.3773    -83.3109
          3      32.9039    -98.5528    146.6857          32.9039    -98.5528    155.6818
          (     169.8795    238.0169      0.8355 ) (     178.7950    238.0093      0.8354 )
   77     1     120.4564    -50.8091     22.5136         129.3259    -50.8091     22.5136
          2     -80.2735    242.4963    -83.3109         -80.2735    251.3773    -83.3109
          3      32.9039    -98.5528    146.6857          32.9039    -98.5528    155.6818
          (     169.8795    238.0169      0.8355 ) (     178.7950    238.0093      0.8354 )
   78     1     120.4564     50.8091    -22.5136         129.3259     50.8091    -22.5136
          2      80.2735    242.4963    -83.3109          80.2735    251.3773    -83.3109
          3     -32.9039    -98.5528    146.6857         -32.9039    -98.5528    155.6818
          (     169.8795    238.0169      0.8355 ) (     178.7950    238.0093      0.8354 )
   79     1     120.4564    -50.8091    -22.5136         129.3259    -50.8091    -22.5136
          2     -80.2735    242.4963     83.3109         -80.2735    251.3773     83.3109
          3     -32.9039     98.5528    146.6857         -32.9039     98.5528    155.6818
          (     169.8795    238.0169      0.8355 ) (     178.7950    238.0093      0.8354 )
   80     1     120.4564     50.8091     22.5136         129.3259     50.8091     22.5136
          2      80.2735    242.4963     83.3109          80.2735    251.3773     83.3109
          3      32.9039     98.5528    146.6857          32.9039     98.5528    155.6818
          (     169.8795    238.0169      0.8355 ) (     178.7950    238.0093      0.8354 )
   81     1    3546.4181    -65.6310      9.3953        3555.2876    -65.6310      9.3953
          2      44.0056   3501.3714     66.0366          44.0056   3510.2524     66.0366
          3      -5.9864    -70.9624   3532.2807          -5.9864    -70.9624   3541.2768
          (    3526.6901     50.3813     -0.3229 ) (    3535.6056     50.3728     -0.3276 )
   82     1    3546.4181     65.6310     -9.3953        3555.2876     65.6310     -9.3953
          2     -44.0056   3501.3714     66.0366         -44.0056   3510.2524     66.0366
          3       5.9864    -70.9624   3532.2807           5.9864    -70.9624   3541.2768
          (    3526.6901     50.3813     -0.3229 ) (    3535.6056     50.3728     -0.3276 )
   83     1    3546.4181    -65.6310     -9.3953        3555.2876    -65.6310     -9.3953
          2      44.0056   3501.3714    -66.0366          44.0056   3510.2524    -66.0366
          3       5.9864     70.9624   3532.2807           5.9864     70.9624   3541.2768
          (    3526.6901     50.3813     -0.3229 ) (    3535.6056     50.3728     -0.3276 )
   84     1    3546.4181     65.6310      9.3953        3555.2876     65.6310      9.3953
          2     -44.0056   3501.3714    -66.0366         -44.0056   3510.2524    -66.0366
          3      -5.9864     70.9624   3532.2807          -5.9864     70.9624   3541.2768
          (    3526.6901     50.3813     -0.3229 ) (    3535.6056     50.3728     -0.3276 )
   85     1    3546.4181     65.6310      9.3953        3555.2876     65.6310      9.3953
          2     -44.0056   3501.3714    -66.0366         -44.0056   3510.2524    -66.0366
          3      -5.9864     70.9624   3532.2807          -5.9864     70.9624   3541.2768
          (    3526.6901     50.3813     -0.3229 ) (    3535.6056     50.3728     -0.3276 )
   86     1    3546.4181    -65.6310     -9.3953        3555.2876    -65.6310     -9.3953
          2      44.0056   3501.3714    -66.0366          44.0056   3510.2524    -66.0366
          3       5.9864     70.9624   3532.2807           5.9864     70.9624   3541.2768
          (    3526.6901     50.3813     -0.3229 ) (    3535.6056     50.3728     -0.3276 )
   87     1    3546.4181     65.6310     -9.3953        3555.2876     65.6310     -9.3953
          2     -44.0056   3501.3714     66.0366         -44.0056   3510.2524     66.0366
          3       5.9864    -70.9624   3532.2807           5.9864    -70.9624   3541.2768
          (    3526.6901     50.3813     -0.3229 ) (    3535.6056     50.3728     -0.3276 )
   88     1    3546.4181    -65.6310      9.3953        3555.2876    -65.6310      9.3953
          2      44.0056   3501.3714     66.0366          44.0056   3510.2524     66.0366
          3      -5.9864    -70.9624   3532.2807          -5.9864    -70.9624   3541.2768
          (    3526.6901     50.3813     -0.3229 ) (    3535.6056     50.3728     -0.3276 )
```

The susceptibility's mean is -582.3. For a cell of 1103.2 Å³ that is -0.876×10⁻⁶ by volume, so the sample's own field adds −(8π/3) × (-0.876) = 7.34 ppm. Atom 1's tensor without that term has the diagonal 54.88, 56.32, 150.14, whose mean is 87.11. With the term, and averaged over like atoms, O1 has 94.46 ppm. Like atoms differ by at most 0.00 ppm before they are averaged.

| Site | σ₁₁ | σ₂₂ | σ₃₃ | Isotropic |
| --- | --- | --- | --- | --- |
| O1 | 61.1 | 62.7 | 159.5 | 94.5 |
| O2 | 59.2 | 61.2 | 119.0 | 79.8 |
| O3 | 64.1 | 67.8 | 187.9 | 106.6 |
| O4 | 56.0 | 73.4 | 167.3 | 98.9 |
| O5 | 63.4 | 67.9 | 180.1 | 103.8 |
| O6 | 45.3 | 58.2 | 155.0 | 86.1 |
| O7 | 54.5 | 60.8 | 188.4 | 101.2 |
| O8 | 65.8 | 78.5 | 130.0 | 91.4 |
| S1 | 97.0 | 109.7 | 320.3 | 175.7 |
| S2 | 91.4 | 110.9 | 329.4 | 177.2 |
| Sn1 | 3506.1 | 3539.5 | 3556.4 | 3534.0 |

The coarser mesh makes the crystal repeat after at least 13 Å, with 4 k-points. On it r²SCAN-L's least direct gap is 3.88 eV. VASP's susceptibility, in 10⁻⁶ cm³ per mole of cells, and its tensors, in ppm, are:

```
Approximate magnetic susceptibility, vGv (10^-6 cm^3/mole)
     1       -568.399787          0.000000          0.000000
     2          0.000000       -569.390363          0.000000
     3         -0.000000          0.000000       -578.058243

CSA tensor (J. Mason, Solid State Nucl. Magn. Reson. 2, 285 (1993))
  for chemical shielding  (including the isotropic core contribution)
  BDIR labels direction of applied magnetic field (i.e. B0)
  For BDIR==1, B0 along x-axis, etc.
  Induced field listed along cartesian directions for each BDIR
 ------------------------------------------------------------------------------------------
                 EXCLUDING G=0 CONTRIBUTION              INCLUDING G=0 CONTRIBUTION
 ------------------------------------------------------------------------------------------
  ion  BDIR            X           Y           Z                X           Y           Z
          (   iso_shield        span        skew ) (   iso_shield        span        skew )
 ------------------------------------------------------------------------------------------
    1     1      56.3831      1.5429      9.2573          65.1746      1.5429      9.2573
          2      -2.1785     55.9061      1.3767          -2.1785     64.6236      1.3767
          3      10.6544    -21.2022    150.7623          10.6544    -21.2022    159.5980
          (      87.6838     98.4342      0.9698 ) (      96.4654     98.5242      0.9694 )
    2     1      56.3831     -1.5429     -9.2573          65.1746     -1.5429     -9.2573
          2       2.1785     55.9061      1.3767           2.1785     64.6236      1.3767
          3     -10.6544    -21.2022    150.7623         -10.6544    -21.2022    159.5980
          (      87.6838     98.4342      0.9698 ) (      96.4654     98.5242      0.9694 )
    3     1      62.0299    -20.0297     15.3462          70.8214    -20.0297     15.3462
          2     -16.3340     85.7445    -24.2459         -16.3340     94.4620    -24.2459
          3      10.8286    -21.1042     70.3701          10.8286    -21.1042     79.2058
          (      72.7148     60.0427      0.9293 ) (      81.4964     60.0197      0.9290 )
    4     1      62.0299     20.0297    -15.3462          70.8214     20.0297    -15.3462
          2      16.3340     85.7445    -24.2459          16.3340     94.4620    -24.2459
          3     -10.8286    -21.1042     70.3701         -10.8286    -21.1042     79.2058
          (      72.7148     60.0427      0.9293 ) (      81.4964     60.0197      0.9290 )
    5     1      73.5847    -27.6677    -10.6504          82.3762    -27.6677    -10.6504
          2     -45.1138    153.3376     50.0244         -45.1138    162.0551     50.0244
          3     -12.3224     22.2814     73.6227         -12.3224     22.2814     82.4583
          (     100.1817    123.2210      0.9267 ) (     108.9632    123.1687      0.9263 )
    6     1      73.5847     27.6677     10.6504          82.3762     27.6677     10.6504
          2      45.1138    153.3376     50.0244          45.1138    162.0551     50.0244
          3      12.3224     22.2814     73.6227          12.3224     22.2814     82.4583
          (     100.1817    123.2210      0.9267 ) (     108.9632    123.1687      0.9263 )
    7     1     161.3830     12.6366      3.5355         170.1745     12.6366      3.5355
          2     -12.4329     52.9152      7.1059         -12.4329     61.6328      7.1059
          3       0.4360      7.9023     62.3551           0.4360      7.9023     71.1908
          (      92.2178    112.6600      0.6857 ) (     100.9993    112.7064      0.6847 )
    8     1     161.3830    -12.6366     -3.5355         170.1745    -12.6366     -3.5355
          2      12.4329     52.9152      7.1059          12.4329     61.6328      7.1059
          3      -0.4360      7.9023     62.3551          -0.4360      7.9023     71.1908
          (      92.2178    112.6600      0.6857 ) (     100.9993    112.7064      0.6847 )
    9     1      83.1998     32.3062    -16.7233          91.9913     32.3062    -16.7233
          2      56.4762    140.5876    -34.8239          56.4762    149.3052    -34.8239
          3      -8.0908    -20.1562     66.7820          -8.0908    -20.1562     75.6176
          (      96.8565    116.7850      0.9249 ) (     105.6380    116.7290      0.9247 )
   10     1      83.1998    -32.3062     16.7233          91.9913    -32.3062     16.7233
          2     -56.4762    140.5876    -34.8239         -56.4762    149.3052    -34.8239
          3       8.0908    -20.1562     66.7820           8.0908    -20.1562     75.6176
          (      96.8565    116.7850      0.9249 ) (     105.6380    116.7290      0.9247 )
   11     1     135.1082    -32.4465     16.3634         143.8997    -32.4465     16.3634
          2     -28.2077     53.1804     -7.0100         -28.2077     61.8980     -7.0100
          3      15.5069    -17.4494     50.2371          15.5069    -17.4494     59.0727
          (      79.5086    110.6278      0.7569 ) (      88.2901    110.6518      0.7563 )
   12     1     135.1082     32.4465    -16.3634         143.8997     32.4465    -16.3634
          2      28.2077     53.1804     -7.0100          28.2077     61.8980     -7.0100
          3     -15.5069    -17.4494     50.2371         -15.5069    -17.4494     59.0727
          (      79.5086    110.6278      0.7569 ) (      88.2901    110.6518      0.7563 )
   13     1      60.5098     -2.9379    -26.8605          69.3013     -2.9379    -26.8605
          2      -0.3427     50.8790    -17.3912          -0.3427     59.5966    -17.3912
          3     -42.5196      6.8299    171.6466         -42.5196      6.8299    180.4822
          (      94.3451    134.1366      0.9096 ) (     103.1267    134.2114      0.9097 )
   14     1      60.5098      2.9379     26.8605          69.3013      2.9379     26.8605
          2       0.3427     50.8790    -17.3912           0.3427     59.5966    -17.3912
          3      42.5196      6.8299    171.6466          42.5196      6.8299    180.4822
          (      94.3451    134.1366      0.9096 ) (     103.1267    134.2114      0.9097 )
   15     1      73.1557      1.0052     -1.5950          81.9472      1.0052     -1.5950
          2      15.7711     99.8218     23.2934          15.7711    108.5393     23.2934
          3      11.0421     35.4821     80.3006          11.0421     35.4821     89.1362
          (      84.4260     63.8656      0.6116 ) (      93.2076     63.8308      0.6114 )
   16     1      73.1557     -1.0052      1.5950          81.9472     -1.0052      1.5950
          2     -15.7711     99.8218     23.2934         -15.7711    108.5393     23.2934
          3     -11.0421     35.4821     80.3006         -11.0421     35.4821     89.1362
          (      84.4260     63.8656      0.6116 ) (      93.2076     63.8308      0.6114 )
   17     1      73.1557      1.0052      1.5950          81.9472      1.0052      1.5950
          2      15.7711     99.8218    -23.2934          15.7711    108.5393    -23.2934
          3     -11.0421    -35.4821     80.3006         -11.0421    -35.4821     89.1362
          (      84.4260     63.8656      0.6116 ) (      93.2076     63.8308      0.6114 )
   18     1      73.1557     -1.0052     -1.5950          81.9472     -1.0052     -1.5950
          2     -15.7711     99.8218    -23.2934         -15.7711    108.5393    -23.2934
          3      11.0421    -35.4821     80.3006          11.0421    -35.4821     89.1362
          (      84.4260     63.8656      0.6116 ) (      93.2076     63.8308      0.6114 )
   19     1      60.5098      2.9379    -26.8605          69.3013      2.9379    -26.8605
          2       0.3427     50.8790     17.3912           0.3427     59.5966     17.3912
          3     -42.5196     -6.8299    171.6466         -42.5196     -6.8299    180.4822
          (      94.3451    134.1366      0.9096 ) (     103.1267    134.2114      0.9097 )
   20     1      60.5098     -2.9379     26.8605          69.3013     -2.9379     26.8605
          2      -0.3427     50.8790     17.3912          -0.3427     59.5966     17.3912
          3      42.5196     -6.8299    171.6466          42.5196     -6.8299    180.4822
          (      94.3451    134.1366      0.9096 ) (     103.1267    134.2114      0.9097 )
   21     1     135.1082     32.4465     16.3634         143.8997     32.4465     16.3634
          2      28.2077     53.1804      7.0100          28.2077     61.8980      7.0100
          3      15.5069     17.4494     50.2371          15.5069     17.4494     59.0727
          (      79.5086    110.6278      0.7569 ) (      88.2901    110.6518      0.7563 )
   22     1     135.1082    -32.4465    -16.3634         143.8997    -32.4465    -16.3634
          2     -28.2077     53.1804      7.0100         -28.2077     61.8980      7.0100
          3     -15.5069     17.4494     50.2371         -15.5069     17.4494     59.0727
          (      79.5086    110.6278      0.7569 ) (      88.2901    110.6518      0.7563 )
   23     1      83.1998     32.3062     16.7233          91.9913     32.3062     16.7233
          2      56.4762    140.5876     34.8239          56.4762    149.3052     34.8239
          3       8.0908     20.1562     66.7820           8.0908     20.1562     75.6176
          (      96.8565    116.7850      0.9249 ) (     105.6380    116.7290      0.9247 )
   24     1      83.1998    -32.3062    -16.7233          91.9913    -32.3062    -16.7233
          2     -56.4762    140.5876     34.8239         -56.4762    149.3052     34.8239
          3      -8.0908     20.1562     66.7820          -8.0908     20.1562     75.6176
          (      96.8565    116.7850      0.9249 ) (     105.6380    116.7290      0.9247 )
   25     1     161.3830    -12.6366      3.5355         170.1745    -12.6366      3.5355
          2      12.4329     52.9152     -7.1059          12.4329     61.6328     -7.1059
          3       0.4360     -7.9023     62.3551           0.4360     -7.9023     71.1908
          (      92.2178    112.6600      0.6857 ) (     100.9993    112.7064      0.6847 )
   26     1     161.3830     12.6366     -3.5355         170.1745     12.6366     -3.5355
          2     -12.4329     52.9152     -7.1059         -12.4329     61.6328     -7.1059
          3      -0.4360     -7.9023     62.3551          -0.4360     -7.9023     71.1908
          (      92.2178    112.6600      0.6857 ) (     100.9993    112.7064      0.6847 )
   27     1      73.5847     27.6677    -10.6504          82.3762     27.6677    -10.6504
          2      45.1138    153.3376    -50.0244          45.1138    162.0551    -50.0244
          3     -12.3224    -22.2814     73.6227         -12.3224    -22.2814     82.4583
          (     100.1817    123.2210      0.9267 ) (     108.9632    123.1687      0.9263 )
   28     1      73.5847    -27.6677     10.6504          82.3762    -27.6677     10.6504
          2     -45.1138    153.3376    -50.0244         -45.1138    162.0551    -50.0244
          3      12.3224    -22.2814     73.6227          12.3224    -22.2814     82.4583
          (     100.1817    123.2210      0.9267 ) (     108.9632    123.1687      0.9263 )
   29     1      62.0299    -20.0297    -15.3462          70.8214    -20.0297    -15.3462
          2     -16.3340     85.7445     24.2459         -16.3340     94.4620     24.2459
          3     -10.8286     21.1042     70.3701         -10.8286     21.1042     79.2058
          (      72.7148     60.0427      0.9293 ) (      81.4964     60.0197      0.9290 )
   30     1      62.0299     20.0297     15.3462          70.8214     20.0297     15.3462
          2      16.3340     85.7445     24.2459          16.3340     94.4620     24.2459
          3      10.8286     21.1042     70.3701          10.8286     21.1042     79.2058
          (      72.7148     60.0427      0.9293 ) (      81.4964     60.0197      0.9290 )
   31     1      56.3831      1.5429     -9.2573          65.1746      1.5429     -9.2573
          2      -2.1785     55.9061     -1.3767          -2.1785     64.6236     -1.3767
          3     -10.6544     21.2022    150.7623         -10.6544     21.2022    159.5980
          (      87.6838     98.4342      0.9698 ) (      96.4654     98.5242      0.9694 )
   32     1      56.3831     -1.5429      9.2573          65.1746     -1.5429      9.2573
          2       2.1785     55.9061     -1.3767           2.1785     64.6236     -1.3767
          3      10.6544     21.2022    150.7623          10.6544     21.2022    159.5980
          (      87.6838     98.4342      0.9698 ) (      96.4654     98.5242      0.9694 )
   33     1      56.3831     -1.5429      9.2573          65.1746     -1.5429      9.2573
          2       2.1785     55.9061     -1.3767           2.1785     64.6236     -1.3767
          3      10.6544     21.2022    150.7623          10.6544     21.2022    159.5980
          (      87.6838     98.4342      0.9698 ) (      96.4654     98.5242      0.9694 )
   34     1      56.3831      1.5429     -9.2573          65.1746      1.5429     -9.2573
          2      -2.1785     55.9061     -1.3767          -2.1785     64.6236     -1.3767
          3     -10.6544     21.2022    150.7623         -10.6544     21.2022    159.5980
          (      87.6838     98.4342      0.9698 ) (      96.4654     98.5242      0.9694 )
   35     1      62.0299    -20.0297    -15.3462          70.8214    -20.0297    -15.3462
          2     -16.3340     85.7445     24.2459         -16.3340     94.4620     24.2459
          3     -10.8286     21.1042     70.3701         -10.8286     21.1042     79.2058
          (      72.7148     60.0427      0.9293 ) (      81.4964     60.0197      0.9290 )
   36     1      62.0299     20.0297     15.3462          70.8214     20.0297     15.3462
          2      16.3340     85.7445     24.2459          16.3340     94.4620     24.2459
          3      10.8286     21.1042     70.3701          10.8286     21.1042     79.2058
          (      72.7148     60.0427      0.9293 ) (      81.4964     60.0197      0.9290 )
   37     1      73.5847     27.6677    -10.6504          82.3762     27.6677    -10.6504
          2      45.1138    153.3376    -50.0244          45.1138    162.0551    -50.0244
          3     -12.3224    -22.2814     73.6227         -12.3224    -22.2814     82.4583
          (     100.1817    123.2210      0.9267 ) (     108.9632    123.1687      0.9263 )
   38     1      73.5847    -27.6677     10.6504          82.3762    -27.6677     10.6504
          2     -45.1138    153.3376    -50.0244         -45.1138    162.0551    -50.0244
          3      12.3224    -22.2814     73.6227          12.3224    -22.2814     82.4583
          (     100.1817    123.2210      0.9267 ) (     108.9632    123.1687      0.9263 )
   39     1     161.3830     12.6366     -3.5355         170.1745     12.6366     -3.5355
          2     -12.4329     52.9152     -7.1059         -12.4329     61.6328     -7.1059
          3      -0.4360     -7.9023     62.3551          -0.4360     -7.9023     71.1908
          (      92.2178    112.6600      0.6857 ) (     100.9993    112.7064      0.6847 )
   40     1     161.3830    -12.6366      3.5355         170.1745    -12.6366      3.5355
          2      12.4329     52.9152     -7.1059          12.4329     61.6328     -7.1059
          3       0.4360     -7.9023     62.3551           0.4360     -7.9023     71.1908
          (      92.2178    112.6600      0.6857 ) (     100.9993    112.7064      0.6847 )
   41     1      83.1998    -32.3062    -16.7233          91.9913    -32.3062    -16.7233
          2     -56.4762    140.5876     34.8239         -56.4762    149.3052     34.8239
          3      -8.0908     20.1562     66.7820          -8.0908     20.1562     75.6176
          (      96.8565    116.7850      0.9249 ) (     105.6380    116.7290      0.9247 )
   42     1      83.1998     32.3062     16.7233          91.9913     32.3062     16.7233
          2      56.4762    140.5876     34.8239          56.4762    149.3052     34.8239
          3       8.0908     20.1562     66.7820           8.0908     20.1562     75.6176
          (      96.8565    116.7850      0.9249 ) (     105.6380    116.7290      0.9247 )
   43     1     135.1082    -32.4465    -16.3634         143.8997    -32.4465    -16.3634
          2     -28.2077     53.1804      7.0100         -28.2077     61.8980      7.0100
          3     -15.5069     17.4494     50.2371         -15.5069     17.4494     59.0727
          (      79.5086    110.6278      0.7569 ) (      88.2901    110.6518      0.7563 )
   44     1     135.1082     32.4465     16.3634         143.8997     32.4465     16.3634
          2      28.2077     53.1804      7.0100          28.2077     61.8980      7.0100
          3      15.5069     17.4494     50.2371          15.5069     17.4494     59.0727
          (      79.5086    110.6278      0.7569 ) (      88.2901    110.6518      0.7563 )
   45     1      60.5098     -2.9379     26.8605          69.3013     -2.9379     26.8605
          2      -0.3427     50.8790     17.3912          -0.3427     59.5966     17.3912
          3      42.5196     -6.8299    171.6466          42.5196     -6.8299    180.4822
          (      94.3451    134.1366      0.9096 ) (     103.1267    134.2114      0.9097 )
   46     1      60.5098      2.9379    -26.8605          69.3013      2.9379    -26.8605
          2       0.3427     50.8790     17.3912           0.3427     59.5966     17.3912
          3     -42.5196     -6.8299    171.6466         -42.5196     -6.8299    180.4822
          (      94.3451    134.1366      0.9096 ) (     103.1267    134.2114      0.9097 )
   47     1      73.1557     -1.0052     -1.5950          81.9472     -1.0052     -1.5950
          2     -15.7711     99.8218    -23.2934         -15.7711    108.5393    -23.2934
          3      11.0421    -35.4821     80.3006          11.0421    -35.4821     89.1362
          (      84.4260     63.8656      0.6116 ) (      93.2076     63.8308      0.6114 )
   48     1      73.1557      1.0052      1.5950          81.9472      1.0052      1.5950
          2      15.7711     99.8218    -23.2934          15.7711    108.5393    -23.2934
          3     -11.0421    -35.4821     80.3006         -11.0421    -35.4821     89.1362
          (      84.4260     63.8656      0.6116 ) (      93.2076     63.8308      0.6114 )
   49     1      73.1557     -1.0052      1.5950          81.9472     -1.0052      1.5950
          2     -15.7711     99.8218     23.2934         -15.7711    108.5393     23.2934
          3     -11.0421     35.4821     80.3006         -11.0421     35.4821     89.1362
          (      84.4260     63.8656      0.6116 ) (      93.2076     63.8308      0.6114 )
   50     1      73.1557      1.0052     -1.5950          81.9472      1.0052     -1.5950
          2      15.7711     99.8218     23.2934          15.7711    108.5393     23.2934
          3      11.0421     35.4821     80.3006          11.0421     35.4821     89.1362
          (      84.4260     63.8656      0.6116 ) (      93.2076     63.8308      0.6114 )
   51     1      60.5098      2.9379     26.8605          69.3013      2.9379     26.8605
          2       0.3427     50.8790    -17.3912           0.3427     59.5966    -17.3912
          3      42.5196      6.8299    171.6466          42.5196      6.8299    180.4822
          (      94.3451    134.1366      0.9096 ) (     103.1267    134.2114      0.9097 )
   52     1      60.5098     -2.9379    -26.8605          69.3013     -2.9379    -26.8605
          2      -0.3427     50.8790    -17.3912          -0.3427     59.5966    -17.3912
          3     -42.5196      6.8299    171.6466         -42.5196      6.8299    180.4822
          (      94.3451    134.1366      0.9096 ) (     103.1267    134.2114      0.9097 )
   53     1     135.1082     32.4465    -16.3634         143.8997     32.4465    -16.3634
          2      28.2077     53.1804     -7.0100          28.2077     61.8980     -7.0100
          3     -15.5069    -17.4494     50.2371         -15.5069    -17.4494     59.0727
          (      79.5086    110.6278      0.7569 ) (      88.2901    110.6518      0.7563 )
   54     1     135.1082    -32.4465     16.3634         143.8997    -32.4465     16.3634
          2     -28.2077     53.1804     -7.0100         -28.2077     61.8980     -7.0100
          3      15.5069    -17.4494     50.2371          15.5069    -17.4494     59.0727
          (      79.5086    110.6278      0.7569 ) (      88.2901    110.6518      0.7563 )
   55     1      83.1998    -32.3062     16.7233          91.9913    -32.3062     16.7233
          2     -56.4762    140.5876    -34.8239         -56.4762    149.3052    -34.8239
          3       8.0908    -20.1562     66.7820           8.0908    -20.1562     75.6176
          (      96.8565    116.7850      0.9249 ) (     105.6380    116.7290      0.9247 )
   56     1      83.1998     32.3062    -16.7233          91.9913     32.3062    -16.7233
          2      56.4762    140.5876    -34.8239          56.4762    149.3052    -34.8239
          3      -8.0908    -20.1562     66.7820          -8.0908    -20.1562     75.6176
          (      96.8565    116.7850      0.9249 ) (     105.6380    116.7290      0.9247 )
   57     1     161.3830    -12.6366     -3.5355         170.1745    -12.6366     -3.5355
          2      12.4329     52.9152      7.1059          12.4329     61.6328      7.1059
          3      -0.4360      7.9023     62.3551          -0.4360      7.9023     71.1908
          (      92.2178    112.6600      0.6857 ) (     100.9993    112.7064      0.6847 )
   58     1     161.3830     12.6366      3.5355         170.1745     12.6366      3.5355
          2     -12.4329     52.9152      7.1059         -12.4329     61.6328      7.1059
          3       0.4360      7.9023     62.3551           0.4360      7.9023     71.1908
          (      92.2178    112.6600      0.6857 ) (     100.9993    112.7064      0.6847 )
   59     1      73.5847    -27.6677    -10.6504          82.3762    -27.6677    -10.6504
          2     -45.1138    153.3376     50.0244         -45.1138    162.0551     50.0244
          3     -12.3224     22.2814     73.6227         -12.3224     22.2814     82.4583
          (     100.1817    123.2210      0.9267 ) (     108.9632    123.1687      0.9263 )
   60     1      73.5847     27.6677     10.6504          82.3762     27.6677     10.6504
          2      45.1138    153.3376     50.0244          45.1138    162.0551     50.0244
          3      12.3224     22.2814     73.6227          12.3224     22.2814     82.4583
          (     100.1817    123.2210      0.9267 ) (     108.9632    123.1687      0.9263 )
   61     1      62.0299    -20.0297     15.3462          70.8214    -20.0297     15.3462
          2     -16.3340     85.7445    -24.2459         -16.3340     94.4620    -24.2459
          3      10.8286    -21.1042     70.3701          10.8286    -21.1042     79.2058
          (      72.7148     60.0427      0.9293 ) (      81.4964     60.0197      0.9290 )
   62     1      62.0299     20.0297    -15.3462          70.8214     20.0297    -15.3462
          2      16.3340     85.7445    -24.2459          16.3340     94.4620    -24.2459
          3     -10.8286    -21.1042     70.3701         -10.8286    -21.1042     79.2058
          (      72.7148     60.0427      0.9293 ) (      81.4964     60.0197      0.9290 )
   63     1      56.3831     -1.5429     -9.2573          65.1746     -1.5429     -9.2573
          2       2.1785     55.9061      1.3767           2.1785     64.6236      1.3767
          3     -10.6544    -21.2022    150.7623         -10.6544    -21.2022    159.5980
          (      87.6838     98.4342      0.9698 ) (      96.4654     98.5242      0.9694 )
   64     1      56.3831      1.5429      9.2573          65.1746      1.5429      9.2573
          2      -2.1785     55.9061      1.3767          -2.1785     64.6236      1.3767
          3      10.6544    -21.2022    150.7623          10.6544    -21.2022    159.5980
          (      87.6838     98.4342      0.9698 ) (      96.4654     98.5242      0.9694 )
   65     1     123.4600    -55.9760     26.5500         132.2515    -55.9760     26.5500
          2     -47.5265    228.4462    -92.9212         -47.5265    237.1638    -92.9212
          3      44.8141    -95.0482    153.1634          44.8141    -95.0482    161.9990
          (     168.3566    223.3619      0.8829 ) (     177.1381    223.3205      0.8830 )
   66     1     123.4600     55.9760    -26.5500         132.2515     55.9760    -26.5500
          2      47.5265    228.4462    -92.9212          47.5265    237.1638    -92.9212
          3     -44.8141    -95.0482    153.1634         -44.8141    -95.0482    161.9990
          (     168.3566    223.3619      0.8829 ) (     177.1381    223.3205      0.8830 )
   67     1     123.4600     55.9760     26.5500         132.2515     55.9760     26.5500
          2      47.5265    228.4462     92.9212          47.5265    237.1638     92.9212
          3      44.8141     95.0482    153.1634          44.8141     95.0482    161.9990
          (     168.3566    223.3619      0.8829 ) (     177.1381    223.3205      0.8830 )
   68     1     123.4600    -55.9760    -26.5500         132.2515    -55.9760    -26.5500
          2     -47.5265    228.4462     92.9212         -47.5265    237.1638     92.9212
          3     -44.8141     95.0482    153.1634         -44.8141     95.0482    161.9990
          (     168.3566    223.3619      0.8829 ) (     177.1381    223.3205      0.8830 )
   69     1     123.4600    -55.9760    -26.5500         132.2515    -55.9760    -26.5500
          2     -47.5265    228.4462     92.9212         -47.5265    237.1638     92.9212
          3     -44.8141     95.0482    153.1634         -44.8141     95.0482    161.9990
          (     168.3566    223.3619      0.8829 ) (     177.1381    223.3205      0.8830 )
   70     1     123.4600     55.9760     26.5500         132.2515     55.9760     26.5500
          2      47.5265    228.4462     92.9212          47.5265    237.1638     92.9212
          3      44.8141     95.0482    153.1634          44.8141     95.0482    161.9990
          (     168.3566    223.3619      0.8829 ) (     177.1381    223.3205      0.8830 )
   71     1     123.4600     55.9760    -26.5500         132.2515     55.9760    -26.5500
          2      47.5265    228.4462    -92.9212          47.5265    237.1638    -92.9212
          3     -44.8141    -95.0482    153.1634         -44.8141    -95.0482    161.9990
          (     168.3566    223.3619      0.8829 ) (     177.1381    223.3205      0.8830 )
   72     1     123.4600    -55.9760     26.5500         132.2515    -55.9760     26.5500
          2     -47.5265    228.4462    -92.9212         -47.5265    237.1638    -92.9212
          3      44.8141    -95.0482    153.1634          44.8141    -95.0482    161.9990
          (     168.3566    223.3619      0.8829 ) (     177.1381    223.3205      0.8830 )
   73     1     120.3233     50.7444     22.5259         129.1148     50.7444     22.5259
          2      80.3073    242.5276     83.3618          80.3073    251.2452     83.3618
          3      32.8318     98.5354    146.5949          32.8318     98.5354    155.4306
          (     169.8153    238.0846      0.8356 ) (     178.5968    238.0555      0.8353 )
   74     1     120.3233    -50.7444    -22.5259         129.1148    -50.7444    -22.5259
          2     -80.3073    242.5276     83.3618         -80.3073    251.2452     83.3618
          3     -32.8318     98.5354    146.5949         -32.8318     98.5354    155.4306
          (     169.8153    238.0846      0.8356 ) (     178.5968    238.0555      0.8353 )
   75     1     120.3233     50.7444    -22.5259         129.1148     50.7444    -22.5259
          2      80.3073    242.5276    -83.3618          80.3073    251.2452    -83.3618
          3     -32.8318    -98.5354    146.5949         -32.8318    -98.5354    155.4306
          (     169.8153    238.0846      0.8356 ) (     178.5968    238.0555      0.8353 )
   76     1     120.3233    -50.7444     22.5259         129.1148    -50.7444     22.5259
          2     -80.3073    242.5276    -83.3618         -80.3073    251.2452    -83.3618
          3      32.8318    -98.5354    146.5949          32.8318    -98.5354    155.4306
          (     169.8153    238.0846      0.8356 ) (     178.5968    238.0555      0.8353 )
   77     1     120.3233    -50.7444     22.5259         129.1148    -50.7444     22.5259
          2     -80.3073    242.5276    -83.3618         -80.3073    251.2452    -83.3618
          3      32.8318    -98.5354    146.5949          32.8318    -98.5354    155.4306
          (     169.8153    238.0846      0.8356 ) (     178.5968    238.0555      0.8353 )
   78     1     120.3233     50.7444    -22.5259         129.1148     50.7444    -22.5259
          2      80.3073    242.5276    -83.3618          80.3073    251.2452    -83.3618
          3     -32.8318    -98.5354    146.5949         -32.8318    -98.5354    155.4306
          (     169.8153    238.0846      0.8356 ) (     178.5968    238.0555      0.8353 )
   79     1     120.3233    -50.7444    -22.5259         129.1148    -50.7444    -22.5259
          2     -80.3073    242.5276     83.3618         -80.3073    251.2452     83.3618
          3     -32.8318     98.5354    146.5949         -32.8318     98.5354    155.4306
          (     169.8153    238.0846      0.8356 ) (     178.5968    238.0555      0.8353 )
   80     1     120.3233     50.7444     22.5259         129.1148     50.7444     22.5259
          2      80.3073    242.5276     83.3618          80.3073    251.2452     83.3618
          3      32.8318     98.5354    146.5949          32.8318     98.5354    155.4306
          (     169.8153    238.0846      0.8356 ) (     178.5968    238.0555      0.8353 )
   81     1    3549.3988    -67.1031      8.9743        3558.1903    -67.1031      8.9743
          2      44.5225   3499.1748     66.9160          44.5225   3507.8924     66.9160
          3      -7.1458    -73.0124   3534.9967          -7.1458    -73.0124   3543.8324
          (    3527.8568     55.4088     -0.3900 ) (    3536.6384     55.4759     -0.3924 )
   82     1    3549.3988     67.1031     -8.9743        3558.1903     67.1031     -8.9743
          2     -44.5225   3499.1748     66.9160         -44.5225   3507.8924     66.9160
          3       7.1458    -73.0124   3534.9967           7.1458    -73.0124   3543.8324
          (    3527.8568     55.4088     -0.3900 ) (    3536.6384     55.4759     -0.3924 )
   83     1    3549.3988    -67.1031     -8.9743        3558.1903    -67.1031     -8.9743
          2      44.5225   3499.1748    -66.9160          44.5225   3507.8924    -66.9160
          3       7.1458     73.0124   3534.9967           7.1458     73.0124   3543.8324
          (    3527.8568     55.4088     -0.3900 ) (    3536.6384     55.4759     -0.3924 )
   84     1    3549.3988     67.1031      8.9743        3558.1903     67.1031      8.9743
          2     -44.5225   3499.1748    -66.9160         -44.5225   3507.8924    -66.9160
          3      -7.1458     73.0124   3534.9967          -7.1458     73.0124   3543.8324
          (    3527.8568     55.4088     -0.3900 ) (    3536.6384     55.4759     -0.3924 )
   85     1    3549.3988     67.1031      8.9743        3558.1903     67.1031      8.9743
          2     -44.5225   3499.1748    -66.9160         -44.5225   3507.8924    -66.9160
          3      -7.1458     73.0124   3534.9967          -7.1458     73.0124   3543.8324
          (    3527.8568     55.4088     -0.3900 ) (    3536.6384     55.4759     -0.3924 )
   86     1    3549.3988    -67.1031     -8.9743        3558.1903    -67.1031     -8.9743
          2      44.5225   3499.1748    -66.9160          44.5225   3507.8924    -66.9160
          3       7.1458     73.0124   3534.9967           7.1458     73.0124   3543.8324
          (    3527.8568     55.4088     -0.3900 ) (    3536.6384     55.4759     -0.3924 )
   87     1    3549.3988     67.1031     -8.9743        3558.1903     67.1031     -8.9743
          2     -44.5225   3499.1748     66.9160         -44.5225   3507.8924     66.9160
          3       7.1458    -73.0124   3534.9967           7.1458    -73.0124   3543.8324
          (    3527.8568     55.4088     -0.3900 ) (    3536.6384     55.4759     -0.3924 )
   88     1    3549.3988    -67.1031      8.9743        3558.1903    -67.1031      8.9743
          2      44.5225   3499.1748     66.9160          44.5225   3507.8924     66.9160
          3      -7.1458    -73.0124   3534.9967          -7.1458    -73.0124   3543.8324
          (    3527.8568     55.4088     -0.3900 ) (    3536.6384     55.4759     -0.3924 )
```

The susceptibility's mean is -571.9. For a cell of 1103.2 Å³ that is -0.861×10⁻⁶ by volume, so the sample's own field adds −(8π/3) × (-0.861) = 7.21 ppm. Atom 1's tensor without that term has the diagonal 56.38, 55.91, 150.76, whose mean is 87.68. With the term, and averaged over like atoms, O1 has 94.90 ppm. Like atoms differ by at most 0.00 ppm before they are averaged.

| Site | σ₁₁ | σ₂₂ | σ₃₃ | Isotropic |
| --- | --- | --- | --- | --- |
| O1 | 61.6 | 63.0 | 160.1 | 94.9 |
| O2 | 59.2 | 61.4 | 119.2 | 79.9 |
| O3 | 64.8 | 69.4 | 188.0 | 107.4 |
| O4 | 56.0 | 73.7 | 168.6 | 99.4 |
| O5 | 63.7 | 68.1 | 180.4 | 104.1 |
| O6 | 45.4 | 58.8 | 156.0 | 86.7 |
| O7 | 54.8 | 60.9 | 189.0 | 101.6 |
| O8 | 66.3 | 78.6 | 130.1 | 91.6 |
| S1 | 96.8 | 109.8 | 320.1 | 175.6 |
| S2 | 91.1 | 110.7 | 329.2 | 177.0 |
| Sn1 | 3503.7 | 3542.3 | 3559.1 | 3535.1 |

| Site | Atoms | Isotropic shielding (ppm) | Span (ppm) | Skew |
| --- | --- | --- | --- | --- |
| O1 | 8 | 94.5 ± 0.4 | 98.4 ± 0.2 | +0.97 |
| O2 | 8 | 79.8 ± 0.1 | 59.8 ± 0.3 | +0.93 |
| O3 | 8 | 106.6 ± 0.8 | 123.8 ± 0.6 | +0.94 |
| O4 | 8 | 98.9 ± 0.5 | 111.3 ± 1.3 | +0.69 |
| O5 | 8 | 103.8 ± 0.3 | 116.7 ± <0.1 | +0.92 |
| O6 | 8 | 86.1 ± 0.6 | 109.7 ± 0.9 | +0.77 |
| O7 | 8 | 101.2 ± 0.4 | 133.9 ± 0.3 | +0.91 |
| O8 | 8 | 91.4 ± 0.2 | 64.1 ± 0.3 | +0.60 |
| S1 | 8 | 175.7 ± 0.1 | 223.2 ± 0.1 | +0.89 |
| S2 | 8 | 177.2 ± 0.2 | 238.0 ± <0.1 | +0.84 |
| Sn1 | 8 | 3534.0 ± 1.0 | 50.3 ± 5.1 | -0.33 |

### TiSO5, a competing phase

Within 0.02 Å its space group is Cc, and its cell of 28 atoms has these vectors in Å, which fix x, y and z: a₁ = (5.0995, 0.0000, 0.0000); a₂ = (2.5497, 6.8438, 0.0000); a₃ = (-0.1572, 0.0000, 9.4136). Each atom's number in VASP's tables for this cell (a supercell has its own), its site and its fractional coordinates are:

```
  1 O1    0.87048 0.29926 0.58709
  2 O2    0.83144 0.30142 0.91091
  3 O2    0.13286 0.69858 0.41091
  4 O1    0.16974 0.70074 0.08709
  5 O3    0.79479 0.86403 0.92403
  6 O4    0.33968 0.86453 0.57489
  7 O4    0.20421 0.13547 0.07489
  8 O3    0.65882 0.13597 0.42403
  9 O5    0.24234 0.06437 0.82436
 10 O6    0.69443 0.06323 0.67437
 11 O6    0.75766 0.93677 0.17437
 12 O5    0.30672 0.93563 0.32436
 13 O7    0.87395 0.65890 0.65708
 14 O8    0.46612 0.65936 0.84179
 15 O8    0.12548 0.34064 0.34179
 16 O7    0.53284 0.34110 0.15708
 17 O9    0.25440 0.37392 0.90794
 18 O10   0.37444 0.37454 0.59218
 19 O10   0.74898 0.62546 0.09218
 20 O9    0.62832 0.62608 0.40794
 21 S1    0.13715 0.21621 0.92989
 22 S2    0.64822 0.21532 0.56976
 23 S2    0.86353 0.78468 0.06976
 24 S1    0.35337 0.78379 0.42989
 25 Ti1   0.58228 0.82394 0.75214
 26 Ti1   0.40621 0.17606 0.25214
 27 Ti2   0.50209 0.49713 0.00359
 28 Ti2   0.99922 0.50287 0.50359
```

| Site | Atoms in the cell | Neighbours (within 1.2 times either atom's nearest, as they are or scaled by covalent radii, with no atom but hydrogen between; a cation among anions lists only those) |
| --- | --- | --- |
| O1 | 2 | 1 S at 1.47 Å; 1 Ti at 1.99 Å |
| O2 | 2 | 1 S at 1.47 Å; 1 Ti at 2.00 Å |
| O3 | 2 | 1 S at 1.48 Å; 1 Ti at 2.01 Å |
| O4 | 2 | 1 S at 1.48 Å; 1 Ti at 2.02 Å |
| O5 | 2 | 1 S at 1.45 Å; 1 Ti at 2.11 Å |
| O6 | 2 | 1 S at 1.44 Å; 1 Ti at 2.16 Å |
| O7 | 2 | 2 Ti at 1.80–1.82 Å |
| O8 | 2 | 2 Ti at 1.74–1.90 Å |
| O9 | 2 | 1 S at 1.49 Å; 1 Ti at 1.99 Å |
| O10 | 2 | 1 S at 1.49 Å; 1 Ti at 1.98 Å |
| S1 | 2 | 4 O at 1.45–1.49 Å |
| S2 | 2 | 4 O at 1.44–1.49 Å |
| Ti1 | 2 | 6 O at 1.74–2.16 Å |
| Ti2 | 2 | 6 O at 1.82–2.00 Å |

The main mesh makes the crystal repeat after at least 27.4 Å, with 72 k-points. On it r²SCAN-L's least direct gap is 2.87 eV. VASP's susceptibility, in 10⁻⁶ cm³ per mole of cells, and its tensors, in ppm, are:

```
Approximate magnetic susceptibility, vGv (10^-6 cm^3/mole)
     1       -123.326090          0.000000         11.096905
     2          0.000000       -131.191748          0.000000
     3         11.659111          0.000000       -124.384684

CSA tensor (J. Mason, Solid State Nucl. Magn. Reson. 2, 285 (1993))
  for chemical shielding  (including the isotropic core contribution)
  BDIR labels direction of applied magnetic field (i.e. B0)
  For BDIR==1, B0 along x-axis, etc.
  Induced field listed along cartesian directions for each BDIR
 ------------------------------------------------------------------------------------------
                 EXCLUDING G=0 CONTRIBUTION              INCLUDING G=0 CONTRIBUTION
 ------------------------------------------------------------------------------------------
  ion  BDIR            X           Y           Z                X           Y           Z
          (   iso_shield        span        skew ) (   iso_shield        span        skew )
 ------------------------------------------------------------------------------------------
    1     1      68.4094     43.8911     -8.4833          74.8078     43.8911     -8.9276
          2      58.5813     51.4536    -41.2481          58.5813     58.1775    -41.2481
          3     -40.1151    -54.3900    -10.4504         -40.5847    -54.3900     -4.0214
          (      36.4708    166.3524      0.3649 ) (      42.9880    166.5727      0.3689 )
    2     1      67.5935    -40.2109    -12.7139          73.9920    -40.2109    -13.1581
          2     -54.8195     46.6200     46.1569         -54.8195     53.3439     46.1569
          3     -46.3524     54.1202     -5.0063         -46.8221     54.1202      1.4227
          (      36.4024    164.1360      0.3683 ) (      42.9195    164.4054      0.3720 )
    3     1      67.5935     40.2109    -12.7139          73.9920     40.2109    -13.1581
          2      54.8195     46.6200    -46.1569          54.8195     53.3439    -46.1569
          3     -46.3524    -54.1202     -5.0063         -46.8221    -54.1202      1.4227
          (      36.4024    164.1360      0.3683 ) (      42.9195    164.4054      0.3720 )
    4     1      68.4094    -43.8911     -8.4833          74.8078    -43.8911     -8.9276
          2     -58.5813     51.4536     41.2481         -58.5813     58.1775     41.2481
          3     -40.1151     54.3900    -10.4504         -40.5847     54.3900     -4.0214
          (      36.4708    166.3524      0.3649 ) (      42.9880    166.5727      0.3689 )
    5     1      11.6000    -15.8854     59.4020          17.9985    -15.8854     58.9577
          2       0.5021      3.5923     24.8852           0.5021     10.3162     24.8852
          3      41.2725      4.6867     69.5428          40.8028      4.6867     75.9718
          (      28.2450    124.1682      0.4432 ) (      34.7621    123.4069      0.4411 )
    6     1      13.2337     -1.5647     40.9025          19.6321     -1.5647     40.4582
          2     -11.9835     20.4588     -7.7970         -11.9835     27.1827     -7.7970
          3      32.3433      8.8507     86.0020          31.8737      8.8507     92.4310
          (      39.8982    105.0301      0.5075 ) (      46.4153    104.4083      0.5045 )
    7     1      13.2337      1.5647     40.9025          19.6321      1.5647     40.4582
          2      11.9835     20.4588      7.7970          11.9835     27.1827      7.7970
          3      32.3433     -8.8507     86.0020          31.8737     -8.8507     92.4310
          (      39.8982    105.0301      0.5075 ) (      46.4153    104.4083      0.5045 )
    8     1      11.6000     15.8854     59.4020          17.9985     15.8854     58.9577
          2      -0.5021      3.5923    -24.8852          -0.5021     10.3162    -24.8852
          3      41.2725     -4.6867     69.5428          40.8028     -4.6867     75.9718
          (      28.2450    124.1682      0.4432 ) (      34.7621    123.4069      0.4411 )
    9     1      78.3957    -21.7274      3.6120          84.7941    -21.7274      3.1677
          2     -19.6391    108.3858     25.8337         -19.6391    115.1097     25.8337
          3      -2.0464     47.0788    111.3627          -2.5161     47.0788    117.7917
          (      99.3814     89.8838      0.3229 ) (     105.8985     89.7970      0.3384 )
   10     1      85.8659     12.4480     -0.6344          92.2644     12.4480     -1.0787
          2      15.4124    114.2634    -22.8449          15.4124    120.9872    -22.8449
          3      -7.7684    -40.2569    121.5985          -8.2380    -40.2569    128.0275
          (     107.2426     74.7993      0.5942 ) (     113.7597     74.7518      0.6098 )
   11     1      85.8659    -12.4480     -0.6344          92.2644    -12.4480     -1.0787
          2     -15.4124    114.2634     22.8449         -15.4124    120.9872     22.8449
          3      -7.7684     40.2569    121.5985          -8.2380     40.2569    128.0275
          (     107.2426     74.7993      0.5942 ) (     113.7597     74.7518      0.6098 )
   12     1      78.3957     21.7274      3.6120          84.7941     21.7274      3.1677
          2      19.6391    108.3858    -25.8337          19.6391    115.1097    -25.8337
          3      -2.0464    -47.0788    111.3627          -2.5161    -47.0788    117.7917
          (      99.3814     89.8838      0.3229 ) (     105.8985     89.7970      0.3384 )
   13     1    -667.4218   -275.3712   -170.8980        -661.0233   -275.3712   -171.3423
          2    -275.1308   -534.2647    446.1952        -275.1308   -527.5408    446.1952
          3    -175.1486    452.5822   -373.3203        -175.6183    452.5822   -366.8913
          (    -525.0022   1086.6517      0.5890 ) (    -518.4851   1086.6388      0.5904 )
   14     1    -597.6078    363.1560   -235.2394        -591.2093    363.1560   -235.6837
          2     333.5684   -508.1169   -425.6599         333.5684   -501.3930   -425.6599
          3    -198.8486   -418.0377   -487.5369        -199.3182   -418.0377   -481.1079
          (    -531.0872   1110.8605      0.6341 ) (    -524.5701   1110.8809      0.6355 )
   15     1    -597.6078   -363.1560   -235.2394        -591.2093   -363.1560   -235.6837
          2    -333.5684   -508.1169    425.6599        -333.5684   -501.3930    425.6599
          3    -198.8486    418.0377   -487.5369        -199.3182    418.0377   -481.1079
          (    -531.0872   1110.8605      0.6341 ) (    -524.5701   1110.8809      0.6355 )
   16     1    -667.4218    275.3712   -170.8980        -661.0233    275.3712   -171.3423
          2     275.1308   -534.2647   -446.1952         275.1308   -527.5408   -446.1952
          3    -175.1486   -452.5822   -373.3203        -175.6183   -452.5822   -366.8913
          (    -525.0022   1086.6517      0.5890 ) (    -518.4851   1086.6388      0.5904 )
   17     1      65.4668     38.4168     28.1195          71.8653     38.4168     27.6752
          2      19.8478    -11.8825     46.1784          19.8478     -5.1586     46.1784
          3      64.9793     80.6748    -45.6807          64.5097     80.6748    -39.2517
          (       2.6345    202.7399      0.0515 ) (       9.1517    202.2738      0.0478 )
   18     1      70.1189    -46.2405     21.0828          76.5174    -46.2405     20.6385
          2     -24.4025     -7.6331    -46.5207         -24.4025     -0.9092    -46.5207
          3      63.6613    -85.5296    -53.5953          63.1917    -85.5296    -47.1664
          (       2.9635    212.6571      0.0433 ) (       9.4806    212.2570      0.0397 )
   19     1      70.1189     46.2405     21.0828          76.5174     46.2405     20.6385
          2      24.4025     -7.6331     46.5207          24.4025     -0.9092     46.5207
          3      63.6613     85.5296    -53.5953          63.1917     85.5296    -47.1664
          (       2.9635    212.6571      0.0433 ) (       9.4806    212.2570      0.0397 )
   20     1      65.4668    -38.4168     28.1195          71.8653    -38.4168     27.6752
          2     -19.8478    -11.8825    -46.1784         -19.8478     -5.1586    -46.1784
          3      64.9793    -80.6748    -45.6807          64.5097    -80.6748    -39.2517
          (       2.6345    202.7399      0.0515 ) (       9.1517    202.2738      0.0478 )
   21     1     139.6908     -8.5208     -3.5659         146.0893     -8.5208     -4.0102
          2      -6.7151    163.8258     16.7103          -6.7151    170.5497     16.7103
          3      -5.0890     19.9080    176.2371          -5.5586     19.9080    182.6661
          (     159.9179     53.1601      0.4647 ) (     166.4350     53.3563      0.4663 )
   22     1     137.8045     11.2237     -4.3199         144.2029     11.2237     -4.7641
          2       8.7531    167.0227    -26.8245           8.7531    173.7465    -26.8245
          3      -6.3076    -28.1628    177.2909          -6.7772    -28.1628    183.7199
          (     160.7060     67.5630      0.6535 ) (     167.2231     67.6692      0.6606 )
   23     1     137.8045    -11.2237     -4.3199         144.2029    -11.2237     -4.7641
          2      -8.7531    167.0227     26.8245          -8.7531    173.7465     26.8245
          3      -6.3076     28.1628    177.2909          -6.7772     28.1628    183.7199
          (     160.7060     67.5630      0.6535 ) (     167.2231     67.6692      0.6606 )
   24     1     139.6908      8.5208     -3.5659         146.0893      8.5208     -4.0102
          2       6.7151    163.8258    -16.7103           6.7151    170.5497    -16.7103
          3      -5.0890    -19.9080    176.2371          -5.5586    -19.9080    182.6661
          (     159.9179     53.1601      0.4647 ) (     166.4350     53.3563      0.4663 )
   25     1      -5.1127     64.4882   -172.3209           1.2858     64.4882   -172.7652
          2      62.3926    -21.0544    -57.9373          62.3926    -14.3305    -57.9373
          3    -222.0686    -57.2983    -31.6437        -222.5383    -57.2983    -25.2147
          (     -19.2703    426.9447      0.2349 ) (     -12.7532    427.8371      0.2328 )
   26     1      -5.1127    -64.4882   -172.3209           1.2858    -64.4882   -172.7652
          2     -62.3926    -21.0544     57.9373         -62.3926    -14.3305     57.9373
          3    -222.0686     57.2983    -31.6437        -222.5383     57.2983    -25.2147
          (     -19.2703    426.9447      0.2349 ) (     -12.7532    427.8371      0.2328 )
   27     1    -141.1026     26.9574   -112.9665        -134.7041     26.9574   -113.4108
          2      53.7318     33.7200   -153.7987          53.7318     40.4439   -153.7987
          3     -65.3085   -212.6934    119.6230         -65.7781   -212.6934    126.0520
          (       4.0802    457.2625      0.6998 ) (      10.5973    457.8544      0.6973 )
   28     1    -141.1026    -26.9574   -112.9665        -134.7041    -26.9574   -113.4108
          2     -53.7318     33.7200    153.7987         -53.7318     40.4439    153.7987
          3     -65.3085    212.6934    119.6230         -65.7781    212.6934    126.0520
          (       4.0802    457.2625      0.6998 ) (      10.5973    457.8544      0.6973 )
```

The susceptibility's mean is -126.3. For a cell of 328.5 Å³ that is -0.638×10⁻⁶ by volume, so the sample's own field adds −(8π/3) × (-0.638) = 5.35 ppm. Atom 1's tensor without that term has the diagonal 68.41, 51.45, -10.45, whose mean is 36.47. With the term, and averaged over like atoms, O1 has 41.82 ppm. Like atoms differ by at most 0.00 ppm before they are averaged.

| Site | σ₁₁ | σ₂₂ | σ₃₃ | Isotropic |
| --- | --- | --- | --- | --- |
| O1 | -31.2 | 21.3 | 135.4 | 41.8 |
| O2 | -30.3 | 21.3 | 134.2 | 41.8 |
| O3 | -19.0 | 15.4 | 104.4 | 33.6 |
| O4 | 1.8 | 27.7 | 106.2 | 45.2 |
| O5 | 64.9 | 94.6 | 154.7 | 104.7 |
| O6 | 82.8 | 97.4 | 157.6 | 112.6 |
| O7 | -956.0 | -733.5 | 130.6 | -519.7 |
| O8 | -963.5 | -761.1 | 147.4 | -525.7 |
| O9 | -91.5 | 4.8 | 110.7 | 8.0 |
| O10 | -96.4 | 5.5 | 115.8 | 8.3 |
| S1 | 142.7 | 157.0 | 196.1 | 165.3 |
| S2 | 139.7 | 151.1 | 207.3 | 166.1 |
| Ti1 | -211.3 | -47.1 | 216.6 | -13.9 |
| Ti2 | -166.3 | -97.0 | 291.6 | 9.4 |

The coarser mesh makes the crystal repeat after at least 20.4 Å, with 48 k-points. On it r²SCAN-L's least direct gap is 2.90 eV. VASP's susceptibility, in 10⁻⁶ cm³ per mole of cells, and its tensors, in ppm, are:

```
Approximate magnetic susceptibility, vGv (10^-6 cm^3/mole)
     1       -122.708040          0.000000         11.577137
     2          0.000000       -128.543868          0.000000
     3         11.273872          0.000000       -125.776645

CSA tensor (J. Mason, Solid State Nucl. Magn. Reson. 2, 285 (1993))
  for chemical shielding  (including the isotropic core contribution)
  BDIR labels direction of applied magnetic field (i.e. B0)
  For BDIR==1, B0 along x-axis, etc.
  Induced field listed along cartesian directions for each BDIR
 ------------------------------------------------------------------------------------------
                 EXCLUDING G=0 CONTRIBUTION              INCLUDING G=0 CONTRIBUTION
 ------------------------------------------------------------------------------------------
  ion  BDIR            X           Y           Z                X           Y           Z
          (   iso_shield        span        skew ) (   iso_shield        span        skew )
 ------------------------------------------------------------------------------------------
    1     1      68.4210     43.8460     -8.4923          74.7676     43.8460     -8.9387
          2      58.3376     51.2131    -41.3673          58.3376     57.8078    -41.3673
          3     -40.6633    -54.9778    -10.6680         -41.1105    -54.9778     -4.1937
          (      36.3220    166.8909      0.3607 ) (      42.7939    167.0342      0.3651 )
    2     1      67.5615    -40.1774    -12.7083          73.9081    -40.1774    -13.1547
          2     -54.5511     46.2781     46.4085         -54.5511     52.8727     46.4085
          3     -46.9395     54.7875     -5.3559         -47.3867     54.7875      1.1184
          (      36.1612    164.9410      0.3623 ) (      42.6331    165.1412      0.3664 )
    3     1      67.5615     40.1774    -12.7083          73.9081     40.1774    -13.1547
          2      54.5511     46.2781    -46.4085          54.5511     52.8727    -46.4085
          3     -46.9395    -54.7875     -5.3559         -47.3867    -54.7875      1.1184
          (      36.1612    164.9410      0.3623 ) (      42.6331    165.1412      0.3664 )
    4     1      68.4210    -43.8460     -8.4923          74.7676    -43.8460     -8.9387
          2     -58.3376     51.2131     41.3673         -58.3376     57.8078     41.3673
          3     -40.6633     54.9778    -10.6680         -41.1105     54.9778     -4.1937
          (      36.3220    166.8909      0.3607 ) (      42.7939    167.0342      0.3651 )
    5     1      11.7061    -15.8782     59.3647          18.0527    -15.8782     58.9184
          2       0.4098      3.6944     24.8568           0.4098     10.2890     24.8568
          3      41.1651      4.6916     69.5823          40.7179      4.6916     76.0566
          (      28.3276    124.0391      0.4422 ) (      34.7995    123.3607      0.4415 )
    6     1      13.3589     -1.5854     40.8594          19.7055     -1.5854     40.4130
          2     -11.8907     20.5659     -7.7507         -11.8907     27.1605     -7.7507
          3      32.2193      8.8611     86.0283          31.7721      8.8611     92.5026
          (      39.9843    104.8330      0.5080 ) (      46.4562    104.3004      0.5068 )
    7     1      13.3589      1.5854     40.8594          19.7055      1.5854     40.4130
          2      11.8907     20.5659      7.7507          11.8907     27.1605      7.7507
          3      32.2193     -8.8611     86.0283          31.7721     -8.8611     92.5026
          (      39.9843    104.8330      0.5080 ) (      46.4562    104.3004      0.5068 )
    8     1      11.7061     15.8782     59.3647          18.0527     15.8782     58.9184
          2      -0.4098      3.6944    -24.8568          -0.4098     10.2890    -24.8568
          3      41.1651     -4.6916     69.5823          40.7179     -4.6916     76.0566
          (      28.3276    124.0391      0.4422 ) (      34.7995    123.3607      0.4415 )
    9     1      78.3386    -21.7601      3.5899          84.6852    -21.7601      3.1435
          2     -19.6717    108.4471     25.7497         -19.6717    115.0417     25.7497
          3      -2.0506     47.0427    111.5441          -2.4978     47.0427    118.0184
          (      99.4432     89.9083      0.3224 ) (     105.9151     89.8418      0.3368 )
   10     1      85.8455     12.4534     -0.6478          92.1921     12.4534     -1.0942
          2      15.4283    114.3494    -22.7725          15.4283    120.9441    -22.7725
          3      -7.7544    -40.2299    121.7770          -8.2016    -40.2299    128.2513
          (     107.3240     74.8399      0.5925 ) (     113.7958     74.8269      0.6070 )
   11     1      85.8455    -12.4534     -0.6478          92.1921    -12.4534     -1.0942
          2     -15.4283    114.3494     22.7725         -15.4283    120.9441     22.7725
          3      -7.7544     40.2299    121.7770          -8.2016     40.2299    128.2513
          (     107.3240     74.8399      0.5925 ) (     113.7958     74.8269      0.6070 )
   12     1      78.3386     21.7601      3.5899          84.6852     21.7601      3.1435
          2      19.6717    108.4471    -25.7497          19.6717    115.0417    -25.7497
          3      -2.0506    -47.0427    111.5441          -2.4978    -47.0427    118.0184
          (      99.4432     89.9083      0.3224 ) (     105.9151     89.8418      0.3368 )
   13     1    -667.5214   -275.3507   -171.0183        -661.1748   -275.3507   -171.4647
          2    -275.0938   -534.1556    446.1297        -275.0938   -527.5610    446.1297
          3    -175.2236    452.4882   -373.3320        -175.6709    452.4882   -366.8577
          (    -525.0030   1086.4857      0.5895 ) (    -518.5312   1086.5137      0.5908 )
   14     1    -597.6662    363.1048   -235.3448        -591.3196    363.1048   -235.7911
          2     333.4523   -508.0022   -425.6415         333.4523   -501.4075   -425.6415
          3    -198.9632   -417.9541   -487.5818        -199.4104   -417.9541   -481.1075
          (    -531.0834   1110.6662      0.6346 ) (    -524.6116   1110.7112      0.6360 )
   15     1    -597.6662   -363.1048   -235.3448        -591.3196   -363.1048   -235.7911
          2    -333.4523   -508.0022    425.6415        -333.4523   -501.4075    425.6415
          3    -198.9632    417.9541   -487.5818        -199.4104    417.9541   -481.1075
          (    -531.0834   1110.6662      0.6346 ) (    -524.6116   1110.7112      0.6360 )
   16     1    -667.5214    275.3507   -171.0183        -661.1748    275.3507   -171.4647
          2     275.0938   -534.1556   -446.1297         275.0938   -527.5610   -446.1297
          3    -175.2236   -452.4882   -373.3320        -175.6709   -452.4882   -366.8577
          (    -525.0030   1086.4857      0.5895 ) (    -518.5312   1086.5137      0.5908 )
   17     1      65.4780     38.3773     28.1117          71.8246     38.3773     27.6653
          2      19.9536    -11.7766     46.4734          19.9536     -5.1820     46.4734
          3      64.9053     80.5340    -45.8371          64.4581     80.5340    -39.3628
          (       2.6214    202.8885      0.0503 ) (       9.0933    202.3951      0.0471 )
   18     1      70.1334    -46.1814     21.0779          76.4800    -46.1814     20.6315
          2     -24.4665     -7.5852    -46.8292         -24.4665     -0.9906    -46.8292
          3      63.6098    -85.4798    -53.7894          63.1626    -85.4798    -47.3151
          (       2.9196    212.9100      0.0415 ) (       9.3914    212.4727      0.0384 )
   19     1      70.1334     46.1814     21.0779          76.4800     46.1814     20.6315
          2      24.4665     -7.5852     46.8292          24.4665     -0.9906     46.8292
          3      63.6098     85.4798    -53.7894          63.1626     85.4798    -47.3151
          (       2.9196    212.9100      0.0415 ) (       9.3914    212.4727      0.0384 )
   20     1      65.4780    -38.3773     28.1117          71.8246    -38.3773     27.6653
          2     -19.9536    -11.7766    -46.4734         -19.9536     -5.1820    -46.4734
          3      64.9053    -80.5340    -45.8371          64.4581    -80.5340    -39.3628
          (       2.6214    202.8885      0.0503 ) (       9.0933    202.3951      0.0471 )
   21     1     139.7577     -8.5030     -3.5627         146.1043     -8.5030     -4.0091
          2      -6.7582    163.8476     16.5960          -6.7582    170.4422     16.5960
          3      -5.0651     19.9445    176.4592          -5.5123     19.9445    182.9335
          (     160.0215     53.2167      0.4620 ) (     166.4933     53.4504      0.4640 )
   22     1     137.8795     11.2045     -4.3213         144.2262     11.2045     -4.7677
          2       8.7841    167.0596    -26.7022           8.7841    173.6542    -26.7022
          3      -6.2851    -28.2069    177.5424          -6.7323    -28.2069    184.0167
          (     160.8272     67.6134      0.6507 ) (     167.2990     67.7525      0.6572 )
   23     1     137.8795    -11.2045     -4.3213         144.2262    -11.2045     -4.7677
          2      -8.7841    167.0596     26.7022          -8.7841    173.6542     26.7022
          3      -6.2851     28.2069    177.5424          -6.7323     28.2069    184.0167
          (     160.8272     67.6134      0.6507 ) (     167.2990     67.7525      0.6572 )
   24     1     139.7577      8.5030     -3.5627         146.1043      8.5030     -4.0091
          2       6.7582    163.8476    -16.5960           6.7582    170.4422    -16.5960
          3      -5.0651    -19.9445    176.4592          -5.5123    -19.9445    182.9335
          (     160.0215     53.2167      0.4620 ) (     166.4933     53.4504      0.4640 )
   25     1      -5.7914     64.4945   -172.2157           0.5552     64.4945   -172.6621
          2      62.3663    -22.2368    -57.8797          62.3663    -15.6422    -57.8797
          3    -221.7719    -57.2571    -31.9929        -222.2191    -57.2571    -25.5186
          (     -20.0070    426.4408      0.2377 ) (     -13.5352    427.2933      0.2362 )
   26     1      -5.7914    -64.4945   -172.2157           0.5552    -64.4945   -172.6621
          2     -62.3663    -22.2368     57.8797         -62.3663    -15.6422     57.8797
          3    -221.7719     57.2571    -31.9929        -222.2191     57.2571    -25.5186
          (     -20.0070    426.4408      0.2377 ) (     -13.5352    427.2933      0.2362 )
   27     1    -141.9272     26.9696   -113.2413        -135.5806     26.9696   -113.6877
          2      54.0279     33.1324   -154.1177          54.0279     39.7271   -154.1177
          3     -65.7244   -213.3296    119.3715         -66.1717   -213.3296    125.8458
          (       3.5256    458.4489      0.7001 ) (       9.9974    459.0492      0.6977 )
   28     1    -141.9272    -26.9696   -113.2413        -135.5806    -26.9696   -113.6877
          2     -54.0279     33.1324    154.1177         -54.0279     39.7271    154.1177
          3     -65.7244    213.3296    119.3715         -66.1717    213.3296    125.8458
          (       3.5256    458.4489      0.7001 ) (       9.9974    459.0492      0.6977 )
```

The susceptibility's mean is -125.7. For a cell of 328.5 Å³ that is -0.635×10⁻⁶ by volume, so the sample's own field adds −(8π/3) × (-0.635) = 5.32 ppm. Atom 1's tensor without that term has the diagonal 68.42, 51.21, -10.67, whose mean is 36.32. With the term, and averaged over like atoms, O1 has 41.64 ppm. Like atoms differ by at most 0.00 ppm before they are averaged.

| Site | σ₁₁ | σ₂₂ | σ₃₃ | Isotropic |
| --- | --- | --- | --- | --- |
| O1 | -31.7 | 21.3 | 135.3 | 41.6 |
| O2 | -31.0 | 21.3 | 134.2 | 41.5 |
| O3 | -18.9 | 15.5 | 104.4 | 33.6 |
| O4 | 2.0 | 27.7 | 106.2 | 45.3 |
| O5 | 64.9 | 94.6 | 154.7 | 104.8 |
| O6 | 82.8 | 97.5 | 157.6 | 112.6 |
| O7 | -955.9 | -733.7 | 130.6 | -519.7 |
| O8 | -963.4 | -761.3 | 147.3 | -525.8 |
| O9 | -91.7 | 4.8 | 110.7 | 7.9 |
| O10 | -96.6 | 5.5 | 115.8 | 8.2 |
| S1 | 142.8 | 157.1 | 196.2 | 165.3 |
| S2 | 139.7 | 151.3 | 207.5 | 166.1 |
| Ti1 | -211.5 | -48.3 | 215.8 | -14.7 |
| Ti2 | -167.3 | -97.9 | 291.8 | 8.8 |

| Site | Atoms | Isotropic shielding (ppm) | Span (ppm) | Skew |
| --- | --- | --- | --- | --- |
| O1 | 2 | 41.8 ± 0.2 | 166.6 ± 0.5 | +0.37 |
| O2 | 2 | 41.8 ± 0.3 | 164.4 ± 0.7 | +0.37 |
| O3 | 2 | 33.6 ± 0.1 | 123.4 ± 0.1 | +0.44 |
| O4 | 2 | 45.2 ± 0.1 | 104.4 ± 0.1 | +0.50 |
| O5 | 2 | 104.7 ± <0.1 | 89.8 ± <0.1 | +0.34 |
| O6 | 2 | 112.6 ± 0.1 | 74.8 ± 0.1 | +0.61 |
| O7 | 2 | -519.7 ± <0.1 | 1086.6 ± 0.1 | +0.59 |
| O8 | 2 | -525.7 ± <0.1 | 1110.9 ± 0.2 | +0.64 |
| O9 | 2 | 8.0 ± <0.1 | 202.2 ± 0.1 | +0.05 |
| O10 | 2 | 8.3 ± 0.1 | 212.2 ± 0.2 | +0.04 |
| S1 | 2 | 165.3 ± 0.1 | 53.4 ± 0.1 | +0.47 |
| S2 | 2 | 166.1 ± 0.1 | 67.7 ± 0.1 | +0.66 |
| Ti1 | 2 | -13.9 ± 0.8 | 427.9 ± 0.5 | +0.23 |
| Ti2 | 2 | 9.4 ± 0.6 | 457.9 ± 1.2 | +0.70 |

### SnO2, a competing phase

Within 0.02 Å its space group is P42/mnm, and its cell of 6 atoms has these vectors in Å, which fix x, y and z: a₁ = (0.0000, 0.0000, 3.2004); a₂ = (4.7469, 0.0000, 0.0000); a₃ = (0.0000, 4.7469, 0.0000). Each atom's number in VASP's tables for this cell (a supercell has its own), its site and its fractional coordinates are:

```
  1 O1    0.50000 0.19420 0.80580
  2 O1    0.50000 0.80580 0.19420
  3 O1    0.00000 0.30580 0.30580
  4 O1    0.00000 0.69420 0.69420
  5 Sn1   0.50000 0.50000 0.50000
  6 Sn1   0.00000 0.00000 0.00000
```

| Site | Atoms in the cell | Neighbours (within 1.2 times either atom's nearest, as they are or scaled by covalent radii, with no atom but hydrogen between; a cation among anions lists only those) |
| --- | --- | --- |
| O1 | 4 | 3 Sn at 2.05–2.06 Å |
| Sn1 | 2 | 6 O at 2.05–2.06 Å |

The main mesh makes the crystal repeat after at least 47.5 Å, with 1500 k-points. On it r²SCAN-L's least direct gap is 1.66 eV. VASP's susceptibility, in 10⁻⁶ cm³ per mole of cells, and its tensors, in ppm, are:

```
Approximate magnetic susceptibility, vGv (10^-6 cm^3/mole)
     1        -50.321028          0.000000          0.000000
     2         -0.000000        -50.321028          0.000000
     3          0.000000          0.000000        -50.680643

CSA tensor (J. Mason, Solid State Nucl. Magn. Reson. 2, 285 (1993))
  for chemical shielding  (including the isotropic core contribution)
  BDIR labels direction of applied magnetic field (i.e. B0)
  For BDIR==1, B0 along x-axis, etc.
  Induced field listed along cartesian directions for each BDIR
 ------------------------------------------------------------------------------------------
                 EXCLUDING G=0 CONTRIBUTION              INCLUDING G=0 CONTRIBUTION
 ------------------------------------------------------------------------------------------
  ion  BDIR            X           Y           Z                X           Y           Z
          (   iso_shield        span        skew ) (   iso_shield        span        skew )
 ------------------------------------------------------------------------------------------
    1     1     129.0618    -44.5337      0.0000         140.6483    -44.5337      0.0000
          2     -44.5337    129.0618     -0.0000         -44.5337    140.6483     -0.0000
          3       0.0000     -0.0000    144.9464           0.0000     -0.0000    156.4823
          (     134.3567     89.0673     -0.3567 ) (     145.9263     89.0673     -0.3556 )
    2     1     129.0618    -44.5337      0.0000         140.6483    -44.5337      0.0000
          2     -44.5337    129.0618     -0.0000         -44.5337    140.6483     -0.0000
          3       0.0000     -0.0000    144.9464           0.0000     -0.0000    156.4823
          (     134.3567     89.0673     -0.3567 ) (     145.9263     89.0673     -0.3556 )
    3     1     129.0618     44.5337      0.0000         140.6483     44.5337      0.0000
          2      44.5337    129.0618      0.0000          44.5337    140.6483      0.0000
          3       0.0000      0.0000    144.9464           0.0000      0.0000    156.4823
          (     134.3567     89.0673     -0.3567 ) (     145.9263     89.0673     -0.3556 )
    4     1     129.0618     44.5337      0.0000         140.6483     44.5337      0.0000
          2      44.5337    129.0618      0.0000          44.5337    140.6483      0.0000
          3       0.0000     -0.0000    144.9464           0.0000     -0.0000    156.4823
          (     134.3567     89.0673     -0.3567 ) (     145.9263     89.0673     -0.3556 )
    5     1    3244.1953     -6.3928      0.0000        3255.7819     -6.3928      0.0000
          2      -6.3928   3244.1953      0.0000          -6.3928   3255.7819      0.0000
          3       0.0000      0.0000   3345.3233           0.0000      0.0000   3356.8592
          (    3277.9047    107.5208      0.7622 ) (    3289.4743    107.4702      0.7621 )
    6     1    3244.1953      6.3928      0.0000        3255.7819      6.3928      0.0000
          2       6.3928   3244.1953      0.0000           6.3928   3255.7819      0.0000
          3       0.0000      0.0000   3345.3233           0.0000      0.0000   3356.8592
          (    3277.9047    107.5208      0.7622 ) (    3289.4743    107.4702      0.7621 )
```

The susceptibility's mean is -50.4. For a cell of 72.1 Å³ that is -1.161×10⁻⁶ by volume, so the sample's own field adds −(8π/3) × (-1.161) = 9.73 ppm. Atom 1's tensor without that term has the diagonal 129.06, 129.06, 144.95, whose mean is 134.36. With the term, and averaged over like atoms, O1 has 144.09 ppm. Like atoms differ by at most 0.00 ppm before they are averaged.

| Site | σ₁₁ | σ₂₂ | σ₃₃ | Isotropic |
| --- | --- | --- | --- | --- |
| O1 | 94.2 | 154.7 | 183.3 | 144.1 |
| Sn1 | 3247.5 | 3260.3 | 3355.1 | 3287.6 |

The coarser mesh makes the crystal repeat after at least 33.2 Å, with 539 k-points. On it r²SCAN-L's least direct gap is 1.87 eV. VASP's susceptibility, in 10⁻⁶ cm³ per mole of cells, and its tensors, in ppm, are:

```
Approximate magnetic susceptibility, vGv (10^-6 cm^3/mole)
     1        -49.572346         -0.000000          0.000000
     2         -0.000000        -49.572346          0.000000
     3          0.000000          0.000000        -51.046178

CSA tensor (J. Mason, Solid State Nucl. Magn. Reson. 2, 285 (1993))
  for chemical shielding  (including the isotropic core contribution)
  BDIR labels direction of applied magnetic field (i.e. B0)
  For BDIR==1, B0 along x-axis, etc.
  Induced field listed along cartesian directions for each BDIR
 ------------------------------------------------------------------------------------------
                 EXCLUDING G=0 CONTRIBUTION              INCLUDING G=0 CONTRIBUTION
 ------------------------------------------------------------------------------------------
  ion  BDIR            X           Y           Z                X           Y           Z
          (   iso_shield        span        skew ) (   iso_shield        span        skew )
 ------------------------------------------------------------------------------------------
    1     1     129.5854    -44.5627      0.0000         141.0211    -44.5627      0.0000
          2     -44.5627    129.5854      0.0000         -44.5627    141.0211      0.0000
          3       0.0000      0.0000    145.7494           0.0000      0.0000    157.3511
          (     134.9734     89.1254     -0.3627 ) (     146.4645     89.1254     -0.3665 )
    2     1     129.5854    -44.5627      0.0000         141.0211    -44.5627      0.0000
          2     -44.5627    129.5854      0.0000         -44.5627    141.0211      0.0000
          3       0.0000      0.0000    145.7494           0.0000      0.0000    157.3511
          (     134.9734     89.1254     -0.3627 ) (     146.4645     89.1254     -0.3665 )
    3     1     129.5854     44.5627      0.0000         141.0211     44.5627      0.0000
          2      44.5627    129.5854      0.0000          44.5627    141.0211      0.0000
          3       0.0000      0.0000    145.7494           0.0000      0.0000    157.3511
          (     134.9734     89.1254     -0.3627 ) (     146.4645     89.1254     -0.3665 )
    4     1     129.5854     44.5627      0.0000         141.0211     44.5627      0.0000
          2      44.5627    129.5854      0.0000          44.5627    141.0211      0.0000
          3       0.0000      0.0000    145.7494           0.0000      0.0000    157.3511
          (     134.9734     89.1254     -0.3627 ) (     146.4645     89.1254     -0.3665 )
    5     1    3244.4153     -6.3339      0.0000        3255.8510     -6.3339      0.0000
          2      -6.3339   3244.4153      0.0000          -6.3339   3255.8510      0.0000
          3       0.0000      0.0000   3345.4631           0.0000      0.0000   3357.0648
          (    3278.0979    107.3816      0.7641 ) (    3289.5889    107.5477      0.7644 )
    6     1    3244.4153      6.3339      0.0000        3255.8510      6.3339      0.0000
          2       6.3339   3244.4153      0.0000           6.3339   3255.8510      0.0000
          3       0.0000      0.0000   3345.4631           0.0000      0.0000   3357.0648
          (    3278.0979    107.3816      0.7641 ) (    3289.5889    107.5477      0.7644 )
```

The susceptibility's mean is -50.1. For a cell of 72.1 Å³ that is -1.153×10⁻⁶ by volume, so the sample's own field adds −(8π/3) × (-1.153) = 9.66 ppm. Atom 1's tensor without that term has the diagonal 129.59, 129.59, 145.75, whose mean is 134.97. With the term, and averaged over like atoms, O1 has 144.63 ppm. Like atoms differ by at most 0.00 ppm before they are averaged.

| Site | σ₁₁ | σ₂₂ | σ₃₃ | Isotropic |
| --- | --- | --- | --- | --- |
| O1 | 94.6 | 155.6 | 183.7 | 144.6 |
| Sn1 | 3247.6 | 3260.3 | 3355.3 | 3287.8 |

| Site | Atoms | Isotropic shielding (ppm) | Span (ppm) | Skew |
| --- | --- | --- | --- | --- |
| O1 | 4 | 144.1 ± 0.5 | 89.1 ± 0.1 | -0.36 |
| Sn1 | 2 | 3287.6 ± 0.1 | 107.6 ± 0.1 | +0.76 |

### S, a competing phase

Within 0.02 Å its space group is Fddd, and its cell of 32 atoms has these vectors in Å, which fix x, y and z: a₁ = (5.1718, 6.3598, 0.0000); a₂ = (-5.1718, 6.3598, 0.0000); a₃ = (5.1718, 0.0000, 12.1855). Each atom's number in VASP's tables for this cell (a supercell has its own), its site and its fractional coordinates are:

```
  1 S1    0.57674 0.76542 0.64917
  2 S1    0.88374 0.77410 0.35084
  3 S1    0.76542 0.57674 0.35084
  4 S1    0.77409 0.88374 0.64917
  5 S1    0.67326 0.48458 0.85084
  6 S1    0.36626 0.47591 0.14917
  7 S1    0.48458 0.67326 0.14917
  8 S1    0.47590 0.36626 0.85084
  9 S2    0.34426 0.93895 0.75611
 10 S2    0.81716 0.89963 0.24389
 11 S2    0.93895 0.34426 0.24389
 12 S2    0.89963 0.81716 0.75611
 13 S2    0.90574 0.31105 0.74389
 14 S2    0.43284 0.35037 0.25611
 15 S2    0.31105 0.90574 0.25611
 16 S2    0.35037 0.43284 0.74389
 17 S3    0.29894 0.88423 0.90217
 18 S3    0.01793 0.79889 0.09784
 19 S3    0.88423 0.29894 0.09784
 20 S3    0.79889 0.01793 0.90217
 21 S3    0.95106 0.36577 0.59784
 22 S3    0.23207 0.45111 0.40217
 23 S3    0.36577 0.95106 0.40217
 24 S3    0.45111 0.23207 0.59784
 25 S4    0.36991 0.05981 0.01092
 26 S4    0.95111 0.61916 0.98908
 27 S4    0.05981 0.36992 0.98908
 28 S4    0.61916 0.95111 0.01092
 29 S4    0.88008 0.19019 0.48908
 30 S4    0.29889 0.63084 0.51092
 31 S4    0.19019 0.88009 0.51092
 32 S4    0.63084 0.29889 0.48908
```

| Site | Atoms in the cell | Neighbours (within 1.2 times either atom's nearest, as they are or scaled by covalent radii, with no atom but hydrogen between; a cation among anions lists only those) |
| --- | --- | --- |
| S1 | 8 | 2 S at 2.05–2.06 Å |
| S2 | 8 | 2 S at 2.05 Å |
| S3 | 8 | 2 S at 2.05 Å |
| S4 | 8 | 2 S at 2.05 Å |

The main mesh makes the crystal repeat after at least 31 Å, with 72 k-points. On it r²SCAN-L's least direct gap is 2.37 eV. VASP's susceptibility, in 10⁻⁶ cm³ per mole of cells, and its tensors, in ppm, are:

```
Approximate magnetic susceptibility, vGv (10^-6 cm^3/mole)
     1       -419.940436          0.000000          0.000000
     2          0.000000       -391.976300          0.000000
     3          0.000000          0.000000       -366.829795

CSA tensor (J. Mason, Solid State Nucl. Magn. Reson. 2, 285 (1993))
  for chemical shielding  (including the isotropic core contribution)
  BDIR labels direction of applied magnetic field (i.e. B0)
  For BDIR==1, B0 along x-axis, etc.
  Induced field listed along cartesian directions for each BDIR
 ------------------------------------------------------------------------------------------
                 EXCLUDING G=0 CONTRIBUTION              INCLUDING G=0 CONTRIBUTION
 ------------------------------------------------------------------------------------------
  ion  BDIR            X           Y           Z                X           Y           Z
          (   iso_shield        span        skew ) (   iso_shield        span        skew )
 ------------------------------------------------------------------------------------------
    1     1     412.2742   -204.2016   -137.0390         422.0079   -204.2016   -137.0390
          2    -225.0091    415.5523     32.0573        -225.0091    424.8038     32.0573
          3    -185.0552     67.5004    139.7738        -185.0552     67.5004    148.6256
          (     322.5335    614.3042      0.4059 ) (     331.8124    614.6900      0.4055 )
    2     1     412.2742    204.2016    137.0390         422.0079    204.2016    137.0390
          2     225.0091    415.5523     32.0573         225.0091    424.8038     32.0573
          3     185.0552     67.5004    139.7738         185.0552     67.5004    148.6256
          (     322.5335    614.3042      0.4059 ) (     331.8124    614.6900      0.4055 )
    3     1     412.2742    204.2016   -137.0390         422.0079    204.2016   -137.0390
          2     225.0091    415.5523    -32.0573         225.0091    424.8038    -32.0573
          3    -185.0552    -67.5004    139.7738        -185.0552    -67.5004    148.6256
          (     322.5335    614.3042      0.4059 ) (     331.8124    614.6900      0.4055 )
    4     1     412.2742   -204.2016    137.0390         422.0079   -204.2016    137.0390
          2    -225.0091    415.5523    -32.0573        -225.0091    424.8038    -32.0573
          3     185.0552    -67.5004    139.7738         185.0552    -67.5004    148.6256
          (     322.5335    614.3042      0.4059 ) (     331.8124    614.6900      0.4055 )
    5     1     412.2742   -204.2016   -137.0390         422.0079   -204.2016   -137.0390
          2    -225.0091    415.5523     32.0573        -225.0091    424.8038     32.0573
          3    -185.0552     67.5004    139.7738        -185.0552     67.5004    148.6256
          (     322.5335    614.3042      0.4059 ) (     331.8124    614.6900      0.4055 )
    6     1     412.2742    204.2016    137.0390         422.0079    204.2016    137.0390
          2     225.0091    415.5523     32.0573         225.0091    424.8038     32.0573
          3     185.0552     67.5004    139.7738         185.0552     67.5004    148.6256
          (     322.5335    614.3042      0.4059 ) (     331.8124    614.6900      0.4055 )
    7     1     412.2742    204.2016   -137.0390         422.0079    204.2016   -137.0390
          2     225.0091    415.5523    -32.0573         225.0091    424.8038    -32.0573
          3    -185.0552    -67.5004    139.7738        -185.0552    -67.5004    148.6256
          (     322.5335    614.3042      0.4059 ) (     331.8124    614.6900      0.4055 )
    8     1     412.2742   -204.2016    137.0390         422.0079   -204.2016    137.0390
          2    -225.0091    415.5523    -32.0573        -225.0091    424.8038    -32.0573
          3     185.0552    -67.5004    139.7738         185.0552    -67.5004    148.6256
          (     322.5335    614.3042      0.4059 ) (     331.8124    614.6900      0.4055 )
    9     1     544.8599   -244.2018     25.3650         554.5935   -244.2018     25.3650
          2    -173.9696    163.6568    -70.2832        -173.9696    172.9083    -70.2832
          3      62.9256    -80.7979    237.8621          62.9256    -80.7979    246.7139
          (     315.4596    593.3831      0.3779 ) (     324.7386    593.7292      0.3795 )
   10     1     544.8599    244.2018    -25.3650         554.5935    244.2018    -25.3650
          2     173.9696    163.6568    -70.2832         173.9696    172.9083    -70.2832
          3     -62.9256    -80.7979    237.8621         -62.9256    -80.7979    246.7139
          (     315.4596    593.3831      0.3779 ) (     324.7386    593.7292      0.3795 )
   11     1     544.8599    244.2018     25.3650         554.5935    244.2018     25.3650
          2     173.9696    163.6568     70.2832         173.9696    172.9083     70.2832
          3      62.9256     80.7979    237.8621          62.9256     80.7979    246.7139
          (     315.4596    593.3831      0.3779 ) (     324.7386    593.7292      0.3795 )
   12     1     544.8599   -244.2018    -25.3650         554.5935   -244.2018    -25.3650
          2    -173.9696    163.6568     70.2832        -173.9696    172.9083     70.2832
          3     -62.9256     80.7979    237.8621         -62.9256     80.7979    246.7139
          (     315.4596    593.3831      0.3779 ) (     324.7386    593.7292      0.3795 )
   13     1     544.8599   -244.2018     25.3650         554.5935   -244.2018     25.3650
          2    -173.9696    163.6568    -70.2832        -173.9696    172.9083    -70.2832
          3      62.9256    -80.7979    237.8621          62.9256    -80.7979    246.7139
          (     315.4596    593.3831      0.3779 ) (     324.7386    593.7292      0.3795 )
   14     1     544.8599    244.2018    -25.3650         554.5935    244.2018    -25.3650
          2     173.9696    163.6568    -70.2832         173.9696    172.9083    -70.2832
          3     -62.9256    -80.7979    237.8621         -62.9256    -80.7979    246.7139
          (     315.4596    593.3831      0.3779 ) (     324.7386    593.7292      0.3795 )
   15     1     544.8599    244.2018     25.3650         554.5935    244.2018     25.3650
          2     173.9696    163.6568     70.2832         173.9696    172.9083     70.2832
          3      62.9256     80.7979    237.8621          62.9256     80.7979    246.7139
          (     315.4596    593.3831      0.3779 ) (     324.7386    593.7292      0.3795 )
   16     1     544.8599   -244.2018    -25.3650         554.5935   -244.2018    -25.3650
          2    -173.9696    163.6568     70.2832        -173.9696    172.9083     70.2832
          3     -62.9256     80.7979    237.8621         -62.9256     80.7979    246.7139
          (     315.4596    593.3831      0.3779 ) (     324.7386    593.7292      0.3795 )
   17     1     264.7395   -229.7596     40.4160         274.4731   -229.7596     40.4160
          2    -302.7957    465.9097    -14.0355        -302.7957    475.1612    -14.0355
          3      90.9889     -0.4533    221.3381          90.9889     -0.4533    230.1899
          (     317.3291    589.8835      0.4279 ) (     326.6081    589.7714      0.4299 )
   18     1     264.7395    229.7596    -40.4160         274.4731    229.7596    -40.4160
          2     302.7957    465.9097    -14.0355         302.7957    475.1612    -14.0355
          3     -90.9889     -0.4533    221.3381         -90.9889     -0.4533    230.1899
          (     317.3291    589.8835      0.4279 ) (     326.6081    589.7714      0.4299 )
   19     1     264.7395    229.7596     40.4160         274.4731    229.7596     40.4160
          2     302.7957    465.9097     14.0355         302.7957    475.1612     14.0355
          3      90.9889      0.4533    221.3381          90.9889      0.4533    230.1899
          (     317.3291    589.8835      0.4279 ) (     326.6081    589.7714      0.4299 )
   20     1     264.7395   -229.7596    -40.4160         274.4731   -229.7596    -40.4160
          2    -302.7957    465.9097     14.0355        -302.7957    475.1612     14.0355
          3     -90.9889      0.4533    221.3381         -90.9889      0.4533    230.1899
          (     317.3291    589.8835      0.4279 ) (     326.6081    589.7714      0.4299 )
   21     1     264.7395   -229.7596     40.4160         274.4731   -229.7596     40.4160
          2    -302.7957    465.9097    -14.0355        -302.7957    475.1612    -14.0355
          3      90.9889     -0.4533    221.3381          90.9889     -0.4533    230.1899
          (     317.3291    589.8835      0.4279 ) (     326.6081    589.7714      0.4299 )
   22     1     264.7395    229.7596    -40.4160         274.4731    229.7596    -40.4160
          2     302.7957    465.9097    -14.0355         302.7957    475.1612    -14.0355
          3     -90.9889     -0.4533    221.3381         -90.9889     -0.4533    230.1899
          (     317.3291    589.8835      0.4279 ) (     326.6081    589.7714      0.4299 )
   23     1     264.7395    229.7596     40.4160         274.4731    229.7596     40.4160
          2     302.7957    465.9097     14.0355         302.7957    475.1612     14.0355
          3      90.9889      0.4533    221.3381          90.9889      0.4533    230.1899
          (     317.3291    589.8835      0.4279 ) (     326.6081    589.7714      0.4299 )
   24     1     264.7395   -229.7596    -40.4160         274.4731   -229.7596    -40.4160
          2    -302.7957    465.9097     14.0355        -302.7957    475.1612     14.0355
          3     -90.9889      0.4533    221.3381         -90.9889      0.4533    230.1899
          (     317.3291    589.8835      0.4279 ) (     326.6081    589.7714      0.4299 )
   25     1     516.1872   -198.1853    -63.6110         525.9209   -198.1853    -63.6110
          2    -170.8306    312.7393    100.3933        -170.8306    321.9908    100.3933
          3    -105.1826    144.2356    130.5158        -105.1826    144.2356    139.3676
          (     319.8141    591.1320      0.4536 ) (     329.0931    591.7418      0.4527 )
   26     1     516.1872    198.1853     63.6110         525.9209    198.1853     63.6110
          2     170.8306    312.7393    100.3933         170.8306    321.9908    100.3933
          3     105.1826    144.2356    130.5158         105.1826    144.2356    139.3676
          (     319.8141    591.1320      0.4536 ) (     329.0931    591.7418      0.4527 )
   27     1     516.1872    198.1853    -63.6110         525.9209    198.1853    -63.6110
          2     170.8306    312.7393   -100.3933         170.8306    321.9908   -100.3933
          3    -105.1826   -144.2356    130.5158        -105.1826   -144.2356    139.3676
          (     319.8141    591.1320      0.4536 ) (     329.0931    591.7418      0.4527 )
   28     1     516.1872   -198.1853     63.6110         525.9209   -198.1853     63.6110
          2    -170.8306    312.7393   -100.3933        -170.8306    321.9908   -100.3933
          3     105.1826   -144.2356    130.5158         105.1826   -144.2356    139.3676
          (     319.8141    591.1320      0.4536 ) (     329.0931    591.7418      0.4527 )
   29     1     516.1872   -198.1853    -63.6110         525.9209   -198.1853    -63.6110
          2    -170.8306    312.7393    100.3933        -170.8306    321.9908    100.3933
          3    -105.1826    144.2356    130.5158        -105.1826    144.2356    139.3676
          (     319.8141    591.1320      0.4536 ) (     329.0931    591.7418      0.4527 )
   30     1     516.1872    198.1853     63.6110         525.9209    198.1853     63.6110
          2     170.8306    312.7393    100.3933         170.8306    321.9908    100.3933
          3     105.1826    144.2356    130.5158         105.1826    144.2356    139.3676
          (     319.8141    591.1320      0.4536 ) (     329.0931    591.7418      0.4527 )
   31     1     516.1872    198.1853    -63.6110         525.9209    198.1853    -63.6110
          2     170.8306    312.7393   -100.3933         170.8306    321.9908   -100.3933
          3    -105.1826   -144.2356    130.5158        -105.1826   -144.2356    139.3676
          (     319.8141    591.1320      0.4536 ) (     329.0931    591.7418      0.4527 )
   32     1     516.1872   -198.1853     63.6110         525.9209   -198.1853     63.6110
          2    -170.8306    312.7393   -100.3933        -170.8306    321.9908   -100.3933
          3     105.1826   -144.2356    130.5158         105.1826   -144.2356    139.3676
          (     319.8141    591.1320      0.4536 ) (     329.0931    591.7418      0.4527 )
```

The susceptibility's mean is -392.9. For a cell of 801.6 Å³ that is -0.814×10⁻⁶ by volume, so the sample's own field adds −(8π/3) × (-0.814) = 6.82 ppm. Atom 1's tensor without that term has the diagonal 412.27, 415.55, 139.77, whose mean is 322.53. With the term, and averaged over like atoms, S1 has 329.35 ppm. Like atoms differ by at most 0.00 ppm before they are averaged.

| Site | σ₁₁ | σ₂₂ | σ₃₃ | Isotropic |
| --- | --- | --- | --- | --- |
| S1 | 63.5 | 246.3 | 678.3 | 329.4 |
| S2 | 63.0 | 247.2 | 656.7 | 322.3 |
| S3 | 71.5 | 239.6 | 661.3 | 324.1 |
| S4 | 75.4 | 237.3 | 667.2 | 326.6 |

The coarser mesh makes the crystal repeat after at least 20.7 Å, with 16 k-points. On it r²SCAN-L's least direct gap is 2.39 eV. VASP's susceptibility, in 10⁻⁶ cm³ per mole of cells, and its tensors, in ppm, are:

```
Approximate magnetic susceptibility, vGv (10^-6 cm^3/mole)
     1       -419.044616          0.000000          0.000000
     2          0.000000       -391.508958          0.000000
     3          0.000000          0.000000       -367.365813

CSA tensor (J. Mason, Solid State Nucl. Magn. Reson. 2, 285 (1993))
  for chemical shielding  (including the isotropic core contribution)
  BDIR labels direction of applied magnetic field (i.e. B0)
  For BDIR==1, B0 along x-axis, etc.
  Induced field listed along cartesian directions for each BDIR
 ------------------------------------------------------------------------------------------
                 EXCLUDING G=0 CONTRIBUTION              INCLUDING G=0 CONTRIBUTION
 ------------------------------------------------------------------------------------------
  ion  BDIR            X           Y           Z                X           Y           Z
          (   iso_shield        span        skew ) (   iso_shield        span        skew )
 ------------------------------------------------------------------------------------------
    1     1     411.8690   -205.1094   -136.7790         421.5806   -205.1094   -136.7790
          2    -225.7333    414.3830     33.3952        -225.7333    423.6246     33.3952
          3    -185.6082     67.7348    139.8476        -185.6082     67.7348    148.7148
          (     322.0332    614.8143      0.4118 ) (     331.3067    615.1793      0.4115 )
    2     1     411.8690    205.1094    136.7790         421.5806    205.1094    136.7790
          2     225.7333    414.3830     33.3952         225.7333    423.6246     33.3952
          3     185.6082     67.7348    139.8476         185.6082     67.7348    148.7148
          (     322.0332    614.8143      0.4118 ) (     331.3067    615.1793      0.4115 )
    3     1     411.8690    205.1094   -136.7790         421.5806    205.1094   -136.7790
          2     225.7333    414.3830    -33.3952         225.7333    423.6246    -33.3952
          3    -185.6082    -67.7348    139.8476        -185.6082    -67.7348    148.7148
          (     322.0332    614.8143      0.4118 ) (     331.3067    615.1793      0.4115 )
    4     1     411.8690   -205.1094    136.7790         421.5806   -205.1094    136.7790
          2    -225.7333    414.3830    -33.3952        -225.7333    423.6246    -33.3952
          3     185.6082    -67.7348    139.8476         185.6082    -67.7348    148.7148
          (     322.0332    614.8143      0.4118 ) (     331.3067    615.1793      0.4115 )
    5     1     411.8690   -205.1094   -136.7790         421.5806   -205.1094   -136.7790
          2    -225.7333    414.3830     33.3952        -225.7333    423.6246     33.3952
          3    -185.6082     67.7348    139.8476        -185.6082     67.7348    148.7148
          (     322.0332    614.8143      0.4118 ) (     331.3067    615.1793      0.4115 )
    6     1     411.8690    205.1094    136.7790         421.5806    205.1094    136.7790
          2     225.7333    414.3830     33.3952         225.7333    423.6246     33.3952
          3     185.6082     67.7348    139.8476         185.6082     67.7348    148.7148
          (     322.0332    614.8143      0.4118 ) (     331.3067    615.1793      0.4115 )
    7     1     411.8690    205.1094   -136.7790         421.5806    205.1094   -136.7790
          2     225.7333    414.3830    -33.3952         225.7333    423.6246    -33.3952
          3    -185.6082    -67.7348    139.8476        -185.6082    -67.7348    148.7148
          (     322.0332    614.8143      0.4118 ) (     331.3067    615.1793      0.4115 )
    8     1     411.8690   -205.1094    136.7790         421.5806   -205.1094    136.7790
          2    -225.7333    414.3830    -33.3952        -225.7333    423.6246    -33.3952
          3     185.6082    -67.7348    139.8476         185.6082    -67.7348    148.7148
          (     322.0332    614.8143      0.4118 ) (     331.3067    615.1793      0.4115 )
    9     1     547.6252   -242.8480     24.7008         557.3367   -242.8480     24.7008
          2    -172.1337    164.4651    -72.2024        -172.1337    173.7067    -72.2024
          3      62.3567    -81.1951    237.7908          62.3567    -81.1951    246.6580
          (     316.6270    593.2769      0.3784 ) (     325.9005    593.6184      0.3798 )
   10     1     547.6252    242.8480    -24.7008         557.3367    242.8480    -24.7008
          2     172.1337    164.4651    -72.2024         172.1337    173.7067    -72.2024
          3     -62.3567    -81.1951    237.7908         -62.3567    -81.1951    246.6580
          (     316.6270    593.2769      0.3784 ) (     325.9005    593.6184      0.3798 )
   11     1     547.6252    242.8480     24.7008         557.3367    242.8480     24.7008
          2     172.1337    164.4651     72.2024         172.1337    173.7067     72.2024
          3      62.3567     81.1951    237.7908          62.3567     81.1951    246.6580
          (     316.6270    593.2769      0.3784 ) (     325.9005    593.6184      0.3798 )
   12     1     547.6252   -242.8480    -24.7008         557.3367   -242.8480    -24.7008
          2    -172.1337    164.4651     72.2024        -172.1337    173.7067     72.2024
          3     -62.3567     81.1951    237.7908         -62.3567     81.1951    246.6580
          (     316.6270    593.2769      0.3784 ) (     325.9005    593.6184      0.3798 )
   13     1     547.6252   -242.8480     24.7008         557.3367   -242.8480     24.7008
          2    -172.1337    164.4651    -72.2024        -172.1337    173.7067    -72.2024
          3      62.3567    -81.1951    237.7908          62.3567    -81.1951    246.6580
          (     316.6270    593.2769      0.3784 ) (     325.9005    593.6184      0.3798 )
   14     1     547.6252    242.8480    -24.7008         557.3367    242.8480    -24.7008
          2     172.1337    164.4651    -72.2024         172.1337    173.7067    -72.2024
          3     -62.3567    -81.1951    237.7908         -62.3567    -81.1951    246.6580
          (     316.6270    593.2769      0.3784 ) (     325.9005    593.6184      0.3798 )
   15     1     547.6252    242.8480     24.7008         557.3367    242.8480     24.7008
          2     172.1337    164.4651     72.2024         172.1337    173.7067     72.2024
          3      62.3567     81.1951    237.7908          62.3567     81.1951    246.6580
          (     316.6270    593.2769      0.3784 ) (     325.9005    593.6184      0.3798 )
   16     1     547.6252   -242.8480    -24.7008         557.3367   -242.8480    -24.7008
          2    -172.1337    164.4651     72.2024        -172.1337    173.7067     72.2024
          3     -62.3567     81.1951    237.7908         -62.3567     81.1951    246.6580
          (     316.6270    593.2769      0.3784 ) (     325.9005    593.6184      0.3798 )
   17     1     264.7811   -230.2518     40.1064         274.4927   -230.2518     40.1064
          2    -304.4265    467.4509    -17.3458        -304.4265    476.6924    -17.3458
          3      93.4747     -2.7186    227.0594          93.4747     -2.7186    235.9265
          (     319.7638    592.1247      0.4175 ) (     329.0372    592.0077      0.4194 )
   18     1     264.7811    230.2518    -40.1064         274.4927    230.2518    -40.1064
          2     304.4265    467.4509    -17.3458         304.4265    476.6924    -17.3458
          3     -93.4747     -2.7186    227.0594         -93.4747     -2.7186    235.9265
          (     319.7638    592.1247      0.4175 ) (     329.0372    592.0077      0.4194 )
   19     1     264.7811    230.2518     40.1064         274.4927    230.2518     40.1064
          2     304.4265    467.4509     17.3458         304.4265    476.6924     17.3458
          3      93.4747      2.7186    227.0594          93.4747      2.7186    235.9265
          (     319.7638    592.1247      0.4175 ) (     329.0372    592.0077      0.4194 )
   20     1     264.7811   -230.2518    -40.1064         274.4927   -230.2518    -40.1064
          2    -304.4265    467.4509     17.3458        -304.4265    476.6924     17.3458
          3     -93.4747      2.7186    227.0594         -93.4747      2.7186    235.9265
          (     319.7638    592.1247      0.4175 ) (     329.0372    592.0077      0.4194 )
   21     1     264.7811   -230.2518     40.1064         274.4927   -230.2518     40.1064
          2    -304.4265    467.4509    -17.3458        -304.4265    476.6924    -17.3458
          3      93.4747     -2.7186    227.0594          93.4747     -2.7186    235.9265
          (     319.7638    592.1247      0.4175 ) (     329.0372    592.0077      0.4194 )
   22     1     264.7811    230.2518    -40.1064         274.4927    230.2518    -40.1064
          2     304.4265    467.4509    -17.3458         304.4265    476.6924    -17.3458
          3     -93.4747     -2.7186    227.0594         -93.4747     -2.7186    235.9265
          (     319.7638    592.1247      0.4175 ) (     329.0372    592.0077      0.4194 )
   23     1     264.7811    230.2518     40.1064         274.4927    230.2518     40.1064
          2     304.4265    467.4509     17.3458         304.4265    476.6924     17.3458
          3      93.4747      2.7186    227.0594          93.4747      2.7186    235.9265
          (     319.7638    592.1247      0.4175 ) (     329.0372    592.0077      0.4194 )
   24     1     264.7811   -230.2518    -40.1064         274.4927   -230.2518    -40.1064
          2    -304.4265    467.4509     17.3458        -304.4265    476.6924     17.3458
          3     -93.4747      2.7186    227.0594         -93.4747      2.7186    235.9265
          (     319.7638    592.1247      0.4175 ) (     329.0372    592.0077      0.4194 )
   25     1     515.8657   -198.0173    -63.6343         525.5773   -198.0173    -63.6343
          2    -171.0506    314.3601    100.8807        -171.0506    323.6017    100.8807
          3    -104.5625    145.3258    136.0731        -104.5625    145.3258    144.9403
          (     322.0996    587.7923      0.4569 ) (     331.3731    588.3701      0.4561 )
   26     1     515.8657    198.0173     63.6343         525.5773    198.0173     63.6343
          2     171.0506    314.3601    100.8807         171.0506    323.6017    100.8807
          3     104.5625    145.3258    136.0731         104.5625    145.3258    144.9403
          (     322.0996    587.7923      0.4569 ) (     331.3731    588.3701      0.4561 )
   27     1     515.8657    198.0173    -63.6343         525.5773    198.0173    -63.6343
          2     171.0506    314.3601   -100.8807         171.0506    323.6017   -100.8807
          3    -104.5625   -145.3258    136.0731        -104.5625   -145.3258    144.9403
          (     322.0996    587.7923      0.4569 ) (     331.3731    588.3701      0.4561 )
   28     1     515.8657   -198.0173     63.6343         525.5773   -198.0173     63.6343
          2    -171.0506    314.3601   -100.8807        -171.0506    323.6017   -100.8807
          3     104.5625   -145.3258    136.0731         104.5625   -145.3258    144.9403
          (     322.0996    587.7923      0.4569 ) (     331.3731    588.3701      0.4561 )
   29     1     515.8657   -198.0173    -63.6343         525.5773   -198.0173    -63.6343
          2    -171.0506    314.3601    100.8807        -171.0506    323.6017    100.8807
          3    -104.5625    145.3258    136.0731        -104.5625    145.3258    144.9403
          (     322.0996    587.7923      0.4569 ) (     331.3731    588.3701      0.4561 )
   30     1     515.8657    198.0173     63.6343         525.5773    198.0173     63.6343
          2     171.0506    314.3601    100.8807         171.0506    323.6017    100.8807
          3     104.5625    145.3258    136.0731         104.5625    145.3258    144.9403
          (     322.0996    587.7923      0.4569 ) (     331.3731    588.3701      0.4561 )
   31     1     515.8657    198.0173    -63.6343         525.5773    198.0173    -63.6343
          2     171.0506    314.3601   -100.8807         171.0506    323.6017   -100.8807
          3    -104.5625   -145.3258    136.0731        -104.5625   -145.3258    144.9403
          (     322.0996    587.7923      0.4569 ) (     331.3731    588.3701      0.4561 )
   32     1     515.8657   -198.0173     63.6343         525.5773   -198.0173     63.6343
          2    -171.0506    314.3601   -100.8807        -171.0506    323.6017   -100.8807
          3     104.5625   -145.3258    136.0731         104.5625   -145.3258    144.9403
          (     322.0996    587.7923      0.4569 ) (     331.3731    588.3701      0.4561 )
```

The susceptibility's mean is -392.6. For a cell of 801.6 Å³ that is -0.813×10⁻⁶ by volume, so the sample's own field adds −(8π/3) × (-0.813) = 6.81 ppm. Atom 1's tensor without that term has the diagonal 411.87, 414.38, 139.85, whose mean is 322.03. With the term, and averaged over like atoms, S1 has 328.85 ppm. Like atoms differ by at most 0.00 ppm before they are averaged.

| Site | σ₁₁ | σ₂₂ | σ₃₃ | Isotropic |
| --- | --- | --- | --- | --- |
| S1 | 63.4 | 244.5 | 678.6 | 328.8 |
| S2 | 64.2 | 248.3 | 657.8 | 323.4 |
| S3 | 72.0 | 243.8 | 664.0 | 326.6 |
| S4 | 79.4 | 239.5 | 667.8 | 328.9 |

| Site | Atoms | Isotropic shielding (ppm) | Span (ppm) | Skew |
| --- | --- | --- | --- | --- |
| S1 | 8 | 329.4 ± 0.5 | 614.7 ± 0.5 | +0.41 |
| S2 | 8 | 322.3 ± 1.2 | 593.7 ± 0.1 | +0.38 |
| S3 | 8 | 324.1 ± 2.4 | 589.8 ± 2.2 | +0.43 |
| S4 | 8 | 326.6 ± 2.3 | 591.8 ± 3.4 | +0.45 |

### Shifts

O's mean shielding in SnS2O8 is 95.3 ppm, so O1 has a shift of 95.3 − (82.3) = +13.0 ppm. The others follow in the same way.

| Element | Reference | Its mean shielding (ppm) |
| --- | --- | --- |
| O | SnS2O8 | 95.3 |
| S | SnS2O8 | 176.5 |
| Ti | TiSO5 | -2.2 |
| Sn | SnS2O8 | 3534.0 |

| Phase | Site | Reference | Shift (ppm) |
| --- | --- | --- | --- |
| F1-1 | O1 | SnS2O8 | +13.0 ± 9.1 |
| F1-1 | O2 | SnS2O8 | +27.0 ± 3.7 |
| F1-1 | O3 | SnS2O8 | -8.6 ± 10.6 |
| F1-1 | O4 | SnS2O8 | +87.8 ± 2.9 |
| F1-1 | O5 | SnS2O8 | -8.7 ± 5.4 |
| F1-1 | O6 | SnS2O8 | -2.3 ± 1.9 |
| F1-1 | O7 | SnS2O8 | -6.9 ± 5.1 |
| F1-1 | O8 | SnS2O8 | +3.5 ± 2.7 |
| F1-1 | O9 | SnS2O8 | -6.1 ± 0.3 |
| F1-1 | O10 | SnS2O8 | +0.0 ± 1.2 |
| F1-1 | O11 | SnS2O8 | +66.2 ± 2.5 |
| F1-1 | O12 | SnS2O8 | +28.0 ± 8.0 |
| F1-1 | O13 | SnS2O8 | +103.6 ± 0.6 |
| F1-1 | O14 | SnS2O8 | +99.5 ± 1.3 |
| F1-1 | O15 | SnS2O8 | +42.0 ± 1.4 |
| F1-1 | O16 | SnS2O8 | +78.3 ± 0.3 |
| F1-1 | O17 | SnS2O8 | -3.9 ± 5.0 |
| F1-1 | O18 | SnS2O8 | -25.3 ± 0.5 |
| F1-1 | O19 | SnS2O8 | -31.6 ± 1.5 |
| F1-1 | O20 | SnS2O8 | +14.7 ± 6.2 |
| F1-1 | O21 | SnS2O8 | -12.3 ± 2.3 |
| F1-1 | O22 | SnS2O8 | +92.2 ± 1.3 |
| F1-1 | O23 | SnS2O8 | +8.0 ± 3.4 |
| F1-1 | O24 | SnS2O8 | +85.3 ± 0.9 |
| F1-1 | O25 | SnS2O8 | +556.1 ± 3.8 |
| F1-1 | O26 | SnS2O8 | +371.8 ± 1.6 |
| F1-1 | O27 | SnS2O8 | +368.8 ± 1.1 |
| F1-1 | O28 | SnS2O8 | +349.1 ± 3.2 |
| F1-2 | O1 | SnS2O8 | +8.6 ± 9.1 |
| F1-2 | O2 | SnS2O8 | -30.9 ± 3.9 |
| F1-2 | O3 | SnS2O8 | +1.0 ± 4.0 |
| F1-2 | O4 | SnS2O8 | -7.9 ± 2.2 |
| F1-2 | O5 | SnS2O8 | -0.3 ± 8.8 |
| F1-2 | O6 | SnS2O8 | -12.5 ± 0.1 |
| F1-2 | O7 | SnS2O8 | +50.6 ± 6.5 |
| F1-2 | O8 | SnS2O8 | +8.4 ± 8.2 |
| F1-2 | O9 | SnS2O8 | -3.2 ± 2.0 |
| F1-2 | O10 | SnS2O8 | +2.4 ± 5.5 |
| F1-2 | O11 | SnS2O8 | +12.5 ± 0.3 |
| F1-2 | O12 | SnS2O8 | +25.2 ± 6.7 |
| F1-2 | O13 | SnS2O8 | +101.1 ± 1.3 |
| F1-2 | O14 | SnS2O8 | -17.0 ± 2.6 |
| F1-2 | O15 | SnS2O8 | +52.9 ± 2.6 |
| F1-2 | O16 | SnS2O8 | +67.3 ± 1.6 |
| F1-2 | O17 | SnS2O8 | +99.0 ± 8.4 |
| F1-2 | O18 | SnS2O8 | +71.6 ± 0.2 |
| F1-2 | O19 | SnS2O8 | +38.9 ± 0.9 |
| F1-2 | O20 | SnS2O8 | +10.6 ± 0.3 |
| F1-2 | O21 | SnS2O8 | +143.2 ± 0.6 |
| F1-2 | O22 | SnS2O8 | -16.9 ± 1.3 |
| F1-2 | O23 | SnS2O8 | +3.7 ± 1.4 |
| F1-2 | O24 | SnS2O8 | +93.1 ± 1.3 |
| F1-2 | O25 | SnS2O8 | +550.5 ± 0.3 |
| F1-2 | O26 | SnS2O8 | +375.8 ± 0.2 |
| F1-2 | O27 | SnS2O8 | +339.7 ± 5.1 |
| F1-2 | O28 | SnS2O8 | +345.0 ± 2.8 |
| SnS2O8 | O1 | SnS2O8 | +0.8 ± <0.1 |
| SnS2O8 | O2 | SnS2O8 | +15.5 ± 0.3 |
| SnS2O8 | O3 | SnS2O8 | -11.3 ± 0.4 |
| SnS2O8 | O4 | SnS2O8 | -3.6 ± 0.1 |
| SnS2O8 | O5 | SnS2O8 | -8.5 ± 0.1 |
| SnS2O8 | O6 | SnS2O8 | +9.1 ± 0.2 |
| SnS2O8 | O7 | SnS2O8 | -5.9 ± 0.1 |
| SnS2O8 | O8 | SnS2O8 | +3.9 ± 0.2 |
| TiSO5 | O1 | SnS2O8 | +53.5 ± 0.6 |
| TiSO5 | O2 | SnS2O8 | +53.5 ± 0.7 |
| TiSO5 | O3 | SnS2O8 | +61.7 ± 0.4 |
| TiSO5 | O4 | SnS2O8 | +50.0 ± 0.4 |
| TiSO5 | O5 | SnS2O8 | -9.4 ± 0.4 |
| TiSO5 | O6 | SnS2O8 | -17.3 ± 0.4 |
| TiSO5 | O7 | SnS2O8 | +614.9 ± 0.4 |
| TiSO5 | O8 | SnS2O8 | +621.0 ± 0.4 |
| TiSO5 | O9 | SnS2O8 | +87.3 ± 0.5 |
| TiSO5 | O10 | SnS2O8 | +87.0 ± 0.5 |
| SnO2 | O1 | SnS2O8 | -48.8 ± 0.1 |
| F1-1 | S1 | SnS2O8 | -3.6 ± 1.2 |
| F1-1 | S2 | SnS2O8 | +6.3 ± 3.1 |
| F1-1 | S3 | SnS2O8 | +16.3 ± 5.2 |
| F1-1 | S4 | SnS2O8 | +8.3 ± 1.1 |
| F1-1 | S5 | SnS2O8 | +5.3 ± 0.9 |
| F1-1 | S6 | SnS2O8 | +4.2 ± 1.2 |
| F1-1 | S7 | SnS2O8 | +437.8 ± 0.8 |
| F1-2 | S1 | SnS2O8 | +2.8 ± 1.1 |
| F1-2 | S2 | SnS2O8 | +8.4 ± 1.7 |
| F1-2 | S3 | SnS2O8 | +13.6 ± 2.2 |
| F1-2 | S4 | SnS2O8 | +10.8 ± 0.4 |
| F1-2 | S5 | SnS2O8 | +9.9 ± 0.7 |
| F1-2 | S6 | SnS2O8 | +5.1 ± 1.9 |
| F1-2 | S7 | SnS2O8 | +432.7 ± 1.2 |
| SnS2O8 | S1 | SnS2O8 | +0.8 ± <0.1 |
| SnS2O8 | S2 | SnS2O8 | -0.8 ± <0.1 |
| TiSO5 | S1 | SnS2O8 | +11.2 ± 0.2 |
| TiSO5 | S2 | SnS2O8 | +10.4 ± 0.3 |
| S | S1 | SnS2O8 | -152.9 ± 0.3 |
| S | S2 | SnS2O8 | -145.8 ± 1.3 |
| S | S3 | SnS2O8 | -147.7 ± 2.6 |
| S | S4 | SnS2O8 | -150.2 ± 2.4 |
| F1-1 | Ti1 | TiSO5 | +58.6 ± 5.4 |
| F1-1 | Ti2 | TiSO5 | +37.7 ± 2.5 |
| F1-2 | Ti1 | TiSO5 | +64.0 ± 0.2 |
| F1-2 | Ti2 | TiSO5 | +50.6 ± 2.0 |
| TiSO5 | Ti1 | TiSO5 | +11.7 ± 0.1 |
| TiSO5 | Ti2 | TiSO5 | -11.7 ± 0.1 |
| F1-1 | Sn1 | SnS2O8 | -5.3 ± 4.6 |
| F1-1 | Sn2 | SnS2O8 | -379.2 ± 1.8 |
| F1-1 | Sn3 | SnS2O8 | -498.8 ± 6.9 |
| F1-2 | Sn1 | SnS2O8 | -343.5 ± 1.7 |
| F1-2 | Sn2 | SnS2O8 | -524.7 ± 6.3 |
| F1-2 | Sn3 | SnS2O8 | +10.7 ± 0.4 |
| SnO2 | Sn1 | SnS2O8 | +246.4 ± 0.9 |

### Pictures

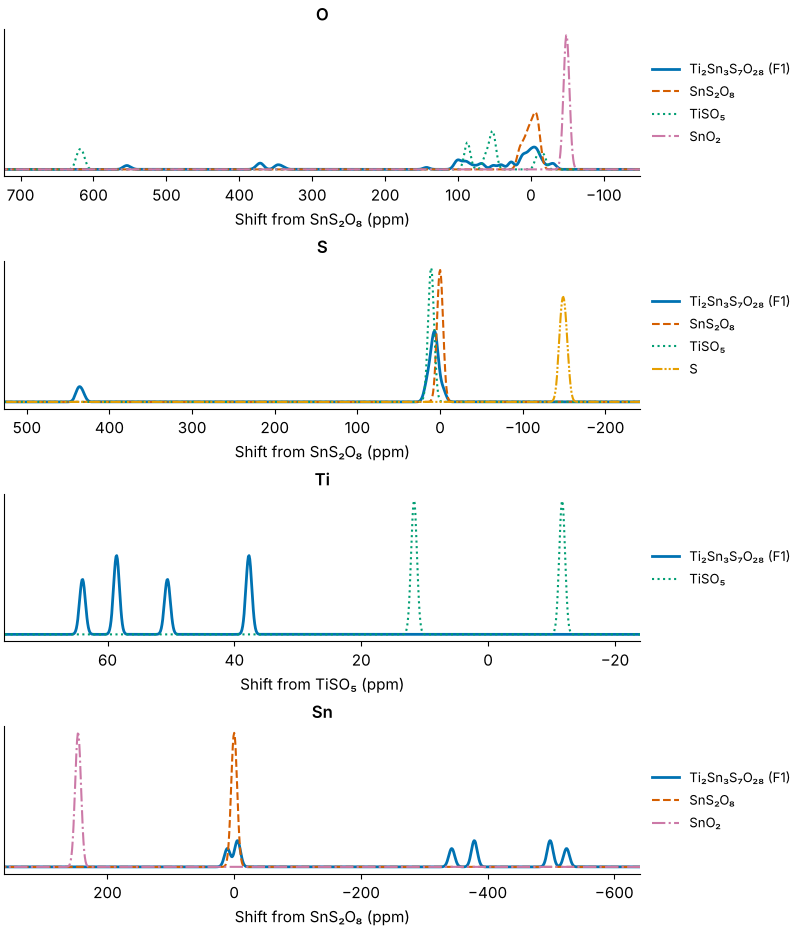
The isotropic NMR lines of Ti2Sn3S7O28 (F1) and of its competing phases, as fast spinning would leave them, in r²SCAN-L. Areas follow the numbers of atoms. The widths are only for drawing, and quadrupolar shifts and broadening are left out.

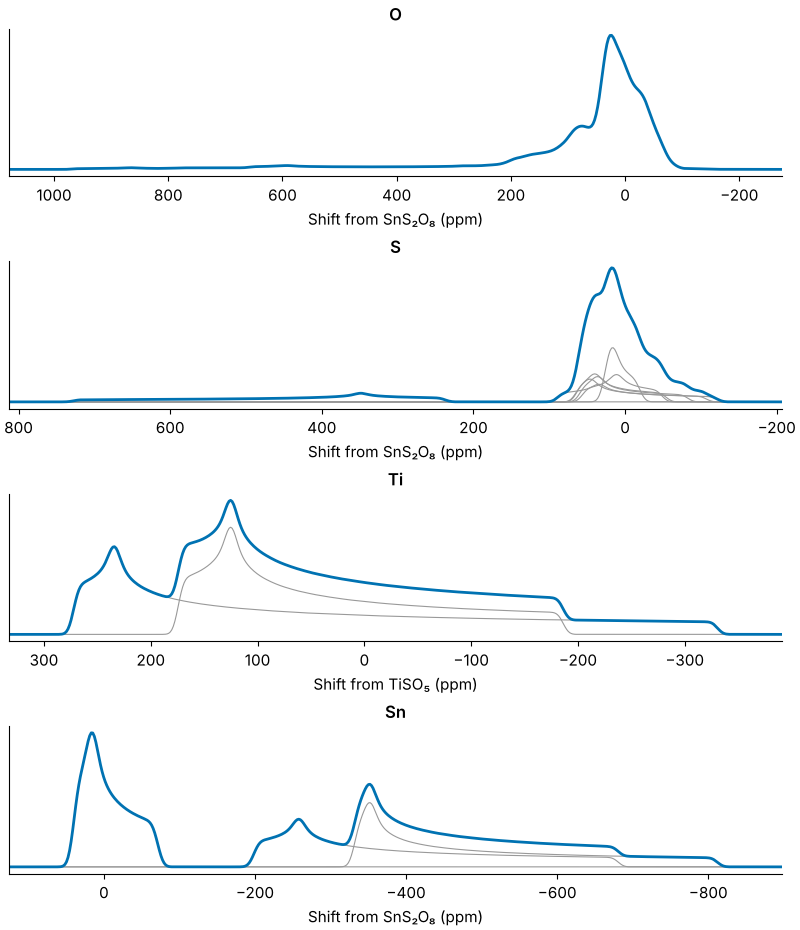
The lines of a powder of Ti2Sn3S7O28 (F1-1) at rest, from the shieldings' anisotropy alone. Thick lines are the sums, and thin ones single sites. Quadrupolar and dipolar broadening are left out.

### Wall times

Each is the whole time from the start to the converged result. Like runs can differ several times over from one machine to another.

```
VASP, r²SCAN-L, NMR shieldings, Ti2Sn3S7O28 (F1-1), 40 atoms, 600 eV, 12 k-points: 226.8 min on 16 virtual CPU cores (AMD EPYC)
VASP, r²SCAN-L, NMR shieldings, Ti2Sn3S7O28 (F1-1), 40 atoms, 600 eV, 3 k-points: 103.3 min on 16 virtual CPU cores (Intel(R) Xeon(R) Processor @ 2.80GHz)
VASP, r²SCAN-L, NMR shieldings, Ti2Sn3S7O28 (F1-2), 40 atoms, 600 eV, 12 k-points: 214.2 min on 16 virtual CPU cores (AMD EPYC)
VASP, r²SCAN-L, NMR shieldings, Ti2Sn3S7O28 (F1-2), 40 atoms, 600 eV, 3 k-points: 71.6 min on 16 virtual CPU cores (AMD EPYC)
VASP, r²SCAN-L, NMR shieldings, SnS2O8, 88 atoms, 600 eV, 8 k-points: 398.0 min on 16 virtual CPU cores (AMD EPYC)
VASP, r²SCAN-L, NMR shieldings, SnS2O8, 88 atoms, 600 eV, 4 k-points: 325.2 min on 16 virtual CPU cores (AMD EPYC)
VASP, r²SCAN-L, NMR shieldings, TiSO5, 28 atoms, 600 eV, 72 k-points: 181.6 min on 16 virtual CPU cores (Intel(R) Xeon(R) Processor @ 2.80GHz)
VASP, r²SCAN-L, NMR shieldings, TiSO5, 28 atoms, 600 eV, 48 k-points: 80.3 min on 16 virtual CPU cores (Intel(R) Xeon(R) Processor)
VASP, r²SCAN-L, NMR shieldings, SnO2, 6 atoms, 600 eV, 1500 k-points: 20.4 min on 16 virtual CPU cores (AMD EPYC)
VASP, r²SCAN-L, NMR shieldings, SnO2, 6 atoms, 600 eV, 539 k-points: 9.4 min on 16 virtual CPU cores (AMD EPYC)
VASP, r²SCAN-L, NMR shieldings, S, 32 atoms, 600 eV, 72 k-points: 62.4 min on 16 virtual CPU cores (AMD EPYC)
VASP, r²SCAN-L, NMR shieldings, S, 32 atoms, 600 eV, 16 k-points: 13.8 min on 16 virtual CPU cores (AMD EPYC)
```

## Core-level photoemission of Ti2Sn3S7O28, polymorph F1

A core electron's binding energy is the cost of taking it out, and has two parts. The first is the depth of its level in the ground state, which follows the electrostatic potential at the atom. The second is the energy that the other electrons gain as they screen the hole. The second's change between crystals can outweigh the first's, so both are calculated. What the hole adds to the depth is E(hole) − E(ground) + the level in that supercell + the images' correction, or in a metal less the Fermi level in place of that correction. Softer PAW files move the zero of all levels, so a supercell's level differs from that in the crystal's own cell.

The depths come from the crystal's own cell, in r²SCAN at a cutoff of 500 eV, on the structure that r²SCAN+rVV10 relaxed. They are repeated in LAK, a meta-GGA of another design, for an error bar. A level includes exchange and correlation, and feels the potential over its own shell, so its shifts differ from shell to shell, and from those of the electrostatic potential at the core. The holes are made one at a time in supercells, in the same functional at 450 eV with the atoms held, and with softer PAW files for the atoms that only screen. They are made on sites that are picked to differ in depth and in neighbours, and each other site takes the screening of the one that is most like it in both.

Every energy with a hole holds a constant of that atom's PAW file, so the sums below aren't binding energies, and only their differences between crystals or sites have meaning. Each crystal's energies are counted from its own valence top, or from its Fermi level if it has no gap. A spectrometer counts from the Fermi level, whose place in a gap depends on the sample, so a measurement would shift all of one insulator's lines together, and their spacings are the safer test. Spin–orbit partners, multiplets and satellites aren't calculated.

Orderings of polymorph F1: F1-1, P1, 40 atoms, standing for orderings with 59% of the polymorph's weight at 300 K; F1-2, P1, 40 atoms, standing for orderings with 41% of the polymorph's weight at 300 K.

For reference, SnS2O8, TiSO5, SnO2 and S are relaxed in the same way and put through the same calculation. They made up the lowest mixture of competing phases at 0 K in the learned potential of the structure search. DFT may favour another mixture, so a sample that split could hold other phases, with other spectra.

### Ti2Sn3S7O28, polymorph F1, ordering F1-1

Within 0.02 Å its space group is P1, and its cell of 40 atoms has these vectors in Å, which fix x, y and z: a₁ = (4.9295, 0.0027, 0.0084); a₂ = (-0.7945, 9.4404, -0.0165); a₃ = (-1.2700, -3.0837, 11.8005). Each atom's number in VASP's tables for this cell (a supercell has its own), its site and its fractional coordinates are:

(This output is printed above, under “Field gradients at the nuclei of Ti2Sn3S7O28, polymorph F1”.)

(This table is printed above, under “NMR shieldings of Ti2Sn3S7O28, polymorph F1”.)

The ground state in r²SCAN, on a 5×3×2 mesh, where the highest filled level is at 2.1173 and the lowest empty one at 4.3734 eV. Its core levels, by atom, are:

```
       N       E                     dE             d eps       ncg     rms          rms(c)
DAV:  11    -0.396205034231E+03   -0.10570E-05   -0.36405E-05  5864   0.688E-02
   1 F= -.39620503E+03 E0= -.39620503E+03  d E =-.209278E-16

the core state eigenenergies are
   1-  1s   -515.8328
   2-  1s   -515.8253
   3-  1s   -515.6934
   4-  1s   -516.4939
   5-  1s   -515.4825
   6-  1s   -516.0782
   7-  1s   -516.4353
   8-  1s   -516.0184
   9-  1s   -515.8639
  10-  1s   -515.9773
  11-  1s   -516.5213
  12-  1s   -515.4795
  13-  1s   -515.9733
  14-  1s   -516.5226
  15-  1s   -516.1357
  16-  1s   -516.0112
  17-  1s   -516.5733
  18-  1s   -516.5392
  19-  1s   -516.6977
  20-  1s   -515.7716
  21-  1s   -516.4490
  22-  1s   -516.5825
  23-  1s   -515.7970
  24-  1s   -516.0493
  25-  1s   -515.3887
  26-  1s   -515.8662
  27-  1s   -516.4416
  28-  1s   -516.4681
  29-  1s  -2434.7470  2s   -217.4190  2p   -162.1394
  30-  1s  -2434.7662  2s   -217.3856  2p   -162.1101
  31-  1s  -2434.4821  2s   -217.0854  2p   -161.8112
  32-  1s  -2434.4458  2s   -217.0985  2p   -161.8205
  33-  1s  -2434.5412  2s   -217.1912  2p   -161.9134
  34-  1s  -2434.9373  2s   -217.5998  2p   -162.3210
  35-  1s  -2431.6573  2s   -215.0580  2p   -159.7252
  36-  1s  -4906.5471  2s   -544.2171  2p   -452.0824
  37-  1s  -4907.0277  2s   -544.7997  2p   -452.6561
  38-  1s -29118.7582  2s  -4415.3364  2p  -3969.1464  3s   -857.6173  3p   -710.5922
       3d   -484.3104  4s   -135.0132  4p    -90.1086
  39-  1s -29117.1339  2s  -4413.8259  2p  -3967.6375  3s   -856.0282  3p   -709.0039
       3d   -482.7337  4s   -133.2933  4p    -88.3878
  40-  1s -29117.6147  2s  -4414.2975  2p  -3968.1102  3s   -856.4913  3p   -709.4671
       3d   -483.1973  4s   -133.7445  4p    -88.8383
```

The ground state in LAK, on a 5×3×2 mesh, where the highest filled level is at 2.2544 and the lowest empty one at 4.5010 eV. Its core levels, by atom, are:

```
       N       E                     dE             d eps       ncg     rms          rms(c)
DAV:  11    -0.140056895876E+03    0.13409E-05   -0.62946E-05  6576   0.984E-02
   1 F= -.14005690E+03 E0= -.14005690E+03  d E =-.248991E-13

the core state eigenenergies are
   1-  1s   -516.4955
   2-  1s   -516.5262
   3-  1s   -516.3854
   4-  1s   -517.1961
   5-  1s   -516.1741
   6-  1s   -516.7281
   7-  1s   -517.1197
   8-  1s   -516.7070
   9-  1s   -516.5014
  10-  1s   -516.6181
  11-  1s   -517.2125
  12-  1s   -516.1912
  13-  1s   -516.6638
  14-  1s   -517.2260
  15-  1s   -516.8212
  16-  1s   -516.7072
  17-  1s   -517.2494
  18-  1s   -517.2322
  19-  1s   -517.3965
  20-  1s   -516.4026
  21-  1s   -517.1378
  22-  1s   -517.2812
  23-  1s   -516.5020
  24-  1s   -516.7154
  25-  1s   -515.9769
  26-  1s   -516.4747
  27-  1s   -517.2025
  28-  1s   -517.2257
  29-  1s  -2439.1247  2s   -220.1680  2p   -164.6419
  30-  1s  -2439.1123  2s   -220.1079  2p   -164.5850
  31-  1s  -2438.8481  2s   -219.8281  2p   -164.3063
  32-  1s  -2438.7709  2s   -219.7983  2p   -164.2733
  33-  1s  -2438.9164  2s   -219.9393  2p   -164.4146
  34-  1s  -2439.3179  2s   -220.3525  2p   -164.8269
  35-  1s  -2436.0005  2s   -217.7482  2p   -162.1741
  36-  1s  -4914.7961  2s   -548.0938  2p   -456.3034
  37-  1s  -4915.3228  2s   -548.7230  2p   -456.9247
  38-  1s -29140.8272  2s  -4427.5391  2p  -3982.3817  3s   -862.3176  3p   -715.3790
       3d   -489.5882  4s   -137.0890  4p    -92.0698
  39-  1s -29139.1011  2s  -4425.9352  2p  -3980.7798  3s   -860.6501  3p   -713.7116
       3d   -487.9278  4s   -135.2596  4p    -90.2486
  40-  1s -29139.6168  2s  -4426.4382  2p  -3981.2843  3s   -861.1371  3p   -714.1986
       3d   -488.4158  4s   -135.7178  4p    -90.7047
```

A level's depth is the highest filled level less its own energy:

| Site | Shell | Depth in r²SCAN (eV) | Depth in LAK (eV) |
| --- | --- | --- | --- |
| O1 | 1s | 517.950 | 518.750 |
| O2 | 1s | 517.943 | 518.781 |
| O3 | 1s | 517.811 | 518.640 |
| O4 | 1s | 518.611 | 519.451 |
| O5 | 1s | 517.600 | 518.428 |
| O6 | 1s | 518.196 | 518.983 |
| O7 | 1s | 518.553 | 519.374 |
| O8 | 1s | 518.136 | 518.961 |
| O9 | 1s | 517.981 | 518.756 |
| O10 | 1s | 518.095 | 518.873 |
| O11 | 1s | 518.639 | 519.467 |
| O12 | 1s | 517.597 | 518.446 |
| O13 | 1s | 518.091 | 518.918 |
| O14 | 1s | 518.640 | 519.480 |
| O15 | 1s | 518.253 | 519.076 |
| O16 | 1s | 518.129 | 518.962 |
| O17 | 1s | 518.691 | 519.504 |
| O18 | 1s | 518.657 | 519.487 |
| O19 | 1s | 518.815 | 519.651 |
| O20 | 1s | 517.889 | 518.657 |
| O21 | 1s | 518.566 | 519.392 |
| O22 | 1s | 518.700 | 519.536 |
| O23 | 1s | 517.914 | 518.756 |
| O24 | 1s | 518.167 | 518.970 |
| O25 | 1s | 517.506 | 518.231 |
| O26 | 1s | 517.984 | 518.729 |
| O27 | 1s | 518.559 | 519.457 |
| O28 | 1s | 518.585 | 519.480 |
| S1 | 2p | 164.257 | 166.896 |
| S2 | 2p | 164.227 | 166.839 |
| S3 | 2p | 163.929 | 166.561 |
| S4 | 2p | 163.938 | 166.528 |
| S5 | 2p | 164.031 | 166.669 |
| S6 | 2p | 164.438 | 167.081 |
| S7 | 2p | 161.843 | 164.429 |
| Ti1 | 2p | 454.200 | 458.558 |
| Ti2 | 2p | 454.773 | 459.179 |
| Sn1 | 3d | 486.428 | 491.843 |
| Sn2 | 3d | 484.851 | 490.182 |
| Sn3 | 3d | 485.315 | 490.670 |

Its holes are made in a supercell of 80 atoms, in which a hole's images lie at least 9.9 Å away. The electron leaves the cell, whose charge a uniform background cancels.

The charge's images are screened by the electrons' permittivity, which r²SCAN gives, for independent particles and at zero frequency, as:

```
  frequency dependent      REAL DIELECTRIC FUNCTION (independent particle, no local field effects) density-density
     E(ev)        X           Y           Z
  ------------------------------------------------
    0.000000    3.382520    3.342308    3.500450
```

Only the diagonal is shown and used.

With it, Ewald's sum for a point charge in this supercell gives 0.579 eV, which the images have taken off the hole's energy and is added back.

A hole in O12's 1s shell, on a 2×2×2 mesh. The settings with the hole are below, and then the last cycles without it and with it.

```
ENCUT = 450
LREAL = Auto
NBANDS = 254
ISMEAR = 0
SIGMA = 0.03
METAGGA = R2SCAN
ICORELEVEL = 2
CLNT = 1
CLN = 1
CLL = 0
CLZ = 1
NELECT = 484.0

       N       E                     dE             d eps       ncg     rms          rms(c)
DAV:   7    -0.782827603297E+03    0.14497E-03   -0.25347E-03  5656   0.155E-01    0.215E-01
DAV:   8    -0.782827546764E+03    0.56533E-04   -0.43539E-04  3640   0.657E-02
   1 F= -.78282755E+03 E0= -.78282755E+03  d E =-.423144E-22
the core state eigenenergies are
   1-  1s   -516.5326

       N       E                     dE             d eps       ncg     rms          rms(c)
DAV:  18    -0.910731025324E+03    0.13732E-03   -0.44232E-04  4112   0.568E-02    0.166E-01
DAV:  19    -0.910730972078E+03    0.53245E-04   -0.17569E-04  3096   0.438E-02
   1 F= -.91073097E+03 E0= -.91073097E+03  d E =-.232033E-25
```

VASP's list of core levels for the supercell without the hole has it at -516.5326 eV. So the hole adds (-910.731) − (-782.828) + (-516.533) + 0.579 = -643.857 eV to the level's depth.

A hole in O19's 1s shell, on a 2×2×2 mesh. The settings with the hole are below, and then the last cycles without it and with it.

```
ENCUT = 450
LREAL = Auto
NBANDS = 254
ISMEAR = 0
SIGMA = 0.03
METAGGA = R2SCAN
ICORELEVEL = 2
CLNT = 1
CLN = 1
CLL = 0
CLZ = 1
NELECT = 484.0

       N       E                     dE             d eps       ncg     rms          rms(c)
DAV:   7    -0.782797891176E+03    0.16423E-03   -0.24881E-03  5624   0.153E-01    0.218E-01
DAV:   8    -0.782797824207E+03    0.66969E-04   -0.48632E-04  3760   0.675E-02
   1 F= -.78279782E+03 E0= -.78279782E+03  d E =-.223432E-21
the core state eigenenergies are
   1-  1s   -517.7672

       N       E                     dE             d eps       ncg     rms          rms(c)
DAV:  17    -0.909646137622E+03    0.12052E-03   -0.12708E-03  4760   0.112E-01    0.278E-01
DAV:  18    -0.909646096117E+03    0.41506E-04   -0.65000E-04  4016   0.683E-02
   1 F= -.90964610E+03 E0= -.90964610E+03  d E =-.155032E-21
```

VASP's list of core levels for the supercell without the hole has it at -517.7672 eV. So the hole adds (-909.646) − (-782.798) + (-517.767) + 0.579 = -644.036 eV to the level's depth.

A hole in O20's 1s shell, on a 2×2×2 mesh. The settings with the hole are below, and then the last cycles without it and with it.

```
ENCUT = 450
LREAL = Auto
NBANDS = 254
ISMEAR = 0
SIGMA = 0.03
METAGGA = R2SCAN
ICORELEVEL = 2
CLNT = 1
CLN = 1
CLL = 0
CLZ = 1
NELECT = 484.0

       N       E                     dE             d eps       ncg     rms          rms(c)
DAV:   7    -0.782813249278E+03    0.14170E-03   -0.24737E-03  5632   0.152E-01    0.215E-01
DAV:   8    -0.782813212535E+03    0.36743E-04   -0.43296E-04  3648   0.657E-02
   1 F= -.78281321E+03 E0= -.78281321E+03  d E =-.401932E-12
the core state eigenenergies are
   1-  1s   -516.8365

       N       E                     dE             d eps       ncg     rms          rms(c)
DAV:  18    -0.910643750113E+03    0.77713E-03   -0.20405E-03  5266   0.148E-01    0.248E-01
DAV:  19    -0.910643700111E+03    0.50001E-04   -0.60387E-04  3808   0.663E-02
   1 F= -.91064370E+03 E0= -.91064370E+03  d E =-.675583E-14
```

VASP's list of core levels for the supercell without the hole has it at -516.8365 eV. So the hole adds (-910.644) − (-782.813) + (-516.837) + 0.579 = -644.088 eV to the level's depth.

A hole in O22's 1s shell, on a 2×2×2 mesh. The settings with the hole are below, and then the last cycles without it and with it.

```
ENCUT = 450
LREAL = Auto
NBANDS = 254
ISMEAR = 0
SIGMA = 0.03
METAGGA = R2SCAN
ICORELEVEL = 2
CLNT = 1
CLN = 1
CLL = 0
CLZ = 1
NELECT = 484.0

       N       E                     dE             d eps       ncg     rms          rms(c)
DAV:   7    -0.782793772130E+03    0.15189E-03   -0.24865E-03  5648   0.155E-01    0.216E-01
DAV:   8    -0.782793717537E+03    0.54593E-04   -0.49658E-04  3784   0.688E-02
   1 F= -.78279372E+03 E0= -.78279372E+03  d E =-.609898E-21
the core state eigenenergies are
   1-  1s   -517.6605

       N       E                     dE             d eps       ncg     rms          rms(c)
DAV:  17    -0.909825028367E+03    0.25909E-04   -0.16967E-03  5184   0.140E-01    0.105E-01
DAV:  18    -0.909824951886E+03    0.76481E-04   -0.37675E-04  3528   0.731E-02
   1 F= -.90982495E+03 E0= -.90982495E+03  d E =-.660579E-14
```

VASP's list of core levels for the supercell without the hole has it at -517.6605 eV. So the hole adds (-909.825) − (-782.794) + (-517.660) + 0.579 = -644.112 eV to the level's depth.

A hole in O24's 1s shell, on a 2×2×2 mesh. The settings with the hole are below, and then the last cycles without it and with it.

```
ENCUT = 450
LREAL = Auto
NBANDS = 254
ISMEAR = 0
SIGMA = 0.03
METAGGA = R2SCAN
ICORELEVEL = 2
CLNT = 1
CLN = 1
CLL = 0
CLZ = 1
NELECT = 484.0

       N       E                     dE             d eps       ncg     rms          rms(c)
DAV:   7    -0.782795265842E+03    0.14343E-03   -0.25981E-03  5632   0.154E-01    0.221E-01
DAV:   8    -0.782795187283E+03    0.78559E-04   -0.44363E-04  3712   0.669E-02
   1 F= -.78279519E+03 E0= -.78279519E+03  d E =-.987497E-21
the core state eigenenergies are
   1-  1s   -517.1178

       N       E                     dE             d eps       ncg     rms          rms(c)
DAV:  26    -0.910357130327E+03    0.15703E-03   -0.20439E-03  4224   0.920E-02    0.115E+00
DAV:  27    -0.910357135987E+03   -0.56597E-05   -0.69155E-05  2704   0.232E-02
   1 F= -.91035714E+03 E0= -.91035714E+03  d E =-.176024E-22
```

VASP's list of core levels for the supercell without the hole has it at -517.1178 eV. So the hole adds (-910.357) − (-782.795) + (-517.118) + 0.579 = -644.100 eV to the level's depth.

A hole in O25's 1s shell, on a 2×2×2 mesh. The settings with the hole are below, and then the last cycles without it and with it.

```
ENCUT = 450
LREAL = Auto
NBANDS = 254
ISMEAR = 0
SIGMA = 0.03
METAGGA = R2SCAN
ICORELEVEL = 2
CLNT = 1
CLN = 1
CLL = 0
CLZ = 1
NELECT = 484.0

       N       E                     dE             d eps       ncg     rms          rms(c)
DAV:   7    -0.782761439639E+03    0.10830E-03   -0.25263E-03  5640   0.154E-01    0.215E-01
DAV:   8    -0.782761367471E+03    0.72168E-04   -0.38212E-04  3448   0.668E-02
   1 F= -.78276137E+03 E0= -.78276137E+03  d E =-.476142E-25
the core state eigenenergies are
   1-  1s   -516.4664

       N       E                     dE             d eps       ncg     rms          rms(c)
DAV:  17    -0.912054088818E+03    0.21892E-03   -0.91405E-04  4616   0.139E-01    0.416E-02
DAV:  18    -0.912054086247E+03    0.25702E-05   -0.18236E-04  2930   0.372E-02
   1 F= -.91205409E+03 E0= -.91205409E+03  d E =-.314125E-35
```

VASP's list of core levels for the supercell without the hole has it at -516.4664 eV. So the hole adds (-912.054) − (-782.761) + (-516.466) + 0.579 = -645.180 eV to the level's depth.

A hole in O26's 1s shell, on a 2×2×2 mesh. The settings with the hole are below, and then the last cycles without it and with it.

```
ENCUT = 450
LREAL = Auto
NBANDS = 254
ISMEAR = 0
SIGMA = 0.03
METAGGA = R2SCAN
ICORELEVEL = 2
CLNT = 1
CLN = 1
CLL = 0
CLZ = 1
NELECT = 484.0

       N       E                     dE             d eps       ncg     rms          rms(c)
DAV:   7    -0.782759183893E+03    0.17175E-03   -0.23426E-03  5832   0.152E-01    0.217E-01
DAV:   8    -0.782759108684E+03    0.75209E-04   -0.41116E-04  3568   0.662E-02
   1 F= -.78275911E+03 E0= -.78275911E+03  d E =-.380317E-22
the core state eigenenergies are
   1-  1s   -516.9396

       N       E                     dE             d eps       ncg     rms          rms(c)
DAV:  15    -0.911492159229E+03   -0.33621E-04   -0.91240E-04  4328   0.833E-02    0.102E-01
DAV:  16    -0.911492125147E+03    0.34081E-04   -0.12871E-04  2800   0.529E-02
   1 F= -.91149213E+03 E0= -.91149213E+03  d E =-.416393E-12
```

VASP's list of core levels for the supercell without the hole has it at -516.9396 eV. So the hole adds (-911.492) − (-782.759) + (-516.940) + 0.579 = -645.093 eV to the level's depth.

A hole in O27's 1s shell, on a 2×2×2 mesh. The hole pulls an empty level down to the valence top or below it, and the gap, which is negative if an empty level of one spin lies under a filled one of the other, goes from 2.21 to 0.08 eV. Electrons flow into that level, and the charge may spread. The settings with the hole are below, and then the last cycles without it and with it.

```
ENCUT = 450
LREAL = Auto
NBANDS = 254
ISMEAR = 0
SIGMA = 0.03
METAGGA = R2SCAN
ICORELEVEL = 2
CLNT = 1
CLN = 1
CLL = 0
CLZ = 1
NELECT = 484.0

       N       E                     dE             d eps       ncg     rms          rms(c)
DAV:   7    -0.782826781602E+03    0.16096E-03   -0.24424E-03  5616   0.153E-01    0.217E-01
DAV:   8    -0.782826725086E+03    0.56516E-04   -0.45794E-04  3744   0.662E-02
   1 F= -.78282673E+03 E0= -.78282673E+03  d E =-.296002E-27
the core state eigenenergies are
   1-  1s   -517.4635

       N       E                     dE             d eps       ncg     rms          rms(c)
DAV:  29    -0.910312961947E+03    0.10729E-03   -0.13589E-03  2952   0.536E-02    0.842E-02
DAV:  30    -0.910313022594E+03   -0.60647E-04   -0.52605E-04  2704   0.384E-02
   1 F= -.91031302E+03 E0= -.91031197E+03  d E =-.211139E-02
```

VASP's list of core levels for the supercell without the hole has it at -517.4635 eV. So the hole adds (-910.312) − (-782.827) + (-517.463) + 0.579 = -644.369 eV to the level's depth.

A hole in S3's 2p shell, on a 2×2×2 mesh. The settings with the hole are below, and then the last cycles without it and with it.

```
ENCUT = 450
LREAL = Auto
NBANDS = 254
ISMEAR = 0
SIGMA = 0.03
METAGGA = R2SCAN
ICORELEVEL = 2
CLNT = 2
CLN = 2
CLL = 1
CLZ = 1
NELECT = 484.0

       N       E                     dE             d eps       ncg     rms          rms(c)
DAV:   7    -0.782518423065E+03    0.13465E-03   -0.23854E-03  5624   0.152E-01    0.205E-01
DAV:   8    -0.782518385393E+03    0.37672E-04   -0.40922E-04  3504   0.636E-02
   1 F= -.78251839E+03 E0= -.78251839E+03  d E =-.220524E-22
the core state eigenenergies are
  57-  1s  -2435.4424  2s   -218.0609  2p   -162.7855

       N       E                     dE             d eps       ncg     rms          rms(c)
DAV:  12    -0.837346034140E+03    0.27659E-04   -0.21284E-03  5128   0.151E-01    0.884E-02
DAV:  13    -0.837346030220E+03    0.39197E-05   -0.26971E-04  3112   0.437E-02
   1 F= -.83734603E+03 E0= -.83734603E+03  d E =-.271819E-27
```

VASP's list of core levels for the supercell without the hole has it at -162.7855 eV. So the hole adds (-837.346) − (-782.518) + (-162.786) + 0.579 = -217.034 eV to the level's depth.

A hole in S5's 2p shell, on a 2×2×2 mesh. The settings with the hole are below, and then the last cycles without it and with it.

```
ENCUT = 450
LREAL = Auto
NBANDS = 254
ISMEAR = 0
SIGMA = 0.03
METAGGA = R2SCAN
ICORELEVEL = 2
CLNT = 2
CLN = 2
CLL = 1
CLZ = 1
NELECT = 484.0

       N       E                     dE             d eps       ncg     rms          rms(c)
DAV:   7    -0.782510083683E+03    0.12948E-03   -0.24295E-03  5624   0.153E-01    0.210E-01
DAV:   8    -0.782510047996E+03    0.35687E-04   -0.44822E-04  3720   0.656E-02
   1 F= -.78251005E+03 E0= -.78251005E+03  d E =-.575125E-21
the core state eigenenergies are
  57-  1s  -2435.5138  2s   -218.1787  2p   -162.8997

       N       E                     dE             d eps       ncg     rms          rms(c)
DAV:  11    -0.837122518111E+03    0.26502E-03   -0.67393E-03  4808   0.196E-01    0.276E-01
DAV:  12    -0.837122492655E+03    0.25456E-04   -0.56548E-04  3824   0.568E-02
   1 F= -.83712249E+03 E0= -.83712249E+03  d E =-.164344E-23
```

VASP's list of core levels for the supercell without the hole has it at -162.8997 eV. So the hole adds (-837.122) − (-782.510) + (-162.900) + 0.579 = -216.933 eV to the level's depth.

A hole in S6's 2p shell, on a 2×2×2 mesh. The settings with the hole are below, and then the last cycles without it and with it.

```
ENCUT = 450
LREAL = Auto
NBANDS = 254
ISMEAR = 0
SIGMA = 0.03
METAGGA = R2SCAN
ICORELEVEL = 2
CLNT = 2
CLN = 2
CLL = 1
CLZ = 1
NELECT = 484.0

       N       E                     dE             d eps       ncg     rms          rms(c)
DAV:   7    -0.782506986901E+03    0.14692E-03   -0.23761E-03  5600   0.153E-01    0.210E-01
DAV:   8    -0.782506953179E+03    0.33722E-04   -0.45601E-04  3680   0.654E-02
   1 F= -.78250695E+03 E0= -.78250695E+03  d E =-.968422E-21
the core state eigenenergies are
  57-  1s  -2435.9149  2s   -218.5932  2p   -163.3131

       N       E                     dE             d eps       ncg     rms          rms(c)
DAV:  11    -0.836786181060E+03    0.24941E-03   -0.14121E-03  5320   0.128E-01    0.894E-02
DAV:  12    -0.836786142681E+03    0.38379E-04   -0.34115E-04  3464   0.564E-02
   1 F= -.83678614E+03 E0= -.83678614E+03  d E =-.669415E-12
```

VASP's list of core levels for the supercell without the hole has it at -163.3131 eV. So the hole adds (-836.786) − (-782.507) + (-163.313) + 0.579 = -217.013 eV to the level's depth.

A hole in S7's 2p shell, on a 2×2×2 mesh. The hole pulls an empty level down to the valence top or below it, and the gap, which is negative if an empty level of one spin lies under a filled one of the other, goes from 2.21 to 0.02 eV. Electrons flow into that level, and the charge may spread. The settings with the hole are below, and then the last cycles without it and with it.

```
ENCUT = 450
LREAL = Auto
NBANDS = 254
ISMEAR = 0
SIGMA = 0.03
METAGGA = R2SCAN
ICORELEVEL = 2
CLNT = 2
CLN = 2
CLL = 1
CLZ = 1
NELECT = 484.0

       N       E                     dE             d eps       ncg     rms          rms(c)
DAV:   7    -0.782612403731E+03    0.17420E-03   -0.23137E-03  5584   0.150E-01    0.225E-01
DAV:   8    -0.782612350716E+03    0.53015E-04   -0.55304E-04  3744   0.702E-02
   1 F= -.78261235E+03 E0= -.78261235E+03  d E =-.196349E-21
the core state eigenenergies are
  57-  1s  -2432.6077  2s   -216.0210  2p   -160.6872

       N       E                     dE             d eps       ncg     rms          rms(c)
DAV:  29    -0.839742575614E+03   -0.26900E-03   -0.27813E-04  2680   0.331E-02    0.114E-01
DAV:  30    -0.839742626297E+03   -0.50683E-04   -0.86564E-05  2240   0.188E-02
   1 F= -.83974263E+03 E0= -.83973543E+03  d E =-.143876E-01
```

VASP's list of core levels for the supercell without the hole has it at -160.6872 eV. So the hole adds (-839.735) − (-782.612) + (-160.687) + 0.579 = -217.231 eV to the level's depth.

A hole in Ti1's 2p shell, on a 2×2×2 mesh. The settings with the hole are below, and then the last cycles without it and with it.

```
ENCUT = 450
LREAL = Auto
NBANDS = 255
ISMEAR = 0
SIGMA = 0.03
NELECT = 486.0
METAGGA = R2SCAN
ICORELEVEL = 2
CLNT = 3
CLN = 2
CLL = 1
CLZ = 1

       N       E                     dE             d eps       ncg     rms          rms(c)
DAV:   8    -0.785199362329E+03    0.38777E-03   -0.21545E-03  5736   0.128E-01    0.105E-01
DAV:   9    -0.785199331072E+03    0.31256E-04   -0.76674E-04  5064   0.814E-02
   1 F= -.78519933E+03 E0= -.78519933E+03  d E =-.361801E-12
the core state eigenenergies are
  71-  1s  -4907.3887  2s   -545.0888  2p   -452.9506

       N       E                     dE             d eps       ncg     rms          rms(c)
DAV:  52    -0.102823252796E+04    0.32146E-03   -0.16548E-04  2579   0.467E-02    0.739E-01
DAV:  53    -0.102823244966E+04    0.78303E-04   -0.42406E-05  2201   0.501E-02
   1 F= -.10282324E+04 E0= -.10282324E+04  d E =-.332693E-09
```

VASP's list of core levels for the supercell without the hole has it at -452.9506 eV. So the hole adds (-1028.232) − (-785.199) + (-452.951) + 0.579 = -695.404 eV to the level's depth.

A hole in Ti2's 2p shell, on a 2×2×2 mesh. The hole pulls an empty level down to the valence top or below it, and the gap, which is negative if an empty level of one spin lies under a filled one of the other, goes from 2.22 to 0.07 eV. Electrons flow into that level, and the charge may spread. The settings with the hole are below, and then the last cycles without it and with it.

```
ENCUT = 450
LREAL = Auto
NBANDS = 255
ISMEAR = 0
SIGMA = 0.03
NELECT = 486.0
METAGGA = R2SCAN
ICORELEVEL = 2
CLNT = 3
CLN = 2
CLL = 1
CLZ = 1

       N       E                     dE             d eps       ncg     rms          rms(c)
DAV:   7    -0.785186453296E+03    0.19160E-03   -0.25357E-03  6648   0.185E-01    0.211E-01
DAV:   8    -0.785186386350E+03    0.66946E-04   -0.56511E-04  4492   0.783E-02
   1 F= -.78518639E+03 E0= -.78518639E+03  d E =-.272295E-27
the core state eigenenergies are
  71-  1s  -4907.8862  2s   -545.6866  2p   -453.5398

       N       E                     dE             d eps       ncg     rms          rms(c)
DAV:  48    -0.102779477764E+04    0.18593E-03   -0.24558E-05  2096   0.278E-02    0.912E-01
DAV:  49    -0.102779481199E+04   -0.34348E-04   -0.10984E-05  2040   0.238E-02
   1 F= -.10277948E+04 E0= -.10277937E+04  d E =-.228509E-02
```

VASP's list of core levels for the supercell without the hole has it at -453.5398 eV. So the hole adds (-1027.794) − (-785.186) + (-453.540) + 0.579 = -695.568 eV to the level's depth.

A hole in Sn1's 3d shell, on a 2×2×2 mesh. The settings with the hole are below, and then the last cycles without it and with it.

```
ENCUT = 450
LREAL = Auto
NBANDS = 259
ISMEAR = 0
SIGMA = 0.03
NELECT = 494.0
METAGGA = R2SCAN
ICORELEVEL = 2
CLNT = 4
CLN = 3
CLL = 2
CLZ = 1

       N       E                     dE             d eps       ncg     rms          rms(c)
DAV:   7    -0.782673497540E+03    0.93031E-04   -0.25628E-03  6800   0.200E-01    0.213E-01
DAV:   8    -0.782673436221E+03    0.61320E-04   -0.61217E-04  4493   0.877E-02
   1 F= -.78267344E+03 E0= -.78267344E+03  d E =-.644745E-11
the core state eigenenergies are
  75-  1s -29119.6958  2s  -4416.2740  2p  -3970.0840  3s   -858.5560  3p   -711.5310
       3d   -485.2490  4s   -135.9535  4p    -91.0490

       N       E                     dE             d eps       ncg     rms          rms(c)
DAV:  14    -0.103099325858E+04    0.11394E-03   -0.12515E-03  6216   0.144E-01    0.866E-02
DAV:  15    -0.103099320944E+04    0.49146E-04   -0.18161E-04  2752   0.682E-02
   1 F= -.10309932E+04 E0= -.10309932E+04  d E =-.617831E-34
```

VASP's list of core levels for the supercell without the hole has it at -485.2490 eV. So the hole adds (-1030.993) − (-782.673) + (-485.249) + 0.579 = -732.989 eV to the level's depth.

A hole in Sn2's 3d shell, on a 2×2×2 mesh. The settings with the hole are below, and then the last cycles without it and with it.

```
ENCUT = 450
LREAL = Auto
NBANDS = 259
ISMEAR = 0
SIGMA = 0.03
NELECT = 494.0
METAGGA = R2SCAN
ICORELEVEL = 2
CLNT = 4
CLN = 3
CLL = 2
CLZ = 1

       N       E                     dE             d eps       ncg     rms          rms(c)
DAV:   9    -0.782743133863E+03    0.16315E-03   -0.13183E-03  5520   0.118E-01    0.380E-02
DAV:  10    -0.782743142909E+03   -0.90458E-05   -0.18070E-04  3104   0.555E-02
   1 F= -.78274314E+03 E0= -.78274314E+03  d E =-.669209E-11
the core state eigenenergies are
  75-  1s -29118.0530  2s  -4414.7448  2p  -3968.5564  3s   -856.9469  3p   -709.9227
       3d   -483.6525  4s   -134.2119  4p    -89.3065

       N       E                     dE             d eps       ncg     rms          rms(c)
DAV:  11    -0.103234820424E+04    0.11866E-03   -0.51986E-03  7328   0.334E-01    0.148E-01
DAV:  12    -0.103234819446E+04    0.97825E-05   -0.57429E-04  4757   0.716E-02
   1 F= -.10323482E+04 E0= -.10323482E+04  d E =-.491968E-25
```

VASP's list of core levels for the supercell without the hole has it at -483.6525 eV. So the hole adds (-1032.348) − (-782.743) + (-483.652) + 0.579 = -732.678 eV to the level's depth.

A hole in Sn3's 3d shell, on a 2×2×2 mesh. The settings with the hole are below, and then the last cycles without it and with it.

```
ENCUT = 450
LREAL = Auto
NBANDS = 259
ISMEAR = 0
SIGMA = 0.03
NELECT = 494.0
METAGGA = R2SCAN
ICORELEVEL = 2
CLNT = 4
CLN = 3
CLL = 2
CLZ = 1

       N       E                     dE             d eps       ncg     rms          rms(c)
DAV:   9    -0.782758806978E+03    0.15315E-03   -0.12196E-03  4973   0.109E-01    0.426E-02
DAV:  10    -0.782758819396E+03   -0.12417E-04   -0.17508E-04  2944   0.606E-02
   1 F= -.78275882E+03 E0= -.78275882E+03  d E =-.471506E-16
the core state eigenenergies are
  75-  1s -29118.5176  2s  -4415.1999  2p  -3969.0126  3s   -857.3930  3p   -710.3688
       3d   -484.0990  4s   -134.6452  4p    -89.7391

       N       E                     dE             d eps       ncg     rms          rms(c)
DAV:  12    -0.103177456423E+04    0.14986E-03   -0.17540E-03  7112   0.169E-01    0.957E-02
DAV:  13    -0.103177456970E+04   -0.54742E-05   -0.50226E-04  4480   0.802E-02
   1 F= -.10317746E+04 E0= -.10317746E+04  d E =-.248046E-24
```

VASP's list of core levels for the supercell without the hole has it at -484.0990 eV. So the hole adds (-1031.775) − (-782.759) + (-484.099) + 0.579 = -732.535 eV to the level's depth.

| Site | Depth (eV) | Hole taken from | What it adds (eV) | Sum (eV) |
| --- | --- | --- | --- | --- |
| O1 | 517.950 | O20 | -644.088 | -126.138 |
| O2 | 517.943 | O24 | -644.100 | -126.158 |
| O3 | 517.811 | O12 | -643.857 | -126.046 |
| O4 | 518.611 | O22 | -644.112 | -125.501 |
| O5 | 517.600 | O20 | -644.088 | -126.488 |
| O6 | 518.196 | O20 | -644.088 | -125.892 |
| O7 | 518.553 | O19 | -644.036 | -125.484 |
| O8 | 518.136 | O24 | -644.100 | -125.965 |
| O9 | 517.981 | O20 | -644.088 | -126.106 |
| O10 | 518.095 | O20 | -644.088 | -125.993 |
| O11 | 518.639 | O22 | -644.112 | -125.474 |
| O12 | 517.597 | O12 | -643.857 | -126.260 |
| O13 | 518.091 | O24 | -644.100 | -126.010 |
| O14 | 518.640 | O22 | -644.112 | -125.472 |
| O15 | 518.253 | O24 | -644.100 | -125.847 |
| O16 | 518.129 | O24 | -644.100 | -125.972 |
| O17 | 518.691 | O19 | -644.036 | -125.346 |
| O18 | 518.657 | O19 | -644.036 | -125.380 |
| O19 | 518.815 | O19 | -644.036 | -125.221 |
| O20 | 517.889 | O20 | -644.088 | -126.199 |
| O21 | 518.566 | O19 | -644.036 | -125.470 |
| O22 | 518.700 | O22 | -644.112 | -125.413 |
| O23 | 517.914 | O24 | -644.100 | -126.186 |
| O24 | 518.167 | O24 | -644.100 | -125.934 |
| O25 | 517.506 | O25 | -645.180 | -127.674 |
| O26 | 517.984 | O26 | -645.093 | -127.110 |
| O27 | 518.559 | O27 | -644.369 | -125.810 |
| O28 | 518.585 | O27 | -644.369 | -125.784 |
| S1 | 164.257 | S6 | -217.013 | -52.756 |
| S2 | 164.227 | S5 | -216.933 | -52.705 |
| S3 | 163.929 | S3 | -217.034 | -53.105 |
| S4 | 163.938 | S3 | -217.034 | -53.096 |
| S5 | 164.031 | S5 | -216.933 | -52.902 |
| S6 | 164.438 | S6 | -217.013 | -52.575 |
| S7 | 161.843 | S7 | -217.231 | -55.388 |
| Ti1 | 454.200 | Ti1 | -695.404 | -241.205 |
| Ti2 | 454.773 | Ti2 | -695.568 | -240.794 |
| Sn1 | 486.428 | Sn1 | -732.989 | -246.562 |
| Sn2 | 484.851 | Sn2 | -732.678 | -247.827 |
| Sn3 | 485.315 | Sn3 | -732.535 | -247.221 |

### Ti2Sn3S7O28, polymorph F1, ordering F1-2

Within 0.02 Å its space group is P1, and its cell of 40 atoms has these vectors in Å, which fix x, y and z: a₁ = (4.9271, 0.0212, 0.0109); a₂ = (-0.9120, 9.4537, -0.0291); a₃ = (-1.1750, -2.9407, 11.7277). Each atom's number in VASP's tables for this cell (a supercell has its own), its site and its fractional coordinates are:

(This output is printed above, under “Field gradients at the nuclei of Ti2Sn3S7O28, polymorph F1”.)

(This table is printed above, under “NMR shieldings of Ti2Sn3S7O28, polymorph F1”.)

The ground state in r²SCAN, on a 5×3×2 mesh, where the highest filled level is at 2.0973 and the lowest empty one at 4.7522 eV. Its core levels, by atom, are:

```
       N       E                     dE             d eps       ncg     rms          rms(c)
DAV:  11    -0.396177615113E+03   -0.11820E-05   -0.36756E-05  5720   0.658E-02
   1 F= -.39617762E+03 E0= -.39617762E+03  d E =-.644791E-29

the core state eigenenergies are
   1-  1s   -515.8436
   2-  1s   -516.3511
   3-  1s   -515.7259
   4-  1s   -516.7589
   5-  1s   -515.4135
   6-  1s   -515.9611
   7-  1s   -515.7393
   8-  1s   -516.0509
   9-  1s   -515.9313
  10-  1s   -515.8947
  11-  1s   -516.8338
  12-  1s   -515.2748
  13-  1s   -516.0148
  14-  1s   -516.7104
  15-  1s   -516.0704
  16-  1s   -516.0730
  17-  1s   -516.1934
  18-  1s   -516.3806
  19-  1s   -516.3632
  20-  1s   -515.7916
  21-  1s   -516.1383
  22-  1s   -516.6633
  23-  1s   -515.6156
  24-  1s   -516.0614
  25-  1s   -515.4014
  26-  1s   -515.7184
  27-  1s   -516.3766
  28-  1s   -516.3385
  29-  1s  -2434.7928  2s   -217.4676  2p   -162.1878
  30-  1s  -2434.6579  2s   -217.2748  2p   -161.9995
  31-  1s  -2434.5800  2s   -217.1909  2p   -161.9162
  32-  1s  -2434.4264  2s   -217.0852  2p   -161.8067
  33-  1s  -2434.2104  2s   -216.8628  2p   -161.5848
  34-  1s  -2434.9415  2s   -217.6068  2p   -162.3278
  35-  1s  -2431.5783  2s   -214.9756  2p   -159.6432
  36-  1s  -4906.5987  2s   -544.2761  2p   -452.1408
  37-  1s  -4906.7948  2s   -544.5487  2p   -452.4068
  38-  1s -29117.1775  2s  -4413.8690  2p  -3967.6807  3s   -856.0709  3p   -709.0467
       3d   -482.7766  4s   -133.3347  4p    -88.4288
  39-  1s -29117.4991  2s  -4414.1837  2p  -3967.9964  3s   -856.3773  3p   -709.3531
       3d   -483.0833  4s   -133.6309  4p    -88.7252
  40-  1s -29118.7847  2s  -4415.3655  2p  -3969.1752  3s   -857.6510  3p   -710.6259
       3d   -484.3436  4s   -135.0554  4p    -90.1520
```

The ground state in LAK, on a 5×3×2 mesh, where the highest filled level is at 2.2325 and the lowest empty one at 4.8718 eV. Its core levels, by atom, are:

```
       N       E                     dE             d eps       ncg     rms          rms(c)
DAV:  12    -0.140051357206E+03    0.52312E-05   -0.19370E-05  5232   0.573E-02
   1 F= -.14005136E+03 E0= -.14005136E+03  d E =-.388360E-60

the core state eigenenergies are
   1-  1s   -516.4956
   2-  1s   -517.0436
   3-  1s   -516.4254
   4-  1s   -517.4468
   5-  1s   -516.1149
   6-  1s   -516.6125
   7-  1s   -516.4267
   8-  1s   -516.7348
   9-  1s   -516.5733
  10-  1s   -516.5448
  11-  1s   -517.5134
  12-  1s   -515.9672
  13-  1s   -516.7042
  14-  1s   -517.4115
  15-  1s   -516.7512
  16-  1s   -516.7735
  17-  1s   -516.8770
  18-  1s   -517.0818
  19-  1s   -517.0683
  20-  1s   -516.4235
  21-  1s   -516.8258
  22-  1s   -517.3593
  23-  1s   -516.3110
  24-  1s   -516.7280
  25-  1s   -515.9849
  26-  1s   -516.3331
  27-  1s   -517.1116
  28-  1s   -517.0788
  29-  1s  -2439.1693  2s   -220.2164  2p   -164.6901
  30-  1s  -2439.0060  2s   -219.9986  2p   -164.4760
  31-  1s  -2438.9457  2s   -219.9339  2p   -164.4116
  32-  1s  -2438.7577  2s   -219.7909  2p   -164.2655
  33-  1s  -2438.5814  2s   -219.6060  2p   -164.0812
  34-  1s  -2439.3171  2s   -220.3554  2p   -164.8297
  35-  1s  -2435.8991  2s   -217.6454  2p   -162.0715
  36-  1s  -4914.8503  2s   -548.1550  2p   -456.3642
  37-  1s  -4915.0790  2s   -548.4623  2p   -456.6654
  38-  1s -29139.1484  2s  -4425.9817  2p  -3980.8264  3s   -860.6963  3p   -713.7577
       3d   -487.9740  4s   -135.3051  4p    -90.2937
  39-  1s -29139.4945  2s  -4426.3183  2p  -3981.1643  3s   -861.0178  3p   -714.0792
       3d   -488.2964  4s   -135.5990  4p    -90.5864
  40-  1s -29140.8590  2s  -4427.5739  2p  -3982.4160  3s   -862.3576  3p   -715.4191
       3d   -489.6277  4s   -137.1392  4p    -92.1215
```

A level's depth is the highest filled level less its own energy:

| Site | Shell | Depth in r²SCAN (eV) | Depth in LAK (eV) |
| --- | --- | --- | --- |
| O1 | 1s | 517.941 | 518.728 |
| O2 | 1s | 518.448 | 519.276 |
| O3 | 1s | 517.823 | 518.658 |
| O4 | 1s | 518.856 | 519.679 |
| O5 | 1s | 517.511 | 518.347 |
| O6 | 1s | 518.058 | 518.845 |
| O7 | 1s | 517.837 | 518.659 |
| O8 | 1s | 518.148 | 518.967 |
| O9 | 1s | 518.029 | 518.806 |
| O10 | 1s | 517.992 | 518.777 |
| O11 | 1s | 518.931 | 519.746 |
| O12 | 1s | 517.372 | 518.200 |
| O13 | 1s | 518.112 | 518.937 |
| O14 | 1s | 518.808 | 519.644 |
| O15 | 1s | 518.168 | 518.984 |
| O16 | 1s | 518.170 | 519.006 |
| O17 | 1s | 518.291 | 519.109 |
| O18 | 1s | 518.478 | 519.314 |
| O19 | 1s | 518.461 | 519.301 |
| O20 | 1s | 517.889 | 518.656 |
| O21 | 1s | 518.236 | 519.058 |
| O22 | 1s | 518.761 | 519.592 |
| O23 | 1s | 517.713 | 518.543 |
| O24 | 1s | 518.159 | 518.960 |
| O25 | 1s | 517.499 | 518.217 |
| O26 | 1s | 517.816 | 518.566 |
| O27 | 1s | 518.474 | 519.344 |
| O28 | 1s | 518.436 | 519.311 |
| S1 | 2p | 164.285 | 166.923 |
| S2 | 2p | 164.097 | 166.708 |
| S3 | 2p | 164.013 | 166.644 |
| S4 | 2p | 163.904 | 166.498 |
| S5 | 2p | 163.682 | 166.314 |
| S6 | 2p | 164.425 | 167.062 |
| S7 | 2p | 161.740 | 164.304 |
| Ti1 | 2p | 454.238 | 458.597 |
| Ti2 | 2p | 454.504 | 458.898 |
| Sn1 | 3d | 484.874 | 490.207 |
| Sn2 | 3d | 485.181 | 490.529 |
| Sn3 | 3d | 486.441 | 491.860 |

Its holes are made in a supercell of 80 atoms, in which a hole's images lie at least 9.9 Å away. The electron leaves the cell, whose charge a uniform background cancels.

The charge's images are screened by the electrons' permittivity, which r²SCAN gives, for independent particles and at zero frequency, as:

```
  frequency dependent      REAL DIELECTRIC FUNCTION (independent particle, no local field effects) density-density
     E(ev)        X           Y           Z
  ------------------------------------------------
    0.000000    3.412921    3.346769    3.508882
```

Only the diagonal is shown and used.

With it, Ewald's sum for a point charge in this supercell gives 0.578 eV, which the images have taken off the hole's energy and is added back.

A hole in O3's 1s shell, on a 2×2×2 mesh. The settings with the hole are below, and then the last cycles without it and with it.

```
ENCUT = 450
LREAL = Auto
NBANDS = 254
ISMEAR = 0
SIGMA = 0.03
METAGGA = R2SCAN
ICORELEVEL = 2
CLNT = 1
CLN = 1
CLL = 0
CLZ = 1
NELECT = 484.0

       N       E                     dE             d eps       ncg     rms          rms(c)
DAV:   8    -0.782761884772E+03    0.95615E-04   -0.52910E-04  3912   0.697E-02    0.107E-01
DAV:   9    -0.782761885612E+03   -0.83960E-06   -0.48442E-04  3816   0.607E-02
   1 F= -.78276189E+03 E0= -.78276189E+03  d E =-.107410E-24
the core state eigenenergies are
   1-  1s   -516.7912

       N       E                     dE             d eps       ncg     rms          rms(c)
DAV:  16    -0.910376690654E+03    0.86014E-04   -0.33445E-04  3840   0.657E-02    0.233E-01
DAV:  17    -0.910376642167E+03    0.48487E-04   -0.18109E-04  2952   0.461E-02
   1 F= -.91037664E+03 E0= -.91037664E+03  d E =-.375025E-12
```

VASP's list of core levels for the supercell without the hole has it at -516.7912 eV. So the hole adds (-910.377) − (-782.762) + (-516.791) + 0.578 = -643.828 eV to the level's depth.

A hole in O11's 1s shell, on a 2×2×2 mesh. The settings with the hole are below, and then the last cycles without it and with it.

```
ENCUT = 450
LREAL = Auto
NBANDS = 254
ISMEAR = 0
SIGMA = 0.03
METAGGA = R2SCAN
ICORELEVEL = 2
CLNT = 1
CLN = 1
CLL = 0
CLZ = 1
NELECT = 484.0

       N       E                     dE             d eps       ncg     rms          rms(c)
DAV:   8    -0.782724725971E+03    0.87901E-04   -0.55140E-04  3904   0.711E-02    0.105E-01
DAV:   9    -0.782724730017E+03   -0.40458E-05   -0.44732E-04  3720   0.592E-02
   1 F= -.78272473E+03 E0= -.78272473E+03  d E =-.950029E-30
the core state eigenenergies are
   1-  1s   -517.9122

       N       E                     dE             d eps       ncg     rms          rms(c)
DAV:  16    -0.909526123835E+03    0.76151E-04   -0.97668E-04  4136   0.846E-02    0.996E-02
DAV:  17    -0.909526073525E+03    0.50311E-04   -0.19831E-04  3232   0.443E-02
   1 F= -.90952607E+03 E0= -.90952607E+03  d E =-.533612E-21
```

VASP's list of core levels for the supercell without the hole has it at -517.9122 eV. So the hole adds (-909.526) − (-782.725) + (-517.912) + 0.578 = -644.135 eV to the level's depth.

A hole in O12's 1s shell, on a 2×2×2 mesh. The settings with the hole are below, and then the last cycles without it and with it.

```
ENCUT = 450
LREAL = Auto
NBANDS = 254
ISMEAR = 0
SIGMA = 0.03
METAGGA = R2SCAN
ICORELEVEL = 2
CLNT = 1
CLN = 1
CLL = 0
CLZ = 1
NELECT = 484.0

       N       E                     dE             d eps       ncg     rms          rms(c)
DAV:   7    -0.782750819653E+03    0.11826E-03   -0.26744E-03  5560   0.165E-01    0.216E-01
DAV:   8    -0.782750745891E+03    0.73763E-04   -0.54614E-04  3872   0.723E-02
   1 F= -.78275075E+03 E0= -.78275075E+03  d E =-.368887E-14
the core state eigenenergies are
   1-  1s   -516.3325

       N       E                     dE             d eps       ncg     rms          rms(c)
DAV:  16    -0.911001164896E+03    0.24682E-03   -0.18140E-03  4584   0.144E-01    0.268E-01
DAV:  17    -0.911001147627E+03    0.17269E-04   -0.32806E-04  3648   0.493E-02
   1 F= -.91100115E+03 E0= -.91100115E+03  d E =-.861427E-11
```

VASP's list of core levels for the supercell without the hole has it at -516.3325 eV. So the hole adds (-911.001) − (-782.751) + (-516.332) + 0.578 = -644.005 eV to the level's depth.

A hole in O20's 1s shell, on a 2×2×2 mesh. The settings with the hole are below, and then the last cycles without it and with it.

```
ENCUT = 450
LREAL = Auto
NBANDS = 254
ISMEAR = 0
SIGMA = 0.03
METAGGA = R2SCAN
ICORELEVEL = 2
CLNT = 1
CLN = 1
CLL = 0
CLZ = 1
NELECT = 484.0

       N       E                     dE             d eps       ncg     rms          rms(c)
DAV:   7    -0.782740931369E+03    0.12317E-03   -0.26326E-03  5568   0.164E-01    0.219E-01
DAV:   8    -0.782740854486E+03    0.76883E-04   -0.53479E-04  3840   0.713E-02
   1 F= -.78274085E+03 E0= -.78274085E+03  d E =-.174787E-22
the core state eigenenergies are
   1-  1s   -516.8620

       N       E                     dE             d eps       ncg     rms          rms(c)
DAV:  19    -0.910555368347E+03    0.12195E-03   -0.90946E-04  4936   0.981E-02    0.568E-02
DAV:  20    -0.910555385585E+03   -0.17238E-04   -0.23395E-04  3016   0.392E-02
   1 F= -.91055539E+03 E0= -.91055539E+03  d E =-.478079E-23
```

VASP's list of core levels for the supercell without the hole has it at -516.8620 eV. So the hole adds (-910.555) − (-782.741) + (-516.862) + 0.578 = -644.098 eV to the level's depth.

A hole in O23's 1s shell, on a 2×2×2 mesh. The settings with the hole are below, and then the last cycles without it and with it.

```
ENCUT = 450
LREAL = Auto
NBANDS = 254
ISMEAR = 0
SIGMA = 0.03
METAGGA = R2SCAN
ICORELEVEL = 2
CLNT = 1
CLN = 1
CLL = 0
CLZ = 1
NELECT = 484.0

       N       E                     dE             d eps       ncg     rms          rms(c)
DAV:   7    -0.782728947280E+03    0.10618E-03   -0.26616E-03  5568   0.163E-01    0.218E-01
DAV:   8    -0.782728872520E+03    0.74760E-04   -0.52475E-04  3848   0.711E-02
   1 F= -.78272887E+03 E0= -.78272887E+03  d E =-.757182E-24
the core state eigenenergies are
   1-  1s   -516.6688

       N       E                     dE             d eps       ncg     rms          rms(c)
DAV:  18    -0.910640306482E+03    0.50298E-03   -0.41355E-03  5176   0.187E-01    0.262E-01
DAV:  19    -0.910640343560E+03   -0.37079E-04   -0.57206E-04  3960   0.734E-02
   1 F= -.91064034E+03 E0= -.91064034E+03  d E =-.181819E-12
```

VASP's list of core levels for the supercell without the hole has it at -516.6688 eV. So the hole adds (-910.640) − (-782.729) + (-516.669) + 0.578 = -644.002 eV to the level's depth.

A hole in O24's 1s shell, on a 2×2×2 mesh. The settings with the hole are below, and then the last cycles without it and with it.

```
ENCUT = 450
LREAL = Auto
NBANDS = 254
ISMEAR = 0
SIGMA = 0.03
METAGGA = R2SCAN
ICORELEVEL = 2
CLNT = 1
CLN = 1
CLL = 0
CLZ = 1
NELECT = 484.0

       N       E                     dE             d eps       ncg     rms          rms(c)
DAV:   8    -0.782722411376E+03    0.89427E-04   -0.49857E-04  3928   0.725E-02    0.113E-01
DAV:   9    -0.782722414355E+03   -0.29791E-05   -0.51956E-04  4000   0.637E-02
   1 F= -.78272241E+03 E0= -.78272241E+03  d E =-.393330E-24
the core state eigenenergies are
   1-  1s   -517.1451

       N       E                     dE             d eps       ncg     rms          rms(c)
DAV:  20    -0.910285465901E+03   -0.96066E-04   -0.29799E-03  5488   0.160E-01    0.145E-01
DAV:  21    -0.910285528105E+03   -0.62203E-04   -0.28836E-04  3016   0.396E-02
   1 F= -.91028553E+03 E0= -.91028553E+03  d E =-.325460E-21
```

VASP's list of core levels for the supercell without the hole has it at -517.1451 eV. So the hole adds (-910.286) − (-782.722) + (-517.145) + 0.578 = -644.130 eV to the level's depth.

A hole in O25's 1s shell, on a 2×2×2 mesh. The settings with the hole are below, and then the last cycles without it and with it.

```
ENCUT = 450
LREAL = Auto
NBANDS = 254
ISMEAR = 0
SIGMA = 0.03
METAGGA = R2SCAN
ICORELEVEL = 2
CLNT = 1
CLN = 1
CLL = 0
CLZ = 1
NELECT = 484.0

       N       E                     dE             d eps       ncg     rms          rms(c)
DAV:   8    -0.782688155016E+03    0.90796E-04   -0.45060E-04  3840   0.702E-02    0.122E-01
DAV:   9    -0.782688151613E+03    0.34033E-05   -0.57569E-04  4328   0.685E-02
   1 F= -.78268815E+03 E0= -.78268815E+03  d E =-.257467E-23
the core state eigenenergies are
   1-  1s   -516.4712

       N       E                     dE             d eps       ncg     rms          rms(c)
DAV:  14    -0.911980869968E+03    0.47887E-03   -0.33030E-03  5360   0.227E-01    0.112E-01
DAV:  15    -0.911980812240E+03    0.57728E-04   -0.78935E-04  4840   0.103E-01
   1 F= -.91198081E+03 E0= -.91198081E+03  d E =-.520003E-13
```

VASP's list of core levels for the supercell without the hole has it at -516.4712 eV. So the hole adds (-911.981) − (-782.688) + (-516.471) + 0.578 = -645.186 eV to the level's depth.

A hole in O28's 1s shell, on a 2×2×2 mesh. The settings with the hole are below, and then the last cycles without it and with it.

```
ENCUT = 450
LREAL = Auto
NBANDS = 254
ISMEAR = 0
SIGMA = 0.03
METAGGA = R2SCAN
ICORELEVEL = 2
CLNT = 1
CLN = 1
CLL = 0
CLZ = 1
NELECT = 484.0

       N       E                     dE             d eps       ncg     rms          rms(c)
DAV:   7    -0.782749354459E+03    0.10461E-03   -0.25551E-03  5560   0.163E-01    0.218E-01
DAV:   8    -0.782749298418E+03    0.56041E-04   -0.53718E-04  3856   0.711E-02
   1 F= -.78274930E+03 E0= -.78274930E+03  d E =-.172253E-29
the core state eigenenergies are
   1-  1s   -517.3651

       N       E                     dE             d eps       ncg     rms          rms(c)
DAV:  18    -0.910355325097E+03    0.17042E-03   -0.11071E-03  3320   0.535E-02    0.472E-02
DAV:  19    -0.910355343365E+03   -0.18268E-04   -0.42836E-04  3280   0.450E-02
   1 F= -.91035534E+03 E0= -.91035533E+03  d E =-.206709E-04
```

VASP's list of core levels for the supercell without the hole has it at -517.3651 eV. So the hole adds (-910.355) − (-782.749) + (-517.365) + 0.578 = -644.393 eV to the level's depth.

A hole in S3's 2p shell, on a 2×2×2 mesh. The settings with the hole are below, and then the last cycles without it and with it.

```
ENCUT = 450
LREAL = Auto
NBANDS = 254
ISMEAR = 0
SIGMA = 0.03
METAGGA = R2SCAN
ICORELEVEL = 2
CLNT = 2
CLN = 2
CLL = 1
CLZ = 1
NELECT = 484.0

       N       E                     dE             d eps       ncg     rms          rms(c)
DAV:   7    -0.782446129134E+03    0.62904E-04   -0.26393E-03  5528   0.161E-01    0.204E-01
DAV:   8    -0.782446067337E+03    0.61797E-04   -0.48797E-04  3864   0.679E-02
   1 F= -.78244607E+03 E0= -.78244607E+03  d E =-.278512E-24
the core state eigenenergies are
  57-  1s  -2435.5564  2s   -218.1818  2p   -162.9059

       N       E                     dE             d eps       ncg     rms          rms(c)
DAV:  14    -0.837099719685E+03   -0.82604E-04   -0.11810E-03  4432   0.869E-02    0.524E-02
DAV:  15    -0.837099724285E+03   -0.46009E-05   -0.13500E-04  2616   0.347E-02
   1 F= -.83709972E+03 E0= -.83709972E+03  d E =-.188317E-25
```

VASP's list of core levels for the supercell without the hole has it at -162.9059 eV. So the hole adds (-837.100) − (-782.446) + (-162.906) + 0.578 = -216.981 eV to the level's depth.

A hole in S5's 2p shell, on a 2×2×2 mesh. The settings with the hole are below, and then the last cycles without it and with it.

```
ENCUT = 450
LREAL = Auto
NBANDS = 254
ISMEAR = 0
SIGMA = 0.03
METAGGA = R2SCAN
ICORELEVEL = 2
CLNT = 2
CLN = 2
CLL = 1
CLZ = 1
NELECT = 484.0

       N       E                     dE             d eps       ncg     rms          rms(c)
DAV:   7    -0.782434681561E+03    0.44316E-04   -0.26571E-03  5512   0.159E-01    0.208E-01
DAV:   8    -0.782434629245E+03    0.52316E-04   -0.43206E-04  3688   0.654E-02
   1 F= -.78243463E+03 E0= -.78243463E+03  d E =-.334695E-24
the core state eigenenergies are
  57-  1s  -2435.1800  2s   -217.8490  2p   -162.5696

       N       E                     dE             d eps       ncg     rms          rms(c)
DAV:  13    -0.837473392217E+03    0.21291E-03   -0.15938E-03  5016   0.152E-01    0.522E-02
DAV:  14    -0.837473449420E+03   -0.57203E-04   -0.61528E-04  3808   0.550E-02
   1 F= -.83747345E+03 E0= -.83747345E+03  d E =-.144009E-26
```

VASP's list of core levels for the supercell without the hole has it at -162.5696 eV. So the hole adds (-837.473) − (-782.435) + (-162.570) + 0.578 = -217.030 eV to the level's depth.

A hole in S6's 2p shell, on a 2×2×2 mesh. The settings with the hole are below, and then the last cycles without it and with it.

```
ENCUT = 450
LREAL = Auto
NBANDS = 254
ISMEAR = 0
SIGMA = 0.03
METAGGA = R2SCAN
ICORELEVEL = 2
CLNT = 2
CLN = 2
CLL = 1
CLZ = 1
NELECT = 484.0

       N       E                     dE             d eps       ncg     rms          rms(c)
DAV:   7    -0.782436245488E+03    0.67540E-04   -0.25823E-03  5528   0.159E-01    0.209E-01
DAV:   8    -0.782436192540E+03    0.52947E-04   -0.46303E-04  3744   0.667E-02
   1 F= -.78243619E+03 E0= -.78243619E+03  d E =-.329640E-24
the core state eigenenergies are
  57-  1s  -2435.9217  2s   -218.6020  2p   -163.3218

       N       E                     dE             d eps       ncg     rms          rms(c)
DAV:  11    -0.836677786342E+03    0.31290E-03   -0.15307E-03  5280   0.126E-01    0.892E-02
DAV:  12    -0.836677743319E+03    0.43023E-04   -0.59054E-04  4000   0.663E-02
   1 F= -.83667774E+03 E0= -.83667774E+03  d E =-.416167E-11
```

VASP's list of core levels for the supercell without the hole has it at -163.3218 eV. So the hole adds (-836.678) − (-782.436) + (-163.322) + 0.578 = -216.985 eV to the level's depth.

A hole in S7's 2p shell, on a 2×2×2 mesh. The hole pulls an empty level down to the valence top or below it, and the gap, which is negative if an empty level of one spin lies under a filled one of the other, goes from 2.61 to 0.07 eV. Electrons flow into that level, and the charge may spread. The settings with the hole are below, and then the last cycles without it and with it.

```
ENCUT = 450
LREAL = Auto
NBANDS = 254
ISMEAR = 0
SIGMA = 0.03
METAGGA = R2SCAN
ICORELEVEL = 2
CLNT = 2
CLN = 2
CLL = 1
CLZ = 1
NELECT = 484.0

       N       E                     dE             d eps       ncg     rms          rms(c)
DAV:   7    -0.782540195202E+03    0.10236E-03   -0.24492E-03  5520   0.157E-01    0.221E-01
DAV:   8    -0.782540129409E+03    0.65793E-04   -0.56149E-04  4008   0.711E-02
   1 F= -.78254013E+03 E0= -.78254013E+03  d E =-.564372E-24
the core state eigenenergies are
  57-  1s  -2432.5297  2s   -215.9393  2p   -160.6060

       N       E                     dE             d eps       ncg     rms          rms(c)
DAV:  20    -0.839763639475E+03   -0.10094E-03   -0.10454E-04  2520   0.258E-02    0.497E-02
DAV:  21    -0.839763643305E+03   -0.38302E-05   -0.37520E-05  2176   0.162E-02
   1 F= -.83976364E+03 E0= -.83976195E+03  d E =-.338971E-02
```

VASP's list of core levels for the supercell without the hole has it at -160.6060 eV. So the hole adds (-839.762) − (-782.540) + (-160.606) + 0.578 = -217.250 eV to the level's depth.

A hole in Ti1's 2p shell, on a 2×2×2 mesh. The settings with the hole are below, and then the last cycles without it and with it.

```
ENCUT = 450
LREAL = Auto
NBANDS = 255
ISMEAR = 0
SIGMA = 0.03
NELECT = 486.0
METAGGA = R2SCAN
ICORELEVEL = 2
CLNT = 3
CLN = 2
CLL = 1
CLZ = 1

       N       E                     dE             d eps       ncg     rms          rms(c)
DAV:   8    -0.785124023359E+03    0.40613E-03   -0.22958E-03  5928   0.130E-01    0.111E-01
DAV:   9    -0.785123997278E+03    0.26081E-04   -0.72127E-04  4938   0.753E-02
   1 F= -.78512400E+03 E0= -.78512400E+03  d E =-.564201E-43
the core state eigenenergies are
  71-  1s  -4907.4483  2s   -545.1555  2p   -453.0168

       N       E                     dE             d eps       ncg     rms          rms(c)
DAV:  33    -0.102811861711E+04    0.19285E-03   -0.89053E-05  2336   0.522E-02    0.483E-01
DAV:  34    -0.102811856194E+04    0.55163E-04   -0.38347E-05  2218   0.379E-02
   1 F= -.10281186E+04 E0= -.10281186E+04  d E =-.355702E-05
```

VASP's list of core levels for the supercell without the hole has it at -453.0168 eV. So the hole adds (-1028.119) − (-785.124) + (-453.017) + 0.578 = -695.433 eV to the level's depth.

A hole in Ti2's 2p shell, on a 2×2×2 mesh. The hole pulls an empty level down to the valence top or below it, and the gap, which is negative if an empty level of one spin lies under a filled one of the other, goes from 2.62 to 0.05 eV. Electrons flow into that level, and the charge may spread. The settings with the hole are below, and then the last cycles without it and with it.

```
ENCUT = 450
LREAL = Auto
NBANDS = 255
ISMEAR = 0
SIGMA = 0.03
NELECT = 486.0
METAGGA = R2SCAN
ICORELEVEL = 2
CLNT = 3
CLN = 2
CLL = 1
CLZ = 1

       N       E                     dE             d eps       ncg     rms          rms(c)
DAV:   8    -0.785116682042E+03    0.16682E-03   -0.10138E-03  5273   0.982E-02    0.105E-01
DAV:   9    -0.785116662294E+03    0.19748E-04   -0.71248E-04  4794   0.842E-02
   1 F= -.78511666E+03 E0= -.78511666E+03  d E =-.537914E-40
the core state eigenenergies are
  71-  1s  -4907.6459  2s   -545.4286  2p   -453.2833

       N       E                     dE             d eps       ncg     rms          rms(c)
DAV:  24    -0.102791788889E+04   -0.64496E-03   -0.50838E-05  2229   0.446E-02    0.108E+00
DAV:  25    -0.102791782687E+04    0.62023E-04   -0.18804E-05  2166   0.258E-02
   1 F= -.10279178E+04 E0= -.10279135E+04  d E =-.868648E-02
```

VASP's list of core levels for the supercell without the hole has it at -453.2833 eV. So the hole adds (-1027.913) − (-785.117) + (-453.283) + 0.578 = -695.502 eV to the level's depth.

A hole in Sn1's 3d shell, on a 2×2×2 mesh. The settings with the hole are below, and then the last cycles without it and with it.

```
ENCUT = 450
LREAL = Auto
NBANDS = 259
ISMEAR = 0
SIGMA = 0.03
NELECT = 494.0
METAGGA = R2SCAN
ICORELEVEL = 2
CLNT = 4
CLN = 3
CLL = 2
CLZ = 1

       N       E                     dE             d eps       ncg     rms          rms(c)
DAV:   9    -0.782671387158E+03    0.89901E-04   -0.10047E-03  5394   0.105E-01    0.362E-02
DAV:  10    -0.782671391035E+03   -0.38769E-05   -0.95302E-05  2640   0.471E-02
   1 F= -.78267139E+03 E0= -.78267139E+03  d E =-.593570E-14
the core state eigenenergies are
  75-  1s -29118.1033  2s  -4414.7945  2p  -3968.6062  3s   -856.9962  3p   -709.9720
       3d   -483.7019  4s   -134.2596  4p    -89.3538

       N       E                     dE             d eps       ncg     rms          rms(c)
DAV:  12    -0.103223682695E+04   -0.75894E-04   -0.20035E-03  7224   0.179E-01    0.958E-02
DAV:  13    -0.103223680678E+04    0.20179E-04   -0.25971E-04  3152   0.680E-02
   1 F= -.10322368E+04 E0= -.10322368E+04  d E =-.929832E-22
```

VASP's list of core levels for the supercell without the hole has it at -483.7019 eV. So the hole adds (-1032.237) − (-782.671) + (-483.702) + 0.578 = -732.689 eV to the level's depth.

A hole in Sn2's 3d shell, on a 2×2×2 mesh. The settings with the hole are below, and then the last cycles without it and with it.

```
ENCUT = 450
LREAL = Auto
NBANDS = 259
ISMEAR = 0
SIGMA = 0.03
NELECT = 494.0
METAGGA = R2SCAN
ICORELEVEL = 2
CLNT = 4
CLN = 3
CLL = 2
CLZ = 1

       N       E                     dE             d eps       ncg     rms          rms(c)
DAV:   9    -0.782684048270E+03    0.18082E-03   -0.14307E-03  4840   0.114E-01    0.331E-02
DAV:  10    -0.782684069209E+03   -0.20940E-04   -0.23937E-04  3456   0.620E-02
   1 F= -.78268407E+03 E0= -.78268407E+03  d E =-.280823E-14
the core state eigenenergies are
  75-  1s -29118.4065  2s  -4415.0906  2p  -3968.9034  3s   -857.2836  3p   -710.2594
       3d   -483.9896  4s   -134.5364  4p    -89.6307

       N       E                     dE             d eps       ncg     rms          rms(c)
DAV:  13    -0.103182773091E+04   -0.80658E-04   -0.18807E-03  6056   0.125E-01    0.804E-02
DAV:  14    -0.103182771339E+04    0.17523E-04   -0.10888E-04  2408   0.397E-02
   1 F= -.10318277E+04 E0= -.10318277E+04  d E =-.528712E-19
```

VASP's list of core levels for the supercell without the hole has it at -483.9896 eV. So the hole adds (-1031.828) − (-782.684) + (-483.990) + 0.578 = -732.555 eV to the level's depth.

A hole in Sn3's 3d shell, on a 2×2×2 mesh. The settings with the hole are below, and then the last cycles without it and with it.

```
ENCUT = 450
LREAL = Auto
NBANDS = 259
ISMEAR = 0
SIGMA = 0.03
NELECT = 494.0
METAGGA = R2SCAN
ICORELEVEL = 2
CLNT = 4
CLN = 3
CLL = 2
CLZ = 1

       N       E                     dE             d eps       ncg     rms          rms(c)
DAV:   7    -0.782601477315E+03    0.99844E-04   -0.25941E-03  6968   0.201E-01    0.229E-01
DAV:   8    -0.782601440570E+03    0.36745E-04   -0.59124E-04  4232   0.846E-02
   1 F= -.78260144E+03 E0= -.78260144E+03  d E =-.100323E-15
the core state eigenenergies are
  75-  1s -29119.7293  2s  -4416.3100  2p  -3970.1197  3s   -858.5963  3p   -711.5713
       3d   -485.2889  4s   -136.0018  4p    -91.0985

       N       E                     dE             d eps       ncg     rms          rms(c)
DAV:  12    -0.103087820296E+04    0.23865E-03   -0.17413E-03  6248   0.287E-01    0.552E-02
DAV:  13    -0.103087823558E+04   -0.32619E-04   -0.51096E-04  4776   0.931E-02
   1 F= -.10308782E+04 E0= -.10308782E+04  d E =-.108035E-24
```

VASP's list of core levels for the supercell without the hole has it at -485.2889 eV. So the hole adds (-1030.878) − (-782.601) + (-485.289) + 0.578 = -732.987 eV to the level's depth.

| Site | Depth (eV) | Hole taken from | What it adds (eV) | Sum (eV) |
| --- | --- | --- | --- | --- |
| O1 | 517.941 | O20 | -644.098 | -126.157 |
| O2 | 518.448 | O28 | -644.393 | -125.944 |
| O3 | 517.823 | O3 | -643.828 | -126.005 |
| O4 | 518.856 | O11 | -644.135 | -125.279 |
| O5 | 517.511 | O12 | -644.005 | -126.494 |
| O6 | 518.058 | O20 | -644.098 | -126.040 |
| O7 | 517.837 | O23 | -644.002 | -126.165 |
| O8 | 518.148 | O28 | -644.393 | -126.245 |
| O9 | 518.029 | O20 | -644.098 | -126.070 |
| O10 | 517.992 | O20 | -644.098 | -126.106 |
| O11 | 518.931 | O11 | -644.135 | -125.204 |
| O12 | 517.372 | O12 | -644.005 | -126.633 |
| O13 | 518.112 | O24 | -644.130 | -126.018 |
| O14 | 518.808 | O11 | -644.135 | -125.328 |
| O15 | 518.168 | O24 | -644.130 | -125.962 |
| O16 | 518.170 | O24 | -644.130 | -125.960 |
| O17 | 518.291 | O24 | -644.130 | -125.839 |
| O18 | 518.478 | O24 | -644.130 | -125.652 |
| O19 | 518.461 | O24 | -644.130 | -125.669 |
| O20 | 517.889 | O20 | -644.098 | -126.209 |
| O21 | 518.236 | O24 | -644.130 | -125.894 |
| O22 | 518.761 | O11 | -644.135 | -125.375 |
| O23 | 517.713 | O23 | -644.002 | -126.289 |
| O24 | 518.159 | O24 | -644.130 | -125.971 |
| O25 | 517.499 | O25 | -645.186 | -127.687 |
| O26 | 517.816 | O25 | -645.186 | -127.370 |
| O27 | 518.474 | O28 | -644.393 | -125.919 |
| O28 | 518.436 | O28 | -644.393 | -125.957 |
| S1 | 164.285 | S6 | -216.985 | -52.700 |
| S2 | 164.097 | S3 | -216.981 | -52.885 |
| S3 | 164.013 | S3 | -216.981 | -52.968 |
| S4 | 163.904 | S3 | -216.981 | -53.077 |
| S5 | 163.682 | S5 | -217.030 | -53.348 |
| S6 | 164.425 | S6 | -216.985 | -52.560 |
| S7 | 161.740 | S7 | -217.250 | -55.509 |
| Ti1 | 454.238 | Ti1 | -695.433 | -241.195 |
| Ti2 | 454.504 | Ti2 | -695.502 | -240.998 |
| Sn1 | 484.874 | Sn1 | -732.689 | -247.815 |
| Sn2 | 485.181 | Sn2 | -732.555 | -247.374 |
| Sn3 | 486.441 | Sn3 | -732.987 | -246.547 |

### SnS2O8, a competing phase

Within 0.02 Å its space group is Pbca, and its cell of 88 atoms has these vectors in Å, which fix x, y and z: a₁ = (-9.0555, 0.0000, 0.0000); a₂ = (0.0000, 0.0000, -9.3368); a₃ = (0.0000, -13.0475, 0.0000). Each atom's number in VASP's tables for this cell (a supercell has its own), its site and its fractional coordinates are:

(This output is printed above, under “NMR shieldings of Ti2Sn3S7O28, polymorph F1”.)

(This table is printed above, under “NMR shieldings of Ti2Sn3S7O28, polymorph F1”.)

The ground state in r²SCAN, on a 3×3×2 mesh, where the highest filled level is at 1.5068 and the lowest empty one at 5.1633 eV. Its core levels, by atom, are:

```
       N       E                     dE             d eps       ncg     rms          rms(c)
DAV:  10    -0.837882148817E+03   -0.67046E-05   -0.17585E-05  4936   0.421E-02
   1 F= -.83788215E+03 E0= -.83788215E+03  d E =-.115425E-25

the core state eigenenergies are
   1-  1s   -516.0359
   2-  1s   -516.0359
   3-  1s   -514.9850
   4-  1s   -514.9850
   5-  1s   -516.1356
   6-  1s   -516.1356
   7-  1s   -516.1058
   8-  1s   -516.1058
   9-  1s   -516.1507
  10-  1s   -516.1507
  11-  1s   -515.9846
  12-  1s   -515.9846
  13-  1s   -516.0887
  14-  1s   -516.0887
  15-  1s   -514.9760
  16-  1s   -514.9760
  17-  1s   -514.9760
  18-  1s   -514.9760
  19-  1s   -516.0887
  20-  1s   -516.0887
  21-  1s   -515.9846
  22-  1s   -515.9846
  23-  1s   -516.1507
  24-  1s   -516.1507
  25-  1s   -516.1058
  26-  1s   -516.1058
  27-  1s   -516.1356
  28-  1s   -516.1356
  29-  1s   -514.9850
  30-  1s   -514.9850
  31-  1s   -516.0359
  32-  1s   -516.0359
  33-  1s   -516.0359
  34-  1s   -516.0359
  35-  1s   -514.9850
  36-  1s   -514.9850
  37-  1s   -516.1356
  38-  1s   -516.1356
  39-  1s   -516.1058
  40-  1s   -516.1058
  41-  1s   -516.1507
  42-  1s   -516.1507
  43-  1s   -515.9846
  44-  1s   -515.9846
  45-  1s   -516.0887
  46-  1s   -516.0887
  47-  1s   -514.9760
  48-  1s   -514.9760
  49-  1s   -514.9760
  50-  1s   -514.9760
  51-  1s   -516.0887
  52-  1s   -516.0887
  53-  1s   -515.9846
  54-  1s   -515.9846
  55-  1s   -516.1507
  56-  1s   -516.1507
  57-  1s   -516.1058
  58-  1s   -516.1058
  59-  1s   -516.1356
  60-  1s   -516.1356
  61-  1s   -514.9850
  62-  1s   -514.9850
  63-  1s   -516.0359
  64-  1s   -516.0359
  65-  1s  -2434.3068  2s   -216.9478  2p   -161.6707
  66-  1s  -2434.3068  2s   -216.9478  2p   -161.6707
  67-  1s  -2434.3068  2s   -216.9478  2p   -161.6707
  68-  1s  -2434.3068  2s   -216.9478  2p   -161.6707
  69-  1s  -2434.3068  2s   -216.9478  2p   -161.6707
  70-  1s  -2434.3068  2s   -216.9478  2p   -161.6707
  71-  1s  -2434.3068  2s   -216.9478  2p   -161.6707
  72-  1s  -2434.3068  2s   -216.9478  2p   -161.6707
  73-  1s  -2434.1927  2s   -216.8589  2p   -161.5798
  74-  1s  -2434.1927  2s   -216.8589  2p   -161.5798
  75-  1s  -2434.1927  2s   -216.8589  2p   -161.5798
  76-  1s  -2434.1927  2s   -216.8589  2p   -161.5798
  77-  1s  -2434.1927  2s   -216.8589  2p   -161.5798
  78-  1s  -2434.1927  2s   -216.8589  2p   -161.5798
  79-  1s  -2434.1927  2s   -216.8589  2p   -161.5798
  80-  1s  -2434.1927  2s   -216.8589  2p   -161.5798
  81-  1s -29118.4762  2s  -4415.0487  2p  -3968.8590  3s   -857.3293  3p   -710.3042
       3d   -484.0221  4s   -134.7249  4p    -89.8199
  82-  1s -29118.4762  2s  -4415.0487  2p  -3968.8590  3s   -857.3293  3p   -710.3042
       3d   -484.0221  4s   -134.7249  4p    -89.8199
  83-  1s -29118.4762  2s  -4415.0487  2p  -3968.8590  3s   -857.3293  3p   -710.3042
       3d   -484.0221  4s   -134.7249  4p    -89.8199
  84-  1s -29118.4762  2s  -4415.0487  2p  -3968.8590  3s   -857.3293  3p   -710.3042
       3d   -484.0221  4s   -134.7249  4p    -89.8199
  85-  1s -29118.4762  2s  -4415.0487  2p  -3968.8590  3s   -857.3293  3p   -710.3042
       3d   -484.0221  4s   -134.7249  4p    -89.8199
  86-  1s -29118.4762  2s  -4415.0487  2p  -3968.8590  3s   -857.3293  3p   -710.3042
       3d   -484.0221  4s   -134.7249  4p    -89.8199
  87-  1s -29118.4762  2s  -4415.0487  2p  -3968.8590  3s   -857.3293  3p   -710.3042
       3d   -484.0221  4s   -134.7249  4p    -89.8199
  88-  1s -29118.4762  2s  -4415.0487  2p  -3968.8590  3s   -857.3293  3p   -710.3042
       3d   -484.0221  4s   -134.7249  4p    -89.8199
```

The ground state in LAK, on a 3×3×2 mesh, where the highest filled level is at 1.5503 and the lowest empty one at 5.4226 eV. Its core levels, by atom, are:

```
       N       E                     dE             d eps       ncg     rms          rms(c)
DAV:  13    -0.243991766305E+03   -0.15397E-04   -0.58081E-06  4736   0.582E-02
   1 F= -.24399177E+03 E0= -.24399177E+03  d E =-.153187E-19

the core state eigenenergies are
   1-  1s   -516.7129
   2-  1s   -516.7129
   3-  1s   -515.6960
   4-  1s   -515.6960
   5-  1s   -516.8105
   6-  1s   -516.8105
   7-  1s   -516.7871
   8-  1s   -516.7871
   9-  1s   -516.8297
  10-  1s   -516.8297
  11-  1s   -516.6596
  12-  1s   -516.6596
  13-  1s   -516.7695
  14-  1s   -516.7695
  15-  1s   -515.6826
  16-  1s   -515.6826
  17-  1s   -515.6826
  18-  1s   -515.6826
  19-  1s   -516.7695
  20-  1s   -516.7695
  21-  1s   -516.6596
  22-  1s   -516.6596
  23-  1s   -516.8297
  24-  1s   -516.8297
  25-  1s   -516.7871
  26-  1s   -516.7871
  27-  1s   -516.8105
  28-  1s   -516.8105
  29-  1s   -515.6960
  30-  1s   -515.6960
  31-  1s   -516.7129
  32-  1s   -516.7129
  33-  1s   -516.7129
  34-  1s   -516.7129
  35-  1s   -515.6960
  36-  1s   -515.6960
  37-  1s   -516.8105
  38-  1s   -516.8105
  39-  1s   -516.7871
  40-  1s   -516.7871
  41-  1s   -516.8297
  42-  1s   -516.8297
  43-  1s   -516.6596
  44-  1s   -516.6596
  45-  1s   -516.7695
  46-  1s   -516.7695
  47-  1s   -515.6826
  48-  1s   -515.6826
  49-  1s   -515.6826
  50-  1s   -515.6826
  51-  1s   -516.7695
  52-  1s   -516.7695
  53-  1s   -516.6596
  54-  1s   -516.6596
  55-  1s   -516.8297
  56-  1s   -516.8297
  57-  1s   -516.7871
  58-  1s   -516.7871
  59-  1s   -516.8105
  60-  1s   -516.8105
  61-  1s   -515.6960
  62-  1s   -515.6960
  63-  1s   -516.7129
  64-  1s   -516.7129
  65-  1s  -2438.6749  2s   -219.6896  2p   -164.1655
  66-  1s  -2438.6749  2s   -219.6896  2p   -164.1655
  67-  1s  -2438.6749  2s   -219.6896  2p   -164.1655
  68-  1s  -2438.6749  2s   -219.6896  2p   -164.1655
  69-  1s  -2438.6749  2s   -219.6896  2p   -164.1655
  70-  1s  -2438.6749  2s   -219.6896  2p   -164.1655
  71-  1s  -2438.6749  2s   -219.6896  2p   -164.1655
  72-  1s  -2438.6749  2s   -219.6896  2p   -164.1655
  73-  1s  -2438.5569  2s   -219.5961  2p   -164.0703
  74-  1s  -2438.5569  2s   -219.5961  2p   -164.0703
  75-  1s  -2438.5569  2s   -219.5961  2p   -164.0703
  76-  1s  -2438.5569  2s   -219.5961  2p   -164.0703
  77-  1s  -2438.5569  2s   -219.5961  2p   -164.0703
  78-  1s  -2438.5569  2s   -219.5961  2p   -164.0703
  79-  1s  -2438.5569  2s   -219.5961  2p   -164.0703
  80-  1s  -2438.5569  2s   -219.5961  2p   -164.0703
  81-  1s -29140.5427  2s  -4427.2489  2p  -3982.0917  3s   -862.0261  3p   -715.0875
       3d   -489.2967  4s   -136.7962  4p    -91.7766
  82-  1s -29140.5427  2s  -4427.2489  2p  -3982.0917  3s   -862.0261  3p   -715.0875
       3d   -489.2967  4s   -136.7962  4p    -91.7766
  83-  1s -29140.5427  2s  -4427.2489  2p  -3982.0917  3s   -862.0261  3p   -715.0875
       3d   -489.2967  4s   -136.7962  4p    -91.7766
  84-  1s -29140.5427  2s  -4427.2489  2p  -3982.0917  3s   -862.0261  3p   -715.0875
       3d   -489.2967  4s   -136.7962  4p    -91.7766
  85-  1s -29140.5427  2s  -4427.2489  2p  -3982.0917  3s   -862.0261  3p   -715.0875
       3d   -489.2967  4s   -136.7962  4p    -91.7766
  86-  1s -29140.5427  2s  -4427.2489  2p  -3982.0917  3s   -862.0261  3p   -715.0875
       3d   -489.2967  4s   -136.7962  4p    -91.7766
  87-  1s -29140.5427  2s  -4427.2489  2p  -3982.0917  3s   -862.0261  3p   -715.0875
       3d   -489.2967  4s   -136.7962  4p    -91.7766
  88-  1s -29140.5427  2s  -4427.2489  2p  -3982.0917  3s   -862.0261  3p   -715.0875
       3d   -489.2967  4s   -136.7962  4p    -91.7766
```

A level's depth is the highest filled level less its own energy:

| Site | Shell | Depth in r²SCAN (eV) | Depth in LAK (eV) |
| --- | --- | --- | --- |
| O1 | 1s | 517.543 | 518.263 |
| O2 | 1s | 516.492 | 517.246 |
| O3 | 1s | 517.642 | 518.361 |
| O4 | 1s | 517.613 | 518.337 |
| O5 | 1s | 517.658 | 518.380 |
| O6 | 1s | 517.491 | 518.210 |
| O7 | 1s | 517.596 | 518.320 |
| O8 | 1s | 516.483 | 517.233 |
| S1 | 2p | 163.178 | 165.716 |
| S2 | 2p | 163.087 | 165.621 |
| Sn1 | 3d | 485.529 | 490.847 |

Its holes are made in a supercell of 88 atoms, in which a hole's images lie at least 9.1 Å away. The electron leaves the cell, whose charge a uniform background cancels.

The charge's images are screened by the electrons' permittivity, which r²SCAN gives, for independent particles and at zero frequency, as:

```
  frequency dependent      REAL DIELECTRIC FUNCTION (independent particle, no local field effects) density-density
     E(ev)        X           Y           Z          XY          YZ          ZX
  --------------------------------------------------------------------------------------------------------------
    0.000000    2.888234    2.949699    2.877519    0.000000    0.000000    0.000000
```

With it, Ewald's sum for a point charge in this supercell gives 0.652 eV, which the images have taken off the hole's energy and is added back.

A hole in O5's 1s shell, on a 2×2×2 mesh. The settings with the hole are below, and then the last cycles without it and with it.

```
ENCUT = 450
LREAL = Auto
NBANDS = 270
ISMEAR = 0
SIGMA = 0.03
METAGGA = R2SCAN
ICORELEVEL = 2
CLNT = 1
CLN = 1
CLL = 0
CLZ = 1
NELECT = 512.0

       N       E                     dE             d eps       ncg     rms          rms(c)
DAV:   7    -0.838290338287E+03    0.58085E-03   -0.43406E-03  4504   0.132E-01    0.538E-02
DAV:   8    -0.838290299006E+03    0.39282E-04   -0.70947E-04  4328   0.718E-02
   1 F= -.83829030E+03 E0= -.83829030E+03  d E =-.221534E-13
the core state eigenenergies are
   1-  1s   -517.1546

       N       E                     dE             d eps       ncg     rms          rms(c)
DAV:  16    -0.965636384004E+03    0.16921E-03   -0.70941E-04  4264   0.912E-02    0.137E-01
DAV:  17    -0.965636381392E+03    0.26126E-05   -0.19690E-04  2568   0.399E-02
   1 F= -.96563638E+03 E0= -.96563638E+03  d E =-.792333E-13
```

VASP's list of core levels for the supercell without the hole has it at -517.1546 eV. So the hole adds (-965.636) − (-838.290) + (-517.155) + 0.652 = -643.848 eV to the level's depth.

A hole in O8's 1s shell, on a 2×2×2 mesh. The settings with the hole are below, and then the last cycles without it and with it.

```
ENCUT = 450
LREAL = Auto
NBANDS = 270
ISMEAR = 0
SIGMA = 0.03
METAGGA = R2SCAN
ICORELEVEL = 2
CLNT = 1
CLN = 1
CLL = 0
CLZ = 1
NELECT = 512.0

       N       E                     dE             d eps       ncg     rms          rms(c)
DAV:   8    -0.838335003871E+03    0.82450E-04   -0.88588E-04  4600   0.797E-02    0.609E-02
DAV:   9    -0.838335000353E+03    0.35185E-05   -0.49594E-05  2304   0.200E-02
   1 F= -.83833500E+03 E0= -.83833500E+03  d E =-.207843E-12
the core state eigenenergies are
   1-  1s   -515.9598

       N       E                     dE             d eps       ncg     rms          rms(c)
DAV:  16    -0.966591346803E+03    0.15735E-03   -0.11378E-03  4200   0.107E-01    0.133E-01
DAV:  17    -0.966591315173E+03    0.31630E-04   -0.13571E-04  2472   0.431E-02
   1 F= -.96659132E+03 E0= -.96659132E+03  d E =-.784664E-13
```

VASP's list of core levels for the supercell without the hole has it at -515.9598 eV. So the hole adds (-966.591) − (-838.335) + (-515.960) + 0.652 = -643.564 eV to the level's depth.

A hole in S2's 2p shell, on a 2×2×2 mesh. The settings with the hole are below, and then the last cycles without it and with it.

```
ENCUT = 450
LREAL = Auto
NBANDS = 270
ISMEAR = 0
SIGMA = 0.03
METAGGA = R2SCAN
ICORELEVEL = 2
CLNT = 2
CLN = 2
CLL = 1
CLZ = 1
NELECT = 512.0

       N       E                     dE             d eps       ncg     rms          rms(c)
DAV:   8    -0.838005133422E+03    0.39323E-03   -0.19060E-03  4672   0.110E-01    0.150E-01
DAV:   9    -0.838005104644E+03    0.28779E-04   -0.29245E-04  2688   0.399E-02
   1 F= -.83800510E+03 E0= -.83800510E+03  d E =-.219693E-11
the core state eigenenergies are
  65-  1s  -2435.1095  2s   -217.7915  2p   -162.5112

       N       E                     dE             d eps       ncg     rms          rms(c)
DAV:  12    -0.892895319078E+03    0.10747E-03   -0.10827E-03  4752   0.100E-01    0.949E-02
DAV:  13    -0.892895248796E+03    0.70281E-04   -0.23186E-04  2928   0.511E-02
   1 F= -.89289525E+03 E0= -.89289525E+03  d E =-.537556E-25
```

VASP's list of core levels for the supercell without the hole has it at -162.5112 eV. So the hole adds (-892.895) − (-838.005) + (-162.511) + 0.652 = -216.749 eV to the level's depth.

A hole in Sn1's 3d shell, on a 2×2×2 mesh. The settings with the hole are below, and then the last cycles without it and with it.

```
ENCUT = 450
LREAL = Auto
NBANDS = 275
ISMEAR = 0
SIGMA = 0.03
NELECT = 522.0
METAGGA = R2SCAN
ICORELEVEL = 2
CLNT = 3
CLN = 3
CLL = 2
CLZ = 1

       N       E                     dE             d eps       ncg     rms          rms(c)
DAV:   6    -0.838168965571E+03   -0.31402E-03   -0.12118E-03  6096   0.817E-02    0.621E-01
DAV:   7    -0.838168918160E+03    0.47411E-04   -0.61402E-05  2568   0.441E-02
   1 F= -.83816892E+03 E0= -.83816892E+03  d E =-.186662E-27
the core state eigenenergies are
  81-  1s -29119.3643  2s  -4415.9364  2p  -3969.7468  3s   -858.2168  3p   -711.1918
       3d   -484.9097  4s   -135.6109  4p    -90.7054

       N       E                     dE             d eps       ncg     rms          rms(c)
DAV:  14    -0.108671704024E+04    0.32911E-04   -0.17713E-03  6376   0.134E-01    0.894E-02
DAV:  15    -0.108671700234E+04    0.37897E-04   -0.13440E-04  2624   0.429E-02
   1 F= -.10867170E+04 E0= -.10867170E+04  d E =-.304299E-35
```

VASP's list of core levels for the supercell without the hole has it at -484.9097 eV. So the hole adds (-1086.717) − (-838.169) + (-484.910) + 0.652 = -732.805 eV to the level's depth.

| Site | Depth (eV) | Hole taken from | What it adds (eV) | Sum (eV) |
| --- | --- | --- | --- | --- |
| O1 | 517.543 | O5 | -643.848 | -126.306 |
| O2 | 516.492 | O8 | -643.564 | -127.072 |
| O3 | 517.642 | O5 | -643.848 | -126.206 |
| O4 | 517.613 | O5 | -643.848 | -126.236 |
| O5 | 517.658 | O5 | -643.848 | -126.191 |
| O6 | 517.491 | O5 | -643.848 | -126.357 |
| O7 | 517.596 | O5 | -643.848 | -126.253 |
| O8 | 516.483 | O8 | -643.564 | -127.081 |
| S1 | 163.178 | S2 | -216.749 | -53.572 |
| S2 | 163.087 | S2 | -216.749 | -53.662 |
| Sn1 | 485.529 | Sn1 | -732.805 | -247.277 |

### TiSO5, a competing phase

Within 0.02 Å its space group is Cc, and its cell of 28 atoms has these vectors in Å, which fix x, y and z: a₁ = (-5.0994, 0.0000, -0.0204); a₂ = (-2.5497, 6.8438, -0.0102); a₃ = (0.1948, 0.0000, -9.4129). Each atom's number in VASP's tables for this cell (a supercell has its own), its site and its fractional coordinates are:

(This output is printed above, under “NMR shieldings of Ti2Sn3S7O28, polymorph F1”.)

(This table is printed above, under “NMR shieldings of Ti2Sn3S7O28, polymorph F1”.)

The ground state in r²SCAN, on a 5×4×3 mesh, where the highest filled level is at 2.2603 and the lowest empty one at 5.3872 eV. Its core levels, by atom, are:

```
       N       E                     dE             d eps       ncg     rms          rms(c)
DAV:   9    -0.275228343273E+03   -0.43441E-05   -0.13711E-05  6928   0.517E-02
   1 F= -.27522834E+03 E0= -.27522834E+03  d E =-.500633E-15

the core state eigenenergies are
   1-  1s   -515.2109
   2-  1s   -515.2256
   3-  1s   -515.2257
   4-  1s   -515.2109
   5-  1s   -515.2543
   6-  1s   -515.2554
   7-  1s   -515.2554
   8-  1s   -515.2543
   9-  1s   -514.9819
  10-  1s   -514.8898
  11-  1s   -514.8898
  12-  1s   -514.9819
  13-  1s   -514.3110
  14-  1s   -514.2294
  15-  1s   -514.2294
  16-  1s   -514.3111
  17-  1s   -515.3590
  18-  1s   -515.3608
  19-  1s   -515.3608
  20-  1s   -515.3589
  21-  1s  -2433.8656  2s   -216.4875  2p   -161.2116
  22-  1s  -2433.8314  2s   -216.4538  2p   -161.1779
  23-  1s  -2433.8315  2s   -216.4540  2p   -161.1780
  24-  1s  -2433.8655  2s   -216.4873  2p   -161.2115
  25-  1s  -4905.2767  2s   -542.9957  2p   -450.8565
  26-  1s  -4905.2767  2s   -542.9957  2p   -450.8565
  27-  1s  -4905.8547  2s   -543.6733  2p   -451.5261
  28-  1s  -4905.8547  2s   -543.6733  2p   -451.5261
```

The ground state in LAK, on a 5×4×3 mesh, where the highest filled level is at 2.3388 and the lowest empty one at 5.5394 eV. Its core levels, by atom, are:

```
       N       E                     dE             d eps       ncg     rms          rms(c)
DAV:  12    -0.181051844155E+03   -0.55336E-06   -0.31115E-06  5280   0.259E-02
   1 F= -.18105184E+03 E0= -.18105184E+03  d E =-.584311E-12

the core state eigenenergies are
   1-  1s   -515.8829
   2-  1s   -515.8998
   3-  1s   -515.9006
   4-  1s   -515.8869
   5-  1s   -515.9320
   6-  1s   -515.9404
   7-  1s   -515.9325
   8-  1s   -515.9357
   9-  1s   -515.6663
  10-  1s   -515.5749
  11-  1s   -515.5753
  12-  1s   -515.6662
  13-  1s   -514.8892
  14-  1s   -514.8016
  15-  1s   -514.8095
  16-  1s   -514.8824
  17-  1s   -516.0310
  18-  1s   -516.0372
  19-  1s   -516.0327
  20-  1s   -516.0361
  21-  1s  -2438.2227  2s   -219.2185  2p   -163.6955
  22-  1s  -2438.1881  2s   -219.1844  2p   -163.6614
  23-  1s  -2438.1879  2s   -219.1843  2p   -163.6613
  24-  1s  -2438.2230  2s   -219.2188  2p   -163.6958
  25-  1s  -4913.5195  2s   -546.8661  2p   -455.0717
  26-  1s  -4913.5193  2s   -546.8659  2p   -455.0715
  27-  1s  -4914.1224  2s   -547.5682  2p   -455.7670
  28-  1s  -4914.1221  2s   -547.5679  2p   -455.7667
```

A level's depth is the highest filled level less its own energy:

| Site | Shell | Depth in r²SCAN (eV) | Depth in LAK (eV) |
| --- | --- | --- | --- |
| O1 | 1s | 517.471 | 518.224 |
| O2 | 1s | 517.486 | 518.239 |
| O3 | 1s | 517.515 | 518.273 |
| O4 | 1s | 517.516 | 518.275 |
| O5 | 1s | 517.242 | 518.005 |
| O6 | 1s | 517.150 | 517.914 |
| O7 | 1s | 516.571 | 517.225 |
| O8 | 1s | 516.490 | 517.144 |
| O9 | 1s | 517.619 | 518.372 |
| O10 | 1s | 517.621 | 518.374 |
| S1 | 2p | 163.472 | 166.034 |
| S2 | 2p | 163.438 | 166.000 |
| Ti1 | 2p | 453.117 | 457.410 |
| Ti2 | 2p | 453.786 | 458.106 |

Its holes are made in a supercell of 84 atoms, in which a hole's images lie at least 10.3 Å away. The electron leaves the cell, whose charge a uniform background cancels.

The charge's images are screened by the electrons' permittivity, which r²SCAN gives, for independent particles and at zero frequency, as:

```
  frequency dependent      REAL DIELECTRIC FUNCTION (independent particle, no local field effects) density-density
     E(ev)        X           Y           Z
  ------------------------------------------------
    0.000000    3.988159    4.213281    4.437112
```

Only the diagonal is shown and used.

With it, Ewald's sum for a point charge in this supercell gives 0.493 eV, which the images have taken off the hole's energy and is added back.

A hole in O2's 1s shell, on a 2×2×2 mesh. The settings with the hole are below, and then the last cycles without it and with it.

```
ENCUT = 450
LREAL = Auto
NBANDS = 289
ISMEAR = 0
SIGMA = 0.03
METAGGA = R2SCAN
ICORELEVEL = 2
CLNT = 1
CLN = 1
CLL = 0
CLZ = 1
NELECT = 552.0

       N       E                     dE             d eps       ncg     rms          rms(c)
DAV:   9    -0.796627932975E+03    0.81357E-03   -0.68860E-03  5672   0.163E-01    0.788E-02
DAV:  10    -0.796627996490E+03   -0.63515E-04   -0.44707E-04  3990   0.574E-02
   1 F= -.79662800E+03 E0= -.79662800E+03  d E =-.831055E-27
the core state eigenenergies are
   1-  1s   -516.7039

       N       E                     dE             d eps       ncg     rms          rms(c)
DAV:  15    -0.924598976989E+03    0.81453E-04   -0.10351E-03  5592   0.910E-02    0.502E-02
DAV:  16    -0.924598977472E+03   -0.48359E-06   -0.13129E-04  3136   0.301E-02
   1 F= -.92459898E+03 E0= -.92459898E+03  d E =-.207716E-24
```

VASP's list of core levels for the supercell without the hole has it at -516.7039 eV. So the hole adds (-924.599) − (-796.628) + (-516.704) + 0.493 = -644.181 eV to the level's depth.

A hole in O6's 1s shell, on a 2×2×2 mesh. The settings with the hole are below, and then the last cycles without it and with it.

```
ENCUT = 450
LREAL = Auto
NBANDS = 289
ISMEAR = 0
SIGMA = 0.03
METAGGA = R2SCAN
ICORELEVEL = 2
CLNT = 1
CLN = 1
CLL = 0
CLZ = 1
NELECT = 552.0

       N       E                     dE             d eps       ncg     rms          rms(c)
DAV:   9    -0.796636961550E+03    0.83982E-03   -0.74781E-03  5712   0.170E-01    0.832E-02
DAV:  10    -0.796637019788E+03   -0.58238E-04   -0.43952E-04  3904   0.591E-02
   1 F= -.79663702E+03 E0= -.79663702E+03  d E =-.843171E-28
the core state eigenenergies are
   1-  1s   -516.3521

       N       E                     dE             d eps       ncg     rms          rms(c)
DAV:  43    -0.924784503673E+03    0.12752E-03   -0.21798E-04  3544   0.309E-02    0.140E+00
DAV:  44    -0.924784475161E+03    0.28512E-04   -0.29303E-05  2568   0.160E-02
   1 F= -.92478448E+03 E0= -.92478448E+03  d E =-.434375E-22
```

VASP's list of core levels for the supercell without the hole has it at -516.3521 eV. So the hole adds (-924.784) − (-796.637) + (-516.352) + 0.493 = -644.006 eV to the level's depth.

A hole in O8's 1s shell, on a 2×2×2 mesh. The settings with the hole are below, and then the last cycles without it and with it.

```
ENCUT = 450
LREAL = Auto
NBANDS = 289
ISMEAR = 0
SIGMA = 0.03
METAGGA = R2SCAN
ICORELEVEL = 2
CLNT = 1
CLN = 1
CLL = 0
CLZ = 1
NELECT = 552.0

       N       E                     dE             d eps       ncg     rms          rms(c)
DAV:   9    -0.796586749800E+03    0.86675E-03   -0.66419E-03  5720   0.165E-01    0.852E-02
DAV:  10    -0.796586811055E+03   -0.61255E-04   -0.53185E-04  4136   0.608E-02
   1 F= -.79658681E+03 E0= -.79658681E+03  d E =-.580631E-32
the core state eigenenergies are
   1-  1s   -515.7103

       N       E                     dE             d eps       ncg     rms          rms(c)
DAV:  13    -0.926806234971E+03    0.27356E-03   -0.18824E-03  5344   0.176E-01    0.868E-02
DAV:  14    -0.926806281594E+03   -0.46623E-04   -0.73580E-04  4360   0.631E-02
   1 F= -.92680628E+03 E0= -.92680628E+03  d E =-.322533E-31
```

VASP's list of core levels for the supercell without the hole has it at -515.7103 eV. So the hole adds (-926.806) − (-796.587) + (-515.710) + 0.493 = -645.436 eV to the level's depth.

A hole in O10's 1s shell, on a 2×2×2 mesh. The settings with the hole are below, and then the last cycles without it and with it.

```
ENCUT = 450
LREAL = Auto
NBANDS = 289
ISMEAR = 0
SIGMA = 0.03
METAGGA = R2SCAN
ICORELEVEL = 2
CLNT = 1
CLN = 1
CLL = 0
CLZ = 1
NELECT = 552.0

       N       E                     dE             d eps       ncg     rms          rms(c)
DAV:   9    -0.796621656847E+03    0.10064E-02   -0.81269E-03  5560   0.175E-01    0.863E-02
DAV:  10    -0.796621736657E+03   -0.79811E-04   -0.55923E-04  4086   0.630E-02
   1 F= -.79662174E+03 E0= -.79662174E+03  d E =-.110301E-30
the core state eigenenergies are
   1-  1s   -516.8421

       N       E                     dE             d eps       ncg     rms          rms(c)
DAV:  16    -0.924557557565E+03    0.33096E-04   -0.10466E-03  5296   0.918E-02    0.898E-02
DAV:  17    -0.924557528872E+03    0.28693E-04   -0.18496E-04  3392   0.435E-02
   1 F= -.92455753E+03 E0= -.92455753E+03  d E =-.165558E-17
```

VASP's list of core levels for the supercell without the hole has it at -516.8421 eV. So the hole adds (-924.558) − (-796.622) + (-516.842) + 0.493 = -644.284 eV to the level's depth.

A hole in S2's 2p shell, on a 2×2×2 mesh. The settings with the hole are below, and then the last cycles without it and with it.

```
ENCUT = 450
LREAL = Auto
NBANDS = 289
ISMEAR = 0
SIGMA = 0.03
METAGGA = R2SCAN
ICORELEVEL = 2
CLNT = 2
CLN = 2
CLL = 1
CLZ = 1
NELECT = 552.0

       N       E                     dE             d eps       ncg     rms          rms(c)
DAV:   9    -0.796329842931E+03    0.24740E-03   -0.46154E-03  5392   0.132E-01    0.713E-02
DAV:  10    -0.796329897301E+03   -0.54370E-04   -0.22893E-04  3288   0.417E-02
   1 F= -.79632990E+03 E0= -.79632990E+03  d E =-.869762E-27
the core state eigenenergies are
  61-  1s  -2435.2071  2s   -217.8469  2p   -162.5696

       N       E                     dE             d eps       ncg     rms          rms(c)
DAV:  13    -0.851392805887E+03    0.47089E-04   -0.11798E-03  5016   0.855E-02    0.740E-02
DAV:  14    -0.851392789680E+03    0.16207E-04   -0.82981E-04  4896   0.741E-02
   1 F= -.85139279E+03 E0= -.85139279E+03  d E =-.632095E-23
```

VASP's list of core levels for the supercell without the hole has it at -162.5696 eV. So the hole adds (-851.393) − (-796.330) + (-162.570) + 0.493 = -217.139 eV to the level's depth.

A hole in Ti1's 2p shell, on a 2×2×2 mesh. The settings with the hole are below, and then the last cycles without it and with it.

```
ENCUT = 450
LREAL = Auto
NBANDS = 290
ISMEAR = 0
SIGMA = 0.03
NELECT = 554.0
METAGGA = R2SCAN
ICORELEVEL = 2
CLNT = 3
CLN = 2
CLL = 1
CLZ = 1

       N       E                     dE             d eps       ncg     rms          rms(c)
DAV:   9    -0.799024430497E+03    0.34581E-03   -0.18908E-03  5120   0.103E-01    0.584E-02
DAV:  10    -0.799024442979E+03   -0.12481E-04   -0.44511E-04  4320   0.731E-02
   1 F= -.79902444E+03 E0= -.79902444E+03  d E =-.581309E-21
the core state eigenenergies are
  73-  1s  -4906.5249  2s   -544.2696  2p   -452.1274

       N       E                     dE             d eps       ncg     rms          rms(c)
DAV:  14    -0.104275964664E+04    0.29958E-03   -0.15073E-03  6720   0.139E-01    0.999E-02
DAV:  15    -0.104275960742E+04    0.39221E-04   -0.61672E-04  4592   0.836E-02
   1 F= -.10427596E+04 E0= -.10427596E+04  d E =-.649395E-43
```

VASP's list of core levels for the supercell without the hole has it at -452.1274 eV. So the hole adds (-1042.760) − (-799.024) + (-452.127) + 0.493 = -695.369 eV to the level's depth.

A hole in Ti2's 2p shell, on a 2×2×2 mesh. The settings with the hole are below, and then the last cycles without it and with it.

```
ENCUT = 450
LREAL = Auto
NBANDS = 290
ISMEAR = 0
SIGMA = 0.03
NELECT = 554.0
METAGGA = R2SCAN
ICORELEVEL = 2
CLNT = 3
CLN = 2
CLL = 1
CLZ = 1

       N       E                     dE             d eps       ncg     rms          rms(c)
DAV:   9    -0.799001361100E+03    0.28292E-03   -0.12737E-03  5728   0.939E-02    0.665E-02
DAV:  10    -0.799001357176E+03    0.39240E-05   -0.34849E-04  3904   0.606E-02
   1 F= -.79900136E+03 E0= -.79900136E+03  d E =-.166871E-15
the core state eigenenergies are
  73-  1s  -4907.1103  2s   -544.9550  2p   -452.8047

       N       E                     dE             d eps       ncg     rms          rms(c)
DAV:  14    -0.104233096511E+04    0.74970E-04   -0.11217E-03  6248   0.113E-01    0.103E-01
DAV:  15    -0.104233094268E+04    0.22426E-04   -0.48192E-04  4752   0.881E-02
   1 F= -.10423309E+04 E0= -.10423309E+04  d E =-.260749E-14
```

VASP's list of core levels for the supercell without the hole has it at -452.8047 eV. So the hole adds (-1042.331) − (-799.001) + (-452.805) + 0.493 = -695.641 eV to the level's depth.

| Site | Depth (eV) | Hole taken from | What it adds (eV) | Sum (eV) |
| --- | --- | --- | --- | --- |
| O1 | 517.471 | O2 | -644.181 | -126.710 |
| O2 | 517.486 | O2 | -644.181 | -126.695 |
| O3 | 517.515 | O2 | -644.181 | -126.667 |
| O4 | 517.516 | O2 | -644.181 | -126.666 |
| O5 | 517.242 | O6 | -644.006 | -126.764 |
| O6 | 517.150 | O6 | -644.006 | -126.856 |
| O7 | 516.571 | O8 | -645.436 | -128.865 |
| O8 | 516.490 | O8 | -645.436 | -128.947 |
| O9 | 517.619 | O10 | -644.284 | -126.665 |
| O10 | 517.621 | O10 | -644.284 | -126.663 |
| S1 | 163.472 | S2 | -217.139 | -53.667 |
| S2 | 163.438 | S2 | -217.139 | -53.701 |
| Ti1 | 453.117 | Ti1 | -695.369 | -242.252 |
| Ti2 | 453.786 | Ti2 | -695.641 | -241.854 |

### SnO2, a competing phase

Within 0.02 Å its space group is P42/mnm, and its cell of 6 atoms has these vectors in Å, which fix x, y and z: a₁ = (0.0000, 0.0000, 3.2004); a₂ = (4.7469, 0.0000, 0.0000); a₃ = (0.0000, 4.7469, 0.0000). Each atom's number in VASP's tables for this cell (a supercell has its own), its site and its fractional coordinates are:

```
  1 O1    0.50000 0.19420 0.80580
  2 O1    0.50000 0.80580 0.19420
  3 O1    0.00000 0.30580 0.30580
  4 O1    0.00000 0.69420 0.69420
  5 Sn1   0.50000 0.50000 0.50000
  6 Sn1   0.00000 0.00000 0.00000
```

| Site | Atoms in the cell | Neighbours (within 1.2 times either atom's nearest, as they are or scaled by covalent radii, with no atom but hydrogen between; a cation among anions lists only those) |
| --- | --- | --- |
| O1 | 4 | 3 Sn at 2.05–2.06 Å |
| Sn1 | 2 | 6 O at 2.05–2.06 Å |

The ground state in r²SCAN, on a 7×5×5 mesh, where the highest filled level is at 4.4799 and the lowest empty one at 6.2854 eV. Its core levels, by atom, are:

```
       N       E                     dE             d eps       ncg     rms          rms(c)
DAV:   8    -0.847728354500E+02   -0.12004E-06   -0.76466E-06  2208   0.509E-02
   1 F= -.84772835E+02 E0= -.84772835E+02  d E =-.143862E-11

the core state eigenenergies are
   1-  1s   -512.6736
   2-  1s   -512.6736
   3-  1s   -512.6736
   4-  1s   -512.6736
   5-  1s -29114.7545  2s  -4411.3509  2p  -3965.1595  3s   -853.6420  3p   -706.6169
       3d   -480.3347  4s   -131.0552  4p    -86.1536
   6-  1s -29114.7545  2s  -4411.3509  2p  -3965.1595  3s   -853.6420  3p   -706.6169
       3d   -480.3347  4s   -131.0552  4p    -86.1536
```

The ground state in LAK, on a 7×5×5 mesh, where the highest filled level is at 4.6743 and the lowest empty one at 6.7402 eV. Its core levels, by atom, are:

```
       N       E                     dE             d eps       ncg     rms          rms(c)
DAV:  11     0.255734918269E+02    0.42350E-06   -0.41177E-07  1320   0.157E-02
   1 F= 0.25573492E+02 E0= 0.25573492E+02  d E =-.385490E-18

the core state eigenenergies are
   1-  1s   -513.0731
   2-  1s   -513.0731
   3-  1s   -513.0731
   4-  1s   -513.0731
   5-  1s -29136.6288  2s  -4423.3616  2p  -3978.2024  3s   -858.1566  3p   -711.2180
       3d   -485.4260  4s   -132.9566  4p    -87.9420
   6-  1s -29136.6288  2s  -4423.3616  2p  -3978.2024  3s   -858.1566  3p   -711.2180
       3d   -485.4260  4s   -132.9566  4p    -87.9420
```

A level's depth is the highest filled level less its own energy:

| Site | Shell | Depth in r²SCAN (eV) | Depth in LAK (eV) |
| --- | --- | --- | --- |
| O1 | 1s | 517.154 | 517.747 |
| Sn1 | 3d | 484.815 | 490.100 |

Its holes are made in a supercell of 48 atoms, in which a hole's images lie at least 9.3 Å away. The electron leaves the cell, whose charge a uniform background cancels.

The charge's images are screened by the electrons' permittivity, which r²SCAN gives, for independent particles and at zero frequency, as:

```
  frequency dependent      REAL DIELECTRIC FUNCTION (independent particle, no local field effects) density-density
     E(ev)        X           Y           Z          XY          YZ          ZX
  --------------------------------------------------------------------------------------------------------------
    0.000000    3.743919    3.743919    4.075148    0.000000    0.000000    0.000000
```

With it, Ewald's sum for a point charge in this supercell gives 0.649 eV, which the images have taken off the hole's energy and is added back.

A hole in O1's 1s shell, on a 3×3×3 mesh. The settings with the hole are below, and then the last cycles without it and with it.

```
ENCUT = 450
LREAL = Auto
NBANDS = 136
ISMEAR = 0
SIGMA = 0.03
METAGGA = R2SCAN
ICORELEVEL = 2
CLNT = 1
CLN = 1
CLL = 0
CLZ = 1
NELECT = 256.0

       N       E                     dE             d eps       ncg     rms          rms(c)
DAV:  11    -0.679904024211E+03    0.26449E-03   -0.16051E-03  3080   0.215E-01    0.110E-02
DAV:  12    -0.679904034616E+03   -0.10405E-04   -0.63934E-05  1440   0.312E-02
   1 F= -.67990403E+03 E0= -.67990403E+03  d E =-.104984E-11
the core state eigenenergies are
   1-  1s   -513.5934

       N       E                     dE             d eps       ncg     rms          rms(c)
DAV:  12    -0.811843229682E+03    0.86288E-04   -0.80547E-04  2192   0.113E-01    0.359E-02
DAV:  13    -0.811843242353E+03   -0.12671E-04   -0.15774E-04  1600   0.454E-02
   1 F= -.81184324E+03 E0= -.81184324E+03  d E =-.268147E-14
```

VASP's list of core levels for the supercell without the hole has it at -513.5934 eV. So the hole adds (-811.843) − (-679.904) + (-513.593) + 0.649 = -644.884 eV to the level's depth.

A hole in Sn1's 3d shell, on a 3×3×3 mesh. The settings with the hole are below, and then the last cycles without it and with it.

```
ENCUT = 450
LREAL = Auto
NBANDS = 141
ISMEAR = 0
SIGMA = 0.03
NELECT = 266.0
METAGGA = R2SCAN
ICORELEVEL = 2
CLNT = 2
CLN = 3
CLL = 2
CLZ = 1

       N       E                     dE             d eps       ncg     rms          rms(c)
DAV:   7    -0.679796031364E+03    0.77846E-03   -0.41365E-03  3512   0.301E-01    0.814E-02
DAV:   8    -0.679796014396E+03    0.16967E-04   -0.16459E-04  2082   0.736E-02
   1 F= -.67979601E+03 E0= -.67979601E+03  d E =-.108832E-23
the core state eigenenergies are
  33-  1s -29115.5516  2s  -4412.1480  2p  -3965.9567  3s   -854.4396  3p   -707.4145
       3d   -481.1322  4s   -131.8532  4p    -86.9516

       N       E                     dE             d eps       ncg     rms          rms(c)
DAV:  14    -0.932378834633E+03    0.69778E-04   -0.23369E-04  2476   0.634E-02    0.797E-02
DAV:  15    -0.932378812099E+03    0.22534E-04   -0.29523E-05  1426   0.469E-02
   1 F= -.93237881E+03 E0= -.93237881E+03  d E =-.213456E-13
```

VASP's list of core levels for the supercell without the hole has it at -481.1322 eV. So the hole adds (-932.379) − (-679.796) + (-481.132) + 0.649 = -733.066 eV to the level's depth.

| Site | Depth (eV) | Hole taken from | What it adds (eV) | Sum (eV) |
| --- | --- | --- | --- | --- |
| O1 | 517.154 | O1 | -644.884 | -127.731 |
| Sn1 | 484.815 | Sn1 | -733.066 | -248.252 |

### S, a competing phase

Within 0.02 Å its space group is Fddd, and its cell of 32 atoms has these vectors in Å, which fix x, y and z: a₁ = (5.1718, 6.3598, 0.0000); a₂ = (-5.1718, 6.3598, 0.0000); a₃ = (5.1718, 0.0000, 12.1855). Each atom's number in VASP's tables for this cell (a supercell has its own), its site and its fractional coordinates are:

(This output is printed above, under “NMR shieldings of Ti2Sn3S7O28, polymorph F1”.)

(This table is printed above, under “NMR shieldings of Ti2Sn3S7O28, polymorph F1”.)

The ground state in r²SCAN, on a 3×3×2 mesh, where the highest filled level is at 2.4837 and the lowest empty one at 4.7725 eV. Its core levels, by atom, are:

```
       N       E                     dE             d eps       ncg     rms          rms(c)
DAV:   8    -0.255742468701E+03    0.28452E-05   -0.36558E-06  1408   0.622E-03
   1 F= -.25574247E+03 E0= -.25574247E+03  d E =-.294026E-15

the core state eigenenergies are
   1-  1s  -2428.9437  2s   -212.8769  2p   -157.5033
   2-  1s  -2428.9440  2s   -212.8771  2p   -157.5035
   3-  1s  -2428.9440  2s   -212.8771  2p   -157.5034
   4-  1s  -2428.9438  2s   -212.8769  2p   -157.5032
   5-  1s  -2428.9441  2s   -212.8771  2p   -157.5035
   6-  1s  -2428.9437  2s   -212.8768  2p   -157.5031
   7-  1s  -2428.9438  2s   -212.8769  2p   -157.5033
   8-  1s  -2428.9439  2s   -212.8770  2p   -157.5034
   9-  1s  -2428.9812  2s   -212.9150  2p   -157.5413
  10-  1s  -2428.9814  2s   -212.9151  2p   -157.5414
  11-  1s  -2428.9812  2s   -212.9148  2p   -157.5411
  12-  1s  -2428.9812  2s   -212.9149  2p   -157.5411
  13-  1s  -2428.9811  2s   -212.9148  2p   -157.5411
  14-  1s  -2428.9812  2s   -212.9149  2p   -157.5411
  15-  1s  -2428.9811  2s   -212.9149  2p   -157.5412
  16-  1s  -2428.9814  2s   -212.9152  2p   -157.5415
  17-  1s  -2429.0111  2s   -212.9447  2p   -157.5710
  18-  1s  -2429.0111  2s   -212.9447  2p   -157.5710
  19-  1s  -2429.0110  2s   -212.9447  2p   -157.5709
  20-  1s  -2429.0111  2s   -212.9448  2p   -157.5710
  21-  1s  -2429.0112  2s   -212.9448  2p   -157.5711
  22-  1s  -2429.0112  2s   -212.9449  2p   -157.5711
  23-  1s  -2429.0112  2s   -212.9449  2p   -157.5711
  24-  1s  -2429.0112  2s   -212.9448  2p   -157.5711
  25-  1s  -2429.0007  2s   -212.9373  2p   -157.5634
  26-  1s  -2429.0003  2s   -212.9370  2p   -157.5631
  27-  1s  -2429.0004  2s   -212.9371  2p   -157.5632
  28-  1s  -2429.0005  2s   -212.9372  2p   -157.5633
  29-  1s  -2429.0002  2s   -212.9368  2p   -157.5629
  30-  1s  -2429.0004  2s   -212.9370  2p   -157.5631
  31-  1s  -2429.0004  2s   -212.9371  2p   -157.5631
  32-  1s  -2429.0002  2s   -212.9368  2p   -157.5629
```

The ground state in LAK, on a 3×3×2 mesh, where the highest filled level is at 2.4251 and the lowest empty one at 4.9116 eV. Its core levels, by atom, are:

```
       N       E                     dE             d eps       ncg     rms          rms(c)
DAV:   9    -0.670877472178E+02   -0.34202E-05   -0.78913E-06  1352   0.863E-03
   1 F= -.67087747E+02 E0= -.67087747E+02  d E =-.100260E-11

the core state eigenenergies are
   1-  1s  -2433.2366  2s   -215.4776  2p   -159.8703
   2-  1s  -2433.2353  2s   -215.4764  2p   -159.8691
   3-  1s  -2433.2368  2s   -215.4778  2p   -159.8705
   4-  1s  -2433.2352  2s   -215.4761  2p   -159.8688
   5-  1s  -2433.2369  2s   -215.4778  2p   -159.8705
   6-  1s  -2433.2351  2s   -215.4760  2p   -159.8687
   7-  1s  -2433.2366  2s   -215.4776  2p   -159.8704
   8-  1s  -2433.2353  2s   -215.4763  2p   -159.8690
   9-  1s  -2433.2826  2s   -215.5212  2p   -159.9140
  10-  1s  -2433.2834  2s   -215.5219  2p   -159.9148
  11-  1s  -2433.2826  2s   -215.5211  2p   -159.9139
  12-  1s  -2433.2832  2s   -215.5217  2p   -159.9145
  13-  1s  -2433.2825  2s   -215.5211  2p   -159.9139
  14-  1s  -2433.2832  2s   -215.5217  2p   -159.9145
  15-  1s  -2433.2826  2s   -215.5211  2p   -159.9140
  16-  1s  -2433.2834  2s   -215.5219  2p   -159.9148
  17-  1s  -2433.3084  2s   -215.5482  2p   -159.9410
  18-  1s  -2433.3088  2s   -215.5486  2p   -159.9415
  19-  1s  -2433.3083  2s   -215.5481  2p   -159.9409
  20-  1s  -2433.3089  2s   -215.5486  2p   -159.9414
  21-  1s  -2433.3085  2s   -215.5482  2p   -159.9410
  22-  1s  -2433.3090  2s   -215.5487  2p   -159.9415
  23-  1s  -2433.3085  2s   -215.5483  2p   -159.9411
  24-  1s  -2433.3089  2s   -215.5487  2p   -159.9416
  25-  1s  -2433.2909  2s   -215.5356  2p   -159.9281
  26-  1s  -2433.2908  2s   -215.5356  2p   -159.9280
  27-  1s  -2433.2907  2s   -215.5355  2p   -159.9280
  28-  1s  -2433.2910  2s   -215.5359  2p   -159.9284
  29-  1s  -2433.2904  2s   -215.5352  2p   -159.9278
  30-  1s  -2433.2909  2s   -215.5357  2p   -159.9283
  31-  1s  -2433.2906  2s   -215.5353  2p   -159.9278
  32-  1s  -2433.2907  2s   -215.5354  2p   -159.9279
```

A level's depth is the highest filled level less its own energy:

| Site | Shell | Depth in r²SCAN (eV) | Depth in LAK (eV) |
| --- | --- | --- | --- |
| S1 | 2p | 159.987 | 162.295 |
| S2 | 2p | 160.025 | 162.339 |
| S3 | 2p | 160.055 | 162.366 |
| S4 | 2p | 160.047 | 162.353 |

Its holes are made in a supercell of 64 atoms, in which a hole's images lie at least 10.3 Å away. The electron leaves the cell, whose charge a uniform background cancels.

The charge's images are screened by the electrons' permittivity, which r²SCAN gives, for independent particles and at zero frequency, as:

```
  frequency dependent      REAL DIELECTRIC FUNCTION (independent particle, no local field effects) density-density
     E(ev)        X           Y           Z          XY          YZ          ZX
  --------------------------------------------------------------------------------------------------------------
    0.000000    4.932696    5.476548    6.528022    0.000000    0.000000    0.000000
```

With it, Ewald's sum for a point charge in this supercell gives 0.313 eV, which the images have taken off the hole's energy and is added back.

A hole in S2's 2p shell, on a 2×2×2 mesh. The settings with the hole are below, and then the last cycles without it and with it.

```
ENCUT = 450
LREAL = Auto
NBANDS = 202
ISMEAR = 0
SIGMA = 0.03
METAGGA = R2SCAN
ICORELEVEL = 2
CLNT = 1
CLN = 2
CLL = 1
CLZ = 1
NELECT = 384.0

       N       E                     dE             d eps       ncg     rms          rms(c)
DAV:   6    -0.513688782148E+03    0.28217E-04   -0.66707E-04  3792   0.557E-02    0.186E-01
DAV:   7    -0.513688801544E+03   -0.19396E-04   -0.92596E-05  1880   0.218E-02
   1 F= -.51368880E+03 E0= -.51368880E+03  d E =-.154018E-20
the core state eigenenergies are
   1-  1s  -2429.4433  2s   -213.3777  2p   -158.0037

       N       E                     dE             d eps       ncg     rms          rms(c)
DAV:  14    -0.574436874130E+03   -0.10260E-02   -0.13539E-02  3400   0.206E-01    0.344E-01
DAV:  15    -0.574436888749E+03   -0.14619E-04   -0.57752E-04  3296   0.467E-02
   1 F= -.57443689E+03 E0= -.57443689E+03  d E =-.852223E-11
```

VASP's list of core levels for the supercell without the hole has it at -158.0037 eV. So the hole adds (-574.437) − (-513.689) + (-158.004) + 0.313 = -218.439 eV to the level's depth.

| Site | Depth (eV) | Hole taken from | What it adds (eV) | Sum (eV) |
| --- | --- | --- | --- | --- |
| S1 | 159.987 | S2 | -218.439 | -58.452 |
| S2 | 160.025 | S2 | -218.439 | -58.414 |
| S3 | 160.055 | S2 | -218.439 | -58.384 |
| S4 | 160.047 | S2 | -218.439 | -58.392 |

### Shifts

The mean of O's sums in SnS2O8, weighted by atoms, is -126.463 eV. So O1's line lies at -126.138 − (-126.463) = +0.33 eV from it. The column without the hole is the same difference of the depths alone, and the error bar is how much that changes in LAK.

| Element | Reference | Mean of its sums (eV) |
| --- | --- | --- |
| O | SnS2O8 | -126.463 |
| S | SnS2O8 | -53.617 |
| Ti | TiSO5 | -242.053 |
| Sn | SnS2O8 | -247.277 |

| Line | Phase | Site | Atoms | Reference | Shift (eV) | That shell's level, without the hole (eV) | Own hole |
| --- | --- | --- | --- | --- | --- | --- | --- |
| O 1s | F1-1 | O1 | 1 | SnS2O8 | +0.33 ± 0.65 | +0.64 | no |
| O 1s | F1-1 | O2 | 1 | SnS2O8 | +0.30 ± 0.69 | +0.63 | no |
| O 1s | F1-1 | O3 | 1 | SnS2O8 | +0.42 ± 0.68 | +0.50 | no |
| O 1s | F1-1 | O4 | 1 | SnS2O8 | +0.96 ± 0.69 | +1.30 | no |
| O 1s | F1-1 | O5 | 1 | SnS2O8 | -0.03 ± 0.68 | +0.29 | no |
| O 1s | F1-1 | O6 | 1 | SnS2O8 | +0.57 ± 0.64 | +0.88 | no |
| O 1s | F1-1 | O7 | 1 | SnS2O8 | +0.98 ± 0.67 | +1.24 | no |
| O 1s | F1-1 | O8 | 1 | SnS2O8 | +0.50 ± 0.68 | +0.82 | no |
| O 1s | F1-1 | O9 | 1 | SnS2O8 | +0.36 ± 0.62 | +0.67 | no |
| O 1s | F1-1 | O10 | 1 | SnS2O8 | +0.47 ± 0.63 | +0.78 | no |
| O 1s | F1-1 | O11 | 1 | SnS2O8 | +0.99 ± 0.68 | +1.32 | no |
| O 1s | F1-1 | O12 | 1 | SnS2O8 | +0.20 ± 0.70 | +0.28 | yes |
| O 1s | F1-1 | O13 | 1 | SnS2O8 | +0.45 ± 0.68 | +0.78 | no |
| O 1s | F1-1 | O14 | 1 | SnS2O8 | +0.99 ± 0.69 | +1.33 | no |
| O 1s | F1-1 | O15 | 1 | SnS2O8 | +0.62 ± 0.67 | +0.94 | no |
| O 1s | F1-1 | O16 | 1 | SnS2O8 | +0.49 ± 0.68 | +0.81 | no |
| O 1s | F1-1 | O17 | 1 | SnS2O8 | +1.12 ± 0.66 | +1.38 | no |
| O 1s | F1-1 | O18 | 1 | SnS2O8 | +1.08 ± 0.68 | +1.34 | no |
| O 1s | F1-1 | O19 | 1 | SnS2O8 | +1.24 ± 0.69 | +1.50 | yes |
| O 1s | F1-1 | O20 | 1 | SnS2O8 | +0.26 ± 0.62 | +0.57 | yes |
| O 1s | F1-1 | O21 | 1 | SnS2O8 | +0.99 ± 0.68 | +1.25 | no |
| O 1s | F1-1 | O22 | 1 | SnS2O8 | +1.05 ± 0.69 | +1.39 | yes |
| O 1s | F1-1 | O23 | 1 | SnS2O8 | +0.28 ± 0.69 | +0.60 | no |
| O 1s | F1-1 | O24 | 1 | SnS2O8 | +0.53 ± 0.65 | +0.85 | yes |
| O 1s | F1-1 | O25 | 1 | SnS2O8 | -1.21 ± 0.58 | +0.19 | yes |
| O 1s | F1-1 | O26 | 1 | SnS2O8 | -0.65 ± 0.60 | +0.67 | yes |
| O 1s | F1-1 | O27 | 1 | SnS2O8 | +0.65 ± 0.75 | +1.24 | yes |
| O 1s | F1-1 | O28 | 1 | SnS2O8 | +0.68 ± 0.74 | +1.27 | no |
| O 1s | F1-2 | O1 | 1 | SnS2O8 | +0.31 ± 0.06 | +0.63 | no |
| O 1s | F1-2 | O2 | 1 | SnS2O8 | +0.52 ± 0.10 | +1.13 | no |
| O 1s | F1-2 | O3 | 1 | SnS2O8 | +0.46 ± 0.11 | +0.51 | yes |
| O 1s | F1-2 | O4 | 1 | SnS2O8 | +1.18 ± 0.09 | +1.54 | no |
| O 1s | F1-2 | O5 | 1 | SnS2O8 | -0.03 ± 0.11 | +0.20 | no |
| O 1s | F1-2 | O6 | 1 | SnS2O8 | +0.42 ± 0.06 | +0.74 | no |
| O 1s | F1-2 | O7 | 1 | SnS2O8 | +0.30 ± 0.09 | +0.52 | no |
| O 1s | F1-2 | O8 | 1 | SnS2O8 | +0.22 ± 0.09 | +0.83 | no |
| O 1s | F1-2 | O9 | 1 | SnS2O8 | +0.39 ± 0.05 | +0.71 | no |
| O 1s | F1-2 | O10 | 1 | SnS2O8 | +0.36 ± 0.06 | +0.68 | no |
| O 1s | F1-2 | O11 | 1 | SnS2O8 | +1.26 ± 0.09 | +1.62 | yes |
| O 1s | F1-2 | O12 | 1 | SnS2O8 | -0.17 ± 0.10 | +0.06 | yes |
| O 1s | F1-2 | O13 | 1 | SnS2O8 | +0.44 ± 0.10 | +0.80 | no |
| O 1s | F1-2 | O14 | 1 | SnS2O8 | +1.14 ± 0.11 | +1.49 | no |
| O 1s | F1-2 | O15 | 1 | SnS2O8 | +0.50 ± 0.09 | +0.85 | no |
| O 1s | F1-2 | O16 | 1 | SnS2O8 | +0.50 ± 0.11 | +0.86 | no |
| O 1s | F1-2 | O17 | 1 | SnS2O8 | +0.62 ± 0.09 | +0.98 | no |
| O 1s | F1-2 | O18 | 1 | SnS2O8 | +0.81 ± 0.11 | +1.16 | no |
| O 1s | F1-2 | O19 | 1 | SnS2O8 | +0.79 ± 0.11 | +1.15 | no |
| O 1s | F1-2 | O20 | 1 | SnS2O8 | +0.25 ± 0.04 | +0.57 | yes |
| O 1s | F1-2 | O21 | 1 | SnS2O8 | +0.57 ± 0.09 | +0.92 | no |
| O 1s | F1-2 | O22 | 1 | SnS2O8 | +1.09 ± 0.10 | +1.45 | no |
| O 1s | F1-2 | O23 | 1 | SnS2O8 | +0.17 ± 0.10 | +0.40 | yes |
| O 1s | F1-2 | O24 | 1 | SnS2O8 | +0.49 ± 0.07 | +0.84 | yes |
| O 1s | F1-2 | O25 | 1 | SnS2O8 | -1.22 ± 0.01 | +0.18 | yes |
| O 1s | F1-2 | O26 | 1 | SnS2O8 | -0.91 ± 0.02 | +0.50 | no |
| O 1s | F1-2 | O27 | 1 | SnS2O8 | +0.54 ± 0.14 | +1.16 | no |
| O 1s | F1-2 | O28 | 1 | SnS2O8 | +0.51 ± 0.15 | +1.12 | yes |
| O 1s | SnS2O8 | O1 | 8 | SnS2O8 | +0.16 ± 0.01 | +0.23 | no |
| O 1s | SnS2O8 | O2 | 8 | SnS2O8 | -0.61 ± 0.03 | -0.82 | no |
| O 1s | SnS2O8 | O3 | 8 | SnS2O8 | +0.26 ± 0.01 | +0.33 | no |
| O 1s | SnS2O8 | O4 | 8 | SnS2O8 | +0.23 ± <0.01 | +0.30 | no |
| O 1s | SnS2O8 | O5 | 8 | SnS2O8 | +0.27 ± 0.01 | +0.34 | yes |
| O 1s | SnS2O8 | O6 | 8 | SnS2O8 | +0.11 ± 0.01 | +0.18 | no |
| O 1s | SnS2O8 | O7 | 8 | SnS2O8 | +0.21 ± <0.01 | +0.28 | no |
| O 1s | SnS2O8 | O8 | 8 | SnS2O8 | -0.62 ± 0.02 | -0.83 | yes |
| O 1s | TiSO5 | O1 | 2 | SnS2O8 | -0.25 ± 0.02 | +0.16 | no |
| O 1s | TiSO5 | O2 | 2 | SnS2O8 | -0.23 ± 0.02 | +0.17 | yes |
| O 1s | TiSO5 | O3 | 2 | SnS2O8 | -0.20 ± 0.03 | +0.20 | no |
| O 1s | TiSO5 | O4 | 2 | SnS2O8 | -0.20 ± 0.03 | +0.20 | no |
| O 1s | TiSO5 | O5 | 2 | SnS2O8 | -0.30 ± 0.03 | -0.07 | no |
| O 1s | TiSO5 | O6 | 2 | SnS2O8 | -0.39 ± 0.03 | -0.16 | yes |
| O 1s | TiSO5 | O7 | 2 | SnS2O8 | -2.40 ± 0.08 | -0.74 | no |
| O 1s | TiSO5 | O8 | 2 | SnS2O8 | -2.48 ± 0.07 | -0.82 | yes |
| O 1s | TiSO5 | O9 | 2 | SnS2O8 | -0.20 ± 0.02 | +0.30 | no |
| O 1s | TiSO5 | O10 | 2 | SnS2O8 | -0.20 ± 0.02 | +0.31 | yes |
| O 1s | SnO2 | O1 | 4 | SnS2O8 | -1.27 ± 0.14 | -0.16 | yes |
| S 2p | F1-1 | S1 | 1 | SnS2O8 | +0.86 ± 0.68 | +1.12 | no |
| S 2p | F1-1 | S2 | 1 | SnS2O8 | +0.91 ± 0.66 | +1.10 | no |
| S 2p | F1-1 | S3 | 1 | SnS2O8 | +0.51 ± 0.68 | +0.80 | yes |
| S 2p | F1-1 | S4 | 1 | SnS2O8 | +0.52 ± 0.63 | +0.81 | no |
| S 2p | F1-1 | S5 | 1 | SnS2O8 | +0.71 ± 0.68 | +0.90 | yes |
| S 2p | F1-1 | S6 | 1 | SnS2O8 | +1.04 ± 0.69 | +1.31 | yes |
| S 2p | F1-1 | S7 | 1 | SnS2O8 | -1.77 ± 0.63 | -1.29 | yes |
| S 2p | F1-2 | S1 | 1 | SnS2O8 | +0.92 ± 0.68 | +1.15 | no |
| S 2p | F1-2 | S2 | 1 | SnS2O8 | +0.73 ± 0.65 | +0.96 | no |
| S 2p | F1-2 | S3 | 1 | SnS2O8 | +0.65 ± 0.67 | +0.88 | yes |
| S 2p | F1-2 | S4 | 1 | SnS2O8 | +0.54 ± 0.64 | +0.77 | no |
| S 2p | F1-2 | S5 | 1 | SnS2O8 | +0.27 ± 0.67 | +0.55 | yes |
| S 2p | F1-2 | S6 | 1 | SnS2O8 | +1.06 ± 0.68 | +1.29 | yes |
| S 2p | F1-2 | S7 | 1 | SnS2O8 | -1.89 ± 0.61 | -1.39 | yes |
| S 2p | SnS2O8 | S1 | 8 | SnS2O8 | +0.05 ± <0.01 | +0.05 | no |
| S 2p | SnS2O8 | S2 | 8 | SnS2O8 | -0.05 ± <0.01 | -0.05 | yes |
| S 2p | TiSO5 | S1 | 2 | SnS2O8 | -0.05 ± 0.03 | +0.34 | no |
| S 2p | TiSO5 | S2 | 2 | SnS2O8 | -0.08 ± 0.03 | +0.31 | yes |
| S 2p | S | S1 | 8 | SnS2O8 | -4.83 ± 0.23 | -3.15 | no |
| S 2p | S | S2 | 8 | SnS2O8 | -4.80 ± 0.22 | -3.11 | yes |
| S 2p | S | S3 | 8 | SnS2O8 | -4.77 ± 0.22 | -3.08 | no |
| S 2p | S | S4 | 8 | SnS2O8 | -4.77 ± 0.23 | -3.09 | no |
| Ti 2p | F1-1 | Ti1 | 1 | TiSO5 | +0.85 ± 0.63 | +0.75 | yes |
| Ti 2p | F1-1 | Ti2 | 1 | TiSO5 | +1.26 ± 0.68 | +1.32 | yes |
| Ti 2p | F1-2 | Ti1 | 1 | TiSO5 | +0.86 ± 0.63 | +0.79 | yes |
| Ti 2p | F1-2 | Ti2 | 1 | TiSO5 | +1.06 ± 0.67 | +1.05 | yes |
| Ti 2p | TiSO5 | Ti1 | 2 | TiSO5 | -0.20 ± 0.01 | -0.33 | yes |
| Ti 2p | TiSO5 | Ti2 | 2 | TiSO5 | +0.20 ± 0.01 | +0.33 | yes |
| Sn 3d | F1-1 | Sn1 | 1 | SnS2O8 | +0.71 ± 0.10 | +0.90 | yes |
| Sn 3d | F1-1 | Sn2 | 1 | SnS2O8 | -0.55 ± 0.01 | -0.68 | yes |
| Sn 3d | F1-1 | Sn3 | 1 | SnS2O8 | +0.06 ± 0.04 | -0.21 | yes |
| Sn 3d | F1-2 | Sn1 | 1 | SnS2O8 | -0.54 ± 0.01 | -0.66 | yes |
| Sn 3d | F1-2 | Sn2 | 1 | SnS2O8 | -0.10 ± 0.03 | -0.35 | yes |
| Sn 3d | F1-2 | Sn3 | 1 | SnS2O8 | +0.73 ± 0.10 | +0.91 | yes |
| Sn 3d | SnO2 | Sn1 | 2 | SnS2O8 | -0.98 ± 0.03 | -0.71 | yes |

Where a hole closes the gap in one of two crystals that are compared, that crystal's correction for images is added to the ± of that line's shifts and spacings, and where it does in both, the difference between their corrections is.

The spacing of two elements' lines needs no valence top, and no correction for images while both holes stay compact, so its change from a competing phase is the surer mark. Its error bar is how much the same change, taken from the depths alone, differs in LAK.

| Lines | Phase | Competing phase | Difference of the mean sums (eV) | The same in the competing phase (eV) | Change (eV) |
| --- | --- | --- | --- | --- | --- |
| S 2p − O 1s | F1-1 | SnS2O8 | 72.722 | 72.846 | -0.12 ± 0.59 |
| S 2p − O 1s | F1-1 | TiSO5 | 72.722 | 73.466 | -0.74 ± 0.60 |
| S 2p − O 1s | F1-2 | SnS2O8 | 72.759 | 72.846 | -0.09 ± 0.58 |
| S 2p − O 1s | F1-2 | TiSO5 | 72.759 | 73.466 | -0.71 ± 0.60 |
| Ti 2p − O 1s | F1-1 | TiSO5 | -115.059 | -114.904 | -0.16 ± 0.59 |
| Ti 2p − O 1s | F1-2 | TiSO5 | -115.045 | -114.904 | -0.14 ± 0.59 |
| Sn 3d − O 1s | F1-1 | SnS2O8 | -121.263 | -120.814 | -0.45 ± 0.62 |
| Sn 3d − O 1s | F1-1 | SnO2 | -121.263 | -120.521 | -0.74 ± 0.72 |
| Sn 3d − O 1s | F1-2 | SnS2O8 | -121.194 | -120.814 | -0.38 ± 0.04 |
| Sn 3d − O 1s | F1-2 | SnO2 | -121.194 | -120.521 | -0.67 ± 0.14 |
| Ti 2p − S 2p | F1-1 | TiSO5 | -187.781 | -188.369 | +0.59 ± 0.60 |
| Ti 2p − S 2p | F1-2 | TiSO5 | -187.804 | -188.369 | +0.57 ± 0.60 |
| Sn 3d − S 2p | F1-1 | SnS2O8 | -193.985 | -193.660 | -0.33 ± 0.61 |
| Sn 3d − S 2p | F1-2 | SnS2O8 | -193.953 | -193.660 | -0.29 ± 0.61 |

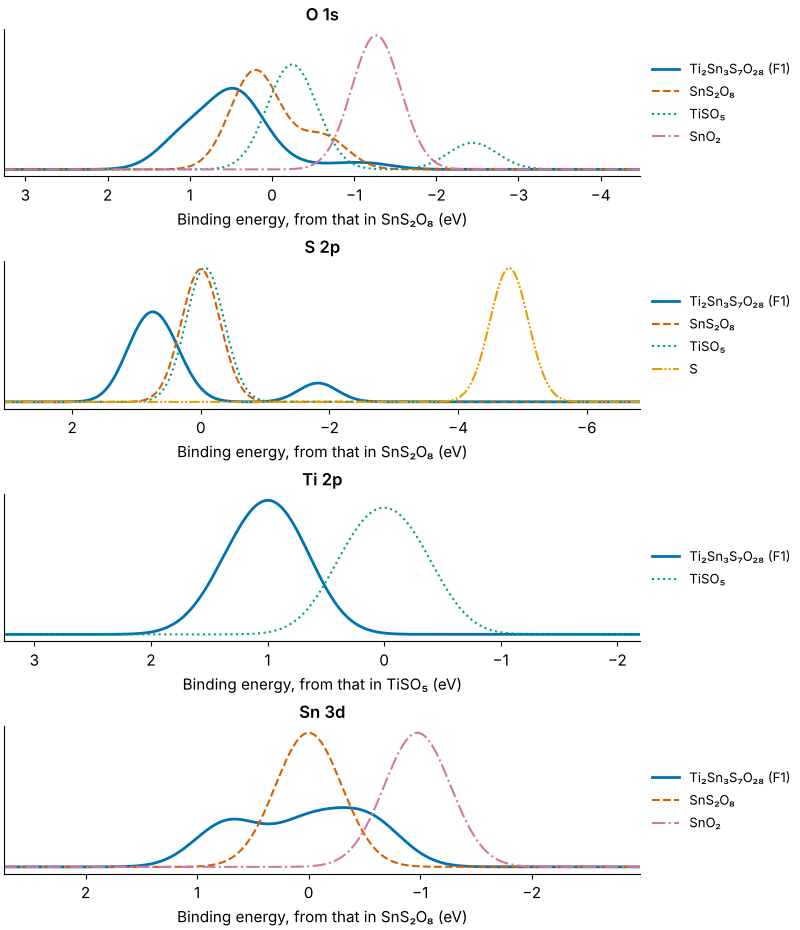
The core-level photoemission lines of Ti2Sn3S7O28 (F1) and of its competing phases, with a core hole, in r²SCAN. Each crystal's energies are counted from its own valence top, or Fermi level if it has no gap, so unless both are metals, an offset between two crystals' lines includes the difference between those zeros. Each panel's zero is the mean line of the phase that its axis names. Lines are drawn 0.7 eV wide, without spin–orbit partners or satellites.

### Wall times

Each is the whole time from the start to the converged result. Like runs can differ several times over from one machine to another.

```
VASP, r²SCAN, core levels, Ti2Sn3S7O28 (F1-1), 40 atoms, 500 eV, 5×3×2 k-points: 8.8 min on 16 virtual CPU cores (Intel(R) Xeon(R) Processor)
VASP, LAK, core levels, Ti2Sn3S7O28 (F1-1), 40 atoms, 500 eV, 5×3×2 k-points: 10.6 min on 16 virtual CPU cores (AMD EPYC)
VASP, r²SCAN, permittivity, Ti2Sn3S7O28 (F1-1), 40 atoms, 450 eV, 6×3×3 k-points: 17.1 min on 16 virtual CPU cores (AMD EPYC)
VASP, r²SCAN, ground state, a hole in O12's 1s and its K edge, Ti2Sn3S7O28 (F1-1), 80 atoms, 450 eV, 2×2×2 k-points, then 864 bands on 3×3×2: 27.5 min on 16 virtual CPU cores (AMD EPYC)
VASP, r²SCAN, ground state, a hole in O19's 1s and its K edge, Ti2Sn3S7O28 (F1-1), 80 atoms, 450 eV, 2×2×2 k-points, then 864 bands on 3×3×2: 27.9 min on 16 virtual CPU cores (AMD EPYC)
VASP, r²SCAN, ground state, a hole in O20's 1s and its K edge, Ti2Sn3S7O28 (F1-1), 80 atoms, 450 eV, 2×2×2 k-points, then 864 bands on 3×3×2: 35.9 min on 16 virtual CPU cores (AMD EPYC)
VASP, r²SCAN, ground state, a hole in O22's 1s and its K edge, Ti2Sn3S7O28 (F1-1), 80 atoms, 450 eV, 2×2×2 k-points, then 864 bands on 3×3×2: 24.8 min on 16 virtual CPU cores (AMD EPYC)
VASP, r²SCAN, ground state, a hole in O24's 1s and its K edge, Ti2Sn3S7O28 (F1-1), 80 atoms, 450 eV, 2×2×2 k-points, then 864 bands on 3×3×2: 29.6 min on 16 virtual CPU cores (AMD EPYC)
VASP, r²SCAN, ground state, a hole in O25's 1s and its K edge, Ti2Sn3S7O28 (F1-1), 80 atoms, 450 eV, 2×2×2 k-points, then 864 bands on 3×3×2: 13.1 min on 16 virtual CPU cores (AMD EPYC)
VASP, r²SCAN, ground state, a hole in O26's 1s and its K edge, Ti2Sn3S7O28 (F1-1), 80 atoms, 450 eV, 2×2×2 k-points, then 864 bands on 3×3×2: 25.7 min on 16 virtual CPU cores (AMD EPYC)
VASP, r²SCAN, ground state, a hole in O27's 1s and its K edge, Ti2Sn3S7O28 (F1-1), 80 atoms, 450 eV, 2×2×2 k-points, then 864 bands on 3×3×2: 29.2 min on 16 virtual CPU cores (AMD EPYC)
VASP, r²SCAN, ground state and a hole in S3's 2p, Ti2Sn3S7O28 (F1-1), 80 atoms, 450 eV, 2×2×2 k-points: 12.8 min on 16 virtual CPU cores (AMD EPYC)
VASP, r²SCAN, ground state and a hole in S5's 2p, Ti2Sn3S7O28 (F1-1), 80 atoms, 450 eV, 2×2×2 k-points: 6.9 min on 16 virtual CPU cores (AMD EPYC)
VASP, r²SCAN, ground state and a hole in S6's 2p, Ti2Sn3S7O28 (F1-1), 80 atoms, 450 eV, 2×2×2 k-points: 12.5 min on 16 virtual CPU cores (AMD EPYC)
VASP, r²SCAN, ground state and a hole in S7's 2p, Ti2Sn3S7O28 (F1-1), 80 atoms, 450 eV, 2×2×2 k-points: 16.8 min on 16 virtual CPU cores (AMD EPYC)
VASP, r²SCAN, ground state and a hole in Ti1's 2p, Ti2Sn3S7O28 (F1-1), 80 atoms, 450 eV, 2×2×2 k-points: 36.9 min on 16 virtual CPU cores (Intel(R) Xeon(R) Processor @ 2.80GHz)
VASP, r²SCAN, ground state and a hole in Ti2's 2p, Ti2Sn3S7O28 (F1-1), 80 atoms, 450 eV, 2×2×2 k-points: 15.3 min on 16 virtual CPU cores (AMD EPYC)
VASP, r²SCAN, ground state and a hole in Sn1's 3d, Ti2Sn3S7O28 (F1-1), 80 atoms, 450 eV, 2×2×2 k-points: 6.5 min on 16 virtual CPU cores (AMD EPYC)
VASP, r²SCAN, ground state and a hole in Sn2's 3d, Ti2Sn3S7O28 (F1-1), 80 atoms, 450 eV, 2×2×2 k-points: 13.0 min on 16 virtual CPU cores (Intel(R) Xeon(R) Processor)
VASP, r²SCAN, ground state and a hole in Sn3's 3d, Ti2Sn3S7O28 (F1-1), 80 atoms, 450 eV, 2×2×2 k-points: 13.8 min on 16 virtual CPU cores (AMD EPYC)
VASP, r²SCAN, core levels, Ti2Sn3S7O28 (F1-2), 40 atoms, 500 eV, 5×3×2 k-points: 10.1 min on 16 virtual CPU cores (AMD EPYC)
VASP, LAK, core levels, Ti2Sn3S7O28 (F1-2), 40 atoms, 500 eV, 5×3×2 k-points: 10.1 min on 16 virtual CPU cores (AMD EPYC)
VASP, r²SCAN, permittivity, Ti2Sn3S7O28 (F1-2), 40 atoms, 450 eV, 6×3×3 k-points: 18.0 min on 16 virtual CPU cores (Intel(R) Xeon(R) Processor)
VASP, r²SCAN, ground state, a hole in O3's 1s and its K edge, Ti2Sn3S7O28 (F1-2), 80 atoms, 450 eV, 2×2×2 k-points, then 864 bands on 3×3×2: 16.4 min on 16 virtual CPU cores (AMD EPYC)
VASP, r²SCAN, ground state, a hole in O11's 1s and its K edge, Ti2Sn3S7O28 (F1-2), 80 atoms, 450 eV, 2×2×2 k-points, then 864 bands on 3×3×2: 27.6 min on 16 virtual CPU cores (Intel(R) Xeon(R) Processor @ 2.80GHz)
VASP, r²SCAN, ground state, a hole in O12's 1s and its K edge, Ti2Sn3S7O28 (F1-2), 80 atoms, 450 eV, 2×2×2 k-points, then 864 bands on 3×3×2: 12.7 min on 16 virtual CPU cores (AMD EPYC)
VASP, r²SCAN, ground state, a hole in O20's 1s and its K edge, Ti2Sn3S7O28 (F1-2), 80 atoms, 450 eV, 2×2×2 k-points, then 864 bands on 3×3×2: 24.8 min on 16 virtual CPU cores (Intel(R) Xeon(R) Processor)
VASP, r²SCAN, ground state, a hole in O23's 1s and its K edge, Ti2Sn3S7O28 (F1-2), 80 atoms, 450 eV, 2×2×2 k-points, then 864 bands on 3×3×2: 28.5 min on 16 virtual CPU cores (AMD EPYC)
VASP, r²SCAN, ground state, a hole in O24's 1s and its K edge, Ti2Sn3S7O28 (F1-2), 80 atoms, 450 eV, 2×2×2 k-points, then 864 bands on 3×3×2: 25.9 min on 16 virtual CPU cores (AMD EPYC)
VASP, r²SCAN, ground state, a hole in O25's 1s and its K edge, Ti2Sn3S7O28 (F1-2), 80 atoms, 450 eV, 2×2×2 k-points, then 864 bands on 3×3×2: 23.6 min on 16 virtual CPU cores (AMD EPYC)
VASP, r²SCAN, ground state, a hole in O28's 1s and its K edge, Ti2Sn3S7O28 (F1-2), 80 atoms, 450 eV, 2×2×2 k-points, then 864 bands on 3×3×2: 20.8 min on 16 virtual CPU cores (AMD EPYC)
VASP, r²SCAN, ground state and a hole in S3's 2p, Ti2Sn3S7O28 (F1-2), 80 atoms, 450 eV, 2×2×2 k-points: 7.0 min on 16 virtual CPU cores (AMD EPYC)
VASP, r²SCAN, ground state and a hole in S5's 2p, Ti2Sn3S7O28 (F1-2), 80 atoms, 450 eV, 2×2×2 k-points: 6.7 min on 16 virtual CPU cores (AMD EPYC)
VASP, r²SCAN, ground state and a hole in S6's 2p, Ti2Sn3S7O28 (F1-2), 80 atoms, 450 eV, 2×2×2 k-points: 6.8 min on 16 virtual CPU cores (AMD EPYC)
VASP, r²SCAN, ground state and a hole in S7's 2p, Ti2Sn3S7O28 (F1-2), 80 atoms, 450 eV, 2×2×2 k-points: 12.8 min on 16 virtual CPU cores (AMD EPYC)
VASP, r²SCAN, ground state and a hole in Ti1's 2p, Ti2Sn3S7O28 (F1-2), 80 atoms, 450 eV, 2×2×2 k-points: 18.4 min on 16 virtual CPU cores (Intel(R) Xeon(R) Processor)
VASP, r²SCAN, ground state and a hole in Ti2's 2p, Ti2Sn3S7O28 (F1-2), 80 atoms, 450 eV, 2×2×2 k-points: 14.9 min on 16 virtual CPU cores (AMD EPYC)
VASP, r²SCAN, ground state and a hole in Sn1's 3d, Ti2Sn3S7O28 (F1-2), 80 atoms, 450 eV, 2×2×2 k-points: 14.6 min on 16 virtual CPU cores (AMD EPYC)
VASP, r²SCAN, ground state and a hole in Sn2's 3d, Ti2Sn3S7O28 (F1-2), 80 atoms, 450 eV, 2×2×2 k-points: 7.7 min on 16 virtual CPU cores (AMD EPYC)
VASP, r²SCAN, ground state and a hole in Sn3's 3d, Ti2Sn3S7O28 (F1-2), 80 atoms, 450 eV, 2×2×2 k-points: 10.3 min on 16 virtual CPU cores (Intel(R) Xeon(R) Processor)
VASP, r²SCAN, core levels, SnS2O8, 88 atoms, 500 eV, 3×3×2 k-points: 19.8 min on 16 virtual CPU cores (AMD EPYC)
VASP, LAK, core levels, SnS2O8, 88 atoms, 500 eV, 3×3×2 k-points: 71.5 min on 16 virtual CPU cores (Intel(R) Xeon(R) Processor @ 2.80GHz)
VASP, r²SCAN, permittivity, SnS2O8, 88 atoms, 450 eV, 3×3×2 k-points: 30.1 min on 16 virtual CPU cores (AMD EPYC)
VASP, r²SCAN, ground state, a hole in O5's 1s and its K edge, SnS2O8, 88 atoms, 450 eV, 2×2×2 k-points, then 880 bands on 3×3×2: 12.2 min on 16 virtual CPU cores (AMD EPYC)
VASP, r²SCAN, ground state, a hole in O8's 1s and its K edge, SnS2O8, 88 atoms, 450 eV, 2×2×2 k-points, then 880 bands on 3×3×2: 23.9 min on 16 virtual CPU cores (AMD EPYC)
VASP, r²SCAN, ground state and a hole in S2's 2p, SnS2O8, 88 atoms, 450 eV, 2×2×2 k-points: 6.0 min on 16 virtual CPU cores (AMD EPYC)
VASP, r²SCAN, ground state and a hole in Sn1's 3d, SnS2O8, 88 atoms, 450 eV, 2×2×2 k-points: 11.3 min on 16 virtual CPU cores (AMD EPYC)
VASP, r²SCAN, core levels, TiSO5, 28 atoms, 500 eV, 5×4×3 k-points: 3.7 min on 16 virtual CPU cores (AMD EPYC)
VASP, LAK, core levels, TiSO5, 28 atoms, 500 eV, 5×4×3 k-points: 5.2 min on 16 virtual CPU cores (AMD EPYC)
VASP, r²SCAN, permittivity, TiSO5, 28 atoms, 450 eV, 5×3×3 k-points: 3.0 min on 16 virtual CPU cores (AMD EPYC)
VASP, r²SCAN, ground state, a hole in O2's 1s and its K edge, TiSO5, 84 atoms, 450 eV, 2×2×2 k-points, then 832 bands on 3×3×3: 24.8 min on 16 virtual CPU cores (Intel(R) Xeon(R) Processor)
VASP, r²SCAN, ground state, a hole in O6's 1s and its K edge, TiSO5, 84 atoms, 450 eV, 2×2×2 k-points, then 832 bands on 3×3×3: 33.0 min on 16 virtual CPU cores (Intel(R) Xeon(R) Processor)
VASP, r²SCAN, ground state, a hole in O8's 1s and its K edge, TiSO5, 84 atoms, 450 eV, 2×2×2 k-points, then 832 bands on 3×3×3: 24.1 min on 16 virtual CPU cores (Intel(R) Xeon(R) Processor)
VASP, r²SCAN, ground state, a hole in O10's 1s and its K edge, TiSO5, 84 atoms, 450 eV, 2×2×2 k-points, then 832 bands on 3×3×3: 29.2 min on 16 virtual CPU cores (AMD EPYC)
VASP, r²SCAN, ground state and a hole in S2's 2p, TiSO5, 84 atoms, 450 eV, 2×2×2 k-points: 21.3 min on 16 virtual CPU cores (AMD EPYC)
VASP, r²SCAN, ground state and a hole in Ti1's 2p, TiSO5, 84 atoms, 450 eV, 2×2×2 k-points: 12.7 min on 16 virtual CPU cores (AMD EPYC)
VASP, r²SCAN, ground state and a hole in Ti2's 2p, TiSO5, 84 atoms, 450 eV, 2×2×2 k-points: 15.6 min on 16 virtual CPU cores (AMD EPYC)
VASP, r²SCAN, core levels, SnO2, 6 atoms, 500 eV, 7×5×5 k-points: 0.35 min on 16 virtual CPU cores (AMD EPYC)
VASP, LAK, core levels, SnO2, 6 atoms, 500 eV, 7×5×5 k-points: 1.6 min on 16 virtual CPU cores (Intel(R) Xeon(R) Processor @ 2.80GHz)
VASP, r²SCAN, permittivity, SnO2, 6 atoms, 450 eV, 9×6×6 k-points: 0.53 min on 16 virtual CPU cores (Intel(R) Xeon(R) Processor)
VASP, r²SCAN, ground state, a hole in O1's 1s and its K edge, SnO2, 48 atoms, 450 eV, 3×3×3 k-points, then 464 bands on 4×4×4: 16.2 min on 16 virtual CPU cores (Intel(R) Xeon(R) Processor @ 2.80GHz)
VASP, r²SCAN, ground state and a hole in Sn1's 3d, SnO2, 48 atoms, 450 eV, 3×3×3 k-points: 4.0 min on 16 virtual CPU cores (Intel(R) Xeon(R) Processor)
VASP, r²SCAN, core levels, S, 32 atoms, 500 eV, 3×3×2 k-points: 1.4 min on 16 virtual CPU cores (AMD EPYC)
VASP, LAK, core levels, S, 32 atoms, 500 eV, 3×3×2 k-points: 3.1 min on 16 virtual CPU cores (AMD EPYC)
VASP, r²SCAN, permittivity, S, 32 atoms, 450 eV, 4×4×3 k-points: 7.2 min on 60 virtual CPU cores (AMD EPYC)
VASP, r²SCAN, ground state and a hole in S2's 2p, S, 64 atoms, 450 eV, 2×2×2 k-points: 12.6 min on 16 virtual CPU cores (AMD EPYC)
```

Further known sources of error: the choice of spin order or orbital filling.

## Valence photoemission of Ti2Sn3S7O28, polymorph F1

An X-ray ejects a valence electron from close to a nucleus, where its orbital is much as in the free atom. So the spectrum is the density of filled states, with each element's s, p, d and f parts weighted by that atomic shell's cross-section: I(E) = Σ (σ/s) × D(E), with s the share that is explained below. The weights fall at different rates as the photons harden, so two photon energies tell the orbitals apart.

The states are from r²SCAN, at a cutoff of 500 eV, on the structure that r²SCAN+rVV10 relaxed, and are repeated in LAK, a meta-GGA of another design, for an error bar. Their energies are Kohn–Sham levels, which put localised bands at too small a binding energy. Spin–orbit splitting, satellites, lifetimes and the angle of emission are left out. Spectra are broadened to 0.6 eV at half height.

A cross-section is for a whole electron, while D(E) counts only the part of each state that lies inside the atoms' spheres. So each cross-section is divided by the share of the free atom's orbital that lies inside the same sphere. That is rough where the share is small, as for a cation's empty outer shells.

Nothing bound by more than 34 eV is shown. That limit cuts through these bands, whose peaks may be missing or too low: Ti p in TiSO5.

Orderings of polymorph F1: F1-1, P1, 40 atoms, standing for orderings with 59% of the polymorph's weight at 300 K; F1-2, P1, 40 atoms, standing for orderings with 41% of the polymorph's weight at 300 K.

For reference, SnS2O8, TiSO5, SnO2 and S are relaxed in the same way and put through the same calculation. They made up the lowest mixture of competing phases at 0 K in the learned potential of the structure search. DFT may favour another mixture, so a sample that split could hold other phases, with other spectra.

The cross-sections are calculated for free atoms in their ground configurations, in the Hartree–Fock–Slater model, without relativity. For each electron of a shell l they are σ = (4π²αω/3)[l R(l − 1)² + (l + 1) R(l + 1)²]/(2l + 1), with R the radial dipole integral to the continuum. Each orbital is given the cross-section of the element's outermost shell of that kind. Where the filled s or p shell beneath is in the valence too, states within 6 eV of that deep band's peak are given the deep shell's cross-section instead. A d or f part with no such shell in the valence is mostly the neighbours' tails, and gets no weight.

| Shell | Level in the free atom (eV) | Barns per electron at 1.5 keV | Barns per electron at 6 keV | Radius set for the sphere (Å) | Share inside it |
| --- | --- | --- | --- | --- | --- |
| O 2s | -29.2 | 934 | 18.3 | 0.85 | 0.85 |
| O 2p | -14.2 | 63.5 | 0.31 | 0.85 | 0.778 |
| S 3s | -20.8 | 975 | 33.4 | 1.1 | 0.783 |
| S 3p | -10.3 | 255 | 2.46 | 1.1 | 0.62 |
| Ti 4s | -6.2 | 237 | 10.4 | 1.45 | 0.315 |
| Ti 4p | -3.4 | 58.3 | 0.831 | 1.45 | 0.104 |
| Ti 3d | -8.6 | 90.9 | 0.285 | 1.45 | 0.938 |
| Sn 5s | -12.5 | 621 | 42.6 | 1.39 | 0.665 |
| Sn 5p | -6.0 | 393 | 17.3 | 1.39 | 0.398 |
| Sn 4d | -34.4 | 3640 | 48 | 1.39 | 0.995 |
| Ti 3p | -44.6 | 1800 | 25.2 | 1.45 | 0.997 |

### Ti2Sn3S7O28, polymorph F1, ordering F1-1

In r²SCAN, on a 6×3×3 mesh, the highest filled level is at 2.1171 eV. The settings and the last cycles are below, and then, as a sample of VASP's projections, those of the highest filled band at the first k-point. The atoms are 28 O, 7 S, 2 Ti, 3 Sn, in that order.

```
ENCUT = 500
ISMEAR = 0
SIGMA = 0.03
METAGGA = R2SCAN
LORBIT = 1
RWIGS = 0.85 1.1 1.45 1.39

       N       E                     dE             d eps       ncg     rms          rms(c)
DAV:   8    -0.396204161167E+03   -0.58761E-04   -0.74905E-04 14312   0.347E-01    0.465E-02
DAV:   9    -0.396204154305E+03    0.68616E-05   -0.37751E-04 12952   0.182E-01
   1 F= -.39620415E+03 E0= -.39620415E+03  d E =-.334094E-32

band   138 # energy    2.09040280 # occ.  2.00000000
ion      s     py     pz     px    dxy    dyz    dz2    dxz  x2-y2  fy3x2   fxyz   fyz2    fz3   fxz2   fzx2    fx3    tot
    1  0.000  0.000  0.000  0.000  0.000  0.000  0.000  0.000  0.000  0.000  0.000  0.000  0.000  0.000  0.000  0.000  0.000
    2  0.000  0.000  0.000  0.000  0.000  0.000  0.000  0.000  0.000  0.000  0.000  0.000  0.000  0.000  0.000  0.000  0.001
    3  0.006  0.002  0.010  0.008  0.000  0.000  0.000  0.000  0.000  0.000  0.000  0.000  0.000  0.000  0.000  0.000  0.027
    4  0.000  0.003  0.001  0.000  0.000  0.000  0.000  0.000  0.000  0.000  0.000  0.000  0.000  0.000  0.000  0.000  0.004
    5  0.000  0.000  0.000  0.000  0.000  0.000  0.000  0.000  0.000  0.000  0.000  0.000  0.000  0.000  0.000  0.000  0.001
    6  0.000  0.000  0.004  0.000  0.000  0.000  0.000  0.000  0.000  0.000  0.000  0.000  0.000  0.000  0.000  0.000  0.005
    7  0.000  0.000  0.001  0.001  0.000  0.000  0.000  0.000  0.000  0.000  0.000  0.000  0.000  0.000  0.000  0.000  0.002
    8  0.006  0.002  0.012  0.018  0.000  0.000  0.000  0.000  0.000  0.000  0.000  0.000  0.000  0.000  0.000  0.000  0.039
    9  0.004  0.008  0.000  0.029  0.000  0.000  0.000  0.000  0.000  0.000  0.000  0.000  0.000  0.000  0.000  0.000  0.042
   10  0.000  0.000  0.005  0.010  0.000  0.000  0.000  0.000  0.000  0.000  0.000  0.000  0.000  0.000  0.000  0.000  0.016
   11  0.003  0.020  0.001  0.003  0.000  0.000  0.000  0.000  0.000  0.000  0.000  0.000  0.000  0.000  0.000  0.000  0.028
   12  0.000  0.000  0.000  0.000  0.000  0.000  0.000  0.000  0.000  0.000  0.000  0.000  0.000  0.000  0.000  0.000  0.001
   13  0.000  0.000  0.000  0.000  0.000  0.000  0.000  0.000  0.000  0.000  0.000  0.000  0.000  0.000  0.000  0.000  0.000
   14  0.000  0.001  0.000  0.001  0.000  0.000  0.000  0.000  0.000  0.000  0.000  0.000  0.000  0.000  0.000  0.000  0.002
   15  0.000  0.000  0.000  0.000  0.000  0.000  0.000  0.000  0.000  0.000  0.000  0.000  0.000  0.000  0.000  0.000  0.000
   16  0.000  0.000  0.000  0.000  0.000  0.000  0.000  0.000  0.000  0.000  0.000  0.000  0.000  0.000  0.000  0.000  0.000
   17  0.000  0.000  0.000  0.000  0.000  0.000  0.000  0.000  0.000  0.000  0.000  0.000  0.000  0.000  0.000  0.000  0.000
   18  0.000  0.003  0.000  0.000  0.000  0.000  0.000  0.000  0.000  0.000  0.000  0.000  0.000  0.000  0.000  0.000  0.003
   19  0.001  0.001  0.001  0.000  0.000  0.000  0.000  0.000  0.000  0.000  0.000  0.000  0.000  0.000  0.000  0.000  0.002
   20  0.002  0.017  0.093  0.003  0.000  0.000  0.000  0.000  0.000  0.000  0.000  0.000  0.000  0.000  0.000  0.000  0.115
   21  0.000  0.000  0.000  0.000  0.000  0.000  0.000  0.000  0.000  0.000  0.000  0.000  0.000  0.000  0.000  0.000  0.001
   22  0.000  0.001  0.000  0.003  0.000  0.000  0.000  0.000  0.000  0.000  0.000  0.000  0.000  0.000  0.000  0.000  0.004
   23  0.000  0.002  0.000  0.001  0.000  0.000  0.000  0.000  0.000  0.000  0.000  0.000  0.000  0.000  0.000  0.000  0.003
   24  0.000  0.002  0.001  0.002  0.000  0.000  0.000  0.000  0.000  0.000  0.000  0.000  0.000  0.000  0.000  0.000  0.005
   25  0.004  0.009  0.034  0.007  0.000  0.000  0.000  0.000  0.000  0.000  0.000  0.000  0.000  0.000  0.000  0.000  0.054
   26  0.000  0.000  0.001  0.001  0.000  0.000  0.000  0.000  0.000  0.000  0.000  0.000  0.000  0.000  0.000  0.000  0.002
   27  0.000  0.000  0.005  0.001  0.000  0.000  0.000  0.000  0.000  0.000  0.000  0.000  0.000  0.000  0.000  0.000  0.006
   28  0.000  0.001  0.000  0.001  0.000  0.000  0.000  0.000  0.000  0.000  0.000  0.000  0.000  0.000  0.000  0.000  0.002
   29  0.001  0.002  0.000  0.000  0.000  0.001  0.000  0.000  0.000  0.000  0.000  0.000  0.000  0.000  0.000  0.000  0.006
   30  0.000  0.000  0.000  0.000  0.000  0.000  0.000  0.000  0.000  0.000  0.000  0.000  0.000  0.000  0.000  0.000  0.001
   31  0.000  0.000  0.000  0.000  0.000  0.000  0.000  0.000  0.000  0.000  0.000  0.000  0.000  0.000  0.000  0.000  0.000
   32  0.001  0.000  0.001  0.000  0.001  0.000  0.000  0.005  0.000  0.001  0.000  0.000  0.001  0.001  0.002  0.000  0.013
   33  0.000  0.000  0.000  0.000  0.000  0.000  0.000  0.000  0.000  0.000  0.000  0.000  0.000  0.000  0.000  0.000  0.001
   34  0.001  0.001  0.000  0.001  0.000  0.002  0.000  0.000  0.001  0.000  0.000  0.000  0.000  0.000  0.000  0.001  0.008
   35  0.000  0.000  0.001  0.000  0.000  0.000  0.000  0.000  0.000  0.000  0.000  0.000  0.000  0.000  0.000  0.000  0.002
   36  0.003  0.000  0.003  0.000  0.000  0.002  0.005  0.017  0.001  0.000  0.000  0.000  0.000  0.001  0.000  0.000  0.033
   37  0.001  0.000  0.000  0.000  0.003  0.000  0.000  0.000  0.000  0.000  0.000  0.000  0.000  0.000  0.000  0.000  0.006
   38  0.002  0.000  0.000  0.000  0.000  0.000  0.000  0.000  0.000  0.000  0.000  0.000  0.000  0.000  0.000  0.000  0.003
   39  0.257  0.000  0.049  0.009  0.001  0.000  0.000  0.000  0.000  0.000  0.000  0.000  0.000  0.000  0.000  0.000  0.317
   40  0.003  0.000  0.000  0.000  0.000  0.000  0.000  0.000  0.000  0.000  0.000  0.000  0.000  0.000  0.000  0.000  0.003
tot    0.297  0.078  0.226  0.101  0.006  0.005  0.007  0.024  0.003  0.002  0.001  0.000  0.002  0.002  0.003  0.001  0.759
```

In LAK, on a 6×3×3 mesh, the highest filled level is at 2.2542 eV. The settings and the last cycles are below, and then, as a sample of VASP's projections, those of the highest filled band at the first k-point. The atoms are 28 O, 7 S, 2 Ti, 3 Sn, in that order.

```
ENCUT = 500
ISMEAR = 0
SIGMA = 0.03
METAGGA = LAK
LORBIT = 1
RWIGS = 0.85 1.1 1.45 1.39

       N       E                     dE             d eps       ncg     rms          rms(c)
DAV:  10    -0.140056116737E+03   -0.41340E-04   -0.14680E-04 10024   0.173E-01    0.939E-03
DAV:  11    -0.140056120239E+03   -0.35013E-05   -0.44287E-05  8216   0.128E-01
   1 F= -.14005612E+03 E0= -.14005612E+03  d E =-.150162E-12

band   138 # energy    2.22759785 # occ.  2.00000000
ion      s     py     pz     px    dxy    dyz    dz2    dxz  x2-y2  fy3x2   fxyz   fyz2    fz3   fxz2   fzx2    fx3    tot
    1  0.000  0.000  0.000  0.000  0.000  0.000  0.000  0.000  0.000  0.000  0.000  0.000  0.000  0.000  0.000  0.000  0.000
    2  0.000  0.000  0.000  0.000  0.000  0.000  0.000  0.000  0.000  0.000  0.000  0.000  0.000  0.000  0.000  0.000  0.001
    3  0.005  0.002  0.009  0.008  0.000  0.000  0.000  0.000  0.000  0.000  0.000  0.000  0.000  0.000  0.000  0.000  0.025
    4  0.000  0.003  0.001  0.000  0.000  0.000  0.000  0.000  0.000  0.000  0.000  0.000  0.000  0.000  0.000  0.000  0.004
    5  0.000  0.000  0.000  0.000  0.000  0.000  0.000  0.000  0.000  0.000  0.000  0.000  0.000  0.000  0.000  0.000  0.001
    6  0.000  0.000  0.004  0.000  0.000  0.000  0.000  0.000  0.000  0.000  0.000  0.000  0.000  0.000  0.000  0.000  0.005
    7  0.000  0.000  0.001  0.001  0.000  0.000  0.000  0.000  0.000  0.000  0.000  0.000  0.000  0.000  0.000  0.000  0.002
    8  0.006  0.003  0.011  0.017  0.000  0.000  0.000  0.000  0.000  0.000  0.000  0.000  0.000  0.000  0.000  0.000  0.037
    9  0.004  0.008  0.001  0.028  0.000  0.000  0.000  0.000  0.000  0.000  0.000  0.000  0.000  0.000  0.000  0.000  0.041
   10  0.000  0.000  0.005  0.010  0.000  0.000  0.000  0.000  0.000  0.000  0.000  0.000  0.000  0.000  0.000  0.000  0.015
   11  0.003  0.019  0.001  0.003  0.000  0.000  0.000  0.000  0.000  0.000  0.000  0.000  0.000  0.000  0.000  0.000  0.026
   12  0.000  0.000  0.000  0.000  0.000  0.000  0.000  0.000  0.000  0.000  0.000  0.000  0.000  0.000  0.000  0.000  0.001
   13  0.000  0.000  0.000  0.000  0.000  0.000  0.000  0.000  0.000  0.000  0.000  0.000  0.000  0.000  0.000  0.000  0.000
   14  0.000  0.001  0.000  0.001  0.000  0.000  0.000  0.000  0.000  0.000  0.000  0.000  0.000  0.000  0.000  0.000  0.002
   15  0.000  0.000  0.000  0.000  0.000  0.000  0.000  0.000  0.000  0.000  0.000  0.000  0.000  0.000  0.000  0.000  0.000
   16  0.000  0.000  0.000  0.000  0.000  0.000  0.000  0.000  0.000  0.000  0.000  0.000  0.000  0.000  0.000  0.000  0.000
   17  0.000  0.000  0.000  0.000  0.000  0.000  0.000  0.000  0.000  0.000  0.000  0.000  0.000  0.000  0.000  0.000  0.000
   18  0.000  0.002  0.000  0.000  0.000  0.000  0.000  0.000  0.000  0.000  0.000  0.000  0.000  0.000  0.000  0.000  0.003
   19  0.000  0.001  0.001  0.000  0.000  0.000  0.000  0.000  0.000  0.000  0.000  0.000  0.000  0.000  0.000  0.000  0.002
   20  0.002  0.017  0.091  0.003  0.000  0.000  0.000  0.000  0.000  0.000  0.000  0.000  0.000  0.000  0.000  0.000  0.112
   21  0.000  0.000  0.000  0.000  0.000  0.000  0.000  0.000  0.000  0.000  0.000  0.000  0.000  0.000  0.000  0.000  0.001
   22  0.000  0.001  0.000  0.003  0.000  0.000  0.000  0.000  0.000  0.000  0.000  0.000  0.000  0.000  0.000  0.000  0.003
   23  0.000  0.001  0.000  0.001  0.000  0.000  0.000  0.000  0.000  0.000  0.000  0.000  0.000  0.000  0.000  0.000  0.003
   24  0.000  0.002  0.001  0.002  0.000  0.000  0.000  0.000  0.000  0.000  0.000  0.000  0.000  0.000  0.000  0.000  0.005
   25  0.004  0.009  0.033  0.007  0.000  0.000  0.000  0.000  0.000  0.000  0.000  0.000  0.000  0.000  0.000  0.000  0.053
   26  0.000  0.000  0.001  0.001  0.000  0.000  0.000  0.000  0.000  0.000  0.000  0.000  0.000  0.000  0.000  0.000  0.002
   27  0.000  0.000  0.005  0.000  0.000  0.000  0.000  0.000  0.000  0.000  0.000  0.000  0.000  0.000  0.000  0.000  0.006
   28  0.000  0.001  0.000  0.000  0.000  0.000  0.000  0.000  0.000  0.000  0.000  0.000  0.000  0.000  0.000  0.000  0.002
   29  0.001  0.002  0.000  0.000  0.000  0.001  0.000  0.000  0.000  0.000  0.000  0.000  0.000  0.000  0.000  0.000  0.006
   30  0.000  0.000  0.000  0.000  0.000  0.000  0.000  0.000  0.000  0.000  0.000  0.000  0.000  0.000  0.000  0.000  0.001
   31  0.000  0.000  0.000  0.000  0.000  0.000  0.000  0.000  0.000  0.000  0.000  0.000  0.000  0.000  0.000  0.000  0.000
   32  0.001  0.000  0.001  0.000  0.001  0.000  0.000  0.005  0.000  0.001  0.000  0.000  0.001  0.001  0.002  0.000  0.014
   33  0.000  0.000  0.000  0.000  0.000  0.000  0.000  0.000  0.000  0.000  0.000  0.000  0.000  0.000  0.000  0.000  0.001
   34  0.001  0.001  0.000  0.000  0.000  0.002  0.000  0.000  0.001  0.000  0.000  0.000  0.000  0.000  0.000  0.001  0.007
   35  0.000  0.000  0.001  0.000  0.000  0.000  0.000  0.000  0.000  0.000  0.000  0.000  0.000  0.000  0.000  0.000  0.002
   36  0.003  0.000  0.003  0.000  0.000  0.002  0.005  0.018  0.001  0.000  0.000  0.000  0.000  0.001  0.000  0.000  0.033
   37  0.001  0.000  0.000  0.000  0.003  0.000  0.001  0.000  0.000  0.000  0.000  0.000  0.000  0.000  0.000  0.000  0.006
   38  0.002  0.000  0.000  0.000  0.000  0.000  0.000  0.000  0.000  0.000  0.000  0.000  0.000  0.000  0.000  0.000  0.003
   39  0.265  0.000  0.048  0.009  0.001  0.000  0.000  0.000  0.000  0.000  0.000  0.000  0.000  0.000  0.000  0.000  0.325
   40  0.003  0.001  0.000  0.000  0.000  0.000  0.000  0.000  0.000  0.000  0.000  0.000  0.000  0.000  0.000  0.000  0.004
tot    0.305  0.076  0.220  0.095  0.006  0.005  0.007  0.024  0.003  0.002  0.001  0.000  0.002  0.002  0.003  0.001  0.753
```

The filled states of r²SCAN, per eV and atom, summed from VASP's projections with a Gaussian of standard deviation 0.15 eV, and the two spectra in barns per eV and atom, are below. Rows with next to no filled states are left out.

| Binding energy (eV) | O s | O p | S s | S p | S d | S f | Ti s | Ti p | Ti d | Ti f | Sn s | Sn p | Sn d | At 1.5 keV | At 6 keV |
| --- | --- | --- | --- | --- | --- | --- | --- | --- | --- | --- | --- | --- | --- | --- | --- |
| -0.4 | 0.000 | 0.000 | 0.000 | 0.000 | 0.000 | 0.000 | 0.000 | 0.000 | 0.000 | 0.000 | 0.000 | 0.000 | 0.000 | 5.46 | 0.299 |
| -0.2 | 0.001 | 0.009 | 0.000 | 0.000 | 0.000 | 0.000 | 0.000 | 0.000 | 0.001 | 0.000 | 0.007 | 0.002 | 0.000 | 17.5 | 0.959 |
| 0.0 | 0.002 | 0.036 | 0.000 | 0.001 | 0.002 | 0.001 | 0.000 | 0.000 | 0.003 | 0.000 | 0.031 | 0.006 | 0.000 | 33.5 | 1.83 |
| 0.2 | 0.002 | 0.047 | 0.000 | 0.002 | 0.002 | 0.001 | 0.000 | 0.000 | 0.003 | 0.000 | 0.035 | 0.006 | 0.000 | 41.8 | 2.27 |
| 0.4 | 0.002 | 0.063 | 0.001 | 0.002 | 0.003 | 0.002 | 0.000 | 0.000 | 0.001 | 0.000 | 0.032 | 0.005 | 0.000 | 37.7 | 2.01 |
| 0.6 | 0.001 | 0.038 | 0.000 | 0.001 | 0.002 | 0.001 | 0.000 | 0.000 | 0.000 | 0.000 | 0.016 | 0.002 | 0.000 | 27.3 | 1.29 |
| 0.8 | 0.000 | 0.068 | 0.000 | 0.000 | 0.001 | 0.002 | 0.000 | 0.000 | 0.000 | 0.000 | 0.002 | 0.000 | 0.000 | 24.1 | 0.661 |
| 1.0 | 0.001 | 0.314 | 0.001 | 0.002 | 0.003 | 0.008 | 0.000 | 0.001 | 0.002 | 0.002 | 0.001 | 0.001 | 0.000 | 36.5 | 0.528 |
| 1.2 | 0.002 | 0.523 | 0.002 | 0.005 | 0.007 | 0.014 | 0.001 | 0.002 | 0.005 | 0.003 | 0.003 | 0.003 | 0.001 | 55.9 | 0.737 |
| 1.4 | 0.003 | 0.560 | 0.003 | 0.009 | 0.012 | 0.014 | 0.001 | 0.002 | 0.008 | 0.003 | 0.004 | 0.004 | 0.002 | 70.7 | 0.982 |
| 1.6 | 0.003 | 0.590 | 0.003 | 0.009 | 0.014 | 0.014 | 0.001 | 0.002 | 0.015 | 0.004 | 0.005 | 0.004 | 0.003 | 77.9 | 1.15 |
| 1.8 | 0.004 | 0.589 | 0.001 | 0.006 | 0.014 | 0.013 | 0.001 | 0.003 | 0.026 | 0.005 | 0.008 | 0.005 | 0.003 | 77.6 | 1.23 |
| 2.0 | 0.004 | 0.498 | 0.001 | 0.004 | 0.015 | 0.010 | 0.001 | 0.002 | 0.026 | 0.005 | 0.009 | 0.004 | 0.002 | 70.9 | 1.21 |
| 2.2 | 0.004 | 0.399 | 0.001 | 0.003 | 0.014 | 0.007 | 0.001 | 0.002 | 0.026 | 0.004 | 0.010 | 0.003 | 0.002 | 60.9 | 1.1 |
| 2.4 | 0.003 | 0.311 | 0.000 | 0.002 | 0.013 | 0.005 | 0.001 | 0.002 | 0.026 | 0.003 | 0.008 | 0.002 | 0.002 | 50.8 | 0.901 |
| 2.6 | 0.002 | 0.281 | 0.000 | 0.002 | 0.020 | 0.004 | 0.000 | 0.002 | 0.018 | 0.002 | 0.004 | 0.001 | 0.001 | 44.2 | 0.685 |
| 2.8 | 0.002 | 0.334 | 0.000 | 0.002 | 0.038 | 0.004 | 0.000 | 0.002 | 0.009 | 0.002 | 0.002 | 0.002 | 0.001 | 44.7 | 0.593 |
| 3.0 | 0.003 | 0.403 | 0.000 | 0.003 | 0.051 | 0.004 | 0.001 | 0.003 | 0.009 | 0.002 | 0.002 | 0.002 | 0.002 | 50.8 | 0.639 |
| 3.2 | 0.004 | 0.447 | 0.000 | 0.003 | 0.058 | 0.004 | 0.001 | 0.004 | 0.011 | 0.003 | 0.003 | 0.003 | 0.002 | 58.2 | 0.745 |
| 3.4 | 0.004 | 0.451 | 0.001 | 0.004 | 0.057 | 0.004 | 0.002 | 0.004 | 0.014 | 0.003 | 0.002 | 0.003 | 0.003 | 65 | 0.863 |
| 3.6 | 0.005 | 0.463 | 0.001 | 0.004 | 0.058 | 0.004 | 0.003 | 0.005 | 0.018 | 0.003 | 0.003 | 0.004 | 0.004 | 70.1 | 0.976 |
| 3.8 | 0.006 | 0.457 | 0.001 | 0.005 | 0.057 | 0.003 | 0.003 | 0.005 | 0.019 | 0.002 | 0.003 | 0.005 | 0.003 | 72.9 | 1.07 |
| 4.0 | 0.007 | 0.462 | 0.001 | 0.006 | 0.059 | 0.003 | 0.003 | 0.005 | 0.019 | 0.002 | 0.004 | 0.006 | 0.003 | 72.7 | 1.13 |
| 4.2 | 0.006 | 0.406 | 0.001 | 0.006 | 0.051 | 0.003 | 0.002 | 0.004 | 0.017 | 0.001 | 0.005 | 0.006 | 0.003 | 68.4 | 1.15 |
| 4.4 | 0.006 | 0.305 | 0.001 | 0.006 | 0.037 | 0.002 | 0.002 | 0.004 | 0.015 | 0.001 | 0.006 | 0.006 | 0.002 | 61.8 | 1.16 |
| 4.6 | 0.007 | 0.252 | 0.001 | 0.006 | 0.029 | 0.002 | 0.003 | 0.004 | 0.015 | 0.001 | 0.006 | 0.005 | 0.002 | 56.4 | 1.15 |
| 4.8 | 0.008 | 0.242 | 0.001 | 0.007 | 0.027 | 0.002 | 0.002 | 0.004 | 0.016 | 0.001 | 0.007 | 0.006 | 0.002 | 51.3 | 1.12 |
| 5.0 | 0.006 | 0.175 | 0.001 | 0.006 | 0.019 | 0.001 | 0.001 | 0.003 | 0.013 | 0.001 | 0.006 | 0.006 | 0.001 | 45 | 1.08 |
| 5.2 | 0.006 | 0.105 | 0.000 | 0.006 | 0.010 | 0.001 | 0.001 | 0.003 | 0.009 | 0.001 | 0.009 | 0.004 | 0.001 | 42.6 | 1.14 |
| 5.4 | 0.007 | 0.092 | 0.001 | 0.016 | 0.007 | 0.000 | 0.001 | 0.002 | 0.009 | 0.001 | 0.014 | 0.003 | 0.000 | 50.2 | 1.31 |
| 5.6 | 0.014 | 0.150 | 0.001 | 0.055 | 0.008 | 0.001 | 0.000 | 0.003 | 0.007 | 0.001 | 0.011 | 0.003 | 0.001 | 63.1 | 1.42 |
| 5.8 | 0.021 | 0.189 | 0.002 | 0.077 | 0.008 | 0.001 | 0.000 | 0.002 | 0.006 | 0.001 | 0.008 | 0.003 | 0.001 | 62.9 | 1.24 |
| 6.0 | 0.011 | 0.084 | 0.000 | 0.035 | 0.003 | 0.000 | 0.000 | 0.001 | 0.002 | 0.000 | 0.002 | 0.001 | 0.000 | 42.5 | 0.769 |
| 6.2 | 0.002 | 0.011 | 0.000 | 0.005 | 0.000 | 0.000 | 0.000 | 0.000 | 0.000 | 0.000 | 0.000 | 0.000 | 0.000 | 24.8 | 0.409 |
| 6.4 | 0.005 | 0.025 | 0.000 | 0.011 | 0.000 | 0.000 | 0.000 | 0.000 | 0.000 | 0.000 | 0.000 | 0.000 | 0.000 | 33.2 | 0.509 |
| 6.6 | 0.027 | 0.124 | 0.002 | 0.056 | 0.001 | 0.000 | 0.000 | 0.000 | 0.002 | 0.000 | 0.001 | 0.001 | 0.001 | 63.2 | 0.967 |
| 6.8 | 0.039 | 0.181 | 0.002 | 0.082 | 0.001 | 0.000 | 0.000 | 0.001 | 0.003 | 0.000 | 0.001 | 0.002 | 0.001 | 91.2 | 1.4 |
| 7.0 | 0.036 | 0.176 | 0.002 | 0.080 | 0.001 | 0.000 | 0.000 | 0.002 | 0.004 | 0.001 | 0.001 | 0.003 | 0.002 | 108 | 1.64 |
| 7.2 | 0.044 | 0.230 | 0.002 | 0.104 | 0.001 | 0.000 | 0.001 | 0.005 | 0.009 | 0.002 | 0.001 | 0.003 | 0.002 | 121 | 1.8 |
| 7.4 | 0.042 | 0.232 | 0.001 | 0.106 | 0.001 | 0.000 | 0.001 | 0.006 | 0.013 | 0.002 | 0.001 | 0.003 | 0.003 | 124 | 1.86 |
| 7.6 | 0.035 | 0.207 | 0.001 | 0.096 | 0.001 | 0.000 | 0.002 | 0.006 | 0.012 | 0.002 | 0.002 | 0.003 | 0.003 | 117 | 1.84 |
| 7.8 | 0.028 | 0.174 | 0.002 | 0.080 | 0.001 | 0.000 | 0.003 | 0.006 | 0.009 | 0.002 | 0.004 | 0.003 | 0.002 | 107 | 1.85 |
| 8.0 | 0.025 | 0.162 | 0.002 | 0.073 | 0.001 | 0.000 | 0.003 | 0.005 | 0.010 | 0.002 | 0.009 | 0.004 | 0.001 | 100 | 1.98 |
| 8.2 | 0.025 | 0.170 | 0.002 | 0.075 | 0.002 | 0.000 | 0.004 | 0.003 | 0.011 | 0.001 | 0.013 | 0.006 | 0.001 | 94.1 | 2.04 |
| 8.4 | 0.020 | 0.138 | 0.002 | 0.060 | 0.001 | 0.000 | 0.004 | 0.002 | 0.007 | 0.001 | 0.011 | 0.007 | 0.001 | 76.9 | 1.76 |
| 8.6 | 0.010 | 0.071 | 0.001 | 0.031 | 0.001 | 0.000 | 0.002 | 0.001 | 0.004 | 0.000 | 0.006 | 0.004 | 0.001 | 50.1 | 1.18 |
| 8.8 | 0.003 | 0.021 | 0.001 | 0.009 | 0.000 | 0.000 | 0.001 | 0.000 | 0.001 | 0.000 | 0.002 | 0.001 | 0.000 | 31.1 | 0.776 |
| 9.0 | 0.007 | 0.033 | 0.003 | 0.012 | 0.000 | 0.000 | 0.002 | 0.000 | 0.001 | 0.000 | 0.004 | 0.002 | 0.000 | 29.4 | 0.79 |
| 9.2 | 0.011 | 0.046 | 0.006 | 0.016 | 0.001 | 0.000 | 0.002 | 0.001 | 0.002 | 0.000 | 0.007 | 0.002 | 0.000 | 36 | 1 |
| 9.4 | 0.009 | 0.020 | 0.008 | 0.006 | 0.000 | 0.000 | 0.001 | 0.000 | 0.001 | 0.000 | 0.003 | 0.001 | 0.000 | 50.4 | 1.4 |
| 9.6 | 0.028 | 0.021 | 0.037 | 0.003 | 0.000 | 0.000 | 0.000 | 0.000 | 0.000 | 0.000 | 0.000 | 0.000 | 0.000 | 82.3 | 2.24 |
| 9.8 | 0.048 | 0.044 | 0.053 | 0.003 | 0.000 | 0.000 | 0.001 | 0.001 | 0.002 | 0.000 | 0.001 | 0.001 | 0.001 | 122 | 3.25 |
| 10.0 | 0.070 | 0.079 | 0.056 | 0.003 | 0.000 | 0.000 | 0.002 | 0.003 | 0.005 | 0.001 | 0.002 | 0.002 | 0.002 | 151 | 3.93 |
| 10.2 | 0.070 | 0.083 | 0.054 | 0.004 | 0.000 | 0.000 | 0.002 | 0.003 | 0.005 | 0.001 | 0.004 | 0.003 | 0.002 | 153 | 3.99 |
| 10.4 | 0.050 | 0.063 | 0.040 | 0.003 | 0.000 | 0.000 | 0.001 | 0.002 | 0.004 | 0.001 | 0.004 | 0.003 | 0.001 | 137 | 3.6 |
| 10.6 | 0.052 | 0.067 | 0.042 | 0.004 | 0.000 | 0.000 | 0.002 | 0.002 | 0.005 | 0.001 | 0.003 | 0.004 | 0.001 | 115 | 3.08 |
| 10.8 | 0.036 | 0.048 | 0.030 | 0.003 | 0.000 | 0.000 | 0.002 | 0.001 | 0.004 | 0.000 | 0.003 | 0.003 | 0.000 | 85.5 | 2.34 |
| 11.0 | 0.012 | 0.020 | 0.011 | 0.002 | 0.000 | 0.000 | 0.001 | 0.000 | 0.001 | 0.000 | 0.004 | 0.001 | 0.000 | 54.8 | 1.59 |
| 11.2 | 0.011 | 0.021 | 0.009 | 0.003 | 0.000 | 0.000 | 0.000 | 0.000 | 0.000 | 0.000 | 0.007 | 0.001 | 0.000 | 39.1 | 1.25 |
| 11.4 | 0.011 | 0.022 | 0.010 | 0.003 | 0.000 | 0.000 | 0.000 | 0.000 | 0.001 | 0.000 | 0.008 | 0.001 | 0.000 | 34.3 | 1.15 |
| 11.6 | 0.010 | 0.020 | 0.009 | 0.003 | 0.000 | 0.000 | 0.000 | 0.000 | 0.001 | 0.000 | 0.008 | 0.001 | 0.000 | 27.3 | 0.932 |
| 11.8 | 0.003 | 0.007 | 0.003 | 0.001 | 0.000 | 0.000 | 0.000 | 0.000 | 0.000 | 0.000 | 0.003 | 0.000 | 0.000 | 15.3 | 0.527 |
| 12.0 | 0.000 | 0.001 | 0.000 | 0.000 | 0.000 | 0.000 | 0.000 | 0.000 | 0.000 | 0.000 | 0.000 | 0.000 | 0.000 | 5.37 | 0.185 |
| 17.0 | 0.001 | 0.000 | 0.000 | 0.000 | 0.000 | 0.000 | 0.000 | 0.000 | 0.000 | 0.000 | 0.000 | 0.000 | 0.000 | 18.9 | 0.354 |
| 17.2 | 0.025 | 0.000 | 0.000 | 0.000 | 0.000 | 0.000 | 0.001 | 0.002 | 0.002 | 0.001 | 0.000 | 0.000 | 0.003 | 53.7 | 1 |
| 17.4 | 0.086 | 0.000 | 0.000 | 0.000 | 0.000 | 0.000 | 0.003 | 0.006 | 0.007 | 0.003 | 0.001 | 0.001 | 0.009 | 83.4 | 1.56 |
| 17.6 | 0.050 | 0.000 | 0.000 | 0.000 | 0.000 | 0.000 | 0.002 | 0.004 | 0.004 | 0.002 | 0.001 | 0.001 | 0.005 | 77 | 1.44 |
| 17.8 | 0.012 | 0.000 | 0.000 | 0.000 | 0.000 | 0.000 | 0.000 | 0.001 | 0.001 | 0.000 | 0.000 | 0.000 | 0.001 | 65.5 | 1.23 |
| 18.0 | 0.057 | 0.001 | 0.000 | 0.001 | 0.000 | 0.000 | 0.001 | 0.003 | 0.003 | 0.001 | 0.001 | 0.001 | 0.007 | 80.6 | 1.52 |
| 18.2 | 0.080 | 0.001 | 0.000 | 0.001 | 0.000 | 0.000 | 0.002 | 0.004 | 0.005 | 0.002 | 0.002 | 0.002 | 0.010 | 83.4 | 1.57 |
| 18.4 | 0.019 | 0.000 | 0.000 | 0.000 | 0.000 | 0.000 | 0.000 | 0.001 | 0.001 | 0.000 | 0.000 | 0.000 | 0.002 | 50.2 | 0.945 |
| 18.6 | 0.001 | 0.000 | 0.000 | 0.000 | 0.000 | 0.000 | 0.000 | 0.000 | 0.000 | 0.000 | 0.000 | 0.000 | 0.000 | 16.5 | 0.31 |
| 19.4 | 0.000 | 0.000 | 0.000 | 0.000 | 0.000 | 0.000 | 0.000 | 0.000 | 0.000 | 0.000 | 0.000 | 0.000 | 0.001 | 54.7 | 0.746 |
| 19.6 | 0.006 | 0.001 | 0.000 | 0.002 | 0.000 | 0.000 | 0.000 | 0.000 | 0.000 | 0.000 | 0.000 | 0.000 | 0.018 | 242 | 3.3 |
| 19.8 | 0.030 | 0.003 | 0.000 | 0.009 | 0.002 | 0.000 | 0.000 | 0.000 | 0.000 | 0.000 | 0.000 | 0.000 | 0.114 | 720 | 9.86 |
| 20.0 | 0.101 | 0.009 | 0.000 | 0.026 | 0.007 | 0.001 | 0.000 | 0.000 | 0.000 | 0.000 | 0.000 | 0.000 | 0.371 | 1470 | 20.3 |
| 20.2 | 0.285 | 0.023 | 0.001 | 0.069 | 0.019 | 0.002 | 0.000 | 0.002 | 0.001 | 0.001 | 0.000 | 0.001 | 0.620 | 2080 | 29.2 |
| 20.4 | 0.415 | 0.029 | 0.001 | 0.098 | 0.027 | 0.003 | 0.001 | 0.002 | 0.003 | 0.001 | 0.000 | 0.001 | 0.483 | 2210 | 31.6 |
| 20.6 | 0.413 | 0.028 | 0.000 | 0.101 | 0.027 | 0.003 | 0.001 | 0.002 | 0.002 | 0.001 | 0.000 | 0.001 | 0.442 | 1970 | 29 |
| 20.8 | 0.528 | 0.035 | 0.001 | 0.129 | 0.035 | 0.004 | 0.001 | 0.002 | 0.002 | 0.001 | 0.001 | 0.001 | 0.232 | 1590 | 24.5 |
| 21.0 | 0.627 | 0.040 | 0.001 | 0.148 | 0.041 | 0.005 | 0.001 | 0.003 | 0.002 | 0.001 | 0.002 | 0.002 | 0.131 | 1220 | 19.7 |
| 21.2 | 0.452 | 0.027 | 0.001 | 0.104 | 0.029 | 0.003 | 0.002 | 0.002 | 0.002 | 0.001 | 0.002 | 0.002 | 0.099 | 841 | 13.9 |
| 21.4 | 0.184 | 0.010 | 0.000 | 0.040 | 0.011 | 0.001 | 0.001 | 0.000 | 0.001 | 0.000 | 0.002 | 0.001 | 0.025 | 503 | 8.29 |
| 21.6 | 0.038 | 0.002 | 0.000 | 0.008 | 0.002 | 0.000 | 0.000 | 0.000 | 0.000 | 0.000 | 0.001 | 0.000 | 0.020 | 439 | 6.47 |
| 21.8 | 0.004 | 0.000 | 0.000 | 0.001 | 0.000 | 0.000 | 0.000 | 0.000 | 0.000 | 0.000 | 0.000 | 0.000 | 0.194 | 690 | 9.29 |
| 22.0 | 0.005 | 0.001 | 0.000 | 0.001 | 0.000 | 0.000 | 0.000 | 0.000 | 0.000 | 0.000 | 0.000 | 0.000 | 0.372 | 840 | 11.1 |
| 22.2 | 0.002 | 0.000 | 0.000 | 0.000 | 0.000 | 0.000 | 0.000 | 0.000 | 0.000 | 0.000 | 0.000 | 0.000 | 0.130 | 636 | 8.43 |
| 22.4 | 0.007 | 0.001 | 0.001 | 0.001 | 0.000 | 0.000 | 0.000 | 0.000 | 0.000 | 0.000 | 0.000 | 0.000 | 0.041 | 441 | 5.92 |
| 22.6 | 0.033 | 0.003 | 0.003 | 0.004 | 0.001 | 0.000 | 0.000 | 0.000 | 0.000 | 0.000 | 0.000 | 0.000 | 0.150 | 455 | 6.21 |
| 22.8 | 0.035 | 0.002 | 0.002 | 0.004 | 0.001 | 0.000 | 0.000 | 0.000 | 0.000 | 0.000 | 0.000 | 0.000 | 0.150 | 422 | 5.84 |
| 23.0 | 0.011 | 0.001 | 0.002 | 0.001 | 0.000 | 0.000 | 0.000 | 0.000 | 0.000 | 0.000 | 0.000 | 0.000 | 0.033 | 257 | 3.8 |
| 23.2 | 0.037 | 0.006 | 0.021 | 0.004 | 0.002 | 0.001 | 0.000 | 0.000 | 0.000 | 0.000 | 0.000 | 0.000 | 0.001 | 131 | 2.46 |
| 23.4 | 0.064 | 0.010 | 0.037 | 0.006 | 0.003 | 0.002 | 0.000 | 0.000 | 0.000 | 0.000 | 0.000 | 0.000 | 0.000 | 84.7 | 1.97 |
| 23.6 | 0.019 | 0.003 | 0.011 | 0.002 | 0.001 | 0.001 | 0.000 | 0.000 | 0.000 | 0.000 | 0.000 | 0.000 | 0.000 | 48.5 | 1.19 |
| 23.8 | 0.001 | 0.000 | 0.001 | 0.000 | 0.000 | 0.000 | 0.000 | 0.000 | 0.000 | 0.000 | 0.000 | 0.000 | 0.000 | 17.2 | 0.428 |
| 24.2 | 0.001 | 0.000 | 0.001 | 0.000 | 0.000 | 0.000 | 0.000 | 0.000 | 0.000 | 0.000 | 0.000 | 0.000 | 0.000 | 22.1 | 0.589 |
| 24.4 | 0.020 | 0.004 | 0.017 | 0.000 | 0.000 | 0.001 | 0.000 | 0.000 | 0.000 | 0.000 | 0.000 | 0.000 | 0.000 | 70.4 | 1.87 |
| 24.6 | 0.068 | 0.012 | 0.059 | 0.000 | 0.000 | 0.002 | 0.000 | 0.000 | 0.000 | 0.000 | 0.000 | 0.000 | 0.000 | 152 | 4.01 |
| 24.8 | 0.110 | 0.019 | 0.095 | 0.000 | 0.000 | 0.004 | 0.000 | 0.000 | 0.000 | 0.000 | 0.000 | 0.000 | 0.002 | 243 | 6.4 |
| 25.0 | 0.165 | 0.028 | 0.140 | 0.000 | 0.000 | 0.006 | 0.000 | 0.000 | 0.000 | 0.000 | 0.000 | 0.000 | 0.004 | 299 | 7.84 |
| 25.2 | 0.129 | 0.022 | 0.110 | 0.000 | 0.000 | 0.005 | 0.000 | 0.000 | 0.000 | 0.000 | 0.000 | 0.000 | 0.002 | 286 | 7.51 |
| 25.4 | 0.113 | 0.020 | 0.097 | 0.000 | 0.000 | 0.004 | 0.000 | 0.001 | 0.000 | 0.000 | 0.000 | 0.000 | 0.001 | 220 | 5.79 |
| 25.6 | 0.051 | 0.009 | 0.044 | 0.000 | 0.000 | 0.002 | 0.000 | 0.000 | 0.000 | 0.000 | 0.000 | 0.000 | 0.000 | 127 | 3.36 |
| 25.8 | 0.006 | 0.001 | 0.005 | 0.000 | 0.000 | 0.000 | 0.000 | 0.000 | 0.000 | 0.000 | 0.000 | 0.000 | 0.000 | 48.7 | 1.29 |
| 34.0 | 0.000 | 0.000 | 0.000 | 0.000 | 0.000 | 0.000 | 0.000 | 0.001 | 0.000 | 0.000 | 0.000 | 0.000 | 0.000 | 0.225 | 0.00321 |

The peaks at 1.5 keV are below. A peak's place in LAK is the energy that has the same share of the electrons above it.

| Phase | Binding energy (eV) | In LAK (eV) | Height (b/eV per atom) | Made of |
| --- | --- | --- | --- | --- |
| F1-1 | 0.2 ± <0.1 | 0.2 | 41.8 | Sn s 67%, Sn p 13% |
| F1-1 | 1.7 ± 0.1 | 1.8 | 78.7 | O p 59%, Sn d 11% |
| F1-1 | 3.9 ± 0.1 | 4.0 | 73.3 | O p 50%, Sn d 16% |
| F1-1 | 5.7 ± 0.2 | 5.9 | 65.8 | S p 33%, O s 25%, O p 18%, Sn s 13% |
| F1-1 | 7.4 ± 0.2 | 7.6 | 124 | O s 35%, S p 33%, O p 14% |
| F1-1 | 10.1 ± 0.3 | 10.4 | 155 | O s 45%, S s 42% |
| F1-1 | 17.5 ± 0.6 | 18.1 | 84.3 | O s 69%, Sn d 24% |
| F1-1 | 18.1 ± 0.6 | 18.7 | 86.8 | O s 66%, Sn d 27% |
| F1-1 | 20.4 ± 0.4 | 20.8 | 2210 | Sn d 80%, O s 18% |
| F1-1 | 22.0 ± 0.3 | 22.3 | 840 | Sn d 99% |
| F1-1 | 22.7 ± 0.4 | 23.1 | 460 | Sn d 93% |
| F1-1 | 25.1 ± 0.5 | 25.6 | 301 | O s 49%, S s 47% |

### Ti2Sn3S7O28, polymorph F1, ordering F1-2

In r²SCAN, on a 6×3×3 mesh, the highest filled level is at 2.0943 eV. The settings and the last cycles are below, and then, as a sample of VASP's projections, those of the highest filled band at the first k-point. The atoms are 28 O, 7 S, 2 Ti, 3 Sn, in that order.

```
ENCUT = 500
ISMEAR = 0
SIGMA = 0.03
METAGGA = R2SCAN
LORBIT = 1
RWIGS = 0.85 1.1 1.45 1.39

       N       E                     dE             d eps       ncg     rms          rms(c)
DAV:   8    -0.396179142154E+03   -0.62843E-04   -0.78359E-04 14872   0.301E-01    0.402E-02
DAV:   9    -0.396179140747E+03    0.14074E-05   -0.30062E-04 11512   0.175E-01
   1 F= -.39617914E+03 E0= -.39617914E+03  d E =-.262597E-11

band   138 # energy    2.07692873 # occ.  2.00000000
ion      s     py     pz     px    dxy    dyz    dz2    dxz  x2-y2  fy3x2   fxyz   fyz2    fz3   fxz2   fzx2    fx3    tot
    1  0.000  0.000  0.000  0.000  0.000  0.000  0.000  0.000  0.000  0.000  0.000  0.000  0.000  0.000  0.000  0.000  0.000
    2  0.000  0.000  0.001  0.000  0.000  0.000  0.000  0.000  0.000  0.000  0.000  0.000  0.000  0.000  0.000  0.000  0.001
    3  0.004  0.003  0.015  0.009  0.000  0.000  0.000  0.000  0.000  0.000  0.000  0.000  0.000  0.000  0.000  0.000  0.032
    4  0.000  0.004  0.000  0.000  0.000  0.000  0.000  0.000  0.000  0.000  0.000  0.000  0.000  0.000  0.000  0.000  0.005
    5  0.000  0.000  0.000  0.000  0.000  0.000  0.000  0.000  0.000  0.000  0.000  0.000  0.000  0.000  0.000  0.000  0.000
    6  0.000  0.000  0.005  0.000  0.000  0.000  0.000  0.000  0.000  0.000  0.000  0.000  0.000  0.000  0.000  0.000  0.005
    7  0.000  0.000  0.002  0.000  0.000  0.000  0.000  0.000  0.000  0.000  0.000  0.000  0.000  0.000  0.000  0.000  0.002
    8  0.005  0.002  0.015  0.019  0.000  0.000  0.000  0.000  0.000  0.000  0.000  0.000  0.000  0.000  0.000  0.000  0.043
    9  0.004  0.006  0.001  0.031  0.000  0.000  0.000  0.000  0.000  0.000  0.000  0.000  0.000  0.000  0.000  0.000  0.042
   10  0.000  0.000  0.002  0.012  0.000  0.000  0.000  0.000  0.000  0.000  0.000  0.000  0.000  0.000  0.000  0.000  0.014
   11  0.002  0.013  0.000  0.001  0.000  0.000  0.000  0.000  0.000  0.000  0.000  0.000  0.000  0.000  0.000  0.000  0.017
   12  0.000  0.000  0.002  0.000  0.000  0.000  0.000  0.000  0.000  0.000  0.000  0.000  0.000  0.000  0.000  0.000  0.002
   13  0.000  0.000  0.001  0.000  0.000  0.000  0.000  0.000  0.000  0.000  0.000  0.000  0.000  0.000  0.000  0.000  0.001
   14  0.000  0.002  0.000  0.000  0.000  0.000  0.000  0.000  0.000  0.000  0.000  0.000  0.000  0.000  0.000  0.000  0.002
   15  0.000  0.000  0.000  0.000  0.000  0.000  0.000  0.000  0.000  0.000  0.000  0.000  0.000  0.000  0.000  0.000  0.000
   16  0.000  0.000  0.000  0.000  0.000  0.000  0.000  0.000  0.000  0.000  0.000  0.000  0.000  0.000  0.000  0.000  0.000
   17  0.000  0.000  0.000  0.000  0.000  0.000  0.000  0.000  0.000  0.000  0.000  0.000  0.000  0.000  0.000  0.000  0.000
   18  0.000  0.004  0.000  0.000  0.000  0.000  0.000  0.000  0.000  0.000  0.000  0.000  0.000  0.000  0.000  0.000  0.005
   19  0.000  0.003  0.001  0.001  0.000  0.000  0.000  0.000  0.000  0.000  0.000  0.000  0.000  0.000  0.000  0.000  0.004
   20  0.002  0.012  0.108  0.002  0.000  0.000  0.000  0.000  0.000  0.000  0.000  0.000  0.000  0.000  0.000  0.000  0.124
   21  0.000  0.000  0.000  0.000  0.000  0.000  0.000  0.000  0.000  0.000  0.000  0.000  0.000  0.000  0.000  0.000  0.001
   22  0.000  0.002  0.000  0.000  0.000  0.000  0.000  0.000  0.000  0.000  0.000  0.000  0.000  0.000  0.000  0.000  0.002
   23  0.000  0.003  0.000  0.001  0.000  0.000  0.000  0.000  0.000  0.000  0.000  0.000  0.000  0.000  0.000  0.000  0.005
   24  0.000  0.002  0.001  0.003  0.000  0.000  0.000  0.000  0.000  0.000  0.000  0.000  0.000  0.000  0.000  0.000  0.005
   25  0.003  0.010  0.033  0.006  0.000  0.000  0.000  0.000  0.000  0.000  0.000  0.000  0.000  0.000  0.000  0.000  0.052
   26  0.000  0.000  0.002  0.000  0.000  0.000  0.000  0.000  0.000  0.000  0.000  0.000  0.000  0.000  0.000  0.000  0.002
   27  0.000  0.002  0.000  0.001  0.000  0.000  0.000  0.000  0.000  0.000  0.000  0.000  0.000  0.000  0.000  0.000  0.002
   28  0.000  0.001  0.002  0.000  0.000  0.000  0.000  0.000  0.000  0.000  0.000  0.000  0.000  0.000  0.000  0.000  0.003
   29  0.001  0.001  0.000  0.000  0.000  0.002  0.000  0.000  0.000  0.000  0.000  0.000  0.001  0.000  0.000  0.000  0.006
   30  0.000  0.000  0.000  0.000  0.000  0.000  0.000  0.000  0.000  0.000  0.000  0.000  0.000  0.000  0.000  0.000  0.001
   31  0.000  0.000  0.000  0.000  0.000  0.000  0.000  0.000  0.000  0.000  0.000  0.000  0.000  0.000  0.000  0.000  0.000
   32  0.001  0.000  0.000  0.000  0.001  0.000  0.000  0.005  0.000  0.000  0.000  0.000  0.001  0.000  0.003  0.000  0.013
   33  0.000  0.000  0.000  0.000  0.000  0.000  0.000  0.000  0.000  0.000  0.000  0.000  0.000  0.000  0.000  0.000  0.001
   34  0.001  0.001  0.000  0.000  0.000  0.002  0.000  0.000  0.001  0.000  0.000  0.000  0.000  0.000  0.000  0.001  0.008
   35  0.002  0.001  0.002  0.000  0.000  0.000  0.000  0.000  0.000  0.000  0.000  0.000  0.000  0.000  0.000  0.000  0.005
   36  0.003  0.001  0.003  0.000  0.000  0.002  0.006  0.014  0.001  0.000  0.000  0.000  0.000  0.001  0.000  0.000  0.031
   37  0.001  0.000  0.000  0.000  0.000  0.000  0.000  0.001  0.000  0.000  0.000  0.000  0.000  0.000  0.000  0.000  0.003
   38  0.248  0.000  0.049  0.011  0.001  0.000  0.000  0.000  0.000  0.000  0.000  0.000  0.000  0.000  0.000  0.000  0.310
   39  0.000  0.000  0.000  0.000  0.000  0.000  0.000  0.000  0.000  0.000  0.000  0.000  0.000  0.000  0.000  0.000  0.001
   40  0.001  0.000  0.000  0.000  0.001  0.000  0.001  0.000  0.000  0.000  0.000  0.000  0.000  0.000  0.000  0.000  0.003
tot    0.283  0.074  0.247  0.098  0.003  0.007  0.008  0.021  0.003  0.001  0.001  0.000  0.003  0.002  0.003  0.001  0.755
```

In LAK, on a 6×3×3 mesh, the highest filled level is at 2.2301 eV. The settings and the last cycles are below, and then, as a sample of VASP's projections, those of the highest filled band at the first k-point. The atoms are 28 O, 7 S, 2 Ti, 3 Sn, in that order.

```
ENCUT = 500
ISMEAR = 0
SIGMA = 0.03
METAGGA = LAK
LORBIT = 1
RWIGS = 0.85 1.1 1.45 1.39

       N       E                     dE             d eps       ncg     rms          rms(c)
DAV:   9    -0.140052703068E+03   -0.63775E-04   -0.52668E-04 14120   0.260E-01    0.216E-02
DAV:  10    -0.140052712217E+03   -0.91492E-05   -0.12254E-04  9616   0.164E-01
   1 F= -.14005271E+03 E0= -.14005271E+03  d E =-.414862E-31

band   138 # energy    2.21537127 # occ.  2.00000000
ion      s     py     pz     px    dxy    dyz    dz2    dxz  x2-y2  fy3x2   fxyz   fyz2    fz3   fxz2   fzx2    fx3    tot
    1  0.000  0.000  0.000  0.000  0.000  0.000  0.000  0.000  0.000  0.000  0.000  0.000  0.000  0.000  0.000  0.000  0.000
    2  0.000  0.000  0.001  0.000  0.000  0.000  0.000  0.000  0.000  0.000  0.000  0.000  0.000  0.000  0.000  0.000  0.001
    3  0.004  0.003  0.014  0.009  0.000  0.000  0.000  0.000  0.000  0.000  0.000  0.000  0.000  0.000  0.000  0.000  0.030
    4  0.000  0.004  0.000  0.000  0.000  0.000  0.000  0.000  0.000  0.000  0.000  0.000  0.000  0.000  0.000  0.000  0.005
    5  0.000  0.000  0.000  0.000  0.000  0.000  0.000  0.000  0.000  0.000  0.000  0.000  0.000  0.000  0.000  0.000  0.001
    6  0.000  0.000  0.005  0.000  0.000  0.000  0.000  0.000  0.000  0.000  0.000  0.000  0.000  0.000  0.000  0.000  0.005
    7  0.000  0.000  0.001  0.000  0.000  0.000  0.000  0.000  0.000  0.000  0.000  0.000  0.000  0.000  0.000  0.000  0.001
    8  0.005  0.003  0.015  0.017  0.000  0.000  0.000  0.000  0.000  0.000  0.000  0.000  0.000  0.000  0.000  0.000  0.040
    9  0.004  0.006  0.001  0.029  0.000  0.000  0.000  0.000  0.000  0.000  0.000  0.000  0.000  0.000  0.000  0.000  0.041
   10  0.000  0.000  0.003  0.010  0.000  0.000  0.000  0.000  0.000  0.000  0.000  0.000  0.000  0.000  0.000  0.000  0.013
   11  0.002  0.013  0.000  0.001  0.000  0.000  0.000  0.000  0.000  0.000  0.000  0.000  0.000  0.000  0.000  0.000  0.016
   12  0.000  0.000  0.001  0.000  0.000  0.000  0.000  0.000  0.000  0.000  0.000  0.000  0.000  0.000  0.000  0.000  0.002
   13  0.000  0.000  0.001  0.000  0.000  0.000  0.000  0.000  0.000  0.000  0.000  0.000  0.000  0.000  0.000  0.000  0.001
   14  0.000  0.002  0.000  0.000  0.000  0.000  0.000  0.000  0.000  0.000  0.000  0.000  0.000  0.000  0.000  0.000  0.002
   15  0.000  0.000  0.000  0.000  0.000  0.000  0.000  0.000  0.000  0.000  0.000  0.000  0.000  0.000  0.000  0.000  0.000
   16  0.000  0.000  0.000  0.000  0.000  0.000  0.000  0.000  0.000  0.000  0.000  0.000  0.000  0.000  0.000  0.000  0.000
   17  0.000  0.000  0.000  0.000  0.000  0.000  0.000  0.000  0.000  0.000  0.000  0.000  0.000  0.000  0.000  0.000  0.001
   18  0.000  0.004  0.000  0.000  0.000  0.000  0.000  0.000  0.000  0.000  0.000  0.000  0.000  0.000  0.000  0.000  0.005
   19  0.000  0.003  0.001  0.001  0.000  0.000  0.000  0.000  0.000  0.000  0.000  0.000  0.000  0.000  0.000  0.000  0.004
   20  0.002  0.012  0.105  0.002  0.000  0.000  0.000  0.000  0.000  0.000  0.000  0.000  0.000  0.000  0.000  0.000  0.121
   21  0.000  0.000  0.000  0.000  0.000  0.000  0.000  0.000  0.000  0.000  0.000  0.000  0.000  0.000  0.000  0.000  0.001
   22  0.000  0.001  0.000  0.000  0.000  0.000  0.000  0.000  0.000  0.000  0.000  0.000  0.000  0.000  0.000  0.000  0.002
   23  0.000  0.002  0.000  0.001  0.000  0.000  0.000  0.000  0.000  0.000  0.000  0.000  0.000  0.000  0.000  0.000  0.004
   24  0.000  0.002  0.001  0.003  0.000  0.000  0.000  0.000  0.000  0.000  0.000  0.000  0.000  0.000  0.000  0.000  0.005
   25  0.004  0.010  0.032  0.006  0.000  0.000  0.000  0.000  0.000  0.000  0.000  0.000  0.000  0.000  0.000  0.000  0.052
   26  0.000  0.000  0.002  0.000  0.000  0.000  0.000  0.000  0.000  0.000  0.000  0.000  0.000  0.000  0.000  0.000  0.002
   27  0.000  0.001  0.000  0.000  0.000  0.000  0.000  0.000  0.000  0.000  0.000  0.000  0.000  0.000  0.000  0.000  0.002
   28  0.000  0.001  0.001  0.000  0.000  0.000  0.000  0.000  0.000  0.000  0.000  0.000  0.000  0.000  0.000  0.000  0.003
   29  0.001  0.001  0.000  0.000  0.000  0.002  0.000  0.000  0.000  0.000  0.000  0.000  0.000  0.000  0.000  0.000  0.006
   30  0.000  0.000  0.000  0.000  0.000  0.000  0.000  0.000  0.000  0.000  0.000  0.000  0.000  0.000  0.000  0.000  0.001
   31  0.000  0.000  0.000  0.000  0.000  0.000  0.000  0.000  0.000  0.000  0.000  0.000  0.000  0.000  0.000  0.000  0.000
   32  0.001  0.000  0.000  0.000  0.001  0.000  0.000  0.005  0.000  0.000  0.000  0.000  0.001  0.000  0.002  0.000  0.013
   33  0.000  0.000  0.000  0.000  0.000  0.000  0.000  0.000  0.000  0.000  0.000  0.000  0.000  0.000  0.000  0.000  0.001
   34  0.001  0.001  0.000  0.000  0.000  0.002  0.000  0.000  0.001  0.000  0.000  0.000  0.000  0.000  0.000  0.001  0.008
   35  0.002  0.001  0.001  0.000  0.000  0.000  0.000  0.000  0.000  0.000  0.000  0.000  0.000  0.000  0.000  0.000  0.004
   36  0.003  0.000  0.003  0.000  0.000  0.001  0.006  0.014  0.001  0.000  0.000  0.000  0.000  0.001  0.000  0.000  0.031
   37  0.001  0.000  0.000  0.000  0.000  0.000  0.000  0.001  0.000  0.000  0.000  0.000  0.000  0.000  0.000  0.000  0.003
   38  0.258  0.000  0.048  0.011  0.001  0.000  0.000  0.000  0.000  0.000  0.000  0.000  0.000  0.000  0.000  0.000  0.319
   39  0.001  0.000  0.000  0.000  0.000  0.000  0.000  0.000  0.000  0.000  0.000  0.000  0.000  0.000  0.000  0.000  0.002
   40  0.002  0.000  0.000  0.000  0.001  0.000  0.001  0.000  0.000  0.000  0.000  0.000  0.000  0.000  0.000  0.000  0.003
tot    0.293  0.072  0.239  0.092  0.003  0.007  0.008  0.021  0.003  0.001  0.001  0.000  0.003  0.002  0.003  0.001  0.749
```

The filled states of r²SCAN, per eV and atom, summed from VASP's projections with a Gaussian of standard deviation 0.15 eV, and the two spectra in barns per eV and atom, are below. Rows with next to no filled states are left out.

| Binding energy (eV) | O s | O p | S s | S p | S d | S f | Ti s | Ti p | Ti d | Ti f | Sn s | Sn p | Sn d | At 1.5 keV | At 6 keV |
| --- | --- | --- | --- | --- | --- | --- | --- | --- | --- | --- | --- | --- | --- | --- | --- |
| -0.4 | 0.000 | 0.000 | 0.000 | 0.000 | 0.000 | 0.000 | 0.000 | 0.000 | 0.000 | 0.000 | 0.000 | 0.000 | 0.000 | 5.59 | 0.304 |
| -0.2 | 0.001 | 0.009 | 0.000 | 0.000 | 0.000 | 0.000 | 0.000 | 0.000 | 0.001 | 0.000 | 0.007 | 0.001 | 0.000 | 19.3 | 1.05 |
| 0.0 | 0.002 | 0.045 | 0.001 | 0.002 | 0.002 | 0.001 | 0.000 | 0.000 | 0.003 | 0.000 | 0.033 | 0.007 | 0.000 | 39.6 | 2.15 |
| 0.2 | 0.003 | 0.080 | 0.001 | 0.003 | 0.004 | 0.002 | 0.000 | 0.001 | 0.003 | 0.000 | 0.051 | 0.009 | 0.000 | 49 | 2.64 |
| 0.4 | 0.002 | 0.050 | 0.000 | 0.002 | 0.002 | 0.001 | 0.000 | 0.000 | 0.001 | 0.000 | 0.028 | 0.004 | 0.000 | 37.9 | 1.97 |
| 0.6 | 0.000 | 0.028 | 0.000 | 0.000 | 0.001 | 0.001 | 0.000 | 0.000 | 0.000 | 0.000 | 0.004 | 0.001 | 0.000 | 24 | 0.955 |
| 0.8 | 0.000 | 0.166 | 0.000 | 0.001 | 0.002 | 0.005 | 0.000 | 0.001 | 0.001 | 0.001 | 0.001 | 0.001 | 0.000 | 26.4 | 0.506 |
| 1.0 | 0.001 | 0.388 | 0.001 | 0.003 | 0.004 | 0.011 | 0.001 | 0.002 | 0.004 | 0.003 | 0.003 | 0.002 | 0.001 | 42.1 | 0.574 |
| 1.2 | 0.002 | 0.521 | 0.002 | 0.006 | 0.008 | 0.014 | 0.001 | 0.003 | 0.007 | 0.004 | 0.003 | 0.003 | 0.001 | 59.1 | 0.792 |
| 1.4 | 0.003 | 0.557 | 0.003 | 0.008 | 0.011 | 0.014 | 0.001 | 0.003 | 0.011 | 0.004 | 0.004 | 0.004 | 0.002 | 71 | 1.01 |
| 1.6 | 0.004 | 0.548 | 0.003 | 0.007 | 0.013 | 0.013 | 0.001 | 0.003 | 0.017 | 0.004 | 0.007 | 0.004 | 0.003 | 77.4 | 1.19 |
| 1.8 | 0.004 | 0.571 | 0.001 | 0.005 | 0.016 | 0.012 | 0.000 | 0.002 | 0.026 | 0.004 | 0.010 | 0.005 | 0.003 | 78.5 | 1.29 |
| 2.0 | 0.004 | 0.518 | 0.001 | 0.004 | 0.017 | 0.010 | 0.000 | 0.003 | 0.028 | 0.005 | 0.010 | 0.004 | 0.003 | 72.8 | 1.25 |
| 2.2 | 0.003 | 0.398 | 0.001 | 0.003 | 0.014 | 0.007 | 0.001 | 0.003 | 0.029 | 0.004 | 0.008 | 0.003 | 0.002 | 61.6 | 1.05 |
| 2.4 | 0.003 | 0.317 | 0.000 | 0.002 | 0.015 | 0.005 | 0.001 | 0.002 | 0.024 | 0.003 | 0.005 | 0.002 | 0.002 | 49.7 | 0.8 |
| 2.6 | 0.002 | 0.284 | 0.000 | 0.002 | 0.026 | 0.004 | 0.001 | 0.002 | 0.012 | 0.002 | 0.003 | 0.001 | 0.001 | 43.2 | 0.623 |
| 2.8 | 0.003 | 0.348 | 0.000 | 0.003 | 0.043 | 0.004 | 0.001 | 0.003 | 0.009 | 0.002 | 0.003 | 0.002 | 0.001 | 44.5 | 0.588 |
| 3.0 | 0.003 | 0.396 | 0.000 | 0.003 | 0.051 | 0.004 | 0.001 | 0.004 | 0.010 | 0.003 | 0.003 | 0.002 | 0.001 | 50.1 | 0.645 |
| 3.2 | 0.003 | 0.404 | 0.000 | 0.003 | 0.052 | 0.004 | 0.001 | 0.004 | 0.011 | 0.002 | 0.002 | 0.002 | 0.002 | 57.4 | 0.744 |
| 3.4 | 0.004 | 0.446 | 0.001 | 0.004 | 0.056 | 0.004 | 0.002 | 0.004 | 0.015 | 0.002 | 0.002 | 0.004 | 0.003 | 66 | 0.878 |
| 3.6 | 0.005 | 0.476 | 0.001 | 0.005 | 0.059 | 0.004 | 0.003 | 0.005 | 0.021 | 0.002 | 0.002 | 0.005 | 0.004 | 72.8 | 1.01 |
| 3.8 | 0.006 | 0.472 | 0.001 | 0.006 | 0.059 | 0.004 | 0.003 | 0.005 | 0.021 | 0.002 | 0.003 | 0.005 | 0.003 | 75.1 | 1.09 |
| 4.0 | 0.007 | 0.464 | 0.001 | 0.007 | 0.058 | 0.003 | 0.003 | 0.006 | 0.022 | 0.001 | 0.004 | 0.006 | 0.003 | 72.8 | 1.13 |
| 4.2 | 0.006 | 0.399 | 0.001 | 0.006 | 0.049 | 0.003 | 0.003 | 0.005 | 0.021 | 0.001 | 0.005 | 0.006 | 0.002 | 66.3 | 1.11 |
| 4.4 | 0.005 | 0.303 | 0.001 | 0.005 | 0.037 | 0.002 | 0.002 | 0.004 | 0.016 | 0.001 | 0.005 | 0.006 | 0.002 | 57.9 | 1.07 |
| 4.6 | 0.006 | 0.226 | 0.001 | 0.005 | 0.026 | 0.001 | 0.001 | 0.002 | 0.012 | 0.001 | 0.007 | 0.004 | 0.002 | 51.2 | 1.07 |
| 4.8 | 0.007 | 0.189 | 0.001 | 0.007 | 0.022 | 0.001 | 0.001 | 0.002 | 0.010 | 0.001 | 0.008 | 0.005 | 0.002 | 46.3 | 1.07 |
| 5.0 | 0.006 | 0.133 | 0.001 | 0.006 | 0.014 | 0.001 | 0.001 | 0.002 | 0.008 | 0.000 | 0.005 | 0.005 | 0.001 | 43.4 | 1.08 |
| 5.2 | 0.007 | 0.106 | 0.001 | 0.012 | 0.010 | 0.001 | 0.001 | 0.002 | 0.007 | 0.001 | 0.009 | 0.005 | 0.001 | 47.5 | 1.21 |
| 5.4 | 0.011 | 0.135 | 0.001 | 0.043 | 0.009 | 0.001 | 0.001 | 0.002 | 0.007 | 0.001 | 0.014 | 0.003 | 0.001 | 57.3 | 1.37 |
| 5.6 | 0.015 | 0.152 | 0.001 | 0.063 | 0.007 | 0.001 | 0.000 | 0.002 | 0.005 | 0.001 | 0.008 | 0.002 | 0.000 | 62.6 | 1.37 |
| 5.8 | 0.018 | 0.134 | 0.001 | 0.045 | 0.005 | 0.001 | 0.000 | 0.002 | 0.005 | 0.001 | 0.009 | 0.003 | 0.000 | 55.7 | 1.19 |
| 6.0 | 0.011 | 0.076 | 0.001 | 0.022 | 0.003 | 0.000 | 0.000 | 0.001 | 0.003 | 0.001 | 0.006 | 0.002 | 0.000 | 40.4 | 0.85 |
| 6.2 | 0.005 | 0.025 | 0.000 | 0.009 | 0.000 | 0.000 | 0.000 | 0.000 | 0.001 | 0.000 | 0.001 | 0.000 | 0.000 | 32.7 | 0.602 |
| 6.4 | 0.016 | 0.071 | 0.001 | 0.032 | 0.000 | 0.000 | 0.000 | 0.000 | 0.001 | 0.000 | 0.000 | 0.000 | 0.000 | 44.7 | 0.704 |
| 6.6 | 0.029 | 0.134 | 0.002 | 0.061 | 0.001 | 0.000 | 0.000 | 0.001 | 0.002 | 0.000 | 0.001 | 0.001 | 0.001 | 66.7 | 1.02 |
| 6.8 | 0.031 | 0.147 | 0.002 | 0.067 | 0.001 | 0.000 | 0.000 | 0.001 | 0.003 | 0.000 | 0.001 | 0.002 | 0.001 | 87.3 | 1.33 |
| 7.0 | 0.036 | 0.184 | 0.001 | 0.084 | 0.001 | 0.000 | 0.001 | 0.003 | 0.005 | 0.001 | 0.001 | 0.003 | 0.002 | 110 | 1.64 |
| 7.2 | 0.048 | 0.261 | 0.001 | 0.119 | 0.001 | 0.000 | 0.001 | 0.007 | 0.011 | 0.003 | 0.001 | 0.004 | 0.003 | 130 | 1.93 |
| 7.4 | 0.045 | 0.256 | 0.002 | 0.118 | 0.001 | 0.000 | 0.002 | 0.009 | 0.013 | 0.003 | 0.001 | 0.004 | 0.003 | 136 | 2.05 |
| 7.6 | 0.037 | 0.222 | 0.002 | 0.102 | 0.001 | 0.000 | 0.003 | 0.007 | 0.014 | 0.002 | 0.002 | 0.004 | 0.004 | 125 | 1.99 |
| 7.8 | 0.027 | 0.169 | 0.001 | 0.077 | 0.001 | 0.000 | 0.003 | 0.003 | 0.012 | 0.001 | 0.006 | 0.003 | 0.004 | 105 | 1.9 |
| 8.0 | 0.017 | 0.121 | 0.001 | 0.054 | 0.001 | 0.000 | 0.003 | 0.002 | 0.007 | 0.001 | 0.012 | 0.003 | 0.001 | 88.2 | 1.87 |
| 8.2 | 0.019 | 0.136 | 0.002 | 0.060 | 0.001 | 0.000 | 0.004 | 0.002 | 0.006 | 0.001 | 0.013 | 0.006 | 0.001 | 78.2 | 1.82 |
| 8.4 | 0.017 | 0.122 | 0.002 | 0.053 | 0.001 | 0.000 | 0.003 | 0.002 | 0.006 | 0.000 | 0.008 | 0.007 | 0.000 | 65.2 | 1.52 |
| 8.6 | 0.010 | 0.066 | 0.002 | 0.028 | 0.001 | 0.000 | 0.001 | 0.001 | 0.003 | 0.000 | 0.003 | 0.005 | 0.000 | 46.7 | 1.09 |
| 8.8 | 0.008 | 0.034 | 0.003 | 0.013 | 0.000 | 0.000 | 0.001 | 0.001 | 0.001 | 0.000 | 0.003 | 0.002 | 0.000 | 32.9 | 0.81 |
| 9.0 | 0.007 | 0.025 | 0.004 | 0.008 | 0.000 | 0.000 | 0.001 | 0.001 | 0.001 | 0.000 | 0.004 | 0.001 | 0.000 | 29.8 | 0.804 |
| 9.2 | 0.010 | 0.026 | 0.007 | 0.008 | 0.000 | 0.000 | 0.000 | 0.001 | 0.001 | 0.000 | 0.005 | 0.000 | 0.000 | 38.4 | 1.07 |
| 9.4 | 0.016 | 0.022 | 0.018 | 0.005 | 0.000 | 0.000 | 0.000 | 0.000 | 0.001 | 0.000 | 0.003 | 0.000 | 0.000 | 61.8 | 1.7 |
| 9.6 | 0.036 | 0.031 | 0.045 | 0.004 | 0.000 | 0.000 | 0.000 | 0.001 | 0.001 | 0.000 | 0.001 | 0.000 | 0.000 | 99.3 | 2.67 |
| 9.8 | 0.056 | 0.059 | 0.053 | 0.004 | 0.000 | 0.000 | 0.001 | 0.002 | 0.005 | 0.001 | 0.001 | 0.001 | 0.001 | 141 | 3.69 |
| 10.0 | 0.081 | 0.095 | 0.064 | 0.004 | 0.000 | 0.000 | 0.003 | 0.004 | 0.007 | 0.001 | 0.003 | 0.002 | 0.002 | 165 | 4.3 |
| 10.2 | 0.070 | 0.085 | 0.055 | 0.004 | 0.000 | 0.000 | 0.002 | 0.003 | 0.005 | 0.001 | 0.004 | 0.003 | 0.002 | 155 | 4.04 |
| 10.4 | 0.043 | 0.054 | 0.034 | 0.003 | 0.000 | 0.000 | 0.002 | 0.001 | 0.003 | 0.000 | 0.003 | 0.003 | 0.001 | 120 | 3.19 |
| 10.6 | 0.032 | 0.042 | 0.027 | 0.002 | 0.000 | 0.000 | 0.001 | 0.001 | 0.002 | 0.000 | 0.004 | 0.003 | 0.001 | 87.5 | 2.38 |
| 10.8 | 0.024 | 0.035 | 0.020 | 0.003 | 0.000 | 0.000 | 0.001 | 0.001 | 0.001 | 0.000 | 0.004 | 0.004 | 0.000 | 63 | 1.76 |
| 11.0 | 0.013 | 0.022 | 0.011 | 0.003 | 0.000 | 0.000 | 0.000 | 0.000 | 0.001 | 0.000 | 0.003 | 0.003 | 0.000 | 43.2 | 1.25 |
| 11.2 | 0.008 | 0.016 | 0.007 | 0.002 | 0.000 | 0.000 | 0.000 | 0.000 | 0.000 | 0.000 | 0.004 | 0.001 | 0.000 | 30.3 | 0.938 |
| 11.4 | 0.007 | 0.014 | 0.006 | 0.002 | 0.000 | 0.000 | 0.000 | 0.000 | 0.000 | 0.000 | 0.005 | 0.001 | 0.000 | 25.3 | 0.84 |
| 11.6 | 0.007 | 0.015 | 0.007 | 0.002 | 0.000 | 0.000 | 0.000 | 0.000 | 0.000 | 0.000 | 0.006 | 0.000 | 0.000 | 24.8 | 0.855 |
| 11.8 | 0.009 | 0.018 | 0.008 | 0.003 | 0.000 | 0.000 | 0.000 | 0.000 | 0.000 | 0.000 | 0.008 | 0.001 | 0.000 | 22.1 | 0.77 |
| 12.0 | 0.003 | 0.006 | 0.003 | 0.001 | 0.000 | 0.000 | 0.000 | 0.000 | 0.000 | 0.000 | 0.003 | 0.000 | 0.000 | 13.5 | 0.473 |
| 12.2 | 0.000 | 0.001 | 0.000 | 0.000 | 0.000 | 0.000 | 0.000 | 0.000 | 0.000 | 0.000 | 0.000 | 0.000 | 0.000 | 4.99 | 0.175 |
| 17.0 | 0.002 | 0.000 | 0.000 | 0.000 | 0.000 | 0.000 | 0.000 | 0.000 | 0.000 | 0.000 | 0.000 | 0.000 | 0.000 | 20.5 | 0.383 |
| 17.2 | 0.029 | 0.000 | 0.000 | 0.000 | 0.000 | 0.000 | 0.001 | 0.002 | 0.002 | 0.001 | 0.000 | 0.000 | 0.003 | 56.5 | 1.06 |
| 17.4 | 0.088 | 0.000 | 0.000 | 0.000 | 0.000 | 0.000 | 0.003 | 0.007 | 0.007 | 0.003 | 0.001 | 0.001 | 0.009 | 88.3 | 1.65 |
| 17.6 | 0.049 | 0.000 | 0.000 | 0.000 | 0.000 | 0.000 | 0.002 | 0.004 | 0.004 | 0.001 | 0.001 | 0.001 | 0.005 | 92.2 | 1.73 |
| 17.8 | 0.045 | 0.001 | 0.000 | 0.000 | 0.000 | 0.000 | 0.001 | 0.003 | 0.003 | 0.001 | 0.001 | 0.001 | 0.005 | 92.1 | 1.74 |
| 18.0 | 0.086 | 0.001 | 0.000 | 0.001 | 0.000 | 0.000 | 0.002 | 0.005 | 0.005 | 0.002 | 0.002 | 0.002 | 0.010 | 89.3 | 1.69 |
| 18.2 | 0.031 | 0.000 | 0.000 | 0.000 | 0.000 | 0.000 | 0.001 | 0.002 | 0.002 | 0.001 | 0.001 | 0.001 | 0.003 | 58.8 | 1.12 |
| 18.4 | 0.002 | 0.000 | 0.000 | 0.000 | 0.000 | 0.000 | 0.000 | 0.000 | 0.000 | 0.000 | 0.000 | 0.000 | 0.000 | 22.1 | 0.42 |
| 19.4 | 0.000 | 0.000 | 0.000 | 0.000 | 0.000 | 0.000 | 0.000 | 0.000 | 0.000 | 0.000 | 0.000 | 0.000 | 0.001 | 58.6 | 0.803 |
| 19.6 | 0.007 | 0.001 | 0.000 | 0.002 | 0.001 | 0.000 | 0.000 | 0.000 | 0.000 | 0.000 | 0.000 | 0.000 | 0.020 | 258 | 3.54 |
| 19.8 | 0.036 | 0.004 | 0.000 | 0.010 | 0.003 | 0.000 | 0.000 | 0.000 | 0.000 | 0.000 | 0.000 | 0.000 | 0.117 | 786 | 10.8 |
| 20.0 | 0.121 | 0.011 | 0.000 | 0.032 | 0.009 | 0.001 | 0.000 | 0.001 | 0.000 | 0.000 | 0.000 | 0.000 | 0.394 | 1670 | 23.2 |
| 20.2 | 0.366 | 0.028 | 0.001 | 0.088 | 0.024 | 0.003 | 0.001 | 0.002 | 0.002 | 0.001 | 0.000 | 0.001 | 0.721 | 2430 | 34.4 |
| 20.4 | 0.558 | 0.039 | 0.001 | 0.133 | 0.036 | 0.004 | 0.001 | 0.004 | 0.004 | 0.001 | 0.000 | 0.001 | 0.626 | 2490 | 36 |
| 20.6 | 0.521 | 0.035 | 0.000 | 0.124 | 0.034 | 0.004 | 0.002 | 0.003 | 0.003 | 0.001 | 0.000 | 0.001 | 0.314 | 1920 | 28.6 |
| 20.8 | 0.449 | 0.029 | 0.000 | 0.108 | 0.029 | 0.003 | 0.001 | 0.002 | 0.002 | 0.001 | 0.001 | 0.001 | 0.144 | 1320 | 20.5 |
| 21.0 | 0.416 | 0.027 | 0.001 | 0.100 | 0.027 | 0.003 | 0.001 | 0.001 | 0.001 | 0.000 | 0.001 | 0.002 | 0.137 | 951 | 15.4 |
| 21.2 | 0.387 | 0.024 | 0.001 | 0.089 | 0.024 | 0.003 | 0.001 | 0.001 | 0.001 | 0.000 | 0.003 | 0.002 | 0.057 | 656 | 11 |
| 21.4 | 0.188 | 0.011 | 0.001 | 0.041 | 0.011 | 0.001 | 0.000 | 0.000 | 0.000 | 0.000 | 0.003 | 0.001 | 0.012 | 405 | 6.82 |
| 21.6 | 0.028 | 0.002 | 0.000 | 0.006 | 0.002 | 0.000 | 0.000 | 0.000 | 0.000 | 0.000 | 0.001 | 0.000 | 0.017 | 387 | 5.72 |
| 21.8 | 0.003 | 0.000 | 0.000 | 0.000 | 0.000 | 0.000 | 0.000 | 0.000 | 0.000 | 0.000 | 0.000 | 0.000 | 0.173 | 655 | 8.8 |
| 22.0 | 0.004 | 0.001 | 0.000 | 0.001 | 0.000 | 0.000 | 0.000 | 0.000 | 0.000 | 0.000 | 0.000 | 0.000 | 0.372 | 836 | 11.1 |
| 22.2 | 0.002 | 0.000 | 0.000 | 0.000 | 0.000 | 0.000 | 0.000 | 0.000 | 0.000 | 0.000 | 0.000 | 0.000 | 0.153 | 647 | 8.57 |
| 22.4 | 0.005 | 0.000 | 0.001 | 0.001 | 0.000 | 0.000 | 0.000 | 0.000 | 0.000 | 0.000 | 0.000 | 0.000 | 0.032 | 417 | 5.6 |
| 22.6 | 0.027 | 0.002 | 0.002 | 0.003 | 0.001 | 0.000 | 0.000 | 0.000 | 0.000 | 0.000 | 0.000 | 0.000 | 0.117 | 414 | 5.68 |
| 22.8 | 0.038 | 0.003 | 0.003 | 0.005 | 0.002 | 0.000 | 0.000 | 0.000 | 0.000 | 0.000 | 0.000 | 0.000 | 0.154 | 435 | 6.12 |
| 23.0 | 0.032 | 0.003 | 0.010 | 0.004 | 0.001 | 0.001 | 0.000 | 0.000 | 0.000 | 0.000 | 0.000 | 0.000 | 0.062 | 323 | 4.92 |
| 23.2 | 0.064 | 0.010 | 0.036 | 0.007 | 0.003 | 0.002 | 0.000 | 0.000 | 0.000 | 0.000 | 0.000 | 0.000 | 0.008 | 182 | 3.29 |
| 23.4 | 0.041 | 0.006 | 0.024 | 0.004 | 0.002 | 0.001 | 0.000 | 0.000 | 0.000 | 0.000 | 0.000 | 0.000 | 0.000 | 88 | 1.89 |
| 23.6 | 0.005 | 0.001 | 0.003 | 0.000 | 0.000 | 0.000 | 0.000 | 0.000 | 0.000 | 0.000 | 0.000 | 0.000 | 0.000 | 32.5 | 0.768 |
| 24.2 | 0.001 | 0.000 | 0.001 | 0.000 | 0.000 | 0.000 | 0.000 | 0.000 | 0.000 | 0.000 | 0.000 | 0.000 | 0.000 | 31.5 | 0.836 |
| 24.4 | 0.025 | 0.004 | 0.022 | 0.000 | 0.000 | 0.001 | 0.000 | 0.000 | 0.000 | 0.000 | 0.000 | 0.000 | 0.000 | 107 | 2.83 |
| 24.6 | 0.112 | 0.020 | 0.097 | 0.000 | 0.000 | 0.004 | 0.000 | 0.001 | 0.000 | 0.000 | 0.000 | 0.000 | 0.001 | 220 | 5.81 |
| 24.8 | 0.173 | 0.030 | 0.149 | 0.000 | 0.000 | 0.006 | 0.000 | 0.001 | 0.000 | 0.000 | 0.000 | 0.000 | 0.002 | 285 | 7.54 |
| 25.0 | 0.115 | 0.020 | 0.099 | 0.000 | 0.000 | 0.004 | 0.000 | 0.000 | 0.000 | 0.000 | 0.000 | 0.000 | 0.001 | 258 | 6.81 |
| 25.2 | 0.067 | 0.011 | 0.057 | 0.000 | 0.000 | 0.002 | 0.000 | 0.000 | 0.000 | 0.000 | 0.000 | 0.000 | 0.001 | 209 | 5.49 |
| 25.4 | 0.104 | 0.018 | 0.088 | 0.000 | 0.000 | 0.004 | 0.000 | 0.000 | 0.000 | 0.000 | 0.000 | 0.000 | 0.003 | 178 | 4.65 |
| 25.6 | 0.058 | 0.010 | 0.049 | 0.000 | 0.000 | 0.002 | 0.000 | 0.000 | 0.000 | 0.000 | 0.000 | 0.000 | 0.002 | 122 | 3.19 |
| 25.8 | 0.008 | 0.001 | 0.006 | 0.000 | 0.000 | 0.000 | 0.000 | 0.000 | 0.000 | 0.000 | 0.000 | 0.000 | 0.000 | 53.1 | 1.38 |

The peaks at 1.5 keV are below. A peak's place in LAK is the energy that has the same share of the electrons above it.

| Phase | Binding energy (eV) | In LAK (eV) | Height (b/eV per atom) | Made of |
| --- | --- | --- | --- | --- |
| F1-2 | 0.2 ± <0.1 | 0.2 | 49 | Sn s 67%, Sn p 12% |
| F1-2 | 1.7 ± 0.1 | 1.8 | 78.7 | O p 57%, Sn d 12% |
| F1-2 | 3.8 ± 0.1 | 3.9 | 75.1 | O p 50%, Sn d 16% |
| F1-2 | 5.6 ± 0.2 | 5.8 | 62.6 | S p 31%, O s 25%, O p 18%, Sn s 14% |
| F1-2 | 7.4 ± 0.2 | 7.6 | 136 | O s 34%, S p 33%, O p 14% |
| F1-2 | 10.0 ± 0.3 | 10.3 | 165 | O s 45%, S s 42% |
| F1-2 | 17.9 ± 0.6 | 18.5 | 93.2 | O s 68%, Sn d 25% |
| F1-2 | 20.3 ± 0.4 | 20.7 | 2570 | Sn d 80%, O s 18% |
| F1-2 | 22.0 ± 0.3 | 22.3 | 836 | Sn d 99% |
| F1-2 | 22.7 ± 0.4 | 23.1 | 439 | Sn d 91% |
| F1-2 | 24.8 ± 0.5 | 25.3 | 285 | O s 49%, S s 48% |

### SnS2O8, a competing phase

In r²SCAN, on a 3×3×2 mesh, the highest filled level is at 1.5069 eV. The settings and the last cycles are below, and then, as a sample of VASP's projections, those of the highest filled band at the first k-point. The atoms are 64 O, 16 S, 8 Sn, in that order.

```
ENCUT = 500
ISMEAR = 0
SIGMA = 0.03
METAGGA = R2SCAN
LORBIT = 1
RWIGS = 0.85 1.1 1.39

       N       E                     dE             d eps       ncg     rms          rms(c)
DAV:   9    -0.837882172905E+03    0.14995E-03   -0.28470E-04  6240   0.176E-01    0.524E-02
DAV:  10    -0.837882123204E+03    0.49702E-04   -0.82470E-05  4880   0.154E-01
   1 F= -.83788212E+03 E0= -.83788212E+03  d E =-.666670E-17

band   296 # energy    1.50693311 # occ.  2.00000000
ion      s     py     pz     px    dxy    dyz    dz2    dxz  x2-y2  fy3x2   fxyz   fyz2    fz3   fxz2   fzx2    fx3    tot
    1  0.000  0.002  0.000  0.011  0.000  0.000  0.000  0.000  0.000  0.000  0.000  0.000  0.000  0.000  0.000  0.000  0.013
    2  0.000  0.002  0.000  0.011  0.000  0.000  0.000  0.000  0.000  0.000  0.000  0.000  0.000  0.000  0.000  0.000  0.013
    3  0.000  0.002  0.008  0.003  0.000  0.000  0.000  0.000  0.000  0.000  0.000  0.000  0.000  0.000  0.000  0.000  0.013
    4  0.000  0.002  0.008  0.003  0.000  0.000  0.000  0.000  0.000  0.000  0.000  0.000  0.000  0.000  0.000  0.000  0.013
    5  0.000  0.001  0.002  0.000  0.000  0.000  0.000  0.000  0.000  0.000  0.000  0.000  0.000  0.000  0.000  0.000  0.003
    6  0.000  0.001  0.002  0.000  0.000  0.000  0.000  0.000  0.000  0.000  0.000  0.000  0.000  0.000  0.000  0.000  0.003
    7  0.000  0.001  0.001  0.000  0.000  0.000  0.000  0.000  0.000  0.000  0.000  0.000  0.000  0.000  0.000  0.000  0.002
    8  0.000  0.001  0.001  0.000  0.000  0.000  0.000  0.000  0.000  0.000  0.000  0.000  0.000  0.000  0.000  0.000  0.002
    9  0.000  0.000  0.000  0.001  0.000  0.000  0.000  0.000  0.000  0.000  0.000  0.000  0.000  0.000  0.000  0.000  0.002
   10  0.000  0.000  0.000  0.001  0.000  0.000  0.000  0.000  0.000  0.000  0.000  0.000  0.000  0.000  0.000  0.000  0.002
   11  0.000  0.007  0.009  0.000  0.000  0.000  0.000  0.000  0.000  0.000  0.000  0.000  0.000  0.000  0.000  0.000  0.017
   12  0.000  0.007  0.009  0.000  0.000  0.000  0.000  0.000  0.000  0.000  0.000  0.000  0.000  0.000  0.000  0.000  0.017
   13  0.000  0.005  0.001  0.001  0.000  0.000  0.000  0.000  0.000  0.000  0.000  0.000  0.000  0.000  0.000  0.000  0.007
   14  0.000  0.005  0.001  0.001  0.000  0.000  0.000  0.000  0.000  0.000  0.000  0.000  0.000  0.000  0.000  0.000  0.007
   15  0.000  0.000  0.012  0.023  0.000  0.000  0.000  0.000  0.000  0.000  0.000  0.000  0.000  0.000  0.000  0.000  0.035
   16  0.000  0.000  0.012  0.023  0.000  0.000  0.000  0.000  0.000  0.000  0.000  0.000  0.000  0.000  0.000  0.000  0.035
   17  0.000  0.000  0.012  0.023  0.000  0.000  0.000  0.000  0.000  0.000  0.000  0.000  0.000  0.000  0.000  0.000  0.035
   18  0.000  0.000  0.012  0.023  0.000  0.000  0.000  0.000  0.000  0.000  0.000  0.000  0.000  0.000  0.000  0.000  0.035
   19  0.000  0.005  0.001  0.001  0.000  0.000  0.000  0.000  0.000  0.000  0.000  0.000  0.000  0.000  0.000  0.000  0.007
   20  0.000  0.005  0.001  0.001  0.000  0.000  0.000  0.000  0.000  0.000  0.000  0.000  0.000  0.000  0.000  0.000  0.007
   21  0.000  0.007  0.009  0.000  0.000  0.000  0.000  0.000  0.000  0.000  0.000  0.000  0.000  0.000  0.000  0.000  0.017
   22  0.000  0.007  0.009  0.000  0.000  0.000  0.000  0.000  0.000  0.000  0.000  0.000  0.000  0.000  0.000  0.000  0.017
   23  0.000  0.000  0.000  0.001  0.000  0.000  0.000  0.000  0.000  0.000  0.000  0.000  0.000  0.000  0.000  0.000  0.002
   24  0.000  0.000  0.000  0.001  0.000  0.000  0.000  0.000  0.000  0.000  0.000  0.000  0.000  0.000  0.000  0.000  0.002
   25  0.000  0.001  0.001  0.000  0.000  0.000  0.000  0.000  0.000  0.000  0.000  0.000  0.000  0.000  0.000  0.000  0.002
   26  0.000  0.001  0.001  0.000  0.000  0.000  0.000  0.000  0.000  0.000  0.000  0.000  0.000  0.000  0.000  0.000  0.002
   27  0.000  0.001  0.002  0.000  0.000  0.000  0.000  0.000  0.000  0.000  0.000  0.000  0.000  0.000  0.000  0.000  0.003
   28  0.000  0.001  0.002  0.000  0.000  0.000  0.000  0.000  0.000  0.000  0.000  0.000  0.000  0.000  0.000  0.000  0.003
   29  0.000  0.002  0.008  0.003  0.000  0.000  0.000  0.000  0.000  0.000  0.000  0.000  0.000  0.000  0.000  0.000  0.013
   30  0.000  0.002  0.008  0.003  0.000  0.000  0.000  0.000  0.000  0.000  0.000  0.000  0.000  0.000  0.000  0.000  0.013
   31  0.000  0.002  0.000  0.011  0.000  0.000  0.000  0.000  0.000  0.000  0.000  0.000  0.000  0.000  0.000  0.000  0.013
   32  0.000  0.002  0.000  0.011  0.000  0.000  0.000  0.000  0.000  0.000  0.000  0.000  0.000  0.000  0.000  0.000  0.013
   33  0.000  0.002  0.000  0.011  0.000  0.000  0.000  0.000  0.000  0.000  0.000  0.000  0.000  0.000  0.000  0.000  0.013
   34  0.000  0.002  0.000  0.011  0.000  0.000  0.000  0.000  0.000  0.000  0.000  0.000  0.000  0.000  0.000  0.000  0.013
   35  0.000  0.002  0.008  0.003  0.000  0.000  0.000  0.000  0.000  0.000  0.000  0.000  0.000  0.000  0.000  0.000  0.013
   36  0.000  0.002  0.008  0.003  0.000  0.000  0.000  0.000  0.000  0.000  0.000  0.000  0.000  0.000  0.000  0.000  0.013
   37  0.000  0.001  0.002  0.000  0.000  0.000  0.000  0.000  0.000  0.000  0.000  0.000  0.000  0.000  0.000  0.000  0.003
   38  0.000  0.001  0.002  0.000  0.000  0.000  0.000  0.000  0.000  0.000  0.000  0.000  0.000  0.000  0.000  0.000  0.003
   39  0.000  0.001  0.001  0.000  0.000  0.000  0.000  0.000  0.000  0.000  0.000  0.000  0.000  0.000  0.000  0.000  0.002
   40  0.000  0.001  0.001  0.000  0.000  0.000  0.000  0.000  0.000  0.000  0.000  0.000  0.000  0.000  0.000  0.000  0.002
   41  0.000  0.000  0.000  0.001  0.000  0.000  0.000  0.000  0.000  0.000  0.000  0.000  0.000  0.000  0.000  0.000  0.002
   42  0.000  0.000  0.000  0.001  0.000  0.000  0.000  0.000  0.000  0.000  0.000  0.000  0.000  0.000  0.000  0.000  0.002
   43  0.000  0.007  0.009  0.000  0.000  0.000  0.000  0.000  0.000  0.000  0.000  0.000  0.000  0.000  0.000  0.000  0.017
   44  0.000  0.007  0.009  0.000  0.000  0.000  0.000  0.000  0.000  0.000  0.000  0.000  0.000  0.000  0.000  0.000  0.017
   45  0.000  0.005  0.001  0.001  0.000  0.000  0.000  0.000  0.000  0.000  0.000  0.000  0.000  0.000  0.000  0.000  0.007
   46  0.000  0.005  0.001  0.001  0.000  0.000  0.000  0.000  0.000  0.000  0.000  0.000  0.000  0.000  0.000  0.000  0.007
   47  0.000  0.000  0.012  0.023  0.000  0.000  0.000  0.000  0.000  0.000  0.000  0.000  0.000  0.000  0.000  0.000  0.035
   48  0.000  0.000  0.012  0.023  0.000  0.000  0.000  0.000  0.000  0.000  0.000  0.000  0.000  0.000  0.000  0.000  0.035
   49  0.000  0.000  0.012  0.023  0.000  0.000  0.000  0.000  0.000  0.000  0.000  0.000  0.000  0.000  0.000  0.000  0.035
   50  0.000  0.000  0.012  0.023  0.000  0.000  0.000  0.000  0.000  0.000  0.000  0.000  0.000  0.000  0.000  0.000  0.035
   51  0.000  0.005  0.001  0.001  0.000  0.000  0.000  0.000  0.000  0.000  0.000  0.000  0.000  0.000  0.000  0.000  0.007
   52  0.000  0.005  0.001  0.001  0.000  0.000  0.000  0.000  0.000  0.000  0.000  0.000  0.000  0.000  0.000  0.000  0.007
   53  0.000  0.007  0.009  0.000  0.000  0.000  0.000  0.000  0.000  0.000  0.000  0.000  0.000  0.000  0.000  0.000  0.017
   54  0.000  0.007  0.009  0.000  0.000  0.000  0.000  0.000  0.000  0.000  0.000  0.000  0.000  0.000  0.000  0.000  0.017
   55  0.000  0.000  0.000  0.001  0.000  0.000  0.000  0.000  0.000  0.000  0.000  0.000  0.000  0.000  0.000  0.000  0.002
   56  0.000  0.000  0.000  0.001  0.000  0.000  0.000  0.000  0.000  0.000  0.000  0.000  0.000  0.000  0.000  0.000  0.002
   57  0.000  0.001  0.001  0.000  0.000  0.000  0.000  0.000  0.000  0.000  0.000  0.000  0.000  0.000  0.000  0.000  0.002
   58  0.000  0.001  0.001  0.000  0.000  0.000  0.000  0.000  0.000  0.000  0.000  0.000  0.000  0.000  0.000  0.000  0.002
   59  0.000  0.001  0.002  0.000  0.000  0.000  0.000  0.000  0.000  0.000  0.000  0.000  0.000  0.000  0.000  0.000  0.003
   60  0.000  0.001  0.002  0.000  0.000  0.000  0.000  0.000  0.000  0.000  0.000  0.000  0.000  0.000  0.000  0.000  0.003
   61  0.000  0.002  0.008  0.003  0.000  0.000  0.000  0.000  0.000  0.000  0.000  0.000  0.000  0.000  0.000  0.000  0.013
   62  0.000  0.002  0.008  0.003  0.000  0.000  0.000  0.000  0.000  0.000  0.000  0.000  0.000  0.000  0.000  0.000  0.013
   63  0.000  0.002  0.000  0.011  0.000  0.000  0.000  0.000  0.000  0.000  0.000  0.000  0.000  0.000  0.000  0.000  0.013
   64  0.000  0.002  0.000  0.011  0.000  0.000  0.000  0.000  0.000  0.000  0.000  0.000  0.000  0.000  0.000  0.000  0.013
   65  0.000  0.000  0.000  0.000  0.000  0.000  0.000  0.000  0.000  0.000  0.000  0.001  0.000  0.000  0.000  0.000  0.001
   66  0.000  0.000  0.000  0.000  0.000  0.000  0.000  0.000  0.000  0.000  0.000  0.001  0.000  0.000  0.000  0.000  0.001
   67  0.000  0.000  0.000  0.000  0.000  0.000  0.000  0.000  0.000  0.000  0.000  0.001  0.000  0.000  0.000  0.000  0.001
   68  0.000  0.000  0.000  0.000  0.000  0.000  0.000  0.000  0.000  0.000  0.000  0.001  0.000  0.000  0.000  0.000  0.001
   69  0.000  0.000  0.000  0.000  0.000  0.000  0.000  0.000  0.000  0.000  0.000  0.001  0.000  0.000  0.000  0.000  0.001
   70  0.000  0.000  0.000  0.000  0.000  0.000  0.000  0.000  0.000  0.000  0.000  0.001  0.000  0.000  0.000  0.000  0.001
   71  0.000  0.000  0.000  0.000  0.000  0.000  0.000  0.000  0.000  0.000  0.000  0.001  0.000  0.000  0.000  0.000  0.001
   72  0.000  0.000  0.000  0.000  0.000  0.000  0.000  0.000  0.000  0.000  0.000  0.001  0.000  0.000  0.000  0.000  0.001
   73  0.000  0.000  0.000  0.000  0.000  0.000  0.000  0.000  0.000  0.000  0.000  0.000  0.000  0.000  0.000  0.000  0.004
   74  0.000  0.000  0.000  0.000  0.000  0.000  0.000  0.000  0.000  0.000  0.000  0.000  0.000  0.000  0.000  0.000  0.004
   75  0.000  0.000  0.000  0.000  0.000  0.000  0.000  0.000  0.000  0.000  0.000  0.000  0.000  0.000  0.000  0.000  0.004
   76  0.000  0.000  0.000  0.000  0.000  0.000  0.000  0.000  0.000  0.000  0.000  0.000  0.000  0.000  0.000  0.000  0.004
   77  0.000  0.000  0.000  0.000  0.000  0.000  0.000  0.000  0.000  0.000  0.000  0.000  0.000  0.000  0.000  0.000  0.004
   78  0.000  0.000  0.000  0.000  0.000  0.000  0.000  0.000  0.000  0.000  0.000  0.000  0.000  0.000  0.000  0.000  0.004
   79  0.000  0.000  0.000  0.000  0.000  0.000  0.000  0.000  0.000  0.000  0.000  0.000  0.000  0.000  0.000  0.000  0.004
   80  0.000  0.000  0.000  0.000  0.000  0.000  0.000  0.000  0.000  0.000  0.000  0.000  0.000  0.000  0.000  0.000  0.004
   81  0.000  0.000  0.000  0.000  0.000  0.000  0.000  0.000  0.000  0.000  0.000  0.000  0.000  0.000  0.000  0.000  0.002
   82  0.000  0.000  0.000  0.000  0.000  0.000  0.000  0.000  0.000  0.000  0.000  0.000  0.000  0.000  0.000  0.000  0.002
   83  0.000  0.000  0.000  0.000  0.000  0.000  0.000  0.000  0.000  0.000  0.000  0.000  0.000  0.000  0.000  0.000  0.002
   84  0.000  0.000  0.000  0.000  0.000  0.000  0.000  0.000  0.000  0.000  0.000  0.000  0.000  0.000  0.000  0.000  0.002
   85  0.000  0.000  0.000  0.000  0.000  0.000  0.000  0.000  0.000  0.000  0.000  0.000  0.000  0.000  0.000  0.000  0.002
   86  0.000  0.000  0.000  0.000  0.000  0.000  0.000  0.000  0.000  0.000  0.000  0.000  0.000  0.000  0.000  0.000  0.002
   87  0.000  0.000  0.000  0.000  0.000  0.000  0.000  0.000  0.000  0.000  0.000  0.000  0.000  0.000  0.000  0.000  0.002
   88  0.000  0.000  0.000  0.000  0.000  0.000  0.000  0.000  0.000  0.000  0.000  0.000  0.000  0.000  0.000  0.000  0.002
tot    0.002  0.151  0.275  0.317  0.008  0.004  0.009  0.001  0.002  0.005  0.001  0.008  0.001  0.005  0.003  0.003  0.795
```

In LAK, on a 3×3×2 mesh, the highest filled level is at 1.5502 eV. The settings and the last cycles are below, and then, as a sample of VASP's projections, those of the highest filled band at the first k-point. The atoms are 64 O, 16 S, 8 Sn, in that order.

```
ENCUT = 500
ISMEAR = 0
SIGMA = 0.03
METAGGA = LAK
LORBIT = 1
RWIGS = 0.85 1.1 1.39

       N       E                     dE             d eps       ncg     rms          rms(c)
DAV:   8    -0.243991762189E+03    0.45128E-03   -0.26150E-03  9128   0.370E-01    0.212E-01
DAV:   9    -0.243991819789E+03   -0.57601E-04   -0.10402E-04  4960   0.285E-01
   1 F= -.24399182E+03 E0= -.24399182E+03  d E =-.395620E-27

band   296 # energy    1.55017644 # occ.  2.00000000
ion      s     py     pz     px    dxy    dyz    dz2    dxz  x2-y2  fy3x2   fxyz   fyz2    fz3   fxz2   fzx2    fx3    tot
    1  0.000  0.002  0.000  0.011  0.000  0.000  0.000  0.000  0.000  0.000  0.000  0.000  0.000  0.000  0.000  0.000  0.013
    2  0.000  0.002  0.000  0.011  0.000  0.000  0.000  0.000  0.000  0.000  0.000  0.000  0.000  0.000  0.000  0.000  0.013
    3  0.000  0.002  0.008  0.003  0.000  0.000  0.000  0.000  0.000  0.000  0.000  0.000  0.000  0.000  0.000  0.000  0.013
    4  0.000  0.002  0.008  0.003  0.000  0.000  0.000  0.000  0.000  0.000  0.000  0.000  0.000  0.000  0.000  0.000  0.013
    5  0.000  0.001  0.002  0.000  0.000  0.000  0.000  0.000  0.000  0.000  0.000  0.000  0.000  0.000  0.000  0.000  0.003
    6  0.000  0.001  0.002  0.000  0.000  0.000  0.000  0.000  0.000  0.000  0.000  0.000  0.000  0.000  0.000  0.000  0.003
    7  0.000  0.001  0.001  0.000  0.000  0.000  0.000  0.000  0.000  0.000  0.000  0.000  0.000  0.000  0.000  0.000  0.002
    8  0.000  0.001  0.001  0.000  0.000  0.000  0.000  0.000  0.000  0.000  0.000  0.000  0.000  0.000  0.000  0.000  0.002
    9  0.000  0.000  0.000  0.001  0.000  0.000  0.000  0.000  0.000  0.000  0.000  0.000  0.000  0.000  0.000  0.000  0.002
   10  0.000  0.000  0.000  0.001  0.000  0.000  0.000  0.000  0.000  0.000  0.000  0.000  0.000  0.000  0.000  0.000  0.002
   11  0.000  0.007  0.009  0.000  0.000  0.000  0.000  0.000  0.000  0.000  0.000  0.000  0.000  0.000  0.000  0.000  0.017
   12  0.000  0.007  0.009  0.000  0.000  0.000  0.000  0.000  0.000  0.000  0.000  0.000  0.000  0.000  0.000  0.000  0.017
   13  0.000  0.005  0.001  0.001  0.000  0.000  0.000  0.000  0.000  0.000  0.000  0.000  0.000  0.000  0.000  0.000  0.007
   14  0.000  0.005  0.001  0.001  0.000  0.000  0.000  0.000  0.000  0.000  0.000  0.000  0.000  0.000  0.000  0.000  0.007
   15  0.000  0.000  0.012  0.023  0.000  0.000  0.000  0.000  0.000  0.000  0.000  0.000  0.000  0.000  0.000  0.000  0.035
   16  0.000  0.000  0.012  0.023  0.000  0.000  0.000  0.000  0.000  0.000  0.000  0.000  0.000  0.000  0.000  0.000  0.035
   17  0.000  0.000  0.012  0.023  0.000  0.000  0.000  0.000  0.000  0.000  0.000  0.000  0.000  0.000  0.000  0.000  0.035
   18  0.000  0.000  0.012  0.023  0.000  0.000  0.000  0.000  0.000  0.000  0.000  0.000  0.000  0.000  0.000  0.000  0.035
   19  0.000  0.005  0.001  0.001  0.000  0.000  0.000  0.000  0.000  0.000  0.000  0.000  0.000  0.000  0.000  0.000  0.007
   20  0.000  0.005  0.001  0.001  0.000  0.000  0.000  0.000  0.000  0.000  0.000  0.000  0.000  0.000  0.000  0.000  0.007
   21  0.000  0.007  0.009  0.000  0.000  0.000  0.000  0.000  0.000  0.000  0.000  0.000  0.000  0.000  0.000  0.000  0.017
   22  0.000  0.007  0.009  0.000  0.000  0.000  0.000  0.000  0.000  0.000  0.000  0.000  0.000  0.000  0.000  0.000  0.017
   23  0.000  0.000  0.000  0.001  0.000  0.000  0.000  0.000  0.000  0.000  0.000  0.000  0.000  0.000  0.000  0.000  0.002
   24  0.000  0.000  0.000  0.001  0.000  0.000  0.000  0.000  0.000  0.000  0.000  0.000  0.000  0.000  0.000  0.000  0.002
   25  0.000  0.001  0.001  0.000  0.000  0.000  0.000  0.000  0.000  0.000  0.000  0.000  0.000  0.000  0.000  0.000  0.002
   26  0.000  0.001  0.001  0.000  0.000  0.000  0.000  0.000  0.000  0.000  0.000  0.000  0.000  0.000  0.000  0.000  0.002
   27  0.000  0.001  0.002  0.000  0.000  0.000  0.000  0.000  0.000  0.000  0.000  0.000  0.000  0.000  0.000  0.000  0.003
   28  0.000  0.001  0.002  0.000  0.000  0.000  0.000  0.000  0.000  0.000  0.000  0.000  0.000  0.000  0.000  0.000  0.003
   29  0.000  0.002  0.008  0.003  0.000  0.000  0.000  0.000  0.000  0.000  0.000  0.000  0.000  0.000  0.000  0.000  0.013
   30  0.000  0.002  0.008  0.003  0.000  0.000  0.000  0.000  0.000  0.000  0.000  0.000  0.000  0.000  0.000  0.000  0.013
   31  0.000  0.002  0.000  0.011  0.000  0.000  0.000  0.000  0.000  0.000  0.000  0.000  0.000  0.000  0.000  0.000  0.013
   32  0.000  0.002  0.000  0.011  0.000  0.000  0.000  0.000  0.000  0.000  0.000  0.000  0.000  0.000  0.000  0.000  0.013
   33  0.000  0.002  0.000  0.011  0.000  0.000  0.000  0.000  0.000  0.000  0.000  0.000  0.000  0.000  0.000  0.000  0.013
   34  0.000  0.002  0.000  0.011  0.000  0.000  0.000  0.000  0.000  0.000  0.000  0.000  0.000  0.000  0.000  0.000  0.013
   35  0.000  0.002  0.008  0.003  0.000  0.000  0.000  0.000  0.000  0.000  0.000  0.000  0.000  0.000  0.000  0.000  0.013
   36  0.000  0.002  0.008  0.003  0.000  0.000  0.000  0.000  0.000  0.000  0.000  0.000  0.000  0.000  0.000  0.000  0.013
   37  0.000  0.001  0.002  0.000  0.000  0.000  0.000  0.000  0.000  0.000  0.000  0.000  0.000  0.000  0.000  0.000  0.003
   38  0.000  0.001  0.002  0.000  0.000  0.000  0.000  0.000  0.000  0.000  0.000  0.000  0.000  0.000  0.000  0.000  0.003
   39  0.000  0.001  0.001  0.000  0.000  0.000  0.000  0.000  0.000  0.000  0.000  0.000  0.000  0.000  0.000  0.000  0.002
   40  0.000  0.001  0.001  0.000  0.000  0.000  0.000  0.000  0.000  0.000  0.000  0.000  0.000  0.000  0.000  0.000  0.002
   41  0.000  0.000  0.000  0.001  0.000  0.000  0.000  0.000  0.000  0.000  0.000  0.000  0.000  0.000  0.000  0.000  0.002
   42  0.000  0.000  0.000  0.001  0.000  0.000  0.000  0.000  0.000  0.000  0.000  0.000  0.000  0.000  0.000  0.000  0.002
   43  0.000  0.007  0.009  0.000  0.000  0.000  0.000  0.000  0.000  0.000  0.000  0.000  0.000  0.000  0.000  0.000  0.017
   44  0.000  0.007  0.009  0.000  0.000  0.000  0.000  0.000  0.000  0.000  0.000  0.000  0.000  0.000  0.000  0.000  0.017
   45  0.000  0.005  0.001  0.001  0.000  0.000  0.000  0.000  0.000  0.000  0.000  0.000  0.000  0.000  0.000  0.000  0.007
   46  0.000  0.005  0.001  0.001  0.000  0.000  0.000  0.000  0.000  0.000  0.000  0.000  0.000  0.000  0.000  0.000  0.007
   47  0.000  0.000  0.012  0.023  0.000  0.000  0.000  0.000  0.000  0.000  0.000  0.000  0.000  0.000  0.000  0.000  0.035
   48  0.000  0.000  0.012  0.023  0.000  0.000  0.000  0.000  0.000  0.000  0.000  0.000  0.000  0.000  0.000  0.000  0.035
   49  0.000  0.000  0.012  0.023  0.000  0.000  0.000  0.000  0.000  0.000  0.000  0.000  0.000  0.000  0.000  0.000  0.035
   50  0.000  0.000  0.012  0.023  0.000  0.000  0.000  0.000  0.000  0.000  0.000  0.000  0.000  0.000  0.000  0.000  0.035
   51  0.000  0.005  0.001  0.001  0.000  0.000  0.000  0.000  0.000  0.000  0.000  0.000  0.000  0.000  0.000  0.000  0.007
   52  0.000  0.005  0.001  0.001  0.000  0.000  0.000  0.000  0.000  0.000  0.000  0.000  0.000  0.000  0.000  0.000  0.007
   53  0.000  0.007  0.009  0.000  0.000  0.000  0.000  0.000  0.000  0.000  0.000  0.000  0.000  0.000  0.000  0.000  0.017
   54  0.000  0.007  0.009  0.000  0.000  0.000  0.000  0.000  0.000  0.000  0.000  0.000  0.000  0.000  0.000  0.000  0.017
   55  0.000  0.000  0.000  0.001  0.000  0.000  0.000  0.000  0.000  0.000  0.000  0.000  0.000  0.000  0.000  0.000  0.002
   56  0.000  0.000  0.000  0.001  0.000  0.000  0.000  0.000  0.000  0.000  0.000  0.000  0.000  0.000  0.000  0.000  0.002
   57  0.000  0.001  0.001  0.000  0.000  0.000  0.000  0.000  0.000  0.000  0.000  0.000  0.000  0.000  0.000  0.000  0.002
   58  0.000  0.001  0.001  0.000  0.000  0.000  0.000  0.000  0.000  0.000  0.000  0.000  0.000  0.000  0.000  0.000  0.002
   59  0.000  0.001  0.002  0.000  0.000  0.000  0.000  0.000  0.000  0.000  0.000  0.000  0.000  0.000  0.000  0.000  0.003
   60  0.000  0.001  0.002  0.000  0.000  0.000  0.000  0.000  0.000  0.000  0.000  0.000  0.000  0.000  0.000  0.000  0.003
   61  0.000  0.002  0.008  0.003  0.000  0.000  0.000  0.000  0.000  0.000  0.000  0.000  0.000  0.000  0.000  0.000  0.013
   62  0.000  0.002  0.008  0.003  0.000  0.000  0.000  0.000  0.000  0.000  0.000  0.000  0.000  0.000  0.000  0.000  0.013
   63  0.000  0.002  0.000  0.011  0.000  0.000  0.000  0.000  0.000  0.000  0.000  0.000  0.000  0.000  0.000  0.000  0.013
   64  0.000  0.002  0.000  0.011  0.000  0.000  0.000  0.000  0.000  0.000  0.000  0.000  0.000  0.000  0.000  0.000  0.013
   65  0.000  0.000  0.000  0.000  0.000  0.000  0.000  0.000  0.000  0.000  0.000  0.001  0.000  0.000  0.000  0.000  0.001
   66  0.000  0.000  0.000  0.000  0.000  0.000  0.000  0.000  0.000  0.000  0.000  0.001  0.000  0.000  0.000  0.000  0.001
   67  0.000  0.000  0.000  0.000  0.000  0.000  0.000  0.000  0.000  0.000  0.000  0.001  0.000  0.000  0.000  0.000  0.001
   68  0.000  0.000  0.000  0.000  0.000  0.000  0.000  0.000  0.000  0.000  0.000  0.001  0.000  0.000  0.000  0.000  0.001
   69  0.000  0.000  0.000  0.000  0.000  0.000  0.000  0.000  0.000  0.000  0.000  0.001  0.000  0.000  0.000  0.000  0.001
   70  0.000  0.000  0.000  0.000  0.000  0.000  0.000  0.000  0.000  0.000  0.000  0.001  0.000  0.000  0.000  0.000  0.001
   71  0.000  0.000  0.000  0.000  0.000  0.000  0.000  0.000  0.000  0.000  0.000  0.001  0.000  0.000  0.000  0.000  0.001
   72  0.000  0.000  0.000  0.000  0.000  0.000  0.000  0.000  0.000  0.000  0.000  0.001  0.000  0.000  0.000  0.000  0.001
   73  0.000  0.000  0.000  0.000  0.000  0.000  0.000  0.000  0.000  0.000  0.000  0.000  0.000  0.000  0.000  0.000  0.004
   74  0.000  0.000  0.000  0.000  0.000  0.000  0.000  0.000  0.000  0.000  0.000  0.000  0.000  0.000  0.000  0.000  0.004
   75  0.000  0.000  0.000  0.000  0.000  0.000  0.000  0.000  0.000  0.000  0.000  0.000  0.000  0.000  0.000  0.000  0.004
   76  0.000  0.000  0.000  0.000  0.000  0.000  0.000  0.000  0.000  0.000  0.000  0.000  0.000  0.000  0.000  0.000  0.004
   77  0.000  0.000  0.000  0.000  0.000  0.000  0.000  0.000  0.000  0.000  0.000  0.000  0.000  0.000  0.000  0.000  0.004
   78  0.000  0.000  0.000  0.000  0.000  0.000  0.000  0.000  0.000  0.000  0.000  0.000  0.000  0.000  0.000  0.000  0.004
   79  0.000  0.000  0.000  0.000  0.000  0.000  0.000  0.000  0.000  0.000  0.000  0.000  0.000  0.000  0.000  0.000  0.004
   80  0.000  0.000  0.000  0.000  0.000  0.000  0.000  0.000  0.000  0.000  0.000  0.000  0.000  0.000  0.000  0.000  0.004
   81  0.000  0.000  0.000  0.000  0.000  0.000  0.000  0.000  0.000  0.000  0.000  0.000  0.000  0.000  0.000  0.000  0.002
   82  0.000  0.000  0.000  0.000  0.000  0.000  0.000  0.000  0.000  0.000  0.000  0.000  0.000  0.000  0.000  0.000  0.002
   83  0.000  0.000  0.000  0.000  0.000  0.000  0.000  0.000  0.000  0.000  0.000  0.000  0.000  0.000  0.000  0.000  0.002
   84  0.000  0.000  0.000  0.000  0.000  0.000  0.000  0.000  0.000  0.000  0.000  0.000  0.000  0.000  0.000  0.000  0.002
   85  0.000  0.000  0.000  0.000  0.000  0.000  0.000  0.000  0.000  0.000  0.000  0.000  0.000  0.000  0.000  0.000  0.002
   86  0.000  0.000  0.000  0.000  0.000  0.000  0.000  0.000  0.000  0.000  0.000  0.000  0.000  0.000  0.000  0.000  0.002
   87  0.000  0.000  0.000  0.000  0.000  0.000  0.000  0.000  0.000  0.000  0.000  0.000  0.000  0.000  0.000  0.000  0.002
   88  0.000  0.000  0.000  0.000  0.000  0.000  0.000  0.000  0.000  0.000  0.000  0.000  0.000  0.000  0.000  0.000  0.002
tot    0.002  0.153  0.272  0.317  0.008  0.004  0.009  0.001  0.002  0.006  0.001  0.008  0.001  0.005  0.003  0.003  0.794
```

The filled states of r²SCAN, per eV and atom, summed from VASP's projections with a Gaussian of standard deviation 0.15 eV, and the two spectra in barns per eV and atom, are below. Rows with next to no filled states are left out.

| Binding energy (eV) | O s | O p | O d | S s | S p | S d | S f | Sn s | Sn p | Sn d | At 1.5 keV | At 6 keV |
| --- | --- | --- | --- | --- | --- | --- | --- | --- | --- | --- | --- | --- |
| -0.4 | 0.000 | 0.002 | 0.000 | 0.000 | 0.000 | 0.000 | 0.000 | 0.000 | 0.000 | 0.000 | 4.68 | 0.0411 |
| -0.2 | 0.000 | 0.061 | 0.000 | 0.000 | 0.000 | 0.001 | 0.002 | 0.000 | 0.000 | 0.000 | 18.3 | 0.164 |
| 0.0 | 0.001 | 0.365 | 0.000 | 0.000 | 0.001 | 0.008 | 0.011 | 0.000 | 0.001 | 0.002 | 44.3 | 0.408 |
| 0.2 | 0.002 | 0.732 | 0.000 | 0.000 | 0.002 | 0.017 | 0.021 | 0.001 | 0.003 | 0.005 | 70.8 | 0.684 |
| 0.4 | 0.002 | 0.783 | 0.000 | 0.000 | 0.002 | 0.019 | 0.022 | 0.002 | 0.005 | 0.005 | 81.2 | 0.84 |
| 0.6 | 0.002 | 0.626 | 0.000 | 0.000 | 0.002 | 0.017 | 0.016 | 0.003 | 0.005 | 0.003 | 74.8 | 0.847 |
| 0.8 | 0.002 | 0.491 | 0.000 | 0.000 | 0.002 | 0.012 | 0.012 | 0.003 | 0.004 | 0.003 | 63.5 | 0.792 |
| 1.0 | 0.003 | 0.422 | 0.000 | 0.000 | 0.002 | 0.010 | 0.009 | 0.004 | 0.004 | 0.003 | 52.3 | 0.708 |
| 1.2 | 0.002 | 0.286 | 0.000 | 0.000 | 0.001 | 0.009 | 0.006 | 0.004 | 0.002 | 0.002 | 38 | 0.542 |
| 1.4 | 0.001 | 0.094 | 0.000 | 0.000 | 0.000 | 0.004 | 0.002 | 0.001 | 0.001 | 0.001 | 26.4 | 0.355 |
| 1.6 | 0.001 | 0.138 | 0.000 | 0.000 | 0.001 | 0.018 | 0.002 | 0.000 | 0.000 | 0.001 | 30.9 | 0.337 |
| 1.8 | 0.004 | 0.406 | 0.001 | 0.000 | 0.004 | 0.052 | 0.004 | 0.000 | 0.001 | 0.004 | 51.7 | 0.536 |
| 2.0 | 0.007 | 0.527 | 0.001 | 0.000 | 0.006 | 0.067 | 0.005 | 0.001 | 0.002 | 0.007 | 74.3 | 0.807 |
| 2.2 | 0.008 | 0.570 | 0.001 | 0.000 | 0.008 | 0.070 | 0.006 | 0.001 | 0.004 | 0.009 | 87.9 | 1.02 |
| 2.4 | 0.008 | 0.536 | 0.001 | 0.000 | 0.010 | 0.066 | 0.005 | 0.002 | 0.005 | 0.008 | 91.3 | 1.12 |
| 2.6 | 0.008 | 0.482 | 0.001 | 0.000 | 0.010 | 0.058 | 0.003 | 0.002 | 0.006 | 0.007 | 89.5 | 1.16 |
| 2.8 | 0.008 | 0.482 | 0.001 | 0.001 | 0.010 | 0.058 | 0.003 | 0.002 | 0.006 | 0.007 | 88.4 | 1.19 |
| 3.0 | 0.009 | 0.455 | 0.001 | 0.001 | 0.011 | 0.054 | 0.002 | 0.002 | 0.007 | 0.007 | 88.7 | 1.27 |
| 3.2 | 0.012 | 0.439 | 0.001 | 0.001 | 0.012 | 0.051 | 0.002 | 0.003 | 0.009 | 0.007 | 89.1 | 1.41 |
| 3.4 | 0.015 | 0.386 | 0.001 | 0.001 | 0.015 | 0.044 | 0.001 | 0.004 | 0.012 | 0.005 | 88.3 | 1.57 |
| 3.6 | 0.017 | 0.350 | 0.001 | 0.002 | 0.015 | 0.040 | 0.002 | 0.005 | 0.015 | 0.004 | 84 | 1.66 |
| 3.8 | 0.015 | 0.264 | 0.000 | 0.001 | 0.012 | 0.030 | 0.002 | 0.005 | 0.014 | 0.003 | 75.3 | 1.64 |
| 4.0 | 0.015 | 0.183 | 0.000 | 0.001 | 0.011 | 0.021 | 0.002 | 0.007 | 0.011 | 0.002 | 65.9 | 1.58 |
| 4.2 | 0.020 | 0.166 | 0.000 | 0.001 | 0.014 | 0.018 | 0.002 | 0.012 | 0.008 | 0.001 | 54.2 | 1.4 |
| 4.4 | 0.011 | 0.076 | 0.000 | 0.001 | 0.008 | 0.008 | 0.001 | 0.007 | 0.003 | 0.001 | 34.6 | 0.926 |
| 4.6 | 0.001 | 0.009 | 0.000 | 0.000 | 0.001 | 0.001 | 0.000 | 0.001 | 0.000 | 0.000 | 15.9 | 0.415 |
| 4.8 | 0.000 | 0.001 | 0.000 | 0.000 | 0.000 | 0.000 | 0.000 | 0.000 | 0.000 | 0.000 | 14.6 | 0.284 |
| 5.0 | 0.007 | 0.025 | 0.000 | 0.001 | 0.010 | 0.000 | 0.000 | 0.000 | 0.000 | 0.000 | 41.6 | 0.718 |
| 5.2 | 0.043 | 0.149 | 0.002 | 0.007 | 0.056 | 0.002 | 0.000 | 0.001 | 0.002 | 0.002 | 90.7 | 1.57 |
| 5.4 | 0.068 | 0.236 | 0.003 | 0.012 | 0.088 | 0.003 | 0.000 | 0.001 | 0.003 | 0.003 | 128 | 2.23 |
| 5.6 | 0.061 | 0.215 | 0.002 | 0.012 | 0.079 | 0.002 | 0.000 | 0.001 | 0.003 | 0.003 | 124 | 2.2 |
| 5.8 | 0.035 | 0.123 | 0.001 | 0.008 | 0.044 | 0.001 | 0.000 | 0.001 | 0.002 | 0.001 | 92.6 | 1.64 |
| 6.0 | 0.012 | 0.046 | 0.000 | 0.003 | 0.018 | 0.000 | 0.000 | 0.001 | 0.001 | 0.001 | 73.6 | 1.23 |
| 6.2 | 0.021 | 0.106 | 0.001 | 0.002 | 0.050 | 0.001 | 0.000 | 0.001 | 0.002 | 0.007 | 93.3 | 1.42 |
| 6.4 | 0.039 | 0.199 | 0.002 | 0.003 | 0.094 | 0.001 | 0.000 | 0.001 | 0.004 | 0.013 | 127 | 1.9 |
| 6.6 | 0.038 | 0.195 | 0.002 | 0.003 | 0.092 | 0.001 | 0.000 | 0.001 | 0.006 | 0.012 | 139 | 2.16 |
| 6.8 | 0.034 | 0.187 | 0.002 | 0.003 | 0.086 | 0.002 | 0.000 | 0.001 | 0.010 | 0.008 | 131 | 2.18 |
| 7.0 | 0.026 | 0.176 | 0.002 | 0.003 | 0.079 | 0.003 | 0.000 | 0.001 | 0.017 | 0.004 | 116 | 2.11 |
| 7.2 | 0.022 | 0.176 | 0.001 | 0.002 | 0.078 | 0.003 | 0.000 | 0.001 | 0.022 | 0.002 | 102 | 2 |
| 7.4 | 0.018 | 0.155 | 0.001 | 0.002 | 0.068 | 0.003 | 0.000 | 0.002 | 0.021 | 0.001 | 85.9 | 1.81 |
| 7.6 | 0.013 | 0.099 | 0.001 | 0.002 | 0.042 | 0.002 | 0.000 | 0.004 | 0.014 | 0.001 | 68.7 | 1.58 |
| 7.8 | 0.011 | 0.074 | 0.001 | 0.004 | 0.030 | 0.002 | 0.000 | 0.007 | 0.009 | 0.001 | 55.7 | 1.41 |
| 8.0 | 0.010 | 0.051 | 0.000 | 0.005 | 0.019 | 0.001 | 0.000 | 0.007 | 0.005 | 0.001 | 49.7 | 1.37 |
| 8.2 | 0.011 | 0.044 | 0.000 | 0.006 | 0.015 | 0.001 | 0.000 | 0.008 | 0.004 | 0.001 | 52.6 | 1.53 |
| 8.4 | 0.018 | 0.064 | 0.001 | 0.011 | 0.021 | 0.002 | 0.000 | 0.014 | 0.005 | 0.002 | 58.6 | 1.75 |
| 8.6 | 0.015 | 0.054 | 0.000 | 0.009 | 0.017 | 0.001 | 0.000 | 0.013 | 0.004 | 0.002 | 56.5 | 1.7 |
| 8.8 | 0.009 | 0.028 | 0.000 | 0.006 | 0.008 | 0.001 | 0.000 | 0.007 | 0.002 | 0.001 | 55.2 | 1.59 |
| 9.0 | 0.020 | 0.034 | 0.000 | 0.015 | 0.006 | 0.001 | 0.000 | 0.004 | 0.003 | 0.002 | 72.3 | 1.93 |
| 9.2 | 0.042 | 0.064 | 0.001 | 0.031 | 0.009 | 0.001 | 0.000 | 0.005 | 0.007 | 0.004 | 97.2 | 2.51 |
| 9.4 | 0.038 | 0.059 | 0.001 | 0.029 | 0.008 | 0.001 | 0.000 | 0.003 | 0.007 | 0.003 | 108 | 2.81 |
| 9.6 | 0.038 | 0.058 | 0.001 | 0.030 | 0.007 | 0.000 | 0.000 | 0.002 | 0.009 | 0.002 | 110 | 2.91 |
| 9.8 | 0.043 | 0.069 | 0.001 | 0.035 | 0.009 | 0.000 | 0.000 | 0.003 | 0.011 | 0.002 | 107 | 2.97 |
| 10.0 | 0.030 | 0.056 | 0.001 | 0.025 | 0.009 | 0.001 | 0.000 | 0.010 | 0.007 | 0.001 | 96.5 | 2.85 |
| 10.2 | 0.023 | 0.051 | 0.001 | 0.020 | 0.009 | 0.001 | 0.000 | 0.015 | 0.005 | 0.001 | 82.7 | 2.63 |
| 10.4 | 0.018 | 0.043 | 0.000 | 0.017 | 0.008 | 0.001 | 0.000 | 0.016 | 0.003 | 0.001 | 72.8 | 2.46 |
| 10.6 | 0.017 | 0.041 | 0.000 | 0.017 | 0.007 | 0.001 | 0.000 | 0.017 | 0.002 | 0.001 | 67.8 | 2.38 |
| 10.8 | 0.017 | 0.042 | 0.001 | 0.018 | 0.007 | 0.001 | 0.000 | 0.019 | 0.002 | 0.001 | 62.2 | 2.25 |
| 11.0 | 0.012 | 0.029 | 0.000 | 0.013 | 0.005 | 0.000 | 0.000 | 0.014 | 0.001 | 0.000 | 52 | 1.91 |
| 11.2 | 0.009 | 0.024 | 0.000 | 0.011 | 0.004 | 0.000 | 0.000 | 0.013 | 0.001 | 0.000 | 39.8 | 1.5 |
| 11.4 | 0.007 | 0.017 | 0.000 | 0.008 | 0.002 | 0.000 | 0.000 | 0.009 | 0.000 | 0.000 | 27.2 | 1.04 |
| 11.6 | 0.003 | 0.007 | 0.000 | 0.003 | 0.001 | 0.000 | 0.000 | 0.004 | 0.000 | 0.000 | 14.7 | 0.571 |
| 11.8 | 0.001 | 0.001 | 0.000 | 0.001 | 0.000 | 0.000 | 0.000 | 0.001 | 0.000 | 0.000 | 5.71 | 0.223 |
| 18.6 | 0.004 | 0.000 | 0.000 | 0.000 | 0.001 | 0.000 | 0.000 | 0.000 | 0.000 | 0.002 | 103 | 1.59 |
| 18.8 | 0.069 | 0.006 | 0.000 | 0.000 | 0.016 | 0.005 | 0.000 | 0.000 | 0.000 | 0.033 | 316 | 4.89 |
| 19.0 | 0.255 | 0.023 | 0.001 | 0.000 | 0.062 | 0.018 | 0.002 | 0.000 | 0.000 | 0.120 | 581 | 9.03 |
| 19.2 | 0.304 | 0.029 | 0.001 | 0.000 | 0.078 | 0.021 | 0.002 | 0.000 | 0.001 | 0.130 | 696 | 10.9 |
| 19.4 | 0.241 | 0.024 | 0.001 | 0.000 | 0.068 | 0.017 | 0.002 | 0.000 | 0.001 | 0.077 | 656 | 10.8 |
| 19.6 | 0.335 | 0.029 | 0.001 | 0.003 | 0.095 | 0.023 | 0.003 | 0.000 | 0.002 | 0.025 | 675 | 11.9 |
| 19.8 | 0.728 | 0.054 | 0.002 | 0.006 | 0.187 | 0.048 | 0.005 | 0.001 | 0.008 | 0.013 | 780 | 14.5 |
| 20.0 | 0.703 | 0.042 | 0.001 | 0.004 | 0.156 | 0.043 | 0.005 | 0.003 | 0.011 | 0.013 | 755 | 14.3 |
| 20.2 | 0.399 | 0.019 | 0.001 | 0.002 | 0.078 | 0.023 | 0.003 | 0.009 | 0.005 | 0.008 | 558 | 10.7 |
| 20.4 | 0.206 | 0.009 | 0.000 | 0.001 | 0.038 | 0.011 | 0.001 | 0.009 | 0.001 | 0.004 | 416 | 7.47 |
| 20.6 | 0.045 | 0.002 | 0.000 | 0.000 | 0.008 | 0.002 | 0.000 | 0.002 | 0.000 | 0.016 | 747 | 10.7 |
| 20.8 | 0.004 | 0.000 | 0.000 | 0.000 | 0.001 | 0.000 | 0.000 | 0.000 | 0.000 | 0.339 | 1890 | 25.1 |
| 21.0 | 0.008 | 0.001 | 0.000 | 0.000 | 0.001 | 0.000 | 0.000 | 0.000 | 0.000 | 1.310 | 3020 | 39.9 |
| 21.2 | 0.008 | 0.001 | 0.000 | 0.001 | 0.001 | 0.000 | 0.000 | 0.000 | 0.000 | 0.896 | 2790 | 37 |
| 21.4 | 0.023 | 0.004 | 0.000 | 0.005 | 0.003 | 0.001 | 0.000 | 0.000 | 0.000 | 0.222 | 1800 | 24 |
| 21.6 | 0.060 | 0.007 | 0.000 | 0.010 | 0.008 | 0.003 | 0.000 | 0.000 | 0.000 | 0.287 | 1380 | 18.8 |
| 21.8 | 0.109 | 0.007 | 0.000 | 0.008 | 0.013 | 0.004 | 0.000 | 0.000 | 0.000 | 0.452 | 1410 | 19.3 |
| 22.0 | 0.092 | 0.004 | 0.000 | 0.003 | 0.011 | 0.004 | 0.000 | 0.000 | 0.000 | 0.369 | 1150 | 15.7 |
| 22.2 | 0.020 | 0.001 | 0.000 | 0.000 | 0.002 | 0.001 | 0.000 | 0.000 | 0.000 | 0.080 | 591 | 8.08 |
| 22.4 | 0.001 | 0.000 | 0.000 | 0.000 | 0.000 | 0.000 | 0.000 | 0.000 | 0.000 | 0.004 | 179 | 2.44 |
| 23.6 | 0.001 | 0.000 | 0.000 | 0.001 | 0.000 | 0.000 | 0.000 | 0.000 | 0.000 | 0.000 | 73.7 | 1.88 |
| 23.8 | 0.048 | 0.008 | 0.001 | 0.039 | 0.000 | 0.000 | 0.002 | 0.000 | 0.000 | 0.002 | 262 | 6.68 |
| 24.0 | 0.297 | 0.047 | 0.003 | 0.243 | 0.000 | 0.000 | 0.010 | 0.001 | 0.001 | 0.016 | 514 | 13.1 |
| 24.2 | 0.364 | 0.057 | 0.004 | 0.296 | 0.000 | 0.000 | 0.012 | 0.002 | 0.001 | 0.020 | 555 | 14.1 |
| 24.4 | 0.090 | 0.014 | 0.001 | 0.073 | 0.000 | 0.000 | 0.003 | 0.001 | 0.000 | 0.005 | 330 | 8.4 |
| 24.6 | 0.004 | 0.001 | 0.000 | 0.004 | 0.000 | 0.000 | 0.000 | 0.000 | 0.000 | 0.000 | 109 | 2.76 |

The peaks at 1.5 keV are below. A peak's place in LAK is the energy that has the same share of the electrons above it.

| Phase | Binding energy (eV) | In LAK (eV) | Height (b/eV per atom) | Made of |
| --- | --- | --- | --- | --- |
| SnS2O8 | 0.4 ± <0.1 | 0.4 | 81.2 | O p 69%, Sn d 20% |
| SnS2O8 | 2.4 ± <0.1 | 2.4 | 91.3 | O p 47%, Sn d 32% |
| SnS2O8 | 5.5 ± 0.1 | 5.6 | 131 | O s 46%, S p 22%, O p 12% |
| SnS2O8 | 6.6 ± 0.1 | 6.7 | 139 | O s 28%, Sn d 27%, S p 26%, O p 11% |
| SnS2O8 | 9.6 ± 0.2 | 9.8 | 110 | O s 39%, S s 34% |
| SnS2O8 | 19.2 ± 0.4 | 19.6 | 696 | Sn d 53%, O s 42% |
| SnS2O8 | 19.9 ± 0.5 | 20.4 | 794 | O s 83% |
| SnS2O8 | 21.1 ± 0.2 | 21.3 | 3100 | Sn d 99% |
| SnS2O8 | 21.8 ± 0.3 | 22.1 | 1410 | Sn d 93% |
| SnS2O8 | 24.1 ± 0.4 | 24.5 | 576 | O s 47%, S s 43% |

### TiSO5, a competing phase

In r²SCAN, on a 6×4×3 mesh, the highest filled level is at 2.2603 eV. The settings and the last cycles are below, and then, as a sample of VASP's projections, those of the highest filled band at the first k-point. The atoms are 20 O, 4 S, 4 Ti, in that order.

```
ENCUT = 500
ISMEAR = 0
SIGMA = 0.03
METAGGA = R2SCAN
LORBIT = 1
RWIGS = 0.85 1.1 1.45

       N       E                     dE             d eps       ncg     rms          rms(c)
DAV:   8    -0.275229032934E+03   -0.26166E-04   -0.47382E-04 14416   0.134E-01    0.340E-02
DAV:   9    -0.275229037282E+03   -0.43474E-05   -0.13898E-05  6944   0.615E-02
   1 F= -.27522904E+03 E0= -.27522904E+03  d E =-.119388E-13

band    96 # energy    2.14324013 # occ.  2.00000000
ion      s     py     pz     px    dxy    dyz    dz2    dxz  x2-y2  fy3x2   fxyz   fyz2    fz3   fxz2   fzx2    fx3    tot
    1  0.000  0.006  0.005  0.000  0.000  0.000  0.000  0.000  0.000  0.000  0.000  0.000  0.000  0.000  0.000  0.000  0.012
    2  0.000  0.002  0.006  0.001  0.000  0.000  0.000  0.000  0.000  0.000  0.000  0.000  0.000  0.000  0.000  0.000  0.010
    3  0.000  0.002  0.006  0.001  0.000  0.000  0.000  0.000  0.000  0.000  0.000  0.000  0.000  0.000  0.000  0.000  0.010
    4  0.000  0.006  0.005  0.000  0.000  0.000  0.000  0.000  0.000  0.000  0.000  0.000  0.000  0.000  0.000  0.000  0.012
    5  0.000  0.001  0.000  0.000  0.000  0.000  0.000  0.000  0.000  0.000  0.000  0.000  0.000  0.000  0.000  0.000  0.001
    6  0.000  0.001  0.000  0.000  0.000  0.000  0.000  0.000  0.000  0.000  0.000  0.000  0.000  0.000  0.000  0.000  0.002
    7  0.000  0.001  0.000  0.000  0.000  0.000  0.000  0.000  0.000  0.000  0.000  0.000  0.000  0.000  0.000  0.000  0.002
    8  0.000  0.001  0.000  0.000  0.000  0.000  0.000  0.000  0.000  0.000  0.000  0.000  0.000  0.000  0.000  0.000  0.001
    9  0.000  0.009  0.003  0.001  0.000  0.000  0.000  0.000  0.000  0.000  0.000  0.000  0.000  0.000  0.000  0.000  0.014
   10  0.000  0.007  0.002  0.004  0.000  0.000  0.000  0.000  0.000  0.000  0.000  0.000  0.000  0.000  0.000  0.000  0.013
   11  0.000  0.007  0.002  0.004  0.000  0.000  0.000  0.000  0.000  0.000  0.000  0.000  0.000  0.000  0.000  0.000  0.013
   12  0.000  0.009  0.003  0.001  0.000  0.000  0.000  0.000  0.000  0.000  0.000  0.000  0.000  0.000  0.000  0.000  0.014
   13  0.000  0.078  0.020  0.044  0.000  0.000  0.000  0.000  0.000  0.000  0.000  0.000  0.000  0.000  0.000  0.000  0.143
   14  0.000  0.081  0.022  0.050  0.000  0.000  0.000  0.000  0.000  0.000  0.000  0.000  0.000  0.000  0.000  0.000  0.153
   15  0.000  0.081  0.022  0.050  0.000  0.000  0.000  0.000  0.000  0.000  0.000  0.000  0.000  0.000  0.000  0.000  0.153
   16  0.000  0.078  0.020  0.044  0.000  0.000  0.000  0.000  0.000  0.000  0.000  0.000  0.000  0.000  0.000  0.000  0.143
   17  0.000  0.000  0.001  0.001  0.000  0.000  0.000  0.000  0.000  0.000  0.000  0.000  0.000  0.000  0.000  0.000  0.003
   18  0.000  0.001  0.001  0.003  0.000  0.000  0.000  0.000  0.000  0.000  0.000  0.000  0.000  0.000  0.000  0.000  0.004
   19  0.000  0.001  0.001  0.003  0.000  0.000  0.000  0.000  0.000  0.000  0.000  0.000  0.000  0.000  0.000  0.000  0.004
   20  0.000  0.000  0.001  0.001  0.000  0.000  0.000  0.000  0.000  0.000  0.000  0.000  0.000  0.000  0.000  0.000  0.003
   21  0.000  0.000  0.000  0.000  0.000  0.000  0.001  0.000  0.000  0.000  0.000  0.000  0.000  0.000  0.000  0.000  0.002
   22  0.000  0.000  0.000  0.000  0.000  0.000  0.001  0.000  0.000  0.000  0.000  0.000  0.000  0.000  0.000  0.000  0.002
   23  0.000  0.000  0.000  0.000  0.000  0.000  0.001  0.000  0.000  0.000  0.000  0.000  0.000  0.000  0.000  0.000  0.002
   24  0.000  0.000  0.000  0.000  0.000  0.000  0.001  0.000  0.000  0.000  0.000  0.000  0.000  0.000  0.000  0.000  0.002
   25  0.000  0.000  0.000  0.000  0.001  0.000  0.000  0.000  0.001  0.000  0.000  0.000  0.000  0.001  0.006  0.005  0.015
   26  0.000  0.000  0.000  0.000  0.001  0.000  0.000  0.000  0.001  0.000  0.000  0.000  0.000  0.001  0.006  0.005  0.015
   27  0.000  0.000  0.000  0.001  0.000  0.000  0.001  0.000  0.000  0.002  0.002  0.000  0.005  0.002  0.002  0.000  0.015
   28  0.000  0.000  0.000  0.001  0.000  0.000  0.001  0.000  0.000  0.002  0.002  0.000  0.005  0.002  0.002  0.000  0.015
tot    0.002  0.372  0.125  0.211  0.001  0.002  0.004  0.002  0.003  0.005  0.004  0.001  0.011  0.005  0.016  0.010  0.775
```

In LAK, on a 6×4×3 mesh, the highest filled level is at 2.3385 eV. The settings and the last cycles are below, and then, as a sample of VASP's projections, those of the highest filled band at the first k-point. The atoms are 20 O, 4 S, 4 Ti, in that order.

```
ENCUT = 500
ISMEAR = 0
SIGMA = 0.03
METAGGA = LAK
LORBIT = 1
RWIGS = 0.85 1.1 1.45

       N       E                     dE             d eps       ncg     rms          rms(c)
DAV:   8    -0.181052454781E+03    0.35791E-04   -0.15019E-03 14544   0.247E-01    0.541E-02
DAV:   9    -0.181052458619E+03   -0.38374E-05   -0.38982E-05  7064   0.935E-02
   1 F= -.18105246E+03 E0= -.18105246E+03  d E =-.178607E-59

band    96 # energy    2.22616652 # occ.  2.00000000
ion      s     py     pz     px    dxy    dyz    dz2    dxz  x2-y2  fy3x2   fxyz   fyz2    fz3   fxz2   fzx2    fx3    tot
    1  0.000  0.005  0.005  0.000  0.000  0.000  0.000  0.000  0.000  0.000  0.000  0.000  0.000  0.000  0.000  0.000  0.011
    2  0.000  0.002  0.006  0.001  0.000  0.000  0.000  0.000  0.000  0.000  0.000  0.000  0.000  0.000  0.000  0.000  0.009
    3  0.000  0.002  0.006  0.001  0.000  0.000  0.000  0.000  0.000  0.000  0.000  0.000  0.000  0.000  0.000  0.000  0.009
    4  0.000  0.005  0.005  0.000  0.000  0.000  0.000  0.000  0.000  0.000  0.000  0.000  0.000  0.000  0.000  0.000  0.011
    5  0.000  0.001  0.000  0.000  0.000  0.000  0.000  0.000  0.000  0.000  0.000  0.000  0.000  0.000  0.000  0.000  0.001
    6  0.000  0.001  0.000  0.000  0.000  0.000  0.000  0.000  0.000  0.000  0.000  0.000  0.000  0.000  0.000  0.000  0.001
    7  0.000  0.001  0.000  0.000  0.000  0.000  0.000  0.000  0.000  0.000  0.000  0.000  0.000  0.000  0.000  0.000  0.001
    8  0.000  0.001  0.000  0.000  0.000  0.000  0.000  0.000  0.000  0.000  0.000  0.000  0.000  0.000  0.000  0.000  0.001
    9  0.000  0.009  0.003  0.001  0.000  0.000  0.000  0.000  0.000  0.000  0.000  0.000  0.000  0.000  0.000  0.000  0.013
   10  0.000  0.007  0.002  0.003  0.000  0.000  0.000  0.000  0.000  0.000  0.000  0.000  0.000  0.000  0.000  0.000  0.012
   11  0.000  0.007  0.002  0.003  0.000  0.000  0.000  0.000  0.000  0.000  0.000  0.000  0.000  0.000  0.000  0.000  0.012
   12  0.000  0.009  0.003  0.001  0.000  0.000  0.000  0.000  0.000  0.000  0.000  0.000  0.000  0.000  0.000  0.000  0.013
   13  0.000  0.079  0.020  0.044  0.000  0.000  0.000  0.000  0.000  0.000  0.000  0.000  0.000  0.000  0.000  0.000  0.144
   14  0.000  0.082  0.022  0.050  0.000  0.000  0.000  0.000  0.000  0.000  0.000  0.000  0.000  0.000  0.000  0.000  0.155
   15  0.000  0.082  0.023  0.050  0.000  0.000  0.000  0.000  0.000  0.000  0.000  0.000  0.000  0.000  0.000  0.000  0.154
   16  0.000  0.079  0.020  0.044  0.000  0.000  0.000  0.000  0.000  0.000  0.000  0.000  0.000  0.000  0.000  0.000  0.144
   17  0.000  0.000  0.001  0.001  0.000  0.000  0.000  0.000  0.000  0.000  0.000  0.000  0.000  0.000  0.000  0.000  0.002
   18  0.000  0.001  0.001  0.003  0.000  0.000  0.000  0.000  0.000  0.000  0.000  0.000  0.000  0.000  0.000  0.000  0.004
   19  0.000  0.001  0.001  0.003  0.000  0.000  0.000  0.000  0.000  0.000  0.000  0.000  0.000  0.000  0.000  0.000  0.004
   20  0.000  0.000  0.001  0.001  0.000  0.000  0.000  0.000  0.000  0.000  0.000  0.000  0.000  0.000  0.000  0.000  0.002
   21  0.000  0.000  0.000  0.000  0.000  0.000  0.001  0.000  0.000  0.000  0.000  0.000  0.000  0.000  0.000  0.000  0.002
   22  0.000  0.000  0.000  0.000  0.000  0.000  0.001  0.000  0.000  0.000  0.000  0.000  0.000  0.000  0.000  0.000  0.002
   23  0.000  0.000  0.000  0.000  0.000  0.000  0.001  0.000  0.000  0.000  0.000  0.000  0.000  0.000  0.000  0.000  0.002
   24  0.000  0.000  0.000  0.000  0.000  0.000  0.001  0.000  0.000  0.000  0.000  0.000  0.000  0.000  0.000  0.000  0.002
   25  0.000  0.000  0.000  0.000  0.000  0.000  0.000  0.000  0.001  0.000  0.000  0.000  0.000  0.001  0.006  0.005  0.015
   26  0.000  0.000  0.000  0.000  0.000  0.000  0.000  0.000  0.001  0.000  0.000  0.000  0.000  0.001  0.006  0.005  0.015
   27  0.000  0.000  0.000  0.001  0.000  0.000  0.001  0.000  0.000  0.002  0.002  0.000  0.005  0.002  0.002  0.000  0.015
   28  0.000  0.000  0.000  0.001  0.000  0.000  0.001  0.000  0.000  0.002  0.002  0.000  0.005  0.002  0.002  0.000  0.015
tot    0.002  0.374  0.124  0.208  0.001  0.002  0.004  0.002  0.003  0.005  0.004  0.001  0.011  0.005  0.016  0.010  0.772
```

The filled states of r²SCAN, per eV and atom, summed from VASP's projections with a Gaussian of standard deviation 0.15 eV, and the two spectra in barns per eV and atom, are below. Rows with next to no filled states are left out.

| Binding energy (eV) | O s | O p | O d | S s | S p | S d | S f | Ti s | Ti p | Ti d | Ti f | At 1.5 keV | At 6 keV |
| --- | --- | --- | --- | --- | --- | --- | --- | --- | --- | --- | --- | --- | --- |
| -0.4 | 0.000 | 0.001 | 0.000 | 0.000 | 0.000 | 0.000 | 0.000 | 0.000 | 0.000 | 0.000 | 0.000 | 2.11 | 0.0129 |
| -0.2 | 0.000 | 0.035 | 0.000 | 0.000 | 0.000 | 0.000 | 0.001 | 0.000 | 0.000 | 0.001 | 0.001 | 8.05 | 0.0503 |
| 0.0 | 0.001 | 0.196 | 0.000 | 0.000 | 0.000 | 0.001 | 0.003 | 0.000 | 0.001 | 0.007 | 0.006 | 19.8 | 0.127 |
| 0.2 | 0.001 | 0.353 | 0.000 | 0.000 | 0.001 | 0.002 | 0.006 | 0.001 | 0.003 | 0.011 | 0.010 | 35.8 | 0.237 |
| 0.4 | 0.002 | 0.564 | 0.000 | 0.000 | 0.001 | 0.003 | 0.013 | 0.001 | 0.006 | 0.017 | 0.012 | 52.6 | 0.361 |
| 0.6 | 0.003 | 0.720 | 0.000 | 0.000 | 0.002 | 0.004 | 0.017 | 0.002 | 0.009 | 0.028 | 0.016 | 64.4 | 0.46 |
| 0.8 | 0.004 | 0.643 | 0.000 | 0.000 | 0.002 | 0.005 | 0.014 | 0.002 | 0.010 | 0.039 | 0.015 | 67.3 | 0.508 |
| 1.0 | 0.004 | 0.572 | 0.000 | 0.000 | 0.003 | 0.007 | 0.011 | 0.003 | 0.011 | 0.053 | 0.013 | 64.2 | 0.518 |
| 1.2 | 0.003 | 0.477 | 0.000 | 0.000 | 0.002 | 0.008 | 0.008 | 0.003 | 0.009 | 0.061 | 0.011 | 60 | 0.521 |
| 1.4 | 0.003 | 0.405 | 0.000 | 0.000 | 0.002 | 0.010 | 0.006 | 0.004 | 0.012 | 0.068 | 0.011 | 59.5 | 0.567 |
| 1.6 | 0.004 | 0.437 | 0.001 | 0.000 | 0.003 | 0.013 | 0.005 | 0.007 | 0.022 | 0.083 | 0.015 | 62 | 0.638 |
| 1.8 | 0.003 | 0.413 | 0.001 | 0.000 | 0.002 | 0.015 | 0.004 | 0.007 | 0.025 | 0.083 | 0.014 | 60.5 | 0.633 |
| 2.0 | 0.002 | 0.342 | 0.001 | 0.000 | 0.001 | 0.020 | 0.003 | 0.004 | 0.019 | 0.064 | 0.010 | 53.9 | 0.536 |
| 2.2 | 0.002 | 0.354 | 0.001 | 0.000 | 0.001 | 0.038 | 0.003 | 0.002 | 0.012 | 0.036 | 0.006 | 48.7 | 0.445 |
| 2.4 | 0.003 | 0.428 | 0.002 | 0.000 | 0.001 | 0.055 | 0.004 | 0.002 | 0.010 | 0.029 | 0.005 | 46.9 | 0.412 |
| 2.6 | 0.003 | 0.391 | 0.002 | 0.000 | 0.002 | 0.050 | 0.004 | 0.003 | 0.009 | 0.028 | 0.005 | 45.3 | 0.406 |
| 2.8 | 0.003 | 0.339 | 0.001 | 0.000 | 0.002 | 0.044 | 0.004 | 0.003 | 0.008 | 0.025 | 0.004 | 43.8 | 0.409 |
| 3.0 | 0.003 | 0.347 | 0.001 | 0.000 | 0.002 | 0.044 | 0.003 | 0.003 | 0.008 | 0.025 | 0.004 | 46.3 | 0.455 |
| 3.2 | 0.004 | 0.412 | 0.002 | 0.000 | 0.002 | 0.051 | 0.003 | 0.005 | 0.010 | 0.036 | 0.005 | 55.6 | 0.594 |
| 3.4 | 0.005 | 0.481 | 0.002 | 0.000 | 0.003 | 0.054 | 0.003 | 0.010 | 0.018 | 0.067 | 0.006 | 69.4 | 0.815 |
| 3.6 | 0.006 | 0.542 | 0.001 | 0.000 | 0.004 | 0.055 | 0.003 | 0.017 | 0.024 | 0.108 | 0.006 | 79.6 | 0.991 |
| 3.8 | 0.005 | 0.535 | 0.001 | 0.000 | 0.003 | 0.057 | 0.003 | 0.016 | 0.020 | 0.112 | 0.004 | 77.9 | 0.985 |
| 4.0 | 0.005 | 0.457 | 0.001 | 0.000 | 0.002 | 0.053 | 0.003 | 0.013 | 0.012 | 0.090 | 0.002 | 62.5 | 0.79 |
| 4.2 | 0.003 | 0.252 | 0.001 | 0.000 | 0.001 | 0.030 | 0.002 | 0.008 | 0.005 | 0.048 | 0.001 | 38.5 | 0.487 |
| 4.4 | 0.001 | 0.053 | 0.000 | 0.000 | 0.000 | 0.006 | 0.000 | 0.002 | 0.001 | 0.010 | 0.000 | 16.6 | 0.21 |
| 4.6 | 0.000 | 0.003 | 0.000 | 0.000 | 0.000 | 0.000 | 0.000 | 0.000 | 0.000 | 0.001 | 0.000 | 4.59 | 0.0581 |
| 6.0 | 0.002 | 0.012 | 0.000 | 0.000 | 0.005 | 0.000 | 0.000 | 0.000 | 0.000 | 0.001 | 0.000 | 26.3 | 0.354 |
| 6.2 | 0.022 | 0.114 | 0.002 | 0.000 | 0.052 | 0.000 | 0.000 | 0.000 | 0.004 | 0.009 | 0.002 | 70.9 | 0.955 |
| 6.4 | 0.055 | 0.286 | 0.004 | 0.001 | 0.131 | 0.001 | 0.000 | 0.001 | 0.011 | 0.022 | 0.005 | 123 | 1.65 |
| 6.6 | 0.059 | 0.316 | 0.005 | 0.001 | 0.144 | 0.001 | 0.000 | 0.002 | 0.016 | 0.023 | 0.006 | 154 | 2.08 |
| 6.8 | 0.058 | 0.332 | 0.004 | 0.001 | 0.152 | 0.001 | 0.000 | 0.002 | 0.023 | 0.023 | 0.007 | 161 | 2.18 |
| 7.0 | 0.050 | 0.300 | 0.004 | 0.001 | 0.137 | 0.001 | 0.000 | 0.005 | 0.018 | 0.028 | 0.005 | 151 | 2.09 |
| 7.2 | 0.040 | 0.262 | 0.003 | 0.001 | 0.119 | 0.001 | 0.000 | 0.010 | 0.010 | 0.034 | 0.002 | 131 | 1.9 |
| 7.4 | 0.032 | 0.236 | 0.003 | 0.001 | 0.107 | 0.001 | 0.000 | 0.017 | 0.005 | 0.030 | 0.001 | 103 | 1.56 |
| 7.6 | 0.015 | 0.118 | 0.001 | 0.000 | 0.054 | 0.001 | 0.000 | 0.011 | 0.002 | 0.014 | 0.000 | 62.2 | 0.986 |
| 7.8 | 0.002 | 0.016 | 0.000 | 0.000 | 0.007 | 0.000 | 0.000 | 0.002 | 0.000 | 0.002 | 0.000 | 25.2 | 0.409 |
| 8.0 | 0.000 | 0.000 | 0.000 | 0.000 | 0.000 | 0.000 | 0.000 | 0.000 | 0.000 | 0.000 | 0.000 | 6.17 | 0.102 |
| 8.8 | 0.000 | 0.000 | 0.000 | 0.000 | 0.000 | 0.000 | 0.000 | 0.000 | 0.000 | 0.000 | 0.000 | 9.14 | 0.229 |
| 9.0 | 0.005 | 0.005 | 0.000 | 0.004 | 0.000 | 0.000 | 0.000 | 0.000 | 0.001 | 0.000 | 0.000 | 40.4 | 1.01 |
| 9.2 | 0.039 | 0.044 | 0.001 | 0.029 | 0.001 | 0.000 | 0.000 | 0.001 | 0.005 | 0.004 | 0.002 | 109 | 2.74 |
| 9.4 | 0.104 | 0.119 | 0.002 | 0.079 | 0.002 | 0.000 | 0.000 | 0.004 | 0.011 | 0.016 | 0.004 | 185 | 4.67 |
| 9.6 | 0.114 | 0.134 | 0.003 | 0.088 | 0.002 | 0.000 | 0.000 | 0.007 | 0.009 | 0.021 | 0.003 | 208 | 5.29 |
| 9.8 | 0.076 | 0.092 | 0.002 | 0.060 | 0.001 | 0.000 | 0.000 | 0.008 | 0.005 | 0.014 | 0.001 | 161 | 4.13 |
| 10.0 | 0.028 | 0.035 | 0.001 | 0.023 | 0.000 | 0.000 | 0.000 | 0.004 | 0.002 | 0.004 | 0.000 | 87.3 | 2.25 |
| 10.2 | 0.005 | 0.006 | 0.000 | 0.004 | 0.000 | 0.000 | 0.000 | 0.001 | 0.000 | 0.001 | 0.000 | 32.3 | 0.839 |
| 10.4 | 0.000 | 0.000 | 0.000 | 0.000 | 0.000 | 0.000 | 0.000 | 0.000 | 0.000 | 0.000 | 0.000 | 7.89 | 0.206 |
| 16.0 | 0.007 | 0.000 | 0.000 | 0.000 | 0.000 | 0.000 | 0.000 | 0.000 | 0.001 | 0.001 | 0.000 | 50.5 | 0.979 |
| 16.2 | 0.097 | 0.000 | 0.000 | 0.000 | 0.000 | 0.000 | 0.000 | 0.002 | 0.012 | 0.007 | 0.004 | 133 | 2.6 |
| 16.4 | 0.258 | 0.001 | 0.000 | 0.000 | 0.000 | 0.000 | 0.000 | 0.006 | 0.032 | 0.018 | 0.012 | 205 | 4.01 |
| 16.6 | 0.157 | 0.000 | 0.000 | 0.000 | 0.000 | 0.000 | 0.000 | 0.005 | 0.018 | 0.011 | 0.007 | 217 | 4.27 |
| 16.8 | 0.152 | 0.000 | 0.000 | 0.000 | 0.000 | 0.000 | 0.000 | 0.008 | 0.009 | 0.019 | 0.004 | 216 | 4.31 |
| 17.0 | 0.259 | 0.001 | 0.000 | 0.000 | 0.000 | 0.000 | 0.000 | 0.016 | 0.013 | 0.033 | 0.006 | 205 | 4.12 |
| 17.2 | 0.100 | 0.000 | 0.000 | 0.000 | 0.000 | 0.000 | 0.000 | 0.007 | 0.005 | 0.012 | 0.002 | 134 | 2.71 |
| 17.4 | 0.008 | 0.000 | 0.000 | 0.000 | 0.000 | 0.000 | 0.000 | 0.001 | 0.000 | 0.001 | 0.000 | 51.3 | 1.04 |
| 19.6 | 0.023 | 0.002 | 0.000 | 0.000 | 0.006 | 0.002 | 0.000 | 0.000 | 0.000 | 0.000 | 0.000 | 209 | 3.9 |
| 19.8 | 0.363 | 0.024 | 0.002 | 0.000 | 0.087 | 0.024 | 0.003 | 0.000 | 0.005 | 0.003 | 0.002 | 597 | 11.2 |
| 20.0 | 1.182 | 0.077 | 0.006 | 0.000 | 0.284 | 0.079 | 0.010 | 0.003 | 0.014 | 0.010 | 0.004 | 975 | 18.2 |
| 20.2 | 0.996 | 0.063 | 0.005 | 0.000 | 0.238 | 0.066 | 0.008 | 0.007 | 0.008 | 0.010 | 0.002 | 920 | 17.2 |
| 20.4 | 0.262 | 0.016 | 0.001 | 0.000 | 0.062 | 0.017 | 0.002 | 0.003 | 0.001 | 0.002 | 0.000 | 508 | 9.54 |
| 20.6 | 0.019 | 0.001 | 0.000 | 0.000 | 0.004 | 0.001 | 0.000 | 0.000 | 0.000 | 0.000 | 0.000 | 165 | 3.11 |
| 23.8 | 0.000 | 0.000 | 0.000 | 0.000 | 0.000 | 0.000 | 0.000 | 0.000 | 0.000 | 0.000 | 0.000 | 38.3 | 1.02 |
| 24.0 | 0.020 | 0.004 | 0.000 | 0.017 | 0.000 | 0.000 | 0.001 | 0.000 | 0.000 | 0.000 | 0.000 | 156 | 4.16 |
| 24.2 | 0.180 | 0.033 | 0.003 | 0.158 | 0.000 | 0.000 | 0.007 | 0.000 | 0.001 | 0.001 | 0.000 | 348 | 9.3 |
| 24.4 | 0.315 | 0.057 | 0.005 | 0.276 | 0.000 | 0.000 | 0.012 | 0.001 | 0.002 | 0.001 | 0.000 | 428 | 11.4 |
| 24.6 | 0.109 | 0.020 | 0.002 | 0.095 | 0.000 | 0.000 | 0.004 | 0.000 | 0.001 | 0.000 | 0.000 | 290 | 7.74 |
| 24.8 | 0.008 | 0.001 | 0.000 | 0.007 | 0.000 | 0.000 | 0.000 | 0.000 | 0.000 | 0.000 | 0.000 | 108 | 2.89 |
| 33.0 | 0.000 | 0.000 | 0.000 | 0.000 | 0.000 | 0.000 | 0.000 | 0.000 | 0.004 | 0.000 | 0.000 | 162 | 2.28 |
| 33.2 | 0.001 | 0.001 | 0.000 | 0.000 | 0.000 | 0.000 | 0.000 | 0.000 | 0.138 | 0.000 | 0.000 | 571 | 8.01 |
| 33.4 | 0.006 | 0.004 | 0.001 | 0.000 | 0.000 | 0.000 | 0.000 | 0.000 | 0.843 | 0.000 | 0.000 | 1130 | 15.8 |
| 33.6 | 0.007 | 0.005 | 0.001 | 0.000 | 0.000 | 0.000 | 0.000 | 0.000 | 0.925 | 0.000 | 0.000 | 1390 | 19.5 |
| 33.8 | 0.005 | 0.002 | 0.000 | 0.000 | 0.000 | 0.000 | 0.000 | 0.000 | 0.533 | 0.000 | 0.000 | 1430 | 20 |
| 34.0 | 0.009 | 0.003 | 0.001 | 0.000 | 0.000 | 0.000 | 0.000 | 0.000 | 1.055 | 0.000 | 0.000 | 1510 | 21.2 |

The peaks at 1.5 keV are below. A peak's place in LAK is the energy that has the same share of the electrons above it.

| Phase | Binding energy (eV) | In LAK (eV) | Height (b/eV per atom) | Made of |
| --- | --- | --- | --- | --- |
| TiSO5 | 0.8 ± <0.1 | 0.8 | 67.3 | O p 76% |
| TiSO5 | 3.7 ± <0.1 | 3.7 | 80.5 | O p 52%, Ti s 14%, Ti p 14%, Ti d 12% |
| TiSO5 | 6.8 ± 0.1 | 6.9 | 161 | O s 37%, S p 36%, O p 16% |
| TiSO5 | 9.6 ± 0.2 | 9.8 | 208 | O s 48%, S s 42% |
| TiSO5 | 16.5 ± 0.5 | 17.0 | 217 | O s 92% |
| TiSO5 | 20.1 ± 0.5 | 20.6 | 1010 | O s 91% |
| TiSO5 | 24.4 ± 0.4 | 24.8 | 428 | O s 50%, S s 49% |

### SnO2, a competing phase

In r²SCAN, on a 9×6×6 mesh, the highest filled level is at 4.4781 eV. The settings and the last cycles are below, and then, as a sample of VASP's projections, those of the highest filled band at the first k-point. The atoms are 4 O, 2 Sn, in that order.

```
ENCUT = 500
ISMEAR = 0
SIGMA = 0.03
METAGGA = R2SCAN
LORBIT = 1
RWIGS = 0.85 1.39

       N       E                     dE             d eps       ncg     rms          rms(c)
DAV:  11    -0.847731850233E+02    0.27984E-04   -0.11148E-04  4488   0.485E-01    0.243E-01
DAV:  12    -0.847731882432E+02   -0.32199E-05   -0.53443E-05  4182   0.916E-02
   1 F= -.84773188E+02 E0= -.84773188E+02  d E =-.406935E-11

band    26 # energy    4.47810977 # occ.  1.99999999
ion      s     py     pz     px    dxy    dyz    dz2    dxz  x2-y2  fy3x2   fxyz   fyz2    fz3   fxz2   fzx2    fx3    tot
    1  0.000  0.093  0.000  0.093  0.000  0.000  0.000  0.000  0.000  0.000  0.000  0.000  0.000  0.000  0.000  0.000  0.186
    2  0.000  0.093  0.000  0.093  0.000  0.000  0.000  0.000  0.000  0.000  0.000  0.000  0.000  0.000  0.000  0.000  0.186
    3  0.000  0.093  0.000  0.093  0.000  0.000  0.000  0.000  0.000  0.000  0.000  0.000  0.000  0.000  0.000  0.000  0.186
    4  0.000  0.093  0.000  0.093  0.000  0.000  0.000  0.000  0.000  0.000  0.000  0.000  0.000  0.000  0.000  0.000  0.186
    5  0.000  0.000  0.000  0.000  0.000  0.000  0.000  0.000  0.000  0.000  0.000  0.000  0.000  0.000  0.000  0.000  0.000
    6  0.000  0.000  0.000  0.000  0.000  0.000  0.000  0.000  0.000  0.000  0.000  0.000  0.000  0.000  0.000  0.000  0.000
tot    0.000  0.372  0.000  0.372  0.000  0.000  0.000  0.000  0.000  0.000  0.000  0.000  0.000  0.000  0.000  0.000  0.745
```

In LAK, on a 9×6×6 mesh, the highest filled level is at 4.6744 eV. The settings and the last cycles are below, and then, as a sample of VASP's projections, those of the highest filled band at the first k-point. The atoms are 4 O, 2 Sn, in that order.

```
ENCUT = 500
ISMEAR = 0
SIGMA = 0.03
METAGGA = LAK
LORBIT = 1
RWIGS = 0.85 1.39

       N       E                     dE             d eps       ncg     rms          rms(c)
DAV:  13     0.255731898168E+02    0.12678E-04   -0.11769E-06  2752   0.542E-02    0.800E-03
DAV:  14     0.255731894965E+02   -0.32036E-06   -0.10293E-06  2664   0.320E-02
   1 F= 0.25573189E+02 E0= 0.25573189E+02  d E =-.125396E-12

band    26 # energy    4.67440188 # occ.  2.00000000
ion      s     py     pz     px    dxy    dyz    dz2    dxz  x2-y2  fy3x2   fxyz   fyz2    fz3   fxz2   fzx2    fx3    tot
    1  0.000  0.093  0.000  0.093  0.000  0.000  0.000  0.000  0.000  0.000  0.000  0.000  0.000  0.000  0.000  0.000  0.186
    2  0.000  0.093  0.000  0.093  0.000  0.000  0.000  0.000  0.000  0.000  0.000  0.000  0.000  0.000  0.000  0.000  0.186
    3  0.000  0.093  0.000  0.093  0.000  0.000  0.000  0.000  0.000  0.000  0.000  0.000  0.000  0.000  0.000  0.000  0.186
    4  0.000  0.093  0.000  0.093  0.000  0.000  0.000  0.000  0.000  0.000  0.000  0.000  0.000  0.000  0.000  0.000  0.186
    5  0.000  0.000  0.000  0.000  0.000  0.000  0.000  0.000  0.000  0.000  0.000  0.000  0.000  0.000  0.000  0.000  0.000
    6  0.000  0.000  0.000  0.000  0.000  0.000  0.000  0.000  0.000  0.000  0.000  0.000  0.000  0.000  0.000  0.000  0.000
tot    0.000  0.371  0.000  0.371  0.000  0.000  0.000  0.000  0.000  0.000  0.000  0.000  0.000  0.000  0.000  0.000  0.742
```

The filled states of r²SCAN, per eV and atom, summed from VASP's projections with a Gaussian of standard deviation 0.15 eV, and the two spectra in barns per eV and atom, are below. Rows with next to no filled states are left out.

| Binding energy (eV) | O s | O p | Sn s | Sn p | Sn d | Sn f | At 1.5 keV | At 6 keV |
| --- | --- | --- | --- | --- | --- | --- | --- | --- |
| -0.2 | 0.000 | 0.003 | 0.000 | 0.000 | 0.000 | 0.000 | 1.38 | 0.0109 |
| 0.0 | 0.000 | 0.024 | 0.000 | 0.000 | 0.000 | 0.000 | 5.59 | 0.0486 |
| 0.2 | 0.000 | 0.083 | 0.000 | 0.000 | 0.001 | 0.001 | 18.7 | 0.179 |
| 0.4 | 0.000 | 0.215 | 0.000 | 0.001 | 0.003 | 0.003 | 52.5 | 0.543 |
| 0.6 | 0.001 | 0.536 | 0.000 | 0.002 | 0.015 | 0.012 | 115 | 1.26 |
| 0.8 | 0.001 | 0.971 | 0.001 | 0.006 | 0.033 | 0.024 | 191 | 2.2 |
| 1.0 | 0.001 | 1.007 | 0.002 | 0.008 | 0.047 | 0.024 | 252 | 3.06 |
| 1.2 | 0.002 | 0.912 | 0.003 | 0.010 | 0.061 | 0.020 | 282 | 3.61 |
| 1.4 | 0.003 | 0.703 | 0.003 | 0.013 | 0.056 | 0.014 | 278 | 3.78 |
| 1.6 | 0.004 | 0.615 | 0.003 | 0.020 | 0.052 | 0.012 | 254 | 3.69 |
| 1.8 | 0.004 | 0.480 | 0.003 | 0.022 | 0.040 | 0.010 | 218 | 3.42 |
| 2.0 | 0.006 | 0.377 | 0.003 | 0.027 | 0.030 | 0.009 | 181 | 3.11 |
| 2.2 | 0.006 | 0.306 | 0.003 | 0.028 | 0.022 | 0.008 | 153 | 2.89 |
| 2.4 | 0.006 | 0.282 | 0.004 | 0.031 | 0.018 | 0.008 | 141 | 2.89 |
| 2.6 | 0.006 | 0.310 | 0.004 | 0.041 | 0.020 | 0.008 | 141 | 3.05 |
| 2.8 | 0.006 | 0.276 | 0.004 | 0.039 | 0.017 | 0.007 | 144 | 3.25 |
| 3.0 | 0.008 | 0.334 | 0.005 | 0.051 | 0.019 | 0.008 | 147 | 3.46 |
| 3.2 | 0.006 | 0.272 | 0.005 | 0.047 | 0.016 | 0.007 | 146 | 3.64 |
| 3.4 | 0.007 | 0.268 | 0.007 | 0.056 | 0.013 | 0.007 | 152 | 4.06 |
| 3.6 | 0.008 | 0.351 | 0.010 | 0.080 | 0.015 | 0.010 | 163 | 4.59 |
| 3.8 | 0.007 | 0.325 | 0.008 | 0.079 | 0.012 | 0.010 | 165 | 4.81 |
| 4.0 | 0.006 | 0.315 | 0.007 | 0.083 | 0.011 | 0.009 | 159 | 4.79 |
| 4.2 | 0.005 | 0.274 | 0.010 | 0.075 | 0.010 | 0.007 | 153 | 4.74 |
| 4.4 | 0.007 | 0.263 | 0.017 | 0.072 | 0.011 | 0.006 | 144 | 4.6 |
| 4.6 | 0.006 | 0.210 | 0.015 | 0.060 | 0.008 | 0.005 | 128 | 4.14 |
| 4.8 | 0.004 | 0.170 | 0.009 | 0.053 | 0.007 | 0.003 | 109 | 3.58 |
| 5.0 | 0.003 | 0.148 | 0.008 | 0.049 | 0.006 | 0.003 | 98.1 | 3.32 |
| 5.2 | 0.005 | 0.141 | 0.016 | 0.046 | 0.005 | 0.003 | 93.8 | 3.37 |
| 5.4 | 0.007 | 0.122 | 0.028 | 0.034 | 0.005 | 0.003 | 88.1 | 3.38 |
| 5.6 | 0.007 | 0.078 | 0.029 | 0.017 | 0.004 | 0.002 | 77.9 | 3.16 |
| 5.8 | 0.007 | 0.063 | 0.034 | 0.010 | 0.004 | 0.001 | 69 | 2.93 |
| 6.0 | 0.006 | 0.052 | 0.031 | 0.007 | 0.004 | 0.001 | 66.7 | 2.94 |
| 6.2 | 0.006 | 0.054 | 0.033 | 0.008 | 0.003 | 0.001 | 78.5 | 3.63 |
| 6.4 | 0.010 | 0.102 | 0.067 | 0.015 | 0.004 | 0.003 | 103 | 4.94 |
| 6.6 | 0.012 | 0.119 | 0.089 | 0.014 | 0.005 | 0.003 | 118 | 5.79 |
| 6.8 | 0.008 | 0.088 | 0.072 | 0.008 | 0.004 | 0.001 | 116 | 5.88 |
| 7.0 | 0.007 | 0.084 | 0.070 | 0.009 | 0.003 | 0.001 | 122 | 6.35 |
| 7.2 | 0.010 | 0.138 | 0.119 | 0.014 | 0.005 | 0.002 | 136 | 7.27 |
| 7.4 | 0.007 | 0.124 | 0.111 | 0.013 | 0.003 | 0.002 | 131 | 7.12 |
| 7.6 | 0.003 | 0.080 | 0.076 | 0.007 | 0.002 | 0.001 | 104 | 5.75 |
| 7.8 | 0.003 | 0.064 | 0.063 | 0.005 | 0.002 | 0.001 | 72.6 | 4.03 |
| 8.0 | 0.002 | 0.027 | 0.028 | 0.001 | 0.001 | 0.000 | 41.5 | 2.29 |
| 8.2 | 0.000 | 0.006 | 0.006 | 0.000 | 0.000 | 0.000 | 17.1 | 0.937 |
| 8.4 | 0.000 | 0.000 | 0.001 | 0.000 | 0.000 | 0.000 | 4.78 | 0.258 |
| 15.8 | 0.003 | 0.000 | 0.000 | 0.000 | 0.002 | 0.000 | 90.6 | 1.48 |
| 16.0 | 0.054 | 0.000 | 0.002 | 0.001 | 0.026 | 0.000 | 309 | 5.04 |
| 16.2 | 0.251 | 0.002 | 0.006 | 0.005 | 0.117 | 0.001 | 650 | 10.6 |
| 16.4 | 0.421 | 0.003 | 0.007 | 0.012 | 0.184 | 0.003 | 879 | 14.4 |
| 16.6 | 0.333 | 0.003 | 0.003 | 0.012 | 0.136 | 0.004 | 831 | 13.7 |
| 16.8 | 0.236 | 0.002 | 0.002 | 0.011 | 0.087 | 0.003 | 634 | 10.5 |
| 17.0 | 0.173 | 0.002 | 0.002 | 0.009 | 0.058 | 0.003 | 466 | 7.88 |
| 17.2 | 0.147 | 0.001 | 0.002 | 0.008 | 0.043 | 0.003 | 387 | 6.7 |
| 17.4 | 0.180 | 0.002 | 0.003 | 0.011 | 0.049 | 0.003 | 384 | 6.8 |
| 17.6 | 0.169 | 0.002 | 0.005 | 0.011 | 0.045 | 0.003 | 434 | 7.85 |
| 17.8 | 0.263 | 0.003 | 0.011 | 0.017 | 0.067 | 0.004 | 518 | 9.55 |
| 18.0 | 0.321 | 0.003 | 0.012 | 0.023 | 0.071 | 0.005 | 560 | 10.5 |
| 18.2 | 0.267 | 0.002 | 0.011 | 0.019 | 0.046 | 0.004 | 528 | 10.2 |
| 18.4 | 0.293 | 0.002 | 0.014 | 0.021 | 0.039 | 0.004 | 470 | 9.32 |
| 18.6 | 0.236 | 0.002 | 0.015 | 0.016 | 0.031 | 0.003 | 399 | 8.09 |
| 18.8 | 0.170 | 0.001 | 0.016 | 0.009 | 0.024 | 0.002 | 325 | 6.72 |
| 19.0 | 0.151 | 0.001 | 0.017 | 0.007 | 0.023 | 0.001 | 269 | 5.62 |
| 19.2 | 0.113 | 0.001 | 0.016 | 0.004 | 0.021 | 0.001 | 224 | 4.68 |
| 19.4 | 0.089 | 0.000 | 0.014 | 0.002 | 0.020 | 0.000 | 182 | 3.73 |
| 19.6 | 0.051 | 0.000 | 0.009 | 0.001 | 0.015 | 0.000 | 227 | 3.84 |
| 19.8 | 0.014 | 0.000 | 0.003 | 0.000 | 0.010 | 0.000 | 920 | 12.5 |
| 20.0 | 0.001 | 0.000 | 0.000 | 0.000 | 0.252 | 0.000 | 3700 | 48.8 |
| 20.2 | 0.003 | 0.003 | 0.000 | 0.000 | 2.469 | 0.000 | 8820 | 116 |
| 20.4 | 0.014 | 0.010 | 0.002 | 0.001 | 4.984 | 0.000 | 12200 | 162 |
| 20.6 | 0.045 | 0.016 | 0.004 | 0.002 | 2.972 | 0.000 | 10500 | 139 |
| 20.8 | 0.077 | 0.012 | 0.004 | 0.003 | 1.289 | 0.001 | 6490 | 86.2 |
| 21.0 | 0.091 | 0.007 | 0.003 | 0.003 | 0.759 | 0.001 | 3830 | 51.4 |
| 21.2 | 0.110 | 0.005 | 0.003 | 0.003 | 0.634 | 0.001 | 2990 | 40.4 |
| 21.4 | 0.184 | 0.004 | 0.004 | 0.003 | 0.859 | 0.001 | 2880 | 39.2 |
| 21.6 | 0.178 | 0.003 | 0.003 | 0.002 | 0.769 | 0.000 | 2390 | 32.5 |
| 21.8 | 0.061 | 0.001 | 0.001 | 0.000 | 0.254 | 0.000 | 1350 | 18.4 |
| 22.0 | 0.006 | 0.000 | 0.000 | 0.000 | 0.024 | 0.000 | 475 | 6.49 |
| 22.2 | 0.000 | 0.000 | 0.000 | 0.000 | 0.001 | 0.000 | 100 | 1.37 |

The peaks at 1.5 keV are below. A peak's place in LAK is the energy that has the same share of the electrons above it.

| Phase | Binding energy (eV) | In LAK (eV) | Height (b/eV per atom) | Made of |
| --- | --- | --- | --- | --- |
| SnO2 | 1.3 ± <0.1 | 1.3 | 284 | Sn d 71%, O p 23% |
| SnO2 | 3.7 ± <0.1 | 3.7 | 165 | Sn p 45%, Sn d 29%, O p 16% |
| SnO2 | 7.3 ± 0.1 | 7.2 | 137 | Sn s 69% |
| SnO2 | 16.5 ± 0.5 | 17.0 | 887 | Sn d 57%, O s 41% |
| SnO2 | 18.0 ± 0.4 | 18.4 | 560 | O s 55%, Sn d 39% |
| SnO2 | 20.4 ± 0.2 | 20.6 | 12200 | Sn d 100% |

### S, a competing phase

In r²SCAN, on a 4×4×3 mesh, the highest filled level is at 2.4833 eV. The settings and the last cycles are below, and then, as a sample of VASP's projections, those of the highest filled band at the first k-point. The atoms are 32 S, in that order.

```
ENCUT = 500
ISMEAR = 0
SIGMA = 0.03
METAGGA = R2SCAN
LORBIT = 1
RWIGS = 1.1

       N       E                     dE             d eps       ncg     rms          rms(c)
DAV:   5    -0.255742463547E+03   -0.43929E-04   -0.11971E-03  5836   0.854E-02    0.113E-01
DAV:   6    -0.255742466016E+03   -0.24696E-05   -0.11575E-04  4252   0.303E-02
   1 F= -.25574247E+03 E0= -.25574247E+03  d E =-.342812E-19

band    96 # energy    2.48329711 # occ.  2.00000000
ion      s     py     pz     px    dxy    dyz    dz2    dxz  x2-y2    tot
    1  0.001  0.005  0.001  0.013  0.000  0.000  0.000  0.000  0.000  0.020
    2  0.001  0.005  0.001  0.013  0.000  0.000  0.000  0.000  0.000  0.020
    3  0.001  0.005  0.001  0.013  0.000  0.000  0.000  0.000  0.000  0.020
    4  0.001  0.005  0.001  0.013  0.000  0.000  0.000  0.000  0.000  0.020
    5  0.001  0.005  0.001  0.013  0.000  0.000  0.000  0.000  0.000  0.020
    6  0.001  0.005  0.001  0.013  0.000  0.000  0.000  0.000  0.000  0.020
    7  0.001  0.005  0.001  0.013  0.000  0.000  0.000  0.000  0.000  0.020
    8  0.001  0.005  0.001  0.013  0.000  0.000  0.000  0.000  0.000  0.020
    9  0.001  0.004  0.000  0.012  0.000  0.000  0.001  0.000  0.000  0.017
   10  0.001  0.004  0.000  0.012  0.000  0.000  0.001  0.000  0.000  0.017
   11  0.001  0.004  0.000  0.012  0.000  0.000  0.001  0.000  0.000  0.017
   12  0.001  0.004  0.000  0.012  0.000  0.000  0.001  0.000  0.000  0.017
   13  0.001  0.004  0.000  0.012  0.000  0.000  0.001  0.000  0.000  0.017
   14  0.001  0.004  0.000  0.012  0.000  0.000  0.001  0.000  0.000  0.017
   15  0.001  0.004  0.000  0.012  0.000  0.000  0.001  0.000  0.000  0.017
   16  0.001  0.004  0.000  0.012  0.000  0.000  0.001  0.000  0.000  0.017
   17  0.000  0.006  0.000  0.013  0.000  0.000  0.001  0.000  0.000  0.020
   18  0.000  0.006  0.000  0.013  0.000  0.000  0.001  0.000  0.000  0.020
   19  0.000  0.006  0.000  0.013  0.000  0.000  0.001  0.000  0.000  0.020
   20  0.000  0.006  0.000  0.013  0.000  0.000  0.001  0.000  0.000  0.020
   21  0.000  0.006  0.000  0.013  0.000  0.000  0.001  0.000  0.000  0.020
   22  0.000  0.006  0.000  0.013  0.000  0.000  0.001  0.000  0.000  0.020
   23  0.000  0.006  0.000  0.013  0.000  0.000  0.001  0.000  0.000  0.020
   24  0.000  0.006  0.000  0.013  0.000  0.000  0.001  0.000  0.000  0.020
   25  0.001  0.006  0.000  0.014  0.000  0.000  0.000  0.000  0.000  0.023
   26  0.001  0.006  0.000  0.014  0.000  0.000  0.000  0.000  0.000  0.023
   27  0.001  0.006  0.000  0.014  0.000  0.000  0.000  0.000  0.000  0.023
   28  0.001  0.006  0.000  0.014  0.000  0.000  0.000  0.000  0.000  0.023
   29  0.001  0.006  0.000  0.014  0.000  0.000  0.000  0.000  0.000  0.023
   30  0.001  0.006  0.000  0.014  0.000  0.000  0.000  0.000  0.000  0.023
   31  0.001  0.006  0.000  0.014  0.000  0.000  0.000  0.000  0.000  0.023
   32  0.001  0.006  0.000  0.014  0.000  0.000  0.000  0.000  0.000  0.023
tot    0.023  0.171  0.011  0.410  0.005  0.005  0.011  0.004  0.001  0.641
```

In LAK, on a 4×4×3 mesh, the highest filled level is at 2.4250 eV. The settings and the last cycles are below, and then, as a sample of VASP's projections, those of the highest filled band at the first k-point. The atoms are 32 S, in that order.

```
ENCUT = 500
ISMEAR = 0
SIGMA = 0.03
METAGGA = LAK
LORBIT = 1
RWIGS = 1.1

       N       E                     dE             d eps       ncg     rms          rms(c)
DAV:   7    -0.670877593636E+02   -0.61465E-04   -0.16009E-04  4572   0.361E-02    0.196E-02
DAV:   8    -0.670877524473E+02    0.69164E-05   -0.13958E-05  2852   0.123E-02
   1 F= -.67087752E+02 E0= -.67087752E+02  d E =-.793810E-14

band    96 # energy    2.42498768 # occ.  2.00000000
ion      s     py     pz     px    dxy    dyz    dz2    dxz  x2-y2    tot
    1  0.001  0.005  0.001  0.013  0.000  0.000  0.000  0.000  0.000  0.020
    2  0.001  0.005  0.001  0.013  0.000  0.000  0.000  0.000  0.000  0.020
    3  0.001  0.005  0.001  0.013  0.000  0.000  0.000  0.000  0.000  0.020
    4  0.001  0.005  0.001  0.013  0.000  0.000  0.000  0.000  0.000  0.020
    5  0.001  0.005  0.001  0.013  0.000  0.000  0.000  0.000  0.000  0.020
    6  0.001  0.005  0.001  0.013  0.000  0.000  0.000  0.000  0.000  0.020
    7  0.001  0.005  0.001  0.013  0.000  0.000  0.000  0.000  0.000  0.020
    8  0.001  0.005  0.001  0.013  0.000  0.000  0.000  0.000  0.000  0.020
    9  0.001  0.004  0.000  0.011  0.000  0.000  0.001  0.000  0.000  0.017
   10  0.001  0.004  0.000  0.011  0.000  0.000  0.001  0.000  0.000  0.017
   11  0.001  0.004  0.000  0.011  0.000  0.000  0.001  0.000  0.000  0.017
   12  0.001  0.004  0.000  0.011  0.000  0.000  0.001  0.000  0.000  0.017
   13  0.001  0.004  0.000  0.011  0.000  0.000  0.001  0.000  0.000  0.017
   14  0.001  0.004  0.000  0.011  0.000  0.000  0.001  0.000  0.000  0.017
   15  0.001  0.004  0.000  0.011  0.000  0.000  0.001  0.000  0.000  0.017
   16  0.001  0.004  0.000  0.011  0.000  0.000  0.001  0.000  0.000  0.017
   17  0.000  0.006  0.000  0.013  0.000  0.000  0.001  0.000  0.000  0.020
   18  0.000  0.006  0.000  0.013  0.000  0.000  0.001  0.000  0.000  0.020
   19  0.000  0.006  0.000  0.013  0.000  0.000  0.001  0.000  0.000  0.020
   20  0.000  0.006  0.000  0.013  0.000  0.000  0.001  0.000  0.000  0.020
   21  0.000  0.006  0.000  0.013  0.000  0.000  0.001  0.000  0.000  0.020
   22  0.000  0.006  0.000  0.013  0.000  0.000  0.001  0.000  0.000  0.020
   23  0.000  0.006  0.000  0.013  0.000  0.000  0.001  0.000  0.000  0.020
   24  0.000  0.006  0.000  0.013  0.000  0.000  0.001  0.000  0.000  0.020
   25  0.001  0.006  0.000  0.014  0.000  0.000  0.000  0.000  0.000  0.022
   26  0.001  0.006  0.000  0.014  0.000  0.000  0.000  0.000  0.000  0.022
   27  0.001  0.006  0.000  0.014  0.000  0.000  0.000  0.000  0.000  0.022
   28  0.001  0.006  0.000  0.014  0.000  0.000  0.000  0.000  0.000  0.022
   29  0.001  0.006  0.000  0.014  0.000  0.000  0.000  0.000  0.000  0.022
   30  0.001  0.006  0.000  0.014  0.000  0.000  0.000  0.000  0.000  0.022
   31  0.001  0.006  0.000  0.014  0.000  0.000  0.000  0.000  0.000  0.022
   32  0.001  0.006  0.000  0.014  0.000  0.000  0.000  0.000  0.000  0.022
tot    0.023  0.170  0.011  0.409  0.005  0.005  0.011  0.004  0.001  0.639
```

The filled states of r²SCAN, per eV and atom, summed from VASP's projections with a Gaussian of standard deviation 0.15 eV, and the two spectra in barns per eV and atom, are below. Rows with next to no filled states are left out.

| Binding energy (eV) | S s | S p | S d | At 1.5 keV | At 6 keV |
| --- | --- | --- | --- | --- | --- |
| -0.2 | 0.000 | 0.006 | 0.000 | 10.6 | 0.127 |
| 0.0 | 0.002 | 0.050 | 0.002 | 29.6 | 0.354 |
| 0.2 | 0.005 | 0.134 | 0.006 | 58.7 | 0.703 |
| 0.4 | 0.006 | 0.165 | 0.008 | 105 | 1.26 |
| 0.6 | 0.012 | 0.350 | 0.017 | 187 | 2.23 |
| 0.8 | 0.024 | 0.723 | 0.035 | 285 | 3.39 |
| 1.0 | 0.028 | 0.852 | 0.040 | 341 | 4.04 |
| 1.2 | 0.025 | 0.764 | 0.034 | 335 | 3.97 |
| 1.4 | 0.022 | 0.659 | 0.026 | 293 | 3.5 |
| 1.6 | 0.020 | 0.544 | 0.021 | 233 | 2.8 |
| 1.8 | 0.013 | 0.352 | 0.013 | 155 | 1.87 |
| 2.0 | 0.004 | 0.110 | 0.004 | 77.1 | 0.935 |
| 2.2 | 0.000 | 0.014 | 0.001 | 30.8 | 0.384 |
| 2.4 | 0.002 | 0.021 | 0.002 | 24.1 | 0.34 |
| 2.6 | 0.007 | 0.079 | 0.006 | 42.4 | 0.645 |
| 2.8 | 0.013 | 0.131 | 0.009 | 67.5 | 1.07 |
| 3.0 | 0.023 | 0.170 | 0.012 | 85.8 | 1.41 |
| 3.2 | 0.021 | 0.146 | 0.009 | 98.9 | 1.61 |
| 3.4 | 0.018 | 0.185 | 0.006 | 130 | 2.06 |
| 3.6 | 0.037 | 0.374 | 0.009 | 187 | 2.92 |
| 3.8 | 0.053 | 0.469 | 0.011 | 237 | 3.75 |
| 4.0 | 0.057 | 0.482 | 0.011 | 257 | 4.11 |
| 4.2 | 0.056 | 0.487 | 0.011 | 242 | 3.85 |
| 4.4 | 0.039 | 0.368 | 0.008 | 193 | 3.04 |
| 4.6 | 0.020 | 0.210 | 0.005 | 139 | 2.11 |
| 4.8 | 0.015 | 0.191 | 0.005 | 106 | 1.56 |
| 5.0 | 0.014 | 0.192 | 0.005 | 91.7 | 1.34 |
| 5.2 | 0.011 | 0.130 | 0.003 | 90.7 | 1.42 |
| 5.4 | 0.025 | 0.167 | 0.004 | 113 | 1.93 |
| 5.6 | 0.045 | 0.263 | 0.006 | 150 | 2.64 |
| 5.8 | 0.049 | 0.313 | 0.007 | 172 | 3 |
| 6.0 | 0.045 | 0.313 | 0.007 | 164 | 2.77 |
| 6.2 | 0.026 | 0.211 | 0.005 | 142 | 2.15 |
| 6.4 | 0.006 | 0.272 | 0.013 | 131 | 1.63 |
| 6.6 | 0.002 | 0.399 | 0.022 | 115 | 1.24 |
| 6.8 | 0.001 | 0.136 | 0.007 | 70.8 | 0.719 |
| 7.0 | 0.000 | 0.009 | 0.001 | 25.7 | 0.256 |
| 8.2 | 0.002 | 0.000 | 0.000 | 27 | 0.902 |
| 8.4 | 0.038 | 0.004 | 0.000 | 89 | 2.97 |
| 8.6 | 0.166 | 0.018 | 0.001 | 177 | 5.91 |
| 8.8 | 0.215 | 0.024 | 0.001 | 231 | 7.71 |
| 9.0 | 0.189 | 0.024 | 0.001 | 217 | 7.22 |
| 9.2 | 0.126 | 0.017 | 0.000 | 151 | 5.03 |
| 9.4 | 0.035 | 0.005 | 0.000 | 74 | 2.46 |
| 9.6 | 0.003 | 0.000 | 0.000 | 23.4 | 0.776 |
| 10.4 | 0.001 | 0.000 | 0.000 | 47 | 1.51 |
| 10.6 | 0.041 | 0.012 | 0.001 | 192 | 6.17 |
| 10.8 | 0.349 | 0.098 | 0.011 | 440 | 14.1 |
| 11.0 | 0.663 | 0.185 | 0.020 | 567 | 18.3 |
| 11.2 | 0.298 | 0.082 | 0.009 | 413 | 13.3 |
| 11.4 | 0.032 | 0.009 | 0.001 | 170 | 5.48 |
| 11.6 | 0.001 | 0.000 | 0.000 | 39.6 | 1.28 |
| 13.6 | 0.016 | 0.003 | 0.000 | 142 | 4.68 |
| 13.8 | 0.236 | 0.044 | 0.006 | 389 | 12.8 |
| 14.0 | 0.710 | 0.132 | 0.018 | 590 | 19.4 |
| 14.2 | 0.454 | 0.084 | 0.012 | 498 | 16.3 |
| 14.4 | 0.061 | 0.011 | 0.002 | 234 | 7.67 |
| 14.6 | 0.002 | 0.000 | 0.000 | 61 | 2 |
| 15.8 | 0.007 | 0.001 | 0.000 | 109 | 3.64 |
| 16.0 | 0.159 | 0.016 | 0.003 | 338 | 11.3 |
| 16.2 | 0.676 | 0.067 | 0.011 | 585 | 19.6 |
| 16.4 | 0.606 | 0.060 | 0.009 | 567 | 19 |
| 16.6 | 0.121 | 0.012 | 0.002 | 337 | 11.3 |
| 16.8 | 0.044 | 0.003 | 0.000 | 221 | 7.41 |
| 17.0 | 0.267 | 0.020 | 0.003 | 282 | 9.5 |
| 17.2 | 0.371 | 0.027 | 0.004 | 305 | 10.3 |
| 17.4 | 0.111 | 0.008 | 0.001 | 192 | 6.47 |
| 17.6 | 0.008 | 0.001 | 0.000 | 67.9 | 2.29 |

The peaks at 1.5 keV are below. A peak's place in LAK is the energy that has the same share of the electrons above it.

| Phase | Binding energy (eV) | In LAK (eV) | Height (b/eV per atom) | Made of |
| --- | --- | --- | --- | --- |
| S | 1.1 ± <0.1 | 1.1 | 344 | S p 91% |
| S | 4.0 ± <0.1 | 4.0 | 257 | S p 74%, S s 26% |
| S | 5.8 ± <0.1 | 5.8 | 172 | S p 68%, S s 32% |
| S | 8.9 ± <0.1 | 8.9 | 232 | S s 96% |
| S | 11.0 ± 0.1 | 11.1 | 567 | S s 92% |
| S | 14.0 ± 0.1 | 14.1 | 590 | S s 94% |
| S | 16.3 ± 0.1 | 16.4 | 618 | S s 97% |
| S | 17.1 ± 0.1 | 17.2 | 311 | S s 98% |

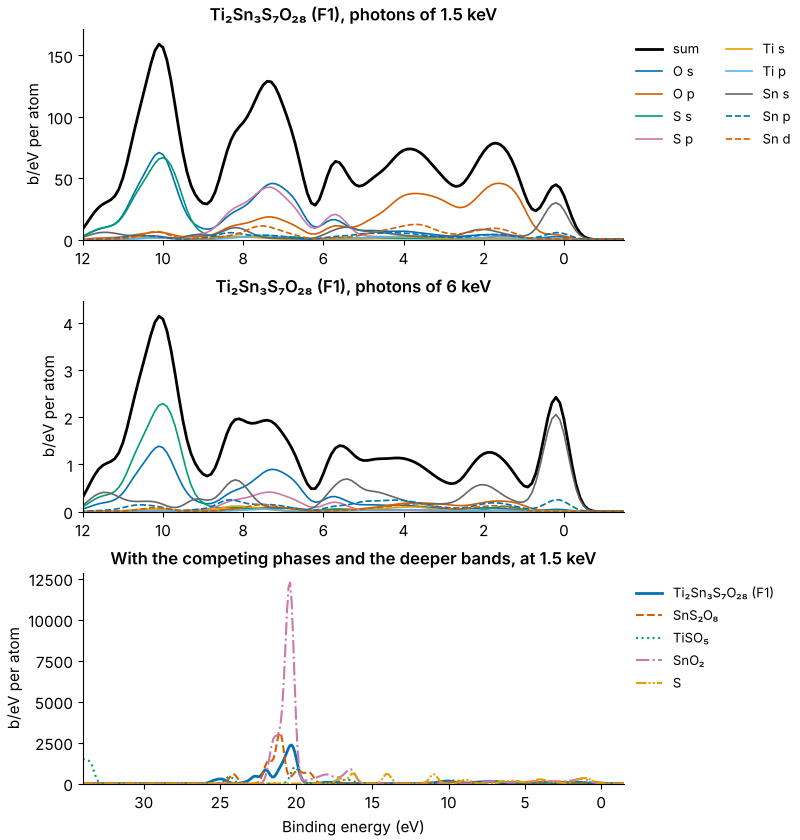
The valence photoemission of Ti2Sn3S7O28 (F1) in r²SCAN without spin–orbit coupling, by orbital at two photon energies, and beside its competing phases. Each crystal's energies are counted from its own valence top, or Fermi level if it has no gap, and lines are drawn 0.6 eV wide. The first two panels are scaled to the upper band, so a deeper peak may run off them.

### Wall times

Each is the whole time from the start to the converged result. Like runs can differ several times over from one machine to another.

```
VASP, r²SCAN, valence states, Ti2Sn3S7O28 (F1-1), 40 atoms, 500 eV, 6×3×3 k-points: 9.1 min on 16 virtual CPU cores (AMD EPYC)
VASP, LAK, valence states, Ti2Sn3S7O28 (F1-1), 40 atoms, 500 eV, 6×3×3 k-points: 27.8 min on 16 virtual CPU cores (AMD EPYC)
VASP, r²SCAN, valence states, Ti2Sn3S7O28 (F1-2), 40 atoms, 500 eV, 6×3×3 k-points: 15.5 min on 16 virtual CPU cores (AMD EPYC)
VASP, LAK, valence states, Ti2Sn3S7O28 (F1-2), 40 atoms, 500 eV, 6×3×3 k-points: 17.4 min on 16 virtual CPU cores (AMD EPYC)
VASP, r²SCAN, valence states, SnS2O8, 88 atoms, 500 eV, 3×3×2 k-points: 40.4 min on 16 virtual CPU cores (AMD EPYC)
VASP, LAK, valence states, SnS2O8, 88 atoms, 500 eV, 3×3×2 k-points: 75.2 min on 16 virtual CPU cores (Intel(R) Xeon(R) Processor)
VASP, r²SCAN, valence states, TiSO5, 28 atoms, 500 eV, 6×4×3 k-points: 6.6 min on 16 virtual CPU cores (AMD EPYC)
VASP, LAK, valence states, TiSO5, 28 atoms, 500 eV, 6×4×3 k-points: 8.3 min on 16 virtual CPU cores (Intel(R) Xeon(R) Processor @ 2.80GHz)
VASP, r²SCAN, valence states, SnO2, 6 atoms, 500 eV, 9×6×6 k-points: 0.57 min on 16 virtual CPU cores (Intel(R) Xeon(R) Processor)
VASP, LAK, valence states, SnO2, 6 atoms, 500 eV, 9×6×6 k-points: 0.78 min on 16 virtual CPU cores (AMD EPYC)
VASP, r²SCAN, valence states, S, 32 atoms, 500 eV, 4×4×3 k-points: 4.1 min on 16 virtual CPU cores (AMD EPYC)
VASP, LAK, valence states, S, 32 atoms, 500 eV, 4×4×3 k-points: 4.6 min on 16 virtual CPU cores (AMD EPYC)
```

## X-ray absorption at the K edges of Ti2Sn3S7O28, polymorph F1

At a K edge an X-ray lifts a 1s electron into the empty states that have p character at the same atom. The edge's place follows the atom's charge, and its shape the neighbours' arrangement, so it is a fingerprint of the site that needs no long-range order. An electron-loss spectrum at small angles has the same shape.

The hole pulls those states down, so it is put in. For each absorbing site a supercell is converged in r²SCAN at a cutoff of 450 eV, with the atoms held and one electron taken from that atom's 1s shell. With that density held, many more bands are found on a mesh at least as fine, and VASP sums the dipole transitions into the imaginary permittivity ε₂. It prints that multiplied by the factor CH_AMPLIFICATION, and the cross-section is σ = ωε₂V/c, with V the supercell's volume.

A transition's energy is the cost of making the hole, plus the empty level's own energy, which in a metal is counted from the Fermi level. That holds a constant of the absorber's PAW file, so only differences between crystals have meaning. The absorbing atom can have a fuller PAW file than the others, with its hole or without, so one supercell's energy and count of electrons can differ from one absorbing element to the next. The holes are made on sites that are picked to differ in the ground state's core levels and in neighbours, and each stands for the sites that are most like it in both. Quadrupole transitions, spin–orbit coupling, vibrations, multiplets and the hole's lifetime are left out.

Orderings of polymorph F1: F1-1, P1, 40 atoms, standing for orderings with 59% of the polymorph's weight at 300 K; F1-2, P1, 40 atoms, standing for orderings with 41% of the polymorph's weight at 300 K.

For reference, SnS2O8, TiSO5, SnO2 and S are relaxed in the same way and put through the same calculation. They made up the lowest mixture of competing phases at 0 K in the learned potential of the structure search. DFT may favour another mixture, so a sample that split could hold other phases, with other spectra.

### Ti2Sn3S7O28, polymorph F1, ordering F1-1

Within 0.02 Å its space group is P1, and its cell of 40 atoms has these vectors in Å, which fix x, y and z: a₁ = (4.9295, 0.0027, 0.0084); a₂ = (-0.7945, 9.4404, -0.0165); a₃ = (-1.2700, -3.0837, 11.8005). Each atom's number in VASP's tables for this cell (a supercell has its own), its site and its fractional coordinates are:

(This output is printed above, under “Field gradients at the nuclei of Ti2Sn3S7O28, polymorph F1”.)

(This table is printed above, under “NMR shieldings of Ti2Sn3S7O28, polymorph F1”.)

Its holes are made in a supercell of 80 atoms, in which a hole's images lie at least 9.9 Å away. The electron leaves the cell, whose charge a uniform background cancels.

With this electronic permittivity, from r²SCAN for independent particles, the images' energy is 0.579 eV.

```
  frequency dependent      REAL DIELECTRIC FUNCTION (independent particle, no local field effects) density-density
     E(ev)        X           Y           Z
  ------------------------------------------------
    0.000000    3.382520    3.342308    3.500450
```

Only the diagonal is shown and used.

A hole in O12's 1s shell, on a 2×2×2 mesh. The settings with the hole are below, and then the last cycles without it and with it.

(This output is printed above, under “Core-level photoemission of Ti2Sn3S7O28, polymorph F1”.)

The transitions use 864 bands on a 3×3×2 mesh, and are amplified 10000 times. These are VASP's rows round the strongest, with the energy in eV on its own scale and ε₂ along xx, yy and zz, cut of the off-diagonal columns, which aren't used:

```
    520.727444840620      0.535058507781      2.467291757200      0.308274388397
    520.750378178917      0.366408174860      1.802793361822      0.218501554569
    520.773311517215      0.208582529191      1.489395523474      0.167564422982
    520.796244855512      0.167675191436      2.435760661408      0.252366085203
    520.819178193810      0.250114375148      4.789836009355      0.482081321945
    520.842111532108      0.368556818821      7.310387081028      0.726158389680
    520.865044870405      0.413844284356      8.217864518034      0.807992149548
    520.887978208703      0.353605000179      7.039540969493      0.685633885918
    520.910911547001      0.237371734332      4.770313722023      0.460809837370
    520.933844885298      0.127021578222      2.617490010510      0.252450688454
    520.956778223596      0.057306037276      1.310713855367      0.126646151748
    520.979711561894      0.030916795487      0.974059677309      0.084067199639
    521.002644900191      0.030454903919      1.283020965216      0.084942798346
```

In the strongest row the mean of xx, yy and zz is 3.15, so before any further broadening σ = 520.9 eV × (3.15/10000) × 1098 Å³/(ħc = 1973.3 eV Å) = 9.12 Mb, as 1 Å² is 100 Mb. The table's scale differs from the bands' by a constant, and on theirs that row is at 6.16 eV.

With the PAW file's arbitrary constant, the hole changes the energy by (-910.731) − (-782.828) = -127.903 eV, and the lowest empty level is at 3.382 eV. So on the scale with that constant, which isn't the photon's energy, the transitions begin at -124.521 eV. This site stands for O3, O12.

A hole in O19's 1s shell, on a 2×2×2 mesh. The settings with the hole are below, and then the last cycles without it and with it.

(This output is printed above, under “Core-level photoemission of Ti2Sn3S7O28, polymorph F1”.)

The transitions use 864 bands on a 3×3×2 mesh, and are amplified 10000 times. These are VASP's rows round the strongest, with the energy in eV on its own scale and ε₂ along xx, yy and zz, cut of the off-diagonal columns, which aren't used:

```
    520.394728830966      0.003859461048      0.180569213385      2.492092298003
    520.417768396908      0.005640188536      0.205816807819      2.582715378327
    520.440807962850      0.007191259375      0.193748722182      2.358721077961
    520.463847528793      0.009089691069      0.191903524291      2.761444850470
    520.486887094735      0.013621419367      0.260051305189      4.642814564895
    520.509926660677      0.021909336989      0.408830356157      7.786224751056
    520.532966226619      0.029333921821      0.543819237711     10.225938150542
    520.556005792561      0.028629431373      0.531367860566      9.702649006235
    520.579045358504      0.019493986761      0.364649060909      6.462255584132
    520.602084924446      0.009127657800      0.172985669193      2.982340179325
    520.625124490388      0.002921427381      0.056306318469      0.946872783558
    520.648164056330      0.000636989386      0.012516427811      0.205780470518
    520.671203622272      0.000097196979      0.001975826417      0.030788566136
```

In the strongest row the mean of xx, yy and zz is 3.6, so before any further broadening σ = 520.5 eV × (3.6/10000) × 1098 Å³/(ħc = 1973.3 eV Å) = 10.4 Mb, as 1 Å² is 100 Mb. The table's scale differs from the bands' by a constant, and on theirs that row is at 5.83 eV.

With the PAW file's arbitrary constant, the hole changes the energy by (-909.646) − (-782.798) = -126.848 eV, and the lowest empty level is at 3.039 eV. So on the scale with that constant, which isn't the photon's energy, the transitions begin at -123.809 eV. This site stands for O7, O17, O18, O19, O21.

A hole in O20's 1s shell, on a 2×2×2 mesh. The settings with the hole are below, and then the last cycles without it and with it.

(This output is printed above, under “Core-level photoemission of Ti2Sn3S7O28, polymorph F1”.)

The transitions use 864 bands on a 3×3×2 mesh, and are amplified 10000 times. These are VASP's rows round the strongest, with the energy in eV on its own scale and ε₂ along xx, yy and zz, cut of the off-diagonal columns, which aren't used:

```
    522.260625111195      0.397086177975      0.001870609001      0.071926148515
    522.283539342322      1.132523754836      0.007465830095      0.216143999034
    522.306453573449      2.361146772832      0.024668643392      0.482320569540
    522.329367804576      3.778062524363      0.062675207657      0.841961688634
    522.352282035703      4.959954474370      0.125288220638      1.216472010208
    522.375196266829      5.656704540481      0.196195867925      1.509440871290
    522.398110497956      5.692226513601      0.236527141113      1.607712818993
    522.421024729083      4.984433390866      0.225546932526      1.450674800156
    522.443938960210      3.842879333946      0.200518798062      1.136244283630
    522.466853191337      2.785841563379      0.212531435069      0.836256516507
    522.489767422464      2.043238253449      0.250513171278      0.620786011782
    522.512681653590      1.483434604429      0.252592527715      0.447034599481
    522.535595884717      0.943871120738      0.190870394301      0.276248253072
```

In the strongest row the mean of xx, yy and zz is 2.51, so before any further broadening σ = 522.4 eV × (2.51/10000) × 1098 Å³/(ħc = 1973.3 eV Å) = 7.3 Mb, as 1 Å² is 100 Mb. The table's scale differs from the bands' by a constant, and on theirs that row is at 7.69 eV.

With the PAW file's arbitrary constant, the hole changes the energy by (-910.644) − (-782.813) = -127.830 eV, and the lowest empty level is at 3.602 eV. So on the scale with that constant, which isn't the photon's energy, the transitions begin at -124.229 eV. This site stands for O1, O5, O6, O9, O10, O20.

A hole in O22's 1s shell, on a 2×2×2 mesh. The settings with the hole are below, and then the last cycles without it and with it.

(This output is printed above, under “Core-level photoemission of Ti2Sn3S7O28, polymorph F1”.)

The transitions use 864 bands on a 3×3×2 mesh, and are amplified 10000 times. These are VASP's rows round the strongest, with the energy in eV on its own scale and ε₂ along xx, yy and zz, cut of the off-diagonal columns, which aren't used:

```
    522.737932383424      1.497446769879      0.683196794050      0.127794092454
    522.761085833484      1.031302717533      0.480637280068      0.163916444066
    522.784239283544      0.825001709620      0.551772827638      0.282052190254
    522.807392733605      1.076723392300      1.126652393607      0.684329619248
    522.830546183665      2.017095821994      2.465079885139      1.553542517369
    522.853699633725      3.311561688584      4.153415045086      2.618354928212
    522.876853083785      3.913151423315      4.920682318456      3.079664044105
    522.900006533846      3.175659229935      3.999552598211      2.482831108185
    522.923159983906      1.744766046844      2.205434427328      1.359026172323
    522.946313433966      0.644887103906      0.818461361863      0.501305345559
    522.969466884027      0.164769971263      0.205066012754      0.125145723297
    522.992620334087      0.049583459668      0.044396991125      0.026968607998
    523.015773784147      0.067541218344      0.041242426957      0.021769442073
```

In the strongest row the mean of xx, yy and zz is 3.97, so before any further broadening σ = 522.9 eV × (3.97/10000) × 1098 Å³/(ħc = 1973.3 eV Å) = 11.6 Mb, as 1 Å² is 100 Mb. The table's scale differs from the bands' by a constant, and on theirs that row is at 8.17 eV.

With the PAW file's arbitrary constant, the hole changes the energy by (-909.825) − (-782.794) = -127.031 eV, and the lowest empty level is at 2.516 eV. So on the scale with that constant, which isn't the photon's energy, the transitions begin at -124.515 eV. This site stands for O4, O11, O14, O22.

A hole in O24's 1s shell, on a 2×2×2 mesh. The settings with the hole are below, and then the last cycles without it and with it.

(This output is printed above, under “Core-level photoemission of Ti2Sn3S7O28, polymorph F1”.)

The transitions use 864 bands on a 3×3×2 mesh, and are amplified 10000 times. These are VASP's rows round the strongest, with the energy in eV on its own scale and ε₂ along xx, yy and zz, cut of the off-diagonal columns, which aren't used:

```
    521.154165870754      0.011221334472      0.825107953091      0.405720866494
    521.177186777011      0.021140774121      1.537871009978      0.741922937715
    521.200207683268      0.030491201937      2.146072971724      1.018823345717
    521.223228589525      0.036497301691      2.491967291036      1.152353735332
    521.246249495782      0.040391737114      2.827898504672      1.231816862088
    521.269270402039      0.042584985846      3.377349479077      1.335822508379
    521.292291308295      0.042649671321      3.924572399126      1.407561607141
    521.315312214552      0.043715904522      3.993757849940      1.334595860036
    521.338333120809      0.052397329285      3.356228363901      1.077665204037
    521.361354027066      0.076000459986      2.377884417187      0.758462562597
    521.384374933323      0.112123053080      1.652323962932      0.554564778069
    521.407395839580      0.139264197678      1.321674544304      0.486779795902
    521.430416745837      0.136119238922      1.115007049902      0.439026416395
```

In the strongest row the mean of xx, yy and zz is 1.79, so before any further broadening σ = 521.3 eV × (1.79/10000) × 1098 Å³/(ħc = 1973.3 eV Å) = 5.2 Mb, as 1 Å² is 100 Mb. The table's scale differs from the bands' by a constant, and on theirs that row is at 6.59 eV.

With the PAW file's arbitrary constant, the hole changes the energy by (-910.357) − (-782.795) = -127.562 eV, and the lowest empty level is at 3.087 eV. So on the scale with that constant, which isn't the photon's energy, the transitions begin at -124.475 eV. This site stands for O2, O8, O13, O15, O16, O23, O24.

A hole in O25's 1s shell, on a 2×2×2 mesh. The settings with the hole are below, and then the last cycles without it and with it.

(This output is printed above, under “Core-level photoemission of Ti2Sn3S7O28, polymorph F1”.)

The transitions use 864 bands on a 3×3×2 mesh, and are amplified 10000 times. These are VASP's rows round the strongest, with the energy in eV on its own scale and ε₂ along xx, yy and zz, cut of the off-diagonal columns, which aren't used:

```
    517.193080242416      1.657106794927      3.152199089088      0.154291216514
    517.216409042465      2.087556318188      5.060679580524      0.080042375218
    517.239737842515      2.197433366405      5.478390094753      0.117602257382
    517.263066642564      1.918150998493      4.169262997419      0.390054980334
    517.286395442613      2.094192366965      2.973478275745      1.118094840703
    517.309724242662      3.019440871216      3.006280428210      2.167421607938
    517.333053042712      3.620373147738      3.272174735302      2.739590118649
    517.356381842761      2.945141681399      2.615643265990      2.245906820681
    517.379710642810      1.563496211561      1.383163710602      1.193205209978
    517.403039442860      0.538389100303      0.475430290874      0.410768827132
    517.426368242909      0.120144059554      0.105937397702      0.091626671386
    517.449697042958      0.017371832825      0.015295983778      0.013242705814
    517.473025843008      0.001627442355      0.001430982277      0.001240081075
```

In the strongest row the mean of xx, yy and zz is 3.21, so before any further broadening σ = 517.3 eV × (3.21/10000) × 1098 Å³/(ħc = 1973.3 eV Å) = 9.24 Mb, as 1 Å² is 100 Mb. The table's scale differs from the bands' by a constant, and on theirs that row is at 2.63 eV.

With the PAW file's arbitrary constant, the hole changes the energy by (-912.054) − (-782.761) = -129.293 eV, and the lowest empty level is at 2.433 eV. So on the scale with that constant, which isn't the photon's energy, the transitions begin at -126.859 eV. This site stands for O25.

A hole in O26's 1s shell, on a 2×2×2 mesh. The settings with the hole are below, and then the last cycles without it and with it.

(This output is printed above, under “Core-level photoemission of Ti2Sn3S7O28, polymorph F1”.)

The transitions use 864 bands on a 3×3×2 mesh, and are amplified 10000 times. These are VASP's rows round the strongest, with the energy in eV on its own scale and ε₂ along xx, yy and zz, cut of the off-diagonal columns, which aren't used:

```
    519.306313497891      0.001175465258      0.000051941576      0.011796179012
    519.329647974699      0.009349087227      0.000413600207      0.092672819936
    519.352982451506      0.049977445111      0.002218613104      0.488714924500
    519.376316928315      0.180506379489      0.008058715279      1.739864920378
    519.399651405122      0.442792623649      0.019917426683      4.207060657571
    519.422985881930      0.743060619529      0.033716833942      6.972783782804
    519.446320358738      0.868599350579      0.039794417125      8.109529812218
    519.469654835546      0.752928076470      0.034890801779      7.147143492572
    519.492989312354      0.582265788974      0.027361182222      5.826602153909
    519.516323789162      0.515386412326      0.024367244919      5.396946715130
    519.539658265970      0.494029005356      0.022979737248      5.128602133984
    519.562992742778      0.406149830959      0.018152312752      4.067877431116
    519.586327219586      0.256437043366      0.010757331581      2.470047193160
```

In the strongest row the mean of xx, yy and zz is 3.01, so before any further broadening σ = 519.4 eV × (3.01/10000) × 1098 Å³/(ħc = 1973.3 eV Å) = 8.69 Mb, as 1 Å² is 100 Mb. The table's scale differs from the bands' by a constant, and on theirs that row is at 4.74 eV.

With the PAW file's arbitrary constant, the hole changes the energy by (-911.492) − (-782.759) = -128.733 eV, and the lowest empty level is at 2.153 eV. So on the scale with that constant, which isn't the photon's energy, the transitions begin at -126.580 eV. This site stands for O26.

A hole in O27's 1s shell, on a 2×2×2 mesh. The hole pulls an empty level down to the valence top or below it, and the gap, which is negative if an empty level of one spin lies under a filled one of the other, goes from 2.21 to 0.08 eV. Electrons flow into that level, and the charge may spread. The settings with the hole are below, and then the last cycles without it and with it.

(This output is printed above, under “Core-level photoemission of Ti2Sn3S7O28, polymorph F1”.)

The transitions use 864 bands on a 3×3×2 mesh, and are amplified 10000 times. These are VASP's rows round the strongest, with the energy in eV on its own scale and ε₂ along xx, yy and zz, cut of the off-diagonal columns, which aren't used:

```
    515.833828546033      0.110583746904      0.184220491774      0.087432778238
    515.856758041594      0.197912341044      0.319585067649      0.145687838802
    515.879687537156      0.392275057144      0.576964005928      0.230758639715
    515.902617032717      1.057446995120      1.431806452700      0.497621931478
    515.925546528278      2.642426992153      3.489674893973      1.156173117107
    515.948476023839      4.698501118684      6.173721666205      2.025655787389
    515.971405519401      5.577208088310      7.319954302802      2.396857478457
    515.994335014962      4.368992605650      5.731607835582      1.875424443198
    516.017264510523      2.254129896964      2.956178348147      0.966799324879
    516.040194006085      0.765667443069      1.003825771224      0.328139270258
    516.063123501646      0.171204640730      0.224389573036      0.073315249681
    516.086052997207      0.025198574474      0.033016680682      0.010782317499
    516.108982492769      0.002441158353      0.003197605692      0.001043723949
```

In the strongest row the mean of xx, yy and zz is 5.1, so before any further broadening σ = 516.0 eV × (5.1/10000) × 1098 Å³/(ħc = 1973.3 eV Å) = 14.6 Mb, as 1 Å² is 100 Mb. The table's scale differs from the bands' by a constant, and on theirs that row is at 1.27 eV.

With the PAW file's arbitrary constant, the hole changes the energy by (-910.312) − (-782.827) = -127.485 eV, and the lowest empty level is at 1.260 eV. So on the scale with that constant, which isn't the photon's energy, the transitions begin at -126.225 eV. This site stands for O27, O28.

A hole in S3's 1s shell, on a 2×2×2 mesh. The settings with the hole are below, and then the last cycles without it and with it.

```
ENCUT = 450
LREAL = Auto
NBANDS = 254
ISMEAR = 0
SIGMA = 0.03
METAGGA = R2SCAN
ICORELEVEL = 2
CLNT = 2
CLN = 1
CLL = 0
CLZ = 1
NELECT = 484.0

       N       E                     dE             d eps       ncg     rms          rms(c)
DAV:   7    -0.782518423065E+03    0.13465E-03   -0.23854E-03  5624   0.152E-01    0.205E-01
DAV:   8    -0.782518385393E+03    0.37672E-04   -0.40922E-04  3504   0.636E-02
   1 F= -.78251839E+03 E0= -.78251839E+03  d E =-.220524E-22
the core state eigenenergies are
  57-  1s  -2435.4424  2s   -218.0609  2p   -162.7855

       N       E                     dE             d eps       ncg     rms          rms(c)
DAV:  12    -0.725385453490E+03    0.16401E-03   -0.26441E-03  5352   0.154E-01    0.226E-01
DAV:  13    -0.725385380125E+03    0.73364E-04   -0.29894E-04  3272   0.681E-02
   1 F= -.72538538E+03 E0= -.72538538E+03  d E =-.186477E-12
```

The transitions use 864 bands on a 3×3×2 mesh, and are amplified 200000 times. These are VASP's rows round the strongest, with the energy in eV on its own scale and ε₂ along xx, yy and zz, cut of the off-diagonal columns, which aren't used:

```
   2411.656446873804      0.144189100821      0.224250109642      0.334930063701
   2411.680350861678      0.307021279721      0.355196798006      0.660093304382
   2411.704254849552      0.809904293206      0.561313262993      1.394518203607
   2411.728158837426      1.978367227009      0.922093234555      2.860392455950
   2411.752062825300      3.648193546385      1.498368822083      4.823458289601
   2411.775966813173      4.962174201732      2.189201165762      6.252212106722
   2411.799870801048      5.377087960389      2.693067531130      6.240448692438
   2411.823774788922      5.526653657996      2.924061692276      5.010868015701
   2411.847678776795      6.062684281091      3.092235147474      3.509814458723
   2411.871582764669      6.162111554273      3.013795537357      2.261828528983
   2411.895486752543      4.777241111628      2.296893099010      1.265973167063
   2411.919390740417      2.580781255424      1.275474124972      0.598550778361
   2411.943294728291      0.982480237633      0.719141887738      0.433374349068
```

In the strongest row the mean of xx, yy and zz is 4.77, so before any further broadening σ = 2411.8 eV × (4.77/200000) × 1098 Å³/(ħc = 1973.3 eV Å) = 3.2 Mb, as 1 Å² is 100 Mb. The table's scale differs from the bands' by a constant, and on theirs that row is at 5.94 eV.

With the PAW file's arbitrary constant, the hole changes the energy by (-725.385) − (-782.518) = 57.133 eV, and the lowest empty level is at 3.446 eV. So on the scale with that constant, which isn't the photon's energy, the transitions begin at 60.579 eV. This site stands for S3, S4.

A hole in S5's 1s shell, on a 2×2×2 mesh. The settings with the hole are below, and then the last cycles without it and with it.

```
ENCUT = 450
LREAL = Auto
NBANDS = 254
ISMEAR = 0
SIGMA = 0.03
METAGGA = R2SCAN
ICORELEVEL = 2
CLNT = 2
CLN = 1
CLL = 0
CLZ = 1
NELECT = 484.0

       N       E                     dE             d eps       ncg     rms          rms(c)
DAV:   7    -0.782510083682E+03    0.12948E-03   -0.24295E-03  5624   0.153E-01    0.210E-01
DAV:   8    -0.782510047996E+03    0.35686E-04   -0.44822E-04  3720   0.656E-02
   1 F= -.78251005E+03 E0= -.78251005E+03  d E =-.575125E-21
the core state eigenenergies are
  57-  1s  -2435.5138  2s   -218.1787  2p   -162.8997

       N       E                     dE             d eps       ncg     rms          rms(c)
DAV:  12    -0.725204336422E+03    0.19261E-04   -0.23681E-03  4960   0.114E-01    0.132E-01
DAV:  13    -0.725204295422E+03    0.41000E-04   -0.32652E-04  3128   0.448E-02
   1 F= -.72520430E+03 E0= -.72520430E+03  d E =-.380953E-25
```

The transitions use 864 bands on a 3×3×2 mesh, and are amplified 200000 times. These are VASP's rows round the strongest, with the energy in eV on its own scale and ε₂ along xx, yy and zz, cut of the off-diagonal columns, which aren't used:

```
   2411.204585776834      0.044456274320      0.001867464162      0.012772159648
   2411.228466777215      0.274189192233      0.010940861475      0.080105662899
   2411.252347777595      1.148416464301      0.041659608137      0.345327376780
   2411.276228777976      3.376047970412      0.104022266517      1.055207635777
   2411.300109778357      7.205634000812      0.172902532157      2.334947116533
   2411.323990778737     11.361347206403      0.195505511105      3.740995734618
   2411.347871779118     13.148016689936      0.154398916508      4.278533065964
   2411.371752779498     11.103580294960      0.088998420680      3.559281304307
   2411.395633779879      7.524581922053      0.047751372879      2.727104032643
   2411.419514780260      6.207346242351      0.050119002313      3.334166837700
   2411.443395780640      7.936781174148      0.083515662017      5.407546670157
   2411.467276781021      9.839378652580      0.114122412887      7.119047753391
   2411.491157781401      9.123778313122      0.117903557119      6.855699781629
```

In the strongest row the mean of xx, yy and zz is 5.86, so before any further broadening σ = 2411.3 eV × (5.86/200000) × 1098 Å³/(ħc = 1973.3 eV Å) = 3.93 Mb, as 1 Å² is 100 Mb. The table's scale differs from the bands' by a constant, and on theirs that row is at 5.48 eV.

With the PAW file's arbitrary constant, the hole changes the energy by (-725.204) − (-782.510) = 57.306 eV, and the lowest empty level is at 3.588 eV. So on the scale with that constant, which isn't the photon's energy, the transitions begin at 60.894 eV. This site stands for S2, S5.

A hole in S6's 1s shell, on a 2×2×2 mesh. The settings with the hole are below, and then the last cycles without it and with it.

```
ENCUT = 450
LREAL = Auto
NBANDS = 254
ISMEAR = 0
SIGMA = 0.03
METAGGA = R2SCAN
ICORELEVEL = 2
CLNT = 2
CLN = 1
CLL = 0
CLZ = 1
NELECT = 484.0

       N       E                     dE             d eps       ncg     rms          rms(c)
DAV:   7    -0.782506986902E+03    0.14692E-03   -0.23761E-03  5600   0.153E-01    0.210E-01
DAV:   8    -0.782506953179E+03    0.33722E-04   -0.45601E-04  3680   0.654E-02
   1 F= -.78250695E+03 E0= -.78250695E+03  d E =-.968422E-21
the core state eigenenergies are
  57-  1s  -2435.9149  2s   -218.5932  2p   -163.3131

       N       E                     dE             d eps       ncg     rms          rms(c)
DAV:  12    -0.724875211488E+03    0.18343E-03   -0.18331E-03  4912   0.122E-01    0.169E-01
DAV:  13    -0.724875137458E+03    0.74030E-04   -0.43421E-04  3840   0.549E-02
   1 F= -.72487514E+03 E0= -.72487514E+03  d E =-.710329E-34
```

The transitions use 864 bands on a 3×3×2 mesh, and are amplified 200000 times. These are VASP's rows round the strongest, with the energy in eV on its own scale and ε₂ along xx, yy and zz, cut of the off-diagonal columns, which aren't used:

```
   2411.422243937490      0.179529004186      0.051100586306      0.070867102500
   2411.446178612722      0.613811087188      0.265526589211      0.040288514191
   2411.470113287953      2.042893391976      0.998772314545      0.093267090598
   2411.494047963185      4.772504235869      2.585434937408      0.200983760282
   2411.517982638416      8.027540808472      4.750454233362      0.298244213982
   2411.541917313647     10.414862492511      6.510096507605      0.317627489256
   2411.565851988879     11.272853541655      7.037255911732      0.270659225646
   2411.589786664110     10.404574756194      6.153734384595      0.206200610518
   2411.613721339342      7.665823306543      4.211216390033      0.138272163023
   2411.637656014573      4.130701597110      2.146166753787      0.076613223903
   2411.661590689805      1.621458024061      0.958530668069      0.056955262143
   2411.685525365036      0.760747812100      1.000821167512      0.123290435856
   2411.709460040268      0.979707707084      2.134333649974      0.302144549798
```

In the strongest row the mean of xx, yy and zz is 6.19, so before any further broadening σ = 2411.6 eV × (6.19/200000) × 1098 Å³/(ħc = 1973.3 eV Å) = 4.16 Mb, as 1 Å² is 100 Mb. The table's scale differs from the bands' by a constant, and on theirs that row is at 5.70 eV.

With the PAW file's arbitrary constant, the hole changes the energy by (-724.875) − (-782.507) = 57.632 eV, and the lowest empty level is at 2.906 eV. So on the scale with that constant, which isn't the photon's energy, the transitions begin at 60.538 eV. This site stands for S1, S6.

A hole in S7's 1s shell, on a 2×2×2 mesh. The hole pulls an empty level down to the valence top or below it, and the gap, which is negative if an empty level of one spin lies under a filled one of the other, goes from 2.21 to 0.01 eV. Electrons flow into that level, and the charge may spread. The settings with the hole are below, and then the last cycles without it and with it.

```
ENCUT = 450
LREAL = Auto
NBANDS = 254
ISMEAR = 0
SIGMA = 0.03
METAGGA = R2SCAN
ICORELEVEL = 2
CLNT = 2
CLN = 1
CLL = 0
CLZ = 1
NELECT = 484.0

       N       E                     dE             d eps       ncg     rms          rms(c)
DAV:   7    -0.782612403731E+03    0.17420E-03   -0.23137E-03  5584   0.150E-01    0.225E-01
DAV:   8    -0.782612350715E+03    0.53015E-04   -0.55304E-04  3744   0.702E-02
   1 F= -.78261235E+03 E0= -.78261235E+03  d E =-.196349E-21
the core state eigenenergies are
  57-  1s  -2432.6077  2s   -216.0210  2p   -160.6872

       N       E                     dE             d eps       ncg     rms          rms(c)
DAV:  26    -0.729055786822E+03   -0.31337E-03   -0.71099E-04  3056   0.458E-02    0.108E-01
DAV:  27    -0.729055805637E+03   -0.18814E-04   -0.42389E-04  2952   0.379E-02
   1 F= -.72905581E+03 E0= -.72904746E+03  d E =-.166865E-01
```

The transitions use 864 bands on a 3×3×2 mesh, and are amplified 200000 times. These are VASP's rows round the strongest, with the energy in eV on its own scale and ε₂ along xx, yy and zz, cut of the off-diagonal columns, which aren't used:

```
   2406.716056800781      0.021037463323      0.033742809251      0.009685503967
   2406.739954456224      0.135293747269      0.209096796278      0.064205029165
   2406.763852111668      0.660542040294      0.987016389908      0.322057599818
   2406.787749767111      2.356001095166      3.434945505726      1.171409536844
   2406.811647422554      5.840334469187      8.384004908932      2.940371154145
   2406.835545077998      9.682551929186     13.771306171846      4.912836247305
   2406.859442733441     10.490311678919     14.835406093941      5.349883545437
   2406.883340388884      7.335538162782     10.334782093829      3.754850119006
   2406.907238044328      3.289475823053      4.621572914398      1.688853722033
   2406.931135699771      0.942827999266      1.321644966542      0.485364507640
   2406.955033355214      0.172424655616      0.241221109509      0.088993605224
   2406.978931010657      0.020101658910      0.028069610705      0.010401974834
   2407.002828666100      0.001493204181      0.002081302331      0.000774733812
```

In the strongest row the mean of xx, yy and zz is 10.2, so before any further broadening σ = 2406.9 eV × (10.2/200000) × 1098 Å³/(ħc = 1973.3 eV Å) = 6.85 Mb, as 1 Å² is 100 Mb. The table's scale differs from the bands' by a constant, and on theirs that row is at 0.99 eV.

With the PAW file's arbitrary constant, the hole changes the energy by (-729.047) − (-782.612) = 53.565 eV, and the lowest empty level is at 0.969 eV. So on the scale with that constant, which isn't the photon's energy, the transitions begin at 54.534 eV. This site stands for S7.

A hole in Ti1's 1s shell, on a 2×2×2 mesh. The settings with the hole are below, and then the last cycles without it and with it.

```
ENCUT = 450
LREAL = Auto
NBANDS = 255
ISMEAR = 0
SIGMA = 0.03
NELECT = 486.0
METAGGA = R2SCAN
ICORELEVEL = 2
CLNT = 3
CLN = 1
CLL = 0
CLZ = 1

       N       E                     dE             d eps       ncg     rms          rms(c)
DAV:   8    -0.785199362329E+03    0.38777E-03   -0.21545E-03  5736   0.128E-01    0.105E-01
DAV:   9    -0.785199331072E+03    0.31256E-04   -0.76674E-04  5064   0.814E-02
   1 F= -.78519933E+03 E0= -.78519933E+03  d E =-.361801E-12
the core state eigenenergies are
  71-  1s  -4907.3887  2s   -545.0888  2p   -452.9506

       N       E                     dE             d eps       ncg     rms          rms(c)
DAV:  14    -0.893533826436E+03    0.20600E-03   -0.20098E-03  6696   0.173E-01    0.129E-01
DAV:  15    -0.893533755355E+03    0.71082E-04   -0.65779E-04  4505   0.128E-01
   1 F= -.89353376E+03 E0= -.89353331E+03  d E =-.891792E-03
```

The transitions use 864 bands on a 3×3×2 mesh, and are amplified 900000 times. These are VASP's rows round the strongest, with the energy in eV on its own scale and ε₂ along xx, yy and zz, cut of the off-diagonal columns, which aren't used:

```
   4882.388084005453      0.626203655786      0.367793326089      0.120558279099
   4882.414034335943      0.623441825323      0.398749433169      0.142453577774
   4882.439984666434      0.616530083446      0.450620946873      0.188010853346
   4882.465934996924      0.624981854865      0.446189441950      0.230159681190
   4882.491885327415      0.692888606710      0.384093051942      0.259154491952
   4882.517835657905      0.837041242844      0.339456233878      0.270493991426
   4882.543785988396      0.956311193602      0.351297500308      0.256786183900
   4882.569736318886      0.923769704893      0.402533095984      0.223212505549
   4882.595686649377      0.771178244075      0.445686297411      0.190578819964
   4882.621636979868      0.610724874606      0.431745678715      0.173322289193
   4882.647587310358      0.477342079268      0.360537198970      0.164463345177
   4882.673537640849      0.390522074810      0.294916566076      0.158292579509
   4882.699487971339      0.386864694357      0.302693585571      0.169816210894
```

In the strongest row the mean of xx, yy and zz is 0.521, so before any further broadening σ = 4882.5 eV × (0.521/900000) × 1098 Å³/(ħc = 1973.3 eV Å) = 0.157 Mb, as 1 Å² is 100 Mb. The table's scale differs from the bands' by a constant, and on theirs that row is at 18.20 eV.

With the PAW file's arbitrary constant, the hole changes the energy by (-893.533) − (-785.199) = -108.334 eV, and the lowest empty level is at 1.284 eV. So on the scale with that constant, which isn't the photon's energy, the transitions begin at -107.050 eV. This site stands for Ti1.

A hole in Ti2's 1s shell, on a 2×2×2 mesh. The hole pulls an empty level down to the valence top or below it, and the gap, which is negative if an empty level of one spin lies under a filled one of the other, goes from 2.22 to 0.05 eV. Electrons flow into that level, and the charge may spread. The settings with the hole are below, and then the last cycles without it and with it.

```
ENCUT = 450
LREAL = Auto
NBANDS = 255
ISMEAR = 0
SIGMA = 0.03
NELECT = 486.0
METAGGA = R2SCAN
ICORELEVEL = 2
CLNT = 3
CLN = 1
CLL = 0
CLZ = 1

       N       E                     dE             d eps       ncg     rms          rms(c)
DAV:   7    -0.785186453296E+03    0.19160E-03   -0.25357E-03  6648   0.185E-01    0.211E-01
DAV:   8    -0.785186386350E+03    0.66946E-04   -0.56511E-04  4492   0.783E-02
   1 F= -.78518639E+03 E0= -.78518639E+03  d E =-.272295E-27
the core state eigenenergies are
  71-  1s  -4907.8862  2s   -545.6866  2p   -453.5398

       N       E                     dE             d eps       ncg     rms          rms(c)
DAV:  18    -0.893158910510E+03   -0.27707E-03   -0.59508E-04  3969   0.798E-02    0.290E-01
DAV:  19    -0.893158870123E+03    0.40386E-04   -0.12439E-04  2379   0.482E-02
   1 F= -.89315887E+03 E0= -.89315638E+03  d E =-.498962E-02
```

The transitions use 864 bands on a 3×3×2 mesh, and are amplified 900000 times. These are VASP's rows round the strongest, with the energy in eV on its own scale and ε₂ along xx, yy and zz, cut of the off-diagonal columns, which aren't used:

```
   4882.290078855747      0.302553225855      0.354002850153      0.225497089018
   4882.316037498032      0.280478539665      0.333418370412      0.217001739864
   4882.341996140316      0.232895380021      0.328575413187      0.183831849117
   4882.367954782600      0.215005987611      0.374982478890      0.158170834880
   4882.393913424886      0.249826058104      0.463389046952      0.164284391430
   4882.419872067170      0.291554966015      0.521157005820      0.207084910530
   4882.445830709455      0.291175384714      0.486671272665      0.256332069503
   4882.471789351739      0.255295525679      0.391736921640      0.254937920261
   4882.497747994023      0.212512433701      0.319053150248      0.203400201212
   4882.523706636308      0.183182411487      0.303863935712      0.162234468080
   4882.549665278592      0.177677623996      0.327315698977      0.156007712180
   4882.575623920877      0.186749563225      0.375333788087      0.165991493146
   4882.601582563161      0.193732506510      0.447640601865      0.177790414111
```

In the strongest row the mean of xx, yy and zz is 0.345, so before any further broadening σ = 4882.4 eV × (0.345/900000) × 1098 Å³/(ħc = 1973.3 eV Å) = 0.104 Mb, as 1 Å² is 100 Mb. The table's scale differs from the bands' by a constant, and on theirs that row is at 18.10 eV.

With the PAW file's arbitrary constant, the hole changes the energy by (-893.156) − (-785.186) = -107.970 eV, and the lowest empty level is at 1.145 eV. So on the scale with that constant, which isn't the photon's energy, the transitions begin at -106.825 eV. This site stands for Ti2.

A hole in Sn1's 1s shell, on a 2×2×2 mesh. The settings with the hole are below, and then the last cycles without it and with it.

```
ENCUT = 450
LREAL = Auto
NBANDS = 259
ISMEAR = 0
SIGMA = 0.03
NELECT = 494.0
METAGGA = R2SCAN
ICORELEVEL = 2
CLNT = 4
CLN = 1
CLL = 0
CLZ = 1

       N       E                     dE             d eps       ncg     rms          rms(c)
DAV:   7    -0.782673498713E+03    0.97550E-04   -0.25204E-03  6768   0.199E-01    0.214E-01
DAV:   8    -0.782673434048E+03    0.64664E-04   -0.63063E-04  4541   0.891E-02
   1 F= -.78267343E+03 E0= -.78267343E+03  d E =-.721655E-11
the core state eigenenergies are
  75-  1s -29119.6958  2s  -4416.2739  2p  -3970.0839  3s   -858.5559  3p   -711.5309
       3d   -485.2489  4s   -135.9535  4p    -91.0489

       N       E                     dE             d eps       ncg     rms          rms(c)
DAV:  15    -0.524983930124E+03    0.17766E-04   -0.90201E-04  5013   0.128E-01    0.702E-02
DAV:  16    -0.524983953900E+03   -0.23776E-04   -0.61770E-04  4688   0.102E-01
   1 F= -.52498395E+03 E0= -.52498395E+03  d E =-.563818E-13
```

The transitions use 864 bands on a 3×3×2 mesh, and are amplified 3e+07 times. These are VASP's rows round the strongest, with the energy in eV on its own scale and ε₂ along xx, yy and zz, cut of the off-diagonal columns, which aren't used:

```
  29014.035732523276      0.239717703033      0.925980555282      0.158804515503
  29014.060539243226      0.190298401772      0.802865608165      0.116573961956
  29014.085345963176      0.151982689465      1.416837381437      0.187800108097
  29014.110152683126      0.182199563773      3.659057284672      0.494623969067
  29014.134959403076      0.300127651011      7.818947195892      1.089744992896
  29014.159766123026      0.436439839743     12.364870416269      1.756015149619
  29014.184572842976      0.461223285522     14.362741734167      2.025982367033
  29014.209379562926      0.334896812999     12.166216857055      1.654795386688
  29014.234186282876      0.168529768570      7.364957392398      0.947092290059
  29014.258993002826      0.089555846387      3.107880560380      0.390364036007
  29014.283799722776      0.165066968188      0.944795118151      0.183754862349
  29014.308606442726      0.439988119208      0.350701820387      0.268502690799
  29014.333413162676      0.917104686681      0.379182625590      0.556451757422
```

In the strongest row the mean of xx, yy and zz is 5.62, so before any further broadening σ = 29014.2 eV × (5.62/3e+07) × 1098 Å³/(ħc = 1973.3 eV Å) = 0.302 Mb, as 1 Å² is 100 Mb. The table's scale differs from the bands' by a constant, and on theirs that row is at 6.78 eV.

With the PAW file's arbitrary constant, the hole changes the energy by (-524.984) − (-782.673) = 257.689 eV, and the lowest empty level is at 2.105 eV. So on the scale with that constant, which isn't the photon's energy, the transitions begin at 259.795 eV. This site stands for Sn1.

A hole in Sn2's 1s shell, on a 2×2×2 mesh. The settings with the hole are below, and then the last cycles without it and with it.

```
ENCUT = 450
LREAL = Auto
NBANDS = 259
ISMEAR = 0
SIGMA = 0.03
NELECT = 494.0
METAGGA = R2SCAN
ICORELEVEL = 2
CLNT = 4
CLN = 1
CLL = 0
CLZ = 1

       N       E                     dE             d eps       ncg     rms          rms(c)
DAV:   9    -0.782743133456E+03    0.16399E-03   -0.13294E-03  5480   0.117E-01    0.389E-02
DAV:  10    -0.782743142895E+03   -0.94392E-05   -0.18401E-04  3064   0.559E-02
   1 F= -.78274314E+03 E0= -.78274314E+03  d E =-.223537E-11
the core state eigenenergies are
  75-  1s -29118.0530  2s  -4414.7448  2p  -3968.5564  3s   -856.9470  3p   -709.9227
       3d   -483.6525  4s   -134.2119  4p    -89.3065

       N       E                     dE             d eps       ncg     rms          rms(c)
DAV:  13    -0.526436616651E+03    0.41019E-03   -0.71051E-04  5024   0.122E-01    0.356E-02
DAV:  14    -0.526436575188E+03    0.41463E-04   -0.22658E-04  2925   0.575E-02
   1 F= -.52643658E+03 E0= -.52643658E+03  d E =-.734393E-23
```

The transitions use 864 bands on a 3×3×2 mesh, and are amplified 3e+07 times. These are VASP's rows round the strongest, with the energy in eV on its own scale and ε₂ along xx, yy and zz, cut of the off-diagonal columns, which aren't used:

```
  29010.582568251717      0.002007450738      0.001913204587      0.000236711028
  29010.607373869188      0.028692268181      0.027266254688      0.003385054952
  29010.632179486660      0.253718676015      0.240247709070      0.029952144071
  29010.656985104131      1.392195374946      1.312529842440      0.164476343139
  29010.681790721603      4.757255377335      4.461631486943      0.562526511820
  29010.706596339074     10.164931696521      9.475431694591      1.203167162822
  29010.731401956549     13.642172331942     12.630456750699      1.616514306702
  29010.756207574021     11.551709770777     10.617482273495      1.370400576533
  29010.781013191492      6.200046530401      5.655660806027      0.736825131586
  29010.805818808964      2.144342564918      1.931488637152      0.258128158157
  29010.830624426435      0.611919028441      0.494511404573      0.085476390081
  29010.855430043910      0.534535637947      0.296256438417      0.097302392738
  29010.880235661381      0.988499703236      0.473462901853      0.182739367809
```

In the strongest row the mean of xx, yy and zz is 9.3, so before any further broadening σ = 29010.7 eV × (9.3/3e+07) × 1098 Å³/(ħc = 1973.3 eV Å) = 0.5 Mb, as 1 Å² is 100 Mb. The table's scale differs from the bands' by a constant, and on theirs that row is at 3.33 eV.

With the PAW file's arbitrary constant, the hole changes the energy by (-526.437) − (-782.743) = 256.307 eV, and the lowest empty level is at 3.322 eV. So on the scale with that constant, which isn't the photon's energy, the transitions begin at 259.629 eV. This site stands for Sn2.

A hole in Sn3's 1s shell, on a 2×2×2 mesh. The settings with the hole are below, and then the last cycles without it and with it.

```
ENCUT = 450
LREAL = Auto
NBANDS = 259
ISMEAR = 0
SIGMA = 0.03
NELECT = 494.0
METAGGA = R2SCAN
ICORELEVEL = 2
CLNT = 4
CLN = 1
CLL = 0
CLZ = 1

       N       E                     dE             d eps       ncg     rms          rms(c)
DAV:   9    -0.782758806978E+03    0.15315E-03   -0.12196E-03  4973   0.109E-01    0.426E-02
DAV:  10    -0.782758819396E+03   -0.12417E-04   -0.17508E-04  2944   0.606E-02
   1 F= -.78275882E+03 E0= -.78275882E+03  d E =-.471506E-16
the core state eigenenergies are
  75-  1s -29118.5176  2s  -4415.1999  2p  -3969.0126  3s   -857.3930  3p   -710.3688
       3d   -484.0990  4s   -134.6452  4p    -89.7391

       N       E                     dE             d eps       ncg     rms          rms(c)
DAV:  13    -0.525826911993E+03    0.26312E-03   -0.52629E-04  4488   0.107E-01    0.413E-02
DAV:  14    -0.525826845592E+03    0.66400E-04   -0.21645E-04  2768   0.639E-02
   1 F= -.52582685E+03 E0= -.52582685E+03  d E =-.244449E-16
```

The transitions use 864 bands on a 3×3×2 mesh, and are amplified 3e+07 times. These are VASP's rows round the strongest, with the energy in eV on its own scale and ε₂ along xx, yy and zz, cut of the off-diagonal columns, which aren't used:

```
  29010.860377620367      0.004670803263      0.002771850160      0.004685377015
  29010.885178196189      0.058319236415      0.034554899545      0.058276461396
  29010.909978772012      0.452390516980      0.267656606835      0.450341562270
  29010.934779347834      2.183115117182      1.290012640756      2.165337090790
  29010.959579923656      6.562939199277      3.874344644058      6.487822151442
  29010.984380499478     12.308132414017      7.261883055145     12.132019255569
  29011.009181075304     14.420541681923      8.507773077047     14.180809639245
  29011.033981651126     10.571113078874      6.241152910201     10.376765737898
  29011.058782226948      4.865877624543      2.888911809377      4.762863564978
  29011.083582802770      1.477823122172      0.961575751046      1.391841813806
  29011.108383378592      0.568683380948      0.685425794880      0.335027909471
  29011.133183954415      0.799989312868      1.341941976903      0.244540477894
  29011.157984530237      1.168570408159      2.031639732038      0.334956062295
```

In the strongest row the mean of xx, yy and zz is 12.4, so before any further broadening σ = 29011.0 eV × (12.4/3e+07) × 1098 Å³/(ħc = 1973.3 eV Å) = 0.666 Mb, as 1 Å² is 100 Mb. The table's scale differs from the bands' by a constant, and on theirs that row is at 3.61 eV.

With the PAW file's arbitrary constant, the hole changes the energy by (-525.827) − (-782.759) = 256.932 eV, and the lowest empty level is at 2.988 eV. So on the scale with that constant, which isn't the photon's energy, the transitions begin at 259.920 eV. This site stands for Sn3.

### Ti2Sn3S7O28, polymorph F1, ordering F1-2

Within 0.02 Å its space group is P1, and its cell of 40 atoms has these vectors in Å, which fix x, y and z: a₁ = (4.9271, 0.0212, 0.0109); a₂ = (-0.9120, 9.4537, -0.0291); a₃ = (-1.1750, -2.9407, 11.7277). Each atom's number in VASP's tables for this cell (a supercell has its own), its site and its fractional coordinates are:

(This output is printed above, under “Field gradients at the nuclei of Ti2Sn3S7O28, polymorph F1”.)

(This table is printed above, under “NMR shieldings of Ti2Sn3S7O28, polymorph F1”.)

Its holes are made in a supercell of 80 atoms, in which a hole's images lie at least 9.9 Å away. The electron leaves the cell, whose charge a uniform background cancels.

With this electronic permittivity, from r²SCAN for independent particles, the images' energy is 0.578 eV.

```
  frequency dependent      REAL DIELECTRIC FUNCTION (independent particle, no local field effects) density-density
     E(ev)        X           Y           Z
  ------------------------------------------------
    0.000000    3.412921    3.346769    3.508882
```

Only the diagonal is shown and used.

A hole in O3's 1s shell, on a 2×2×2 mesh. The settings with the hole are below, and then the last cycles without it and with it.

(This output is printed above, under “Core-level photoemission of Ti2Sn3S7O28, polymorph F1”.)

The transitions use 864 bands on a 3×3×2 mesh, and are amplified 10000 times. These are VASP's rows round the strongest, with the energy in eV on its own scale and ε₂ along xx, yy and zz, cut of the off-diagonal columns, which aren't used:

```
    521.614675918324      0.133204451265      0.671839110406      0.229203685473
    521.637651561846      0.120528718050      0.229115329385      0.076880573962
    521.660627205369      0.436659154627      0.111864846855      0.037991181666
    521.683602848891      1.499404919435      0.223993616459      0.077798573513
    521.706578492413      3.586232555740      0.508164129474      0.176984030128
    521.729554135935      5.949529315058      0.835762946795      0.287909064419
    521.752529779458      6.992201502629      1.012273673605      0.334267175796
    521.775505422980      6.133103023087      0.981199380488      0.291183019641
    521.798481066502      4.547342691580      0.868289420364      0.214211347896
    521.821456710024      3.435528970410      0.776585537333      0.166907725399
    521.844432353546      2.834166258288      0.680779217279      0.164368310191
    521.867407997069      2.429129338517      0.542880850191      0.186660990073
    521.890383640591      2.224490832070      0.399582784217      0.205507086351
```

In the strongest row the mean of xx, yy and zz is 2.78, so before any further broadening σ = 521.8 eV × (2.78/10000) × 1092 Å³/(ħc = 1973.3 eV Å) = 8.03 Mb, as 1 Å² is 100 Mb. The table's scale differs from the bands' by a constant, and on theirs that row is at 7.05 eV.

With the PAW file's arbitrary constant, the hole changes the energy by (-910.377) − (-782.762) = -127.615 eV, and the lowest empty level is at 3.543 eV. So on the scale with that constant, which isn't the photon's energy, the transitions begin at -124.071 eV. This site stands for O3.

A hole in O11's 1s shell, on a 2×2×2 mesh. The settings with the hole are below, and then the last cycles without it and with it.

(This output is printed above, under “Core-level photoemission of Ti2Sn3S7O28, polymorph F1”.)

The transitions use 864 bands on a 3×3×2 mesh, and are amplified 10000 times. These are VASP's rows round the strongest, with the energy in eV on its own scale and ε₂ along xx, yy and zz, cut of the off-diagonal columns, which aren't used:

```
    520.695231372009      0.114613488371      0.069319118510      0.012002558258
    520.718179321547      0.127550119591      0.016232809210      0.027464405715
    520.741127271085      0.517224251624      0.006260997438      0.123368900859
    520.764075220623      1.711540688318      0.013237608265      0.403460979488
    520.787023170161      3.884536343408      0.029284673293      0.901673482826
    520.809971119700      6.006451428057      0.045176832545      1.374476021146
    520.832919069238      6.327203007196      0.048271721280      1.433053411212
    520.855867018776      4.612430430577      0.038267671157      1.053004473802
    520.878814968314      2.598665809710      0.030382163542      0.652730670450
    520.901762917852      1.698930178105      0.035484324096      0.550684059147
    520.924710867390      1.679709490015      0.046185972499      0.645501573210
    520.947658816929      1.621709059280      0.046914796761      0.652626736476
    520.970606766467      1.149254636933      0.033472902707      0.468717391569
```

In the strongest row the mean of xx, yy and zz is 2.6, so before any further broadening σ = 520.8 eV × (2.6/10000) × 1092 Å³/(ħc = 1973.3 eV Å) = 7.51 Mb, as 1 Å² is 100 Mb. The table's scale differs from the bands' by a constant, and on theirs that row is at 6.13 eV.

With the PAW file's arbitrary constant, the hole changes the energy by (-909.526) − (-782.725) = -126.801 eV, and the lowest empty level is at 3.566 eV. So on the scale with that constant, which isn't the photon's energy, the transitions begin at -123.235 eV. This site stands for O4, O11, O14, O22.

A hole in O12's 1s shell, on a 2×2×2 mesh. The settings with the hole are below, and then the last cycles without it and with it.

(This output is printed above, under “Core-level photoemission of Ti2Sn3S7O28, polymorph F1”.)

The transitions use 864 bands on a 3×3×2 mesh, and are amplified 10000 times. These are VASP's rows round the strongest, with the energy in eV on its own scale and ε₂ along xx, yy and zz, cut of the off-diagonal columns, which aren't used:

```
    522.650761794800      0.340806002955      0.147648988797      0.441131052675
    522.673756065724      0.743922513464      0.222050840908      0.960764602113
    522.696750336647      1.206691738055      0.374485188090      1.511745593374
    522.719744607571      1.659782132627      0.588719556026      1.918105066364
    522.742738878494      2.235942943229      0.930991416688      2.280630106985
    522.765733149418      2.872444212394      1.343694932288      2.627647155506
    522.788727420341      3.085775952501      1.551993790606      2.657468369935
    522.811721691265      2.575328080037      1.365680706454      2.187877073431
    522.834715962188      1.672755163291      0.925466051814      1.457191448416
    522.857710233112      0.894481599544      0.504374957040      0.813268494436
    522.880704504035      0.419864024196      0.230536331270      0.391876192959
    522.903698774959      0.171331195437      0.087905341102      0.159104023781
    522.926693045882      0.059459698540      0.027832343505      0.053912542463
```

In the strongest row the mean of xx, yy and zz is 2.43, so before any further broadening σ = 522.8 eV × (2.43/10000) × 1092 Å³/(ħc = 1973.3 eV Å) = 7.04 Mb, as 1 Å² is 100 Mb. The table's scale differs from the bands' by a constant, and on theirs that row is at 8.08 eV.

With the PAW file's arbitrary constant, the hole changes the energy by (-911.001) − (-782.751) = -128.250 eV, and the lowest empty level is at 3.438 eV. So on the scale with that constant, which isn't the photon's energy, the transitions begin at -124.813 eV. This site stands for O5, O12.

A hole in O20's 1s shell, on a 2×2×2 mesh. The settings with the hole are below, and then the last cycles without it and with it.

(This output is printed above, under “Core-level photoemission of Ti2Sn3S7O28, polymorph F1”.)

The transitions use 864 bands on a 3×3×2 mesh, and are amplified 10000 times. These are VASP's rows round the strongest, with the energy in eV on its own scale and ε₂ along xx, yy and zz, cut of the off-diagonal columns, which aren't used:

```
    522.306364813217      0.064243855260      0.006123585386      0.008015139153
    522.329287901725      0.273148161719      0.030931213506      0.037413142237
    522.352210990233      0.901100091648      0.117769774018      0.133448041729
    522.375134078741      2.215929467482      0.330039611683      0.358930902552
    522.398057167249      4.165167387815      0.680974247703      0.733221071900
    522.420980255757      5.968234248470      1.021129330267      1.116806621670
    522.443903344265      6.337951131030      1.091244975743      1.230088781644
    522.466826432772      4.820843660865      0.815914887192      0.953125554177
    522.489749521280      2.557624984950      0.421198695587      0.509686562840
    522.512672609788      0.933091795997      0.151186485615      0.185945229592
    522.535595698296      0.248094227285      0.051101794104      0.046728959705
    522.558518786804      0.112840766448      0.065093332235      0.011724152103
    522.581441875312      0.217347299580      0.159626123849      0.014005370967
```

In the strongest row the mean of xx, yy and zz is 2.89, so before any further broadening σ = 522.4 eV × (2.89/10000) × 1092 Å³/(ħc = 1973.3 eV Å) = 8.35 Mb, as 1 Å² is 100 Mb. The table's scale differs from the bands' by a constant, and on theirs that row is at 7.74 eV.

With the PAW file's arbitrary constant, the hole changes the energy by (-910.555) − (-782.741) = -127.815 eV, and the lowest empty level is at 3.655 eV. So on the scale with that constant, which isn't the photon's energy, the transitions begin at -124.159 eV. This site stands for O1, O6, O9, O10, O20.

A hole in O23's 1s shell, on a 2×2×2 mesh. The settings with the hole are below, and then the last cycles without it and with it.

(This output is printed above, under “Core-level photoemission of Ti2Sn3S7O28, polymorph F1”.)

The transitions use 864 bands on a 3×3×2 mesh, and are amplified 10000 times. These are VASP's rows round the strongest, with the energy in eV on its own scale and ε₂ along xx, yy and zz, cut of the off-diagonal columns, which aren't used:

```
    521.951964009334      0.112866383255      0.118987949208      1.635134862833
    521.974936778615      0.126765260041      0.161737205273      2.231680558598
    521.997909547895      0.163799022426      0.212916701636      2.897771338019
    522.020882317176      0.214434659574      0.268610342246      3.503753028449
    522.043855086456      0.276368311482      0.336139794615      4.177819884732
    522.066827855737      0.335056473300      0.402427045841      4.908319594954
    522.089800625017      0.363654216220      0.433241926597      5.304202815926
    522.112773394298      0.342739155926      0.411023033181      5.006638017671
    522.135746163578      0.274889890331      0.340397742321      4.039795400864
    522.158718932859      0.181364622114      0.233818836744      2.687908903583
    522.181691702139      0.092882047124      0.123049807958      1.382321718379
    522.204664471420      0.034994283445      0.047052754268      0.515171153916
    522.227637240700      0.011327271637      0.015818695037      0.136742333552
```

In the strongest row the mean of xx, yy and zz is 2.03, so before any further broadening σ = 522.1 eV × (2.03/10000) × 1092 Å³/(ħc = 1973.3 eV Å) = 5.88 Mb, as 1 Å² is 100 Mb. The table's scale differs from the bands' by a constant, and on theirs that row is at 7.39 eV.

With the PAW file's arbitrary constant, the hole changes the energy by (-910.640) − (-782.729) = -127.911 eV, and the lowest empty level is at 3.558 eV. So on the scale with that constant, which isn't the photon's energy, the transitions begin at -124.353 eV. This site stands for O7, O23.

A hole in O24's 1s shell, on a 2×2×2 mesh. The settings with the hole are below, and then the last cycles without it and with it.

(This output is printed above, under “Core-level photoemission of Ti2Sn3S7O28, polymorph F1”.)

The transitions use 864 bands on a 3×3×2 mesh, and are amplified 10000 times. These are VASP's rows round the strongest, with the energy in eV on its own scale and ε₂ along xx, yy and zz, cut of the off-diagonal columns, which aren't used:

```
    521.207554347458      0.064819730760      2.157236236293      0.958545486218
    521.230605635179      0.085814376794      2.432131644088      1.102719258543
    521.253656922900      0.094517798544      2.445355127065      1.085672934575
    521.276708210622      0.084982399433      2.564353956585      0.984012989984
    521.299759498343      0.067594152708      3.297453534624      0.986578471795
    521.322810786064      0.055402548762      4.361493867540      1.114113266128
    521.345862073786      0.045716598914      4.732726690367      1.156234747445
    521.368913361507      0.031218258114      3.889685836357      0.953881982638
    521.391964649228      0.017485621594      2.387470615373      0.595766742322
    521.415015936949      0.017283516831      1.098933294592      0.280348772635
    521.438067224671      0.040600693908      0.433923112003      0.116233686973
    521.461118512392      0.087043177532      0.285121481357      0.083085912081
    521.484169800113      0.136994353252      0.362988783184      0.106009009534
```

In the strongest row the mean of xx, yy and zz is 1.98, so before any further broadening σ = 521.3 eV × (1.98/10000) × 1092 Å³/(ħc = 1973.3 eV Å) = 5.71 Mb, as 1 Å² is 100 Mb. The table's scale differs from the bands' by a constant, and on theirs that row is at 6.64 eV.

With the PAW file's arbitrary constant, the hole changes the energy by (-910.286) − (-782.722) = -127.563 eV, and the lowest empty level is at 3.023 eV. So on the scale with that constant, which isn't the photon's energy, the transitions begin at -124.540 eV. This site stands for O13, O15, O16, O17, O18, O19, O21, O24.

A hole in O25's 1s shell, on a 2×2×2 mesh. The settings with the hole are below, and then the last cycles without it and with it.

(This output is printed above, under “Core-level photoemission of Ti2Sn3S7O28, polymorph F1”.)

The transitions use 864 bands on a 3×3×2 mesh, and are amplified 10000 times. These are VASP's rows round the strongest, with the energy in eV on its own scale and ε₂ along xx, yy and zz, cut of the off-diagonal columns, which aren't used:

```
    517.127899805746      0.875009183627      0.241780939060      0.274992922456
    517.151250903700      1.280769173889      0.945922109459      0.222333427232
    517.174602001654      2.436606965798      2.448838938920      0.244496414760
    517.197953099608      3.931951311610      4.257030524531      0.415762452715
    517.221304197561      4.643416583207      5.344288565526      0.806871301817
    517.244655295515      4.388961770016      5.645632585892      1.489328143645
    517.268006393469      3.857104829998      5.637757388683      2.159895187900
    517.291357491423      3.079481374392      4.849839978987      2.172382747372
    517.314708589377      1.893287878548      3.062303044918      1.443778299434
    517.338059687330      0.800758320238      1.304153003273      0.624623323496
    517.361410785284      0.223213044027      0.363795719840      0.175151658962
    517.384761883238      0.040472017832      0.065892749727      0.031794857674
    517.408112981192      0.004755131872      0.007730026547      0.003735019047
```

In the strongest row the mean of xx, yy and zz is 3.88, so before any further broadening σ = 517.3 eV × (3.88/10000) × 1092 Å³/(ħc = 1973.3 eV Å) = 11.1 Mb, as 1 Å² is 100 Mb. The table's scale differs from the bands' by a constant, and on theirs that row is at 2.56 eV.

With the PAW file's arbitrary constant, the hole changes the energy by (-911.981) − (-782.688) = -129.293 eV, and the lowest empty level is at 2.407 eV. So on the scale with that constant, which isn't the photon's energy, the transitions begin at -126.885 eV. This site stands for O25, O26.

A hole in O28's 1s shell, on a 2×2×2 mesh. The settings with the hole are below, and then the last cycles without it and with it.

(This output is printed above, under “Core-level photoemission of Ti2Sn3S7O28, polymorph F1”.)

The transitions use 864 bands on a 3×3×2 mesh, and are amplified 10000 times. These are VASP's rows round the strongest, with the energy in eV on its own scale and ε₂ along xx, yy and zz, cut of the off-diagonal columns, which aren't used:

```
    515.969052540196      0.057565793029      0.121206252840      0.032157536574
    515.991961092242      0.055150536501      0.126137619433      0.047636451856
    516.014869644289      0.188458308672      0.459362190097      0.209933580703
    516.037778196336      0.699307027173      1.714579646318      0.795464306175
    516.060686748383      1.768777330809      4.339228462381      2.015686081942
    516.083595300430      2.950996483274      7.241564283422      3.365677791274
    516.106503852477      3.241948296693      7.957659714742      3.700292885474
    516.129412404523      2.344963775932      5.757424051703      2.678463526745
    516.152320956570      1.116723726544      2.742509447461      1.276466682810
    516.175229508617      0.350126010281      0.860071584304      0.400494883012
    516.198138060664      0.072270744196      0.177573490903      0.082725392662
    516.221046612711      0.009820910287      0.024136278618      0.011249333621
    516.243955164757      0.000878586867      0.002159751877      0.001007056241
```

In the strongest row the mean of xx, yy and zz is 4.97, so before any further broadening σ = 516.1 eV × (4.97/10000) × 1092 Å³/(ħc = 1973.3 eV Å) = 14.2 Mb, as 1 Å² is 100 Mb. The table's scale differs from the bands' by a constant, and on theirs that row is at 1.40 eV.

With the PAW file's arbitrary constant, the hole changes the energy by (-910.355) − (-782.749) = -127.606 eV, and the lowest empty level is at 1.392 eV. So on the scale with that constant, which isn't the photon's energy, the transitions begin at -126.214 eV. This site stands for O2, O8, O27, O28.

A hole in S3's 1s shell, on a 2×2×2 mesh. The settings with the hole are below, and then the last cycles without it and with it.

```
ENCUT = 450
LREAL = Auto
NBANDS = 254
ISMEAR = 0
SIGMA = 0.03
METAGGA = R2SCAN
ICORELEVEL = 2
CLNT = 2
CLN = 1
CLL = 0
CLZ = 1
NELECT = 484.0

       N       E                     dE             d eps       ncg     rms          rms(c)
DAV:   7    -0.782446129134E+03    0.62904E-04   -0.26393E-03  5528   0.161E-01    0.204E-01
DAV:   8    -0.782446067337E+03    0.61797E-04   -0.48797E-04  3864   0.679E-02
   1 F= -.78244607E+03 E0= -.78244607E+03  d E =-.278512E-24
the core state eigenenergies are
  57-  1s  -2435.5564  2s   -218.1818  2p   -162.9059

       N       E                     dE             d eps       ncg     rms          rms(c)
DAV:  13    -0.725153999311E+03    0.39233E-04   -0.95648E-04  4290   0.739E-02    0.232E-01
DAV:  14    -0.725153980907E+03    0.18403E-04   -0.12579E-04  2744   0.268E-02
   1 F= -.72515398E+03 E0= -.72515398E+03  d E =-.426675E-20
```

The transitions use 864 bands on a 3×3×2 mesh, and are amplified 200000 times. These are VASP's rows round the strongest, with the energy in eV on its own scale and ε₂ along xx, yy and zz, cut of the off-diagonal columns, which aren't used:

```
   2411.542056676062      0.819385902875      0.349134713712      1.280037704308
   2411.565940296741      1.280710965847      0.638311492569      2.273359685249
   2411.589823917419      1.324798971993      0.998166152836      2.928636376431
   2411.613707538098      1.010650678649      1.759533245630      3.168485414982
   2411.637591158777      0.798052929298      3.303442062778      3.511723496013
   2411.661474779456      0.896933211508      5.208539137225      4.190381792222
   2411.685358400135      1.132650191869      6.320973797500      4.771841953570
   2411.709242020813      1.314704634238      6.036034226814      4.823135509591
   2411.733125641492      1.424472242226      4.967264288864      4.472878478213
   2411.757009262171      1.467442401176      4.064246976465      4.083367751049
   2411.780892882849      1.386041076625      3.469884521059      3.626253559653
   2411.804776503528      1.182272704038      2.667662148335      2.770311516469
   2411.828660124207      1.067328905497      1.563392198044      1.630152909719
```

In the strongest row the mean of xx, yy and zz is 4.08, so before any further broadening σ = 2411.7 eV × (4.08/200000) × 1092 Å³/(ħc = 1973.3 eV Å) = 2.72 Mb, as 1 Å² is 100 Mb. The table's scale differs from the bands' by a constant, and on theirs that row is at 5.82 eV.

With the PAW file's arbitrary constant, the hole changes the energy by (-725.154) − (-782.446) = 57.292 eV, and the lowest empty level is at 3.426 eV. So on the scale with that constant, which isn't the photon's energy, the transitions begin at 60.718 eV. This site stands for S2, S3, S4.

A hole in S5's 1s shell, on a 2×2×2 mesh. The settings with the hole are below, and then the last cycles without it and with it.

```
ENCUT = 450
LREAL = Auto
NBANDS = 254
ISMEAR = 0
SIGMA = 0.03
METAGGA = R2SCAN
ICORELEVEL = 2
CLNT = 2
CLN = 1
CLL = 0
CLZ = 1
NELECT = 484.0

       N       E                     dE             d eps       ncg     rms          rms(c)
DAV:   7    -0.782434681560E+03    0.44316E-04   -0.26571E-03  5512   0.159E-01    0.208E-01
DAV:   8    -0.782434629245E+03    0.52315E-04   -0.43206E-04  3688   0.654E-02
   1 F= -.78243463E+03 E0= -.78243463E+03  d E =-.334695E-24
the core state eigenenergies are
  57-  1s  -2435.1800  2s   -217.8490  2p   -162.5696

       N       E                     dE             d eps       ncg     rms          rms(c)
DAV:  12    -0.725541958114E+03    0.37048E-03   -0.27769E-03  5360   0.150E-01    0.265E-01
DAV:  13    -0.725541986587E+03   -0.28473E-04   -0.52168E-04  3704   0.529E-02
   1 F= -.72554199E+03 E0= -.72554199E+03  d E =-.677505E-24
```

The transitions use 864 bands on a 3×3×2 mesh, and are amplified 200000 times. These are VASP's rows round the strongest, with the energy in eV on its own scale and ε₂ along xx, yy and zz, cut of the off-diagonal columns, which aren't used:

```
   2411.874508507547      0.319423705912      0.450222253283      3.222337391848
   2411.898424370670      0.234882999359      0.184383968155      1.247852822204
   2411.922340233791      0.703371781383      0.100365305201      0.330684791875
   2411.946256096913      2.551534399595      0.215442504374      0.106235074333
   2411.970171960035      6.353674425465      0.512571608225      0.136752861092
   2411.994087823157     10.564960717797      0.837044832287      0.211156201221
   2412.018003686279     11.833244645581      0.920138313403      0.227726521417
   2412.041919549401      9.012162284011      0.687653228800      0.175635310995
   2412.065835412523      4.760013238629      0.355901488431      0.138013727871
   2412.089751275645      2.004140804475      0.142130749605      0.216978251852
   2412.113667138767      1.266194232651      0.076707399237      0.451866028774
   2412.137583001889      1.663327643568      0.096826884051      0.786535277815
   2412.161498865011      2.535075211721      0.169675668280      1.129640225497
```

In the strongest row the mean of xx, yy and zz is 4.33, so before any further broadening σ = 2412.0 eV × (4.33/200000) × 1092 Å³/(ħc = 1973.3 eV Å) = 2.89 Mb, as 1 Å² is 100 Mb. The table's scale differs from the bands' by a constant, and on theirs that row is at 6.15 eV.

With the PAW file's arbitrary constant, the hole changes the energy by (-725.542) − (-782.435) = 56.893 eV, and the lowest empty level is at 3.298 eV. So on the scale with that constant, which isn't the photon's energy, the transitions begin at 60.191 eV. This site stands for S5.

A hole in S6's 1s shell, on a 2×2×2 mesh. The settings with the hole are below, and then the last cycles without it and with it.

```
ENCUT = 450
LREAL = Auto
NBANDS = 254
ISMEAR = 0
SIGMA = 0.03
METAGGA = R2SCAN
ICORELEVEL = 2
CLNT = 2
CLN = 1
CLL = 0
CLZ = 1
NELECT = 484.0

       N       E                     dE             d eps       ncg     rms          rms(c)
DAV:   7    -0.782436245488E+03    0.67540E-04   -0.25823E-03  5528   0.159E-01    0.209E-01
DAV:   8    -0.782436192541E+03    0.52947E-04   -0.46303E-04  3744   0.667E-02
   1 F= -.78243619E+03 E0= -.78243619E+03  d E =-.329640E-24
the core state eigenenergies are
  57-  1s  -2435.9217  2s   -218.6020  2p   -163.3218

       N       E                     dE             d eps       ncg     rms          rms(c)
DAV:  12    -0.724777990701E+03    0.36876E-04   -0.12688E-03  4584   0.921E-02    0.226E-01
DAV:  13    -0.724777961250E+03    0.29450E-04   -0.13601E-04  2776   0.299E-02
   1 F= -.72477796E+03 E0= -.72477796E+03  d E =-.179483E-29
```

The transitions use 864 bands on a 3×3×2 mesh, and are amplified 200000 times. These are VASP's rows round the strongest, with the energy in eV on its own scale and ε₂ along xx, yy and zz, cut of the off-diagonal columns, which aren't used:

```
   2410.857151538364      1.003273165011      0.698827557122      2.375375535070
   2410.881054507770      0.744415207741      0.317935086361      1.106415295184
   2410.904957477176      1.751109703705      0.122937602282      0.439219316785
   2410.928860446583      5.480855999255      0.134063235702      0.475429723199
   2410.952763415989     12.096125287396      0.288240524852      0.956832446386
   2410.976666385395     18.107581171748      0.496510537146      1.491250168737
   2411.000569354802     18.845285920082      0.623402713502      1.654215389251
   2411.024472324208     13.970263315208      0.561364790942      1.318079207069
   2411.048375293614      7.422736684222      0.351358443551      0.748226481720
   2411.072278263021      2.779118315517      0.147838622254      0.294685634267
   2411.096181232427      0.711980157944      0.040795603302      0.078129629621
   2411.120084201834      0.121386996924      0.007271606488      0.013617484830
   2411.143987171240      0.013501176248      0.000830134391      0.001536415878
```

In the strongest row the mean of xx, yy and zz is 7.04, so before any further broadening σ = 2411.0 eV × (7.04/200000) × 1092 Å³/(ħc = 1973.3 eV Å) = 4.7 Mb, as 1 Å² is 100 Mb. The table's scale differs from the bands' by a constant, and on theirs that row is at 5.14 eV.

With the PAW file's arbitrary constant, the hole changes the energy by (-724.778) − (-782.436) = 57.658 eV, and the lowest empty level is at 3.500 eV. So on the scale with that constant, which isn't the photon's energy, the transitions begin at 61.158 eV. This site stands for S1, S6.

A hole in S7's 1s shell, on a 2×2×2 mesh. The hole pulls an empty level down to the valence top or below it, and the gap, which is negative if an empty level of one spin lies under a filled one of the other, goes from 2.61 to 0.06 eV. Electrons flow into that level, and the charge may spread. The settings with the hole are below, and then the last cycles without it and with it.

```
ENCUT = 450
LREAL = Auto
NBANDS = 254
ISMEAR = 0
SIGMA = 0.03
METAGGA = R2SCAN
ICORELEVEL = 2
CLNT = 2
CLN = 1
CLL = 0
CLZ = 1
NELECT = 484.0

       N       E                     dE             d eps       ncg     rms          rms(c)
DAV:   7    -0.782540195202E+03    0.10236E-03   -0.24492E-03  5520   0.157E-01    0.221E-01
DAV:   8    -0.782540129409E+03    0.65793E-04   -0.56149E-04  4008   0.711E-02
   1 F= -.78254013E+03 E0= -.78254013E+03  d E =-.564372E-24
the core state eigenenergies are
  57-  1s  -2432.5297  2s   -215.9393  2p   -160.6060

       N       E                     dE             d eps       ncg     rms          rms(c)
DAV:  21    -0.729059399924E+03   -0.25339E-03   -0.63883E-04  2944   0.466E-02    0.878E-02
DAV:  22    -0.729059343192E+03    0.56731E-04   -0.17913E-04  2264   0.217E-02
   1 F= -.72905934E+03 E0= -.72905647E+03  d E =-.575358E-02
```

The transitions use 864 bands on a 3×3×2 mesh, and are amplified 200000 times. These are VASP's rows round the strongest, with the energy in eV on its own scale and ε₂ along xx, yy and zz, cut of the off-diagonal columns, which aren't used:

```
   2406.783815154830      0.157480582696      0.358443635140      0.122817795295
   2406.807705329061      0.427996074653      0.972035154332      0.339824535303
   2406.831595503292      0.889018628041      2.002262914911      0.748201800370
   2406.855485677522      1.770197306063      3.926425321841      1.638933976566
   2406.879375851753      3.539421748519      7.759670731952      3.503210447074
   2406.903266025984      5.744907662896     12.537244870041      5.840001190360
   2406.927156200214      6.471797540906     14.103049941255      6.652929306263
   2406.951046374445      4.803762682847     10.462827167052      4.976703846629
   2406.974936548675      2.321416566218      5.055213267713      2.423915903129
   2406.998826722906      0.729295069792      1.588146082990      0.768171384308
   2407.022716897137      0.149047565876      0.324629163674      0.158515251719
   2407.046607071367      0.019827779373      0.043200201715      0.021306072743
   2407.070497245598      0.001716710679      0.003742182730      0.001864388676
```

In the strongest row the mean of xx, yy and zz is 9.08, so before any further broadening σ = 2406.9 eV × (9.08/200000) × 1092 Å³/(ħc = 1973.3 eV Å) = 6.05 Mb, as 1 Å² is 100 Mb. The table's scale differs from the bands' by a constant, and on theirs that row is at 1.06 eV.

With the PAW file's arbitrary constant, the hole changes the energy by (-729.056) − (-782.540) = 53.484 eV, and the lowest empty level is at 1.047 eV. So on the scale with that constant, which isn't the photon's energy, the transitions begin at 54.531 eV. This site stands for S7.

A hole in Ti1's 1s shell, on a 2×2×2 mesh. The settings with the hole are below, and then the last cycles without it and with it.

```
ENCUT = 450
LREAL = Auto
NBANDS = 255
ISMEAR = 0
SIGMA = 0.03
NELECT = 486.0
METAGGA = R2SCAN
ICORELEVEL = 2
CLNT = 3
CLN = 1
CLL = 0
CLZ = 1

       N       E                     dE             d eps       ncg     rms          rms(c)
DAV:   8    -0.785124023348E+03    0.40613E-03   -0.22958E-03  5928   0.130E-01    0.111E-01
DAV:   9    -0.785123997266E+03    0.26082E-04   -0.72127E-04  4938   0.753E-02
   1 F= -.78512400E+03 E0= -.78512400E+03  d E =-.564201E-43
the core state eigenenergies are
  71-  1s  -4907.4483  2s   -545.1555  2p   -453.0168

       N       E                     dE             d eps       ncg     rms          rms(c)
DAV:  17    -0.893427148416E+03    0.24001E-03   -0.52065E-04  2859   0.124E-01    0.459E-02
DAV:  18    -0.893427175085E+03   -0.26669E-04   -0.15058E-04  2704   0.617E-02
   1 F= -.89342718E+03 E0= -.89342706E+03  d E =-.221413E-03
```

The transitions use 864 bands on a 3×3×2 mesh, and are amplified 900000 times. These are VASP's rows round the strongest, with the energy in eV on its own scale and ε₂ along xx, yy and zz, cut of the off-diagonal columns, which aren't used:

```
   4882.555164447671      0.666538691806      0.211925529992      0.224710315455
   4882.581123372834      0.723008981258      0.255622287583      0.235793285708
   4882.607082297997      0.704339819739      0.313320265825      0.240069434595
   4882.633041223161      0.645513545016      0.361480400807      0.233807340766
   4882.659000148325      0.653029772406      0.395788440484      0.222300167423
   4882.684959073488      0.755517935258      0.415570727325      0.219627334045
   4882.710917998652      0.825497580748      0.432537306272      0.223802873815
   4882.736876923816      0.771452027783      0.448672278821      0.216238291893
   4882.762835848979      0.678785269449      0.429052907109      0.196040322563
   4882.788794774142      0.633915033749      0.374697711466      0.176454143720
   4882.814753699306      0.591250814209      0.334409295566      0.160821529794
   4882.840712624469      0.492420897932      0.331184747051      0.144414704667
   4882.866671549633      0.404626630549      0.374739021991      0.137634457819
```

In the strongest row the mean of xx, yy and zz is 0.494, so before any further broadening σ = 4882.7 eV × (0.494/900000) × 1092 Å³/(ħc = 1973.3 eV Å) = 0.148 Mb, as 1 Å² is 100 Mb. The table's scale differs from the bands' by a constant, and on theirs that row is at 18.36 eV.

With the PAW file's arbitrary constant, the hole changes the energy by (-893.427) − (-785.124) = -108.303 eV, and the lowest empty level is at 1.283 eV. So on the scale with that constant, which isn't the photon's energy, the transitions begin at -107.020 eV. This site stands for Ti1.

A hole in Ti2's 1s shell, on a 2×2×2 mesh. The settings with the hole are below, and then the last cycles without it and with it.

```
ENCUT = 450
LREAL = Auto
NBANDS = 255
ISMEAR = 0
SIGMA = 0.03
NELECT = 486.0
METAGGA = R2SCAN
ICORELEVEL = 2
CLNT = 3
CLN = 1
CLL = 0
CLZ = 1

       N       E                     dE             d eps       ncg     rms          rms(c)
DAV:   8    -0.785116682042E+03    0.16682E-03   -0.10138E-03  5273   0.982E-02    0.105E-01
DAV:   9    -0.785116662294E+03    0.19748E-04   -0.71248E-04  4794   0.842E-02
   1 F= -.78511666E+03 E0= -.78511666E+03  d E =-.537914E-40
the core state eigenenergies are
  71-  1s  -4907.6459  2s   -545.4286  2p   -453.2833

       N       E                     dE             d eps       ncg     rms          rms(c)
DAV:  16    -0.893283848282E+03    0.33286E-03   -0.19835E-03  5148   0.145E-01    0.165E-01
DAV:  17    -0.893283881779E+03   -0.33497E-04   -0.66129E-04  5024   0.870E-02
   1 F= -.89328388E+03 E0= -.89328360E+03  d E =-.564723E-03
```

The transitions use 864 bands on a 3×3×2 mesh, and are amplified 900000 times. These are VASP's rows round the strongest, with the energy in eV on its own scale and ε₂ along xx, yy and zz, cut of the off-diagonal columns, which aren't used:

```
   4881.035802256258      0.486464127411      0.387221345188      0.203463599032
   4881.061763151149      0.503941841206      0.368210406522      0.197958860217
   4881.087724046040      0.466637230570      0.344973890777      0.196952890332
   4881.113684940931      0.416748446536      0.343363200126      0.192846416863
   4881.139645835822      0.409904870141      0.374478571735      0.179348542934
   4881.165606730713      0.457076494048      0.432593668178      0.173822388674
   4881.191567625604      0.475173920404      0.471741406194      0.180703332341
   4881.217528520495      0.393766567514      0.433048514005      0.178046507496
   4881.243489415386      0.279166731685      0.339798912031      0.162341485522
   4881.269450310277      0.233314882713      0.274795083265      0.159383043568
   4881.295411205168      0.260408675628      0.273419256778      0.189446785831
   4881.321372100059      0.296972916645      0.317445527822      0.231749439096
   4881.347332994950      0.302710437864      0.393192394313      0.238027438707
```

In the strongest row the mean of xx, yy and zz is 0.376, so before any further broadening σ = 4881.2 eV × (0.376/900000) × 1092 Å³/(ħc = 1973.3 eV Å) = 0.113 Mb, as 1 Å² is 100 Mb. The table's scale differs from the bands' by a constant, and on theirs that row is at 16.84 eV.

With the PAW file's arbitrary constant, the hole changes the energy by (-893.284) − (-785.117) = -108.167 eV, and the lowest empty level is at 1.338 eV. So on the scale with that constant, which isn't the photon's energy, the transitions begin at -106.829 eV. This site stands for Ti2.

A hole in Sn1's 1s shell, on a 2×2×2 mesh. The settings with the hole are below, and then the last cycles without it and with it.

```
ENCUT = 450
LREAL = Auto
NBANDS = 259
ISMEAR = 0
SIGMA = 0.03
NELECT = 494.0
METAGGA = R2SCAN
ICORELEVEL = 2
CLNT = 4
CLN = 1
CLL = 0
CLZ = 1

       N       E                     dE             d eps       ncg     rms          rms(c)
DAV:   9    -0.782671388423E+03    0.79841E-04   -0.94992E-04  5266   0.102E-01    0.362E-02
DAV:  10    -0.782671391799E+03   -0.33762E-05   -0.89983E-05  2640   0.480E-02
   1 F= -.78267139E+03 E0= -.78267139E+03  d E =-.316824E-14
the core state eigenenergies are
  75-  1s -29118.1034  2s  -4414.7946  2p  -3968.6062  3s   -856.9962  3p   -709.9720
       3d   -483.7019  4s   -134.2596  4p    -89.3538

       N       E                     dE             d eps       ncg     rms          rms(c)
DAV:  14    -0.526327747213E+03    0.18674E-03   -0.26711E-04  3794   0.781E-02    0.323E-02
DAV:  15    -0.526327737290E+03    0.99234E-05   -0.53554E-05  2464   0.580E-02
   1 F= -.52632774E+03 E0= -.52632774E+03  d E =-.164813E-19
```

The transitions use 864 bands on a 3×3×2 mesh, and are amplified 3e+07 times. These are VASP's rows round the strongest, with the energy in eV on its own scale and ε₂ along xx, yy and zz, cut of the off-diagonal columns, which aren't used:

```
  29010.598517767678      0.001268466281      0.001558211136      0.000091388688
  29010.623324580905      0.019732094879      0.024300376940      0.001417537559
  29010.648131394133      0.190232332160      0.234917041592      0.013624106965
  29010.672938207361      1.138234243526      1.409782122169      0.081254097715
  29010.697745020589      4.232850311068      5.259484703079      0.301150177168
  29010.722551833816      9.796738823296     12.214586297228      0.694609261486
  29010.747358647044     14.129240075507     17.680456057779      0.998368458211
  29010.772165460276     12.711687021493     15.967411564585      0.895222003060
  29010.796972273503      7.139767002304      9.003994204241      0.501292767064
  29010.821779086731      2.505790259713      3.173029828020      0.176104627203
  29010.846585899959      0.558044513927      0.710562370751      0.044621010041
  29010.871392713187      0.121321145280      0.159946068178      0.036816035471
  29010.896199526414      0.148816619820      0.205587439030      0.097455185604
```

In the strongest row the mean of xx, yy and zz is 10.9, so before any further broadening σ = 29010.7 eV × (10.9/3e+07) × 1092 Å³/(ħc = 1973.3 eV Å) = 0.585 Mb, as 1 Å² is 100 Mb. The table's scale differs from the bands' by a constant, and on theirs that row is at 3.34 eV.

With the PAW file's arbitrary constant, the hole changes the energy by (-526.328) − (-782.671) = 256.344 eV, and the lowest empty level is at 3.340 eV. So on the scale with that constant, which isn't the photon's energy, the transitions begin at 259.684 eV. This site stands for Sn1.

A hole in Sn2's 1s shell, on a 2×2×2 mesh. The settings with the hole are below, and then the last cycles without it and with it.

```
ENCUT = 450
LREAL = Auto
NBANDS = 259
ISMEAR = 0
SIGMA = 0.03
NELECT = 494.0
METAGGA = R2SCAN
ICORELEVEL = 2
CLNT = 4
CLN = 1
CLL = 0
CLZ = 1

       N       E                     dE             d eps       ncg     rms          rms(c)
DAV:   9    -0.782684048270E+03    0.18081E-03   -0.14307E-03  4840   0.114E-01    0.331E-02
DAV:  10    -0.782684069210E+03   -0.20940E-04   -0.23937E-04  3456   0.620E-02
   1 F= -.78268407E+03 E0= -.78268407E+03  d E =-.282480E-14
the core state eigenenergies are
  75-  1s -29118.4065  2s  -4415.0906  2p  -3968.9034  3s   -857.2836  3p   -710.2594
       3d   -483.9896  4s   -134.5364  4p    -89.6307

       N       E                     dE             d eps       ncg     rms          rms(c)
DAV:  13    -0.525880160516E+03    0.36808E-03   -0.15376E-03  6496   0.152E-01    0.493E-02
DAV:  14    -0.525880189413E+03   -0.28897E-04   -0.25937E-04  3152   0.531E-02
   1 F= -.52588019E+03 E0= -.52588019E+03  d E =-.208138E-15
```

The transitions use 864 bands on a 3×3×2 mesh, and are amplified 3e+07 times. These are VASP's rows round the strongest, with the energy in eV on its own scale and ε₂ along xx, yy and zz, cut of the off-diagonal columns, which aren't used:

```
  29010.335125063644      0.002543991199      0.000188658244      0.000647942379
  29010.359926448866      0.040683480058      0.003019297577      0.010367742813
  29010.384727834087      0.398472145834      0.029594117840      0.101602565043
  29010.409529219305      2.390215241387      0.177646013576      0.609788194400
  29010.434330604527      8.780449800224      0.653036064661      2.241239586596
  29010.459131989748     19.752341803158      1.470047691239      5.044445185393
  29010.483933374966     27.209699742076      2.026371692562      6.952407668489
  29010.508734760188     22.951624849398      1.710334648722      5.867250011068
  29010.533536145409     11.854107254511      0.883890158302      3.031743008770
  29010.558337530627      3.748618448162      0.279673772210      0.959156716930
  29010.583138915848      0.725774856777      0.054177950326      0.185783549646
  29010.607940301066      0.086028497600      0.006425280755      0.022030618903
  29010.632741686288      0.006242723395      0.000466489499      0.001599297841
```

In the strongest row the mean of xx, yy and zz is 12.1, so before any further broadening σ = 29010.5 eV × (12.1/3e+07) × 1092 Å³/(ħc = 1973.3 eV Å) = 0.646 Mb, as 1 Å² is 100 Mb. The table's scale differs from the bands' by a constant, and on theirs that row is at 3.08 eV.

With the PAW file's arbitrary constant, the hole changes the energy by (-525.880) − (-782.684) = 256.804 eV, and the lowest empty level is at 3.079 eV. So on the scale with that constant, which isn't the photon's energy, the transitions begin at 259.883 eV. This site stands for Sn2.

A hole in Sn3's 1s shell, on a 2×2×2 mesh. The settings with the hole are below, and then the last cycles without it and with it.

```
ENCUT = 450
LREAL = Auto
NBANDS = 259
ISMEAR = 0
SIGMA = 0.03
NELECT = 494.0
METAGGA = R2SCAN
ICORELEVEL = 2
CLNT = 4
CLN = 1
CLL = 0
CLZ = 1

       N       E                     dE             d eps       ncg     rms          rms(c)
DAV:   7    -0.782601477315E+03    0.99844E-04   -0.25941E-03  6968   0.201E-01    0.229E-01
DAV:   8    -0.782601440570E+03    0.36745E-04   -0.59124E-04  4232   0.846E-02
   1 F= -.78260144E+03 E0= -.78260144E+03  d E =-.100323E-15
the core state eigenenergies are
  75-  1s -29119.7293  2s  -4416.3100  2p  -3970.1197  3s   -858.5963  3p   -711.5713
       3d   -485.2889  4s   -136.0018  4p    -91.0985

       N       E                     dE             d eps       ncg     rms          rms(c)
DAV:  12    -0.524875895681E+03   -0.20106E-02   -0.34968E-03  6320   0.181E-01    0.190E-01
DAV:  13    -0.524875971297E+03   -0.75615E-04   -0.56623E-04  4344   0.770E-02
   1 F= -.52487597E+03 E0= -.52487597E+03  d E =-.342027E-26
```

The transitions use 864 bands on a 3×3×2 mesh, and are amplified 3e+07 times. These are VASP's rows round the strongest, with the energy in eV on its own scale and ε₂ along xx, yy and zz, cut of the off-diagonal columns, which aren't used:

```
  29014.003025573325      6.949194080073      0.373893301001      0.144658556329
  29014.027831379251      4.684654374875      0.275287844843      0.099610460708
  29014.052637185177      2.691497987167      0.196240643114      0.059004311635
  29014.077442991107      2.933874081294      0.196809196247      0.041288202765
  29014.102248797033      5.899043785931      0.295973924078      0.045187638134
  29014.127054602963     10.052536849945      0.472240779205      0.057189854677
  29014.151860408889     12.128010200715      0.613839475575      0.059966380392
  29014.176666214815     10.252102832659      0.582320470331      0.046585356032
  29014.201472020744      6.078279072183      0.384704764092      0.026114008512
  29014.226277826670      2.498792753502      0.171666209487      0.010424393754
  29014.251083632600      0.696443844486      0.050466067489      0.002900293688
  29014.275889438526      0.128334086017      0.009585609679      0.000546151350
  29014.300695244456      0.015306219006      0.001213261209      0.000069726002
```

In the strongest row the mean of xx, yy and zz is 4.27, so before any further broadening σ = 29014.2 eV × (4.27/3e+07) × 1092 Å³/(ħc = 1973.3 eV Å) = 0.228 Mb, as 1 Å² is 100 Mb. The table's scale differs from the bands' by a constant, and on theirs that row is at 6.75 eV.

With the PAW file's arbitrary constant, the hole changes the energy by (-524.876) − (-782.601) = 257.725 eV, and the lowest empty level is at 2.122 eV. So on the scale with that constant, which isn't the photon's energy, the transitions begin at 259.847 eV. This site stands for Sn3.

### SnS2O8, a competing phase

Within 0.02 Å its space group is Pbca, and its cell of 88 atoms has these vectors in Å, which fix x, y and z: a₁ = (-9.0555, 0.0000, 0.0000); a₂ = (0.0000, 0.0000, -9.3368); a₃ = (0.0000, -13.0475, 0.0000). Each atom's number in VASP's tables for this cell (a supercell has its own), its site and its fractional coordinates are:

(This output is printed above, under “NMR shieldings of Ti2Sn3S7O28, polymorph F1”.)

(This table is printed above, under “NMR shieldings of Ti2Sn3S7O28, polymorph F1”.)

Its holes are made in a supercell of 88 atoms, in which a hole's images lie at least 9.1 Å away. The electron leaves the cell, whose charge a uniform background cancels.

With this electronic permittivity, from r²SCAN for independent particles, the images' energy is 0.652 eV.

(This output is printed above, under “Core-level photoemission of Ti2Sn3S7O28, polymorph F1”.)

A hole in O5's 1s shell, on a 2×2×2 mesh. The settings with the hole are below, and then the last cycles without it and with it.

(This output is printed above, under “Core-level photoemission of Ti2Sn3S7O28, polymorph F1”.)

The transitions use 880 bands on a 3×3×2 mesh, and are amplified 10000 times. These are VASP's rows round the strongest, with the energy in eV on its own scale and ε₂ along xx, yy and zz, cut of the off-diagonal columns, which aren't used:

```
    521.208672162280      0.091535077401      0.367937558110      0.025843486074
    521.230632429869      0.219047833820      0.830144694277      0.017940961388
    521.252592697457      0.600959237656      2.228884408754      0.020477638919
    521.274552965046      1.367074546174      5.015041171817      0.034952438627
    521.296513232634      2.445678829743      8.893566665294      0.055279835656
    521.318473500223      3.400145731972     12.272059874750      0.069752063258
    521.340433767812      3.691193425616     13.229461043607      0.068699915021
    521.362394035400      3.218543916687     11.451980101423      0.054061927418
    521.384354302989      2.334656701061      8.248703875566      0.035951231697
    521.406314570577      1.412868107356      4.965509039391      0.020970465327
    521.428274838166      0.683712590507      2.396144059878      0.010334036871
    521.450235105754      0.249971219311      0.875264179756      0.003967761580
    521.472195373343      0.066128749724      0.231583103418      0.001112330246
```

In the strongest row the mean of xx, yy and zz is 5.66, so before any further broadening σ = 521.3 eV × (5.66/10000) × 1103 Å³/(ħc = 1973.3 eV Å) = 16.5 Mb, as 1 Å² is 100 Mb. The table's scale differs from the bands' by a constant, and on theirs that row is at 6.64 eV.

With the PAW file's arbitrary constant, the hole changes the energy by (-965.636) − (-838.290) = -127.346 eV, and the lowest empty level is at 3.743 eV. So on the scale with that constant, which isn't the photon's energy, the transitions begin at -123.603 eV. This site stands for O1, O3, O4, O5, O6, O7.

A hole in O8's 1s shell, on a 2×2×2 mesh. The settings with the hole are below, and then the last cycles without it and with it.

(This output is printed above, under “Core-level photoemission of Ti2Sn3S7O28, polymorph F1”.)

The transitions use 880 bands on a 3×3×2 mesh, and are amplified 10000 times. These are VASP's rows round the strongest, with the energy in eV on its own scale and ε₂ along xx, yy and zz, cut of the off-diagonal columns, which aren't used:

```
    521.739043487693      0.002068604228      0.002159784674      0.003519644433
    521.761087752109      0.019450622938      0.020367471903      0.033243564301
    521.783132016525      0.124614887386      0.130850999908      0.213897308499
    521.805176280940      0.543821032153      0.572529247866      0.937256877030
    521.827220545356      1.616078643020      1.705568912906      2.796002306074
    521.849264809772      3.269367208018      3.458332396384      5.676976678520
    521.871309074188      4.501311312253      4.771676139310      7.842939544829
    521.893353338603      4.216714105599      4.478882884044      7.370745163996
    521.915397603019      2.686961947607      2.859288974383      4.710974984457
    521.937441867435      1.164396264505      1.241190759425      2.047296539362
    521.959486131851      0.343082773034      0.366286634672      0.604828657320
    521.981530396266      0.068717884058      0.073472137174      0.121446171223
    522.003574660682      0.009354790581      0.010015371086      0.016571432028
```

In the strongest row the mean of xx, yy and zz is 5.71, so before any further broadening σ = 521.9 eV × (5.71/10000) × 1103 Å³/(ħc = 1973.3 eV Å) = 16.6 Mb, as 1 Å² is 100 Mb. The table's scale differs from the bands' by a constant, and on theirs that row is at 7.17 eV.

With the PAW file's arbitrary constant, the hole changes the energy by (-966.591) − (-838.335) = -128.256 eV, and the lowest empty level is at 4.137 eV. So on the scale with that constant, which isn't the photon's energy, the transitions begin at -124.120 eV. This site stands for O2, O8.

A hole in S2's 1s shell, on a 2×2×2 mesh. The settings with the hole are below, and then the last cycles without it and with it.

```
ENCUT = 450
LREAL = Auto
NBANDS = 270
ISMEAR = 0
SIGMA = 0.03
METAGGA = R2SCAN
ICORELEVEL = 2
CLNT = 2
CLN = 1
CLL = 0
CLZ = 1
NELECT = 512.0

       N       E                     dE             d eps       ncg     rms          rms(c)
DAV:   8    -0.838005133422E+03    0.39323E-03   -0.19060E-03  4672   0.110E-01    0.150E-01
DAV:   9    -0.838005104643E+03    0.28779E-04   -0.29245E-04  2688   0.399E-02
   1 F= -.83800510E+03 E0= -.83800510E+03  d E =-.219693E-11
the core state eigenenergies are
  65-  1s  -2435.1095  2s   -217.7915  2p   -162.5112

       N       E                     dE             d eps       ncg     rms          rms(c)
DAV:  15    -0.780995365007E+03    0.22784E-03   -0.82982E-04  4360   0.136E-01    0.553E-02
DAV:  16    -0.780995364180E+03    0.82707E-06   -0.49092E-04  3992   0.660E-02
   1 F= -.78099536E+03 E0= -.78099536E+03  d E =-.380392E-17
```

The transitions use 880 bands on a 3×3×2 mesh, and are amplified 200000 times. These are VASP's rows round the strongest, with the energy in eV on its own scale and ε₂ along xx, yy and zz, cut of the off-diagonal columns, which aren't used:

```
   2412.769390160662      0.000062714140      0.004121971626      0.001663157329
   2412.792837943353      0.000688369175      0.045296880536      0.018281136619
   2412.816285726044      0.004957366007      0.326434946672      0.131799214223
   2412.839733508735      0.023574783102      1.551594227395      0.626874839495
   2412.863181291426      0.074601823627      4.897411384848      1.980584813747
   2412.886629074117      0.158433588196     10.348195112405      4.190689377958
   2412.910076856808      0.227915875841     14.811889143198      6.009569215914
   2412.933524639499      0.225131903663     14.769214561816      6.008417973460
   2412.956972422190      0.158004349688     11.151289685986      4.556095814156
   2412.980420204881      0.086712857837      7.628016440371      3.135176358083
   2413.003867987572      0.043942152443      5.310248405212      2.192499808481
   2413.027315770263      0.021643645298      3.248443981594      1.343399122806
   2413.050763552954      0.008830639996      1.447724640932      0.598820872236
```

In the strongest row the mean of xx, yy and zz is 7.02, so before any further broadening σ = 2412.9 eV × (7.02/200000) × 1103 Å³/(ħc = 1973.3 eV Å) = 4.73 Mb, as 1 Å² is 100 Mb. The table's scale differs from the bands' by a constant, and on theirs that row is at 7.05 eV.

With the PAW file's arbitrary constant, the hole changes the energy by (-780.995) − (-838.005) = 57.010 eV, and the lowest empty level is at 3.784 eV. So on the scale with that constant, which isn't the photon's energy, the transitions begin at 60.793 eV. This site stands for S1, S2.

A hole in Sn1's 1s shell, on a 2×2×2 mesh. The settings with the hole are below, and then the last cycles without it and with it.

```
ENCUT = 450
LREAL = Auto
NBANDS = 275
ISMEAR = 0
SIGMA = 0.03
NELECT = 522.0
METAGGA = R2SCAN
ICORELEVEL = 2
CLNT = 3
CLN = 1
CLL = 0
CLZ = 1

       N       E                     dE             d eps       ncg     rms          rms(c)
DAV:   6    -0.838169094084E+03   -0.36454E-03   -0.13095E-03  6216   0.855E-02    0.606E-01
DAV:   7    -0.838169013972E+03    0.80111E-04   -0.68491E-05  2592   0.440E-02
   1 F= -.83816901E+03 E0= -.83816901E+03  d E =-.102676E-10
the core state eigenenergies are
  81-  1s -29119.3641  2s  -4415.9362  2p  -3969.7466  3s   -858.2168  3p   -711.1917
       3d   -484.9097  4s   -135.6111  4p    -90.7056

       N       E                     dE             d eps       ncg     rms          rms(c)
DAV:  13    -0.580694616020E+03   -0.14825E-03   -0.41242E-03  6224   0.205E-01    0.128E-01
DAV:  14    -0.580694614039E+03    0.19812E-05   -0.37097E-04  3856   0.687E-02
   1 F= -.58069461E+03 E0= -.58069461E+03  d E =-.380913E-18
```

The transitions use 880 bands on a 3×3×2 mesh, and are amplified 3e+07 times. These are VASP's rows round the strongest, with the energy in eV on its own scale and ε₂ along xx, yy and zz, cut of the off-diagonal columns, which aren't used:

```
  29014.816799886576      0.896712397087      0.314528152598      2.405562273260
  29014.841596767961      0.368407471037      0.152150956797      1.026805077094
  29014.866393649350      0.332599650297      0.054917772059      0.510775513262
  29014.891190530736      1.322003061708      0.033554960822      1.215639678431
  29014.915987412125      4.733349806929      0.081559733186      4.140845642315
  29014.940784293511     10.897463434864      0.178940710485      9.284568291555
  29014.965581174900     16.002851449707      0.248528611162     13.073279025628
  29014.990378056285     15.202405456265      0.214586785392     11.601011826591
  29015.015174937675      9.551462356557      0.115125258423      6.559471651160
  29015.039971819064      4.065621804187      0.038450389418      2.407639394478
  29015.064768700449      1.188374433773      0.008034102806      0.588174162248
  29015.089565581839      0.236811303154      0.001060580642      0.097849896098
  29015.114362463224      0.031400440670      0.000089932661      0.011167404531
```

In the strongest row the mean of xx, yy and zz is 9.77, so before any further broadening σ = 29015.0 eV × (9.77/3e+07) × 1103 Å³/(ħc = 1973.3 eV Å) = 0.529 Mb, as 1 Å² is 100 Mb. The table's scale differs from the bands' by a constant, and on theirs that row is at 7.56 eV.

With the PAW file's arbitrary constant, the hole changes the energy by (-580.695) − (-838.169) = 257.474 eV, and the lowest empty level is at 2.240 eV. So on the scale with that constant, which isn't the photon's energy, the transitions begin at 259.715 eV. This site stands for Sn1.

### TiSO5, a competing phase

Within 0.02 Å its space group is Cc, and its cell of 28 atoms has these vectors in Å, which fix x, y and z: a₁ = (-5.0994, 0.0000, -0.0204); a₂ = (-2.5497, 6.8438, -0.0102); a₃ = (0.1948, 0.0000, -9.4129). Each atom's number in VASP's tables for this cell (a supercell has its own), its site and its fractional coordinates are:

(This output is printed above, under “NMR shieldings of Ti2Sn3S7O28, polymorph F1”.)

(This table is printed above, under “NMR shieldings of Ti2Sn3S7O28, polymorph F1”.)

Its holes are made in a supercell of 84 atoms, in which a hole's images lie at least 10.3 Å away. The electron leaves the cell, whose charge a uniform background cancels.

With this electronic permittivity, from r²SCAN for independent particles, the images' energy is 0.493 eV.

```
  frequency dependent      REAL DIELECTRIC FUNCTION (independent particle, no local field effects) density-density
     E(ev)        X           Y           Z
  ------------------------------------------------
    0.000000    3.988159    4.213281    4.437112
```

Only the diagonal is shown and used.

A hole in O2's 1s shell, on a 2×2×2 mesh. The settings with the hole are below, and then the last cycles without it and with it.

(This output is printed above, under “Core-level photoemission of Ti2Sn3S7O28, polymorph F1”.)

The transitions use 832 bands on a 3×3×3 mesh, and are amplified 10000 times. These are VASP's rows round the strongest, with the energy in eV on its own scale and ε₂ along xx, yy and zz, cut of the off-diagonal columns, which aren't used:

```
    524.219210246648      0.164055920261      0.614216251066      0.051841349740
    524.242068434248      0.077431735265      0.234493989411      0.045109101659
    524.264926621849      0.091799099732      0.118762318666      0.158993021117
    524.287784809449      0.290753061598      0.243587733103      0.607921413375
    524.310642997050      0.755870411043      0.615973614210      1.626356960949
    524.333501184650      1.358189553130      1.106065860647      3.008485390765
    524.356359372251      1.711704881967      1.376947980588      3.967057608819
    524.379217559851      1.594705013390      1.221505452149      3.946609553215
    524.402075747452      1.224211437166      0.816747481523      3.243096837968
    524.424933935053      0.916856510664      0.454250871056      2.481323728261
    524.447792122653      0.759193432710      0.239202114017      1.957221445537
    524.470650310254      0.689203965794      0.132506349602      1.615183055796
    524.493508497854      0.661703372684      0.086459449797      1.351907929270
```

In the strongest row the mean of xx, yy and zz is 2.35, so before any further broadening σ = 524.4 eV × (2.35/10000) × 986 Å³/(ħc = 1973.3 eV Å) = 6.16 Mb, as 1 Å² is 100 Mb. The table's scale differs from the bands' by a constant, and on theirs that row is at 9.65 eV.

With the PAW file's arbitrary constant, the hole changes the energy by (-924.599) − (-796.628) = -127.971 eV, and the lowest empty level is at 3.598 eV. So on the scale with that constant, which isn't the photon's energy, the transitions begin at -124.373 eV. This site stands for O1, O2, O3, O4.

A hole in O6's 1s shell, on a 2×2×2 mesh. The settings with the hole are below, and then the last cycles without it and with it.

(This output is printed above, under “Core-level photoemission of Ti2Sn3S7O28, polymorph F1”.)

The transitions use 832 bands on a 3×3×3 mesh, and are amplified 10000 times. These are VASP's rows round the strongest, with the energy in eV on its own scale and ε₂ along xx, yy and zz, cut of the off-diagonal columns, which aren't used:

```
    524.060142411673      4.464824632072      1.390225244812      1.390322047907
    524.082932436657      5.220441957126      1.736818077563      2.103410790777
    524.105722461641      5.237945302454      2.306979412116      2.623280395603
    524.128512486626      4.279538586725      3.539001556908      2.671292272760
    524.151302511610      2.687772665475      5.718620364690      2.457732127967
    524.174092536594      1.299438195632      8.205484257742      2.360325498105
    524.196882561579      0.532725157730      9.258602789974      2.260882151029
    524.219672586563      0.217255730528      7.754668358019      1.859361940903
    524.242462611547      0.095953237063      4.788472408464      1.309381775276
    524.265252636532      0.051067761218      2.327871061715      0.947133989423
    524.288042661516      0.036515242408      1.057711551110      0.763373680969
    524.310832686501      0.026602353684      0.519557669019      0.571069269477
    524.333622711485      0.015031604318      0.271310255651      0.363064606431
```

In the strongest row the mean of xx, yy and zz is 4.02, so before any further broadening σ = 524.2 eV × (4.02/10000) × 986 Å³/(ħc = 1973.3 eV Å) = 10.5 Mb, as 1 Å² is 100 Mb. The table's scale differs from the bands' by a constant, and on theirs that row is at 9.49 eV.

With the PAW file's arbitrary constant, the hole changes the energy by (-924.784) − (-796.637) = -128.147 eV, and the lowest empty level is at 3.953 eV. So on the scale with that constant, which isn't the photon's energy, the transitions begin at -124.195 eV. This site stands for O5, O6.

A hole in O8's 1s shell, on a 2×2×2 mesh. The settings with the hole are below, and then the last cycles without it and with it.

(This output is printed above, under “Core-level photoemission of Ti2Sn3S7O28, polymorph F1”.)

The transitions use 832 bands on a 3×3×3 mesh, and are amplified 10000 times. These are VASP's rows round the strongest, with the energy in eV on its own scale and ε₂ along xx, yy and zz, cut of the off-diagonal columns, which aren't used:

```
    518.426685130408      0.344037833402      0.237542631991      0.006701274173
    518.449691849625      0.223876425166      0.132939441930      0.031415174278
    518.472698568842      0.261139784453      0.063065331648      0.161216150389
    518.495705288059      0.705405016291      0.067806120872      0.576452137469
    518.518712007277      1.658504782419      0.137006925348      1.389208369801
    518.541718726494      2.697012759529      0.219086932361      2.270574690844
    518.564725445711      3.004101375628      0.241904876908      2.540638886158
    518.587732164928      2.307604638989      0.184157818752      1.961539641754
    518.610738884145      1.227758852037      0.098816383412      1.049144469429
    518.633745603362      0.456324811399      0.053459673898      0.391976118491
    518.656752322580      0.146164094354      0.123163741525      0.126909472680
    518.679759041797      0.155037623931      0.485449313561      0.139114419524
    518.702765761014      0.385929709948      1.386477957635      0.356522579958
```

In the strongest row the mean of xx, yy and zz is 1.93, so before any further broadening σ = 518.6 eV × (1.93/10000) × 986 Å³/(ħc = 1973.3 eV Å) = 5 Mb, as 1 Å² is 100 Mb. The table's scale differs from the bands' by a constant, and on theirs that row is at 3.86 eV.

With the PAW file's arbitrary constant, the hole changes the energy by (-926.806) − (-796.587) = -130.219 eV, and the lowest empty level is at 3.376 eV. So on the scale with that constant, which isn't the photon's energy, the transitions begin at -126.843 eV. This site stands for O7, O8.

A hole in O10's 1s shell, on a 2×2×2 mesh. The settings with the hole are below, and then the last cycles without it and with it.

(This output is printed above, under “Core-level photoemission of Ti2Sn3S7O28, polymorph F1”.)

The transitions use 832 bands on a 3×3×3 mesh, and are amplified 10000 times. These are VASP's rows round the strongest, with the energy in eV on its own scale and ε₂ along xx, yy and zz, cut of the off-diagonal columns, which aren't used:

```
    521.812021731060      1.598518557070      2.537368519896      0.168892411117
    521.834903940436      1.477592935421      2.378856894252      0.169858772068
    521.857786149812      1.403115732715      2.320136400149      0.194059354959
    521.880668359188      1.794960588579      3.042718748225      0.293013348087
    521.903550568564      2.675445367529      4.581587664614      0.455284666336
    521.926432777940      3.527164114920      6.066090656799      0.588286879954
    521.949314987316      3.791380647841      6.539371970952      0.607870751673
    521.972197196692      3.361468911523      5.793172581448      0.514602800054
    521.995079406068      2.547339047023      4.348147803719      0.373026655120
    522.017961615444      1.825908861956      3.059290627228      0.262496136470
    522.040843824820      1.489836056387      2.478449508797      0.225138434504
    522.063726034196      1.440473463241      2.441786325431      0.237350853763
    522.086608243572      1.448199380592      2.510797332754      0.251750380977
```

In the strongest row the mean of xx, yy and zz is 3.65, so before any further broadening σ = 521.9 eV × (3.65/10000) × 986 Å³/(ħc = 1973.3 eV Å) = 9.51 Mb, as 1 Å² is 100 Mb. The table's scale differs from the bands' by a constant, and on theirs that row is at 7.25 eV.

With the PAW file's arbitrary constant, the hole changes the energy by (-924.558) − (-796.622) = -127.936 eV, and the lowest empty level is at 3.482 eV. So on the scale with that constant, which isn't the photon's energy, the transitions begin at -124.454 eV. This site stands for O9, O10.

A hole in S2's 1s shell, on a 2×2×2 mesh. The settings with the hole are below, and then the last cycles without it and with it.

```
ENCUT = 450
LREAL = Auto
NBANDS = 289
ISMEAR = 0
SIGMA = 0.03
METAGGA = R2SCAN
ICORELEVEL = 2
CLNT = 2
CLN = 1
CLL = 0
CLZ = 1
NELECT = 552.0

       N       E                     dE             d eps       ncg     rms          rms(c)
DAV:   9    -0.796329842931E+03    0.24740E-03   -0.46154E-03  5392   0.132E-01    0.713E-02
DAV:  10    -0.796329897301E+03   -0.54370E-04   -0.22893E-04  3288   0.417E-02
   1 F= -.79632990E+03 E0= -.79632990E+03  d E =-.869762E-27
the core state eigenenergies are
  61-  1s  -2435.2071  2s   -217.8469  2p   -162.5696

       N       E                     dE             d eps       ncg     rms          rms(c)
DAV:  12    -0.739415678127E+03    0.17352E-03   -0.11042E-03  4848   0.884E-02    0.122E-01
DAV:  13    -0.739415676414E+03    0.17124E-05   -0.70300E-04  4488   0.760E-02
   1 F= -.73941568E+03 E0= -.73941568E+03  d E =-.195792E-13
```

The transitions use 832 bands on a 3×3×3 mesh, and are amplified 200000 times. These are VASP's rows round the strongest, with the energy in eV on its own scale and ε₂ along xx, yy and zz, cut of the off-diagonal columns, which aren't used:

```
   2412.682248440970      6.956540457134      2.682199730906      1.921176944697
   2412.706069373435      6.141745231557      2.789817461481      2.136284400228
   2412.729890305900      5.969297777323      3.104060477535      2.349858871870
   2412.753711238366      5.726926374270      3.749563680305      2.749988147550
   2412.777532170831      5.030845001210      4.985733937928      3.590132412201
   2412.801353103296      4.130729739921      6.884367413841      4.830533674553
   2412.825174035761      3.310344234988      8.663074054455      5.949728811957
   2412.848994968226      2.527971986330      9.043815754666      6.202124044748
   2412.872815900691      1.767737098292      7.824017192409      5.334956716368
   2412.896636833157      1.166132568154      6.062314630594      3.869135309382
   2412.920457765622      0.771581254008      4.511393664175      2.495570879097
   2412.944278698087      0.508981260910      3.143283394019      1.514239662192
   2412.968099630552      0.315942094612      1.940258311968      0.885586779481
```

In the strongest row the mean of xx, yy and zz is 5.97, so before any further broadening σ = 2412.8 eV × (5.97/200000) × 986 Å³/(ħc = 1973.3 eV Å) = 3.6 Mb, as 1 Å² is 100 Mb. The table's scale differs from the bands' by a constant, and on theirs that row is at 6.96 eV.

With the PAW file's arbitrary constant, the hole changes the energy by (-739.416) − (-796.330) = 56.914 eV, and the lowest empty level is at 3.769 eV. So on the scale with that constant, which isn't the photon's energy, the transitions begin at 60.683 eV. This site stands for S1, S2.

A hole in Ti1's 1s shell, on a 2×2×2 mesh. The settings with the hole are below, and then the last cycles without it and with it.

```
ENCUT = 450
LREAL = Auto
NBANDS = 290
ISMEAR = 0
SIGMA = 0.03
NELECT = 554.0
METAGGA = R2SCAN
ICORELEVEL = 2
CLNT = 3
CLN = 1
CLL = 0
CLZ = 1

       N       E                     dE             d eps       ncg     rms          rms(c)
DAV:   9    -0.799024430506E+03    0.34581E-03   -0.18908E-03  5120   0.103E-01    0.584E-02
DAV:  10    -0.799024442987E+03   -0.12480E-04   -0.44511E-04  4320   0.731E-02
   1 F= -.79902444E+03 E0= -.79902444E+03  d E =-.581309E-21
the core state eigenenergies are
  73-  1s  -4906.5249  2s   -544.2696  2p   -452.1274

       N       E                     dE             d eps       ncg     rms          rms(c)
DAV:  15    -0.908151199486E+03    0.91619E-04   -0.43733E-04  4192   0.776E-02    0.811E-02
DAV:  16    -0.908151197850E+03    0.16360E-05   -0.61430E-04  4728   0.735E-02
   1 F= -.90815120E+03 E0= -.90815120E+03  d E =-.323651E-25
```

The transitions use 832 bands on a 3×3×3 mesh, and are amplified 900000 times. These are VASP's rows round the strongest, with the energy in eV on its own scale and ε₂ along xx, yy and zz, cut of the off-diagonal columns, which aren't used:

```
   4885.660537778555      0.359023552947      0.537648384601      0.349262615288
   4885.686452486794      0.382448660114      0.676881422464      0.387667338656
   4885.712367195032      0.398818102607      0.747240820597      0.503581061594
   4885.738281903270      0.369835066803      0.696590614223      0.616860470797
   4885.764196611509      0.302524070400      0.614054728261      0.680809251208
   4885.790111319747      0.261745915219      0.609482325525      0.724011206682
   4885.816026027985      0.286957627930      0.653191830588      0.744953828391
   4885.841940736223      0.348478790804      0.623419917229      0.679267177973
   4885.867855444461      0.400198185734      0.505796475356      0.556419114444
   4885.893770152699      0.440442009723      0.412454792417      0.479117263130
   4885.919684860937      0.478632697687      0.390017414681      0.447223869358
   4885.945599569175      0.499604452389      0.401688971821      0.408463764572
   4885.971514277414      0.471785216228      0.404597660100      0.390801353648
```

In the strongest row the mean of xx, yy and zz is 0.562, so before any further broadening σ = 4885.8 eV × (0.562/900000) × 986 Å³/(ħc = 1973.3 eV Å) = 0.152 Mb, as 1 Å² is 100 Mb. The table's scale differs from the bands' by a constant, and on theirs that row is at 21.47 eV.

With the PAW file's arbitrary constant, the hole changes the energy by (-908.151) − (-799.024) = -109.127 eV, and the lowest empty level is at 2.014 eV. So on the scale with that constant, which isn't the photon's energy, the transitions begin at -107.113 eV. This site stands for Ti1.

A hole in Ti2's 1s shell, on a 2×2×2 mesh. The settings with the hole are below, and then the last cycles without it and with it.

```
ENCUT = 450
LREAL = Auto
NBANDS = 290
ISMEAR = 0
SIGMA = 0.03
NELECT = 554.0
METAGGA = R2SCAN
ICORELEVEL = 2
CLNT = 3
CLN = 1
CLL = 0
CLZ = 1

       N       E                     dE             d eps       ncg     rms          rms(c)
DAV:   9    -0.799001361099E+03    0.28292E-03   -0.12737E-03  5728   0.939E-02    0.665E-02
DAV:  10    -0.799001357176E+03    0.39231E-05   -0.34849E-04  3904   0.606E-02
   1 F= -.79900136E+03 E0= -.79900136E+03  d E =-.166871E-15
the core state eigenenergies are
  73-  1s  -4907.1103  2s   -544.9550  2p   -452.8047

       N       E                     dE             d eps       ncg     rms          rms(c)
DAV:  14    -0.907768853323E+03    0.11077E-04   -0.14901E-03  6888   0.204E-01    0.133E-01
DAV:  15    -0.907768780617E+03    0.72706E-04   -0.83623E-04  5616   0.133E-01
   1 F= -.90776878E+03 E0= -.90776878E+03  d E =-.741293E-15
```

The transitions use 832 bands on a 3×3×3 mesh, and are amplified 900000 times. These are VASP's rows round the strongest, with the energy in eV on its own scale and ε₂ along xx, yy and zz, cut of the off-diagonal columns, which aren't used:

```
   4884.407528875207      0.384118102551      0.361339272443      0.242990383742
   4884.433447095942      0.420080561209      0.352973416922      0.292937519517
   4884.459365316678      0.491102797284      0.310638239607      0.321032643039
   4884.485283537412      0.532741876450      0.268937555927      0.309570418333
   4884.511201758148      0.514205691745      0.322603740760      0.315880465034
   4884.537119978882      0.458182694355      0.505806741693      0.395364823781
   4884.563038199618      0.393602756940      0.681830986993      0.504666198715
   4884.588956420353      0.330681306592      0.704222270773      0.540408491965
   4884.614874641088      0.272542420396      0.643936747905      0.488641021943
   4884.640792861824      0.230197514391      0.601913021037      0.406583608395
   4884.666711082558      0.220414205195      0.555442775871      0.333425201587
   4884.692629303294      0.236526414740      0.503733480876      0.283969046796
   4884.718547524029      0.244094694402      0.463937208741      0.253153901566
```

In the strongest row the mean of xx, yy and zz is 0.527, so before any further broadening σ = 4884.6 eV × (0.527/900000) × 986 Å³/(ħc = 1973.3 eV Å) = 0.143 Mb, as 1 Å² is 100 Mb. The table's scale differs from the bands' by a constant, and on theirs that row is at 20.21 eV.

With the PAW file's arbitrary constant, the hole changes the energy by (-907.769) − (-799.001) = -108.767 eV, and the lowest empty level is at 1.718 eV. So on the scale with that constant, which isn't the photon's energy, the transitions begin at -107.049 eV. This site stands for Ti2.

### SnO2, a competing phase

Within 0.02 Å its space group is P42/mnm, and its cell of 6 atoms has these vectors in Å, which fix x, y and z: a₁ = (0.0000, 0.0000, 3.2004); a₂ = (4.7469, 0.0000, 0.0000); a₃ = (0.0000, 4.7469, 0.0000). Each atom's number in VASP's tables for this cell (a supercell has its own), its site and its fractional coordinates are:

```
  1 O1    0.50000 0.19420 0.80580
  2 O1    0.50000 0.80580 0.19420
  3 O1    0.00000 0.30580 0.30580
  4 O1    0.00000 0.69420 0.69420
  5 Sn1   0.50000 0.50000 0.50000
  6 Sn1   0.00000 0.00000 0.00000
```

| Site | Atoms in the cell | Neighbours (within 1.2 times either atom's nearest, as they are or scaled by covalent radii, with no atom but hydrogen between; a cation among anions lists only those) |
| --- | --- | --- |
| O1 | 4 | 3 Sn at 2.05–2.06 Å |
| Sn1 | 2 | 6 O at 2.05–2.06 Å |

Its holes are made in a supercell of 48 atoms, in which a hole's images lie at least 9.3 Å away. The electron leaves the cell, whose charge a uniform background cancels.

With this electronic permittivity, from r²SCAN for independent particles, the images' energy is 0.649 eV.

(This output is printed above, under “Core-level photoemission of Ti2Sn3S7O28, polymorph F1”.)

A hole in O1's 1s shell, on a 3×3×3 mesh. The settings with the hole are below, and then the last cycles without it and with it.

(This output is printed above, under “Core-level photoemission of Ti2Sn3S7O28, polymorph F1”.)

The transitions use 464 bands on a 4×4×4 mesh, and are amplified 10000 times. These are VASP's rows round the strongest, with the energy in eV on its own scale and ε₂ along xx, yy and zz, cut of the off-diagonal columns, which aren't used:

```
    523.241980102235      1.106755381770      1.106755381770      1.995110228976
    523.262722727321      1.317399910268      1.317399910268      2.424927663008
    523.283465352407      1.388071939540      1.388071939540      2.384130219858
    523.304207977493      1.495460546772      1.495460546772      2.085987227510
    523.324950602579      1.783722012588      1.783722012588      1.890147966208
    523.345693227665      2.176392810047      2.176392810047      2.006401131589
    523.366435852751      2.348537848666      2.348537848666      2.333902339408
    523.387178477837      2.032871753300      2.032871753300      2.523494395101
    523.407921102923      1.361029936864      1.361029936864      2.285146663531
    523.428663728009      0.723662273954      0.723662273954      1.678991192614
    523.449406353095      0.363763016897      0.363763016897      1.092772401894
    523.470148978181      0.259319466827      0.259319466827      0.944518916963
    523.490891603267      0.289998283574      0.289998283574      1.400040589642
```

In the strongest row the mean of xx, yy and zz is 2.34, so before any further broadening σ = 523.4 eV × (2.34/10000) × 577 Å³/(ħc = 1973.3 eV Å) = 3.59 Mb, as 1 Å² is 100 Mb. The table's scale differs from the bands' by a constant, and on theirs that row is at 8.66 eV.

With the PAW file's arbitrary constant, the hole changes the energy by (-811.843) − (-679.904) = -131.939 eV, and the lowest empty level is at 5.363 eV. So on the scale with that constant, which isn't the photon's energy, the transitions begin at -126.577 eV. This site stands for O1.

A hole in Sn1's 1s shell, on a 3×3×3 mesh. The settings with the hole are below, and then the last cycles without it and with it.

```
ENCUT = 450
LREAL = Auto
NBANDS = 141
ISMEAR = 0
SIGMA = 0.03
NELECT = 266.0
METAGGA = R2SCAN
ICORELEVEL = 2
CLNT = 2
CLN = 1
CLL = 0
CLZ = 1

       N       E                     dE             d eps       ncg     rms          rms(c)
DAV:   7    -0.679796040534E+03    0.77508E-03   -0.43392E-03  3492   0.302E-01    0.841E-02
DAV:   8    -0.679796015430E+03    0.25104E-04   -0.15558E-04  2056   0.758E-02
   1 F= -.67979602E+03 E0= -.67979602E+03  d E =-.556736E-17
the core state eigenenergies are
  33-  1s -29115.5516  2s  -4412.1480  2p  -3965.9567  3s   -854.4395  3p   -707.4145
       3d   -481.1322  4s   -131.8532  4p    -86.9516

       N       E                     dE             d eps       ncg     rms          rms(c)
DAV:  16    -0.426385645284E+03    0.17337E-03   -0.55418E-04  3110   0.137E-01    0.394E-02
DAV:  17    -0.426385649374E+03   -0.40904E-05   -0.41890E-05  1450   0.306E-02
   1 F= -.42638565E+03 E0= -.42638565E+03  d E =-.572810E-14
```

The transitions use 464 bands on a 4×4×4 mesh, and are amplified 3e+07 times. These are VASP's rows round the strongest, with the energy in eV on its own scale and ε₂ along xx, yy and zz, cut of the off-diagonal columns, which aren't used:

```
  29019.778107642440      3.686274723912      3.686274723912      1.473956160203
  29019.802876077832      3.509343327698      3.509343327698      0.690678597598
  29019.827644513221      2.508031655993      2.508031655993      1.153823815157
  29019.852412948610      1.739845603062      1.739845603062      3.475949901226
  29019.877181384003      1.809246757283      1.809246757283      8.149999914917
  29019.901949819392      2.125539094986      2.125539094986     13.881326368274
  29019.926718254785      1.974950225041      1.974950225041     17.628019513599
  29019.951486690174      1.506382214386      1.506382214386     16.818598067274
  29019.976255125563      1.145686307547      1.145686307547     11.851600684354
  29020.001023560955      0.865293319773      0.865293319773      6.008171383015
  29020.025791996344      0.551186665566      0.551186665566      2.146004053837
  29020.050560431733      0.309875876702      0.309875876702      0.556281209245
  29020.075328867126      0.216009497249      0.216009497249      0.171123780577
```

In the strongest row the mean of xx, yy and zz is 7.19, so before any further broadening σ = 29019.9 eV × (7.19/3e+07) × 577 Å³/(ħc = 1973.3 eV Å) = 0.203 Mb, as 1 Å² is 100 Mb. The table's scale differs from the bands' by a constant, and on theirs that row is at 12.52 eV.

With the PAW file's arbitrary constant, the hole changes the energy by (-426.386) − (-679.796) = 253.410 eV, and the lowest empty level is at 5.125 eV. So on the scale with that constant, which isn't the photon's energy, the transitions begin at 258.535 eV. This site stands for Sn1.

### S, a competing phase

Within 0.02 Å its space group is Fddd, and its cell of 32 atoms has these vectors in Å, which fix x, y and z: a₁ = (5.1718, 6.3598, 0.0000); a₂ = (-5.1718, 6.3598, 0.0000); a₃ = (5.1718, 0.0000, 12.1855). Each atom's number in VASP's tables for this cell (a supercell has its own), its site and its fractional coordinates are:

(This output is printed above, under “NMR shieldings of Ti2Sn3S7O28, polymorph F1”.)

(This table is printed above, under “NMR shieldings of Ti2Sn3S7O28, polymorph F1”.)

Its holes are made in a supercell of 64 atoms, in which a hole's images lie at least 10.3 Å away. The electron leaves the cell, whose charge a uniform background cancels.

With this electronic permittivity, from r²SCAN for independent particles, the images' energy is 0.313 eV.

(This output is printed above, under “Core-level photoemission of Ti2Sn3S7O28, polymorph F1”.)

A hole in S2's 1s shell, on a 2×2×2 mesh. The settings with the hole are below, and then the last cycles without it and with it.

```
ENCUT = 450
LREAL = Auto
NBANDS = 202
ISMEAR = 0
SIGMA = 0.03
METAGGA = R2SCAN
ICORELEVEL = 2
CLNT = 1
CLN = 1
CLL = 0
CLZ = 1
NELECT = 384.0

       N       E                     dE             d eps       ncg     rms          rms(c)
DAV:   5    -0.513688799530E+03    0.20886E-03   -0.70306E-04  3960   0.595E-02    0.359E-01
DAV:   6    -0.513688783814E+03    0.15715E-04   -0.43787E-04  3825   0.460E-02
   1 F= -.51368878E+03 E0= -.51368878E+03  d E =-.206485E-13
the core state eigenenergies are
   1-  1s  -2429.4452  2s   -213.3792  2p   -158.0053

       N       E                     dE             d eps       ncg     rms          rms(c)
DAV:  19    -0.464567224789E+03    0.79740E-04   -0.62011E-04  3690   0.472E-02    0.993E-01
DAV:  20    -0.464567210055E+03    0.14734E-04   -0.18216E-05  2400   0.831E-03
   1 F= -.46456721E+03 E0= -.46456721E+03  d E =-.276794E-11
```

The transitions use 1140 bands on a 3×3×2 mesh, and are amplified 200000 times. These are VASP's rows round the strongest, with the energy in eV on its own scale and ε₂ along xx, yy and zz, cut of the off-diagonal columns, which aren't used:

```
   2409.323041877080      0.000482139035      0.000604576446      0.005152018846
   2409.345617732586      0.004559107498      0.005757356709      0.049124906401
   2409.368193588092      0.029269769687      0.037277642073      0.318642521301
   2409.390769443598      0.127887071708      0.164544076486      1.409847372568
   2409.413345299104      0.381383915885      0.496675269795      4.268464221537
   2409.435921154610      0.778824374423      1.028597564488      8.871889711805
   2409.458497010116      1.092599869256      1.465888317906     12.695611419174
   2409.481072865622      1.055791402299      1.440622319706     12.531532131874
   2409.503648721128      0.703760742950      0.976958612184      8.535590251817
   2409.526224576634      0.323539207587      0.456678183932      4.006409808803
   2409.548800432140      0.102390505871      0.146751284808      1.292131228768
   2409.571376287646      0.022232212776      0.032293815490      0.285209174943
   2409.593952143152      0.003298259727      0.004845263955      0.042895273448
```

In the strongest row the mean of xx, yy and zz is 5.08, so before any further broadening σ = 2409.5 eV × (5.08/200000) × 1603 Å³/(ħc = 1973.3 eV Å) = 4.98 Mb, as 1 Å² is 100 Mb. The table's scale differs from the bands' by a constant, and on theirs that row is at 3.59 eV.

With the PAW file's arbitrary constant, the hole changes the energy by (-464.567) − (-513.689) = 49.122 eV, and the lowest empty level is at 3.002 eV. So on the scale with that constant, which isn't the photon's energy, the transitions begin at 52.123 eV. This site stands for S1, S2, S3, S4.

### The spectra

Each is the mean over directions and sites, broadened by a Gaussian of 0.7 eV and a Lorentzian of 0.4 eV. Energies are counted from where the reference's curve first reaches half its greatest height. Two crystals' maxima need not be the same features. So the reference's whole curve is moved, in steps of 0.01 eV up to 4 either way, and scaled, until it fits the other best by least squares, leaving out the last 4 eV. The misfit is the root mean square of what is left, as a share of the curve's own, and the shift is given only where that is under 15%. Transitions are kept up to 20 eV above the lowest empty level, or until bands run out, so an edge with weak low states ends soon after its main peak. A charged cell's images would raise a tightly bound final state by their energy and lower a free one by as much, so they aren't corrected for. The error bar is the largest of the difference between two crystals' image energies, the fit's own uncertainty, taken as half the range of shifts whose misfit is within a tenth of the best, and the spectra's step of 0.05 eV. In F1-1 these sites' edges stand in for their element's other sites: O12, O19, O20, O22, O24, O25, O26 and O27 (of 28 sites); S3, S5, S6 and S7 (of 7 sites). In F1-2 these sites' edges stand in for their element's other sites: O3, O11, O12, O20, O23, O24, O25 and O28 (of 28 sites); S3, S5, S6 and S7 (of 7 sites). A hole on O closes or all but closes the gap in Ti2Sn3S7O28, so its charge may spread there. A hole on S closes or all but closes the gap in Ti2Sn3S7O28, so its charge may spread there. A hole on Ti closes or all but closes the gap in Ti2Sn3S7O28, so its charge may spread there. Transitions were kept up to at most 20 eV above the lowest empty level, and these curves end within 1 eV of their highest point: Ti's in TiSO5. So their main peak may be missing from the maxima, and a zero that one of them sets is only at half the height that it had reached.

#### O

The curves' zero, the half height of SnS2O8's, lies at -121.92 eV on the scale with the file's constant. The cross-sections are in Mb per atom.

| Energy (eV) | Ti2Sn3S7O28 (F1) | SnS2O8 | TiSO5 | SnO2 |
| --- | --- | --- | --- | --- |
| -7.95 | 0.00166 | 0 | 0.00246 | 0 |
| -7.70 | 0.00201 | 0 | 0.00305 | 0 |
| -7.45 | 0.00242 | 0 | 0.00366 | 0.0017 |
| -7.20 | 0.00301 | 0 | 0.00439 | 0.00286 |
| -6.95 | 0.00374 | 0 | 0.00544 | 0.00406 |
| -6.70 | 0.00475 | 0 | 0.00684 | 0.00495 |
| -6.45 | 0.00616 | 0 | 0.00883 | 0.00596 |
| -6.20 | 0.00837 | 0.00204 | 0.0118 | 0.00691 |
| -5.95 | 0.0124 | 0.00258 | 0.0172 | 0.00797 |
| -5.70 | 0.0205 | 0.00372 | 0.0281 | 0.00927 |
| -5.45 | 0.0384 | 0.00451 | 0.052 | 0.0109 |
| -5.20 | 0.0728 | 0.0054 | 0.0959 | 0.0128 |
| -4.95 | 0.12 | 0.00672 | 0.155 | 0.0155 |
| -4.70 | 0.163 | 0.00997 | 0.209 | 0.0193 |
| -4.45 | 0.18 | 0.0121 | 0.235 | 0.0252 |
| -4.20 | 0.16 | 0.0141 | 0.216 | 0.0336 |
| -3.95 | 0.113 | 0.0162 | 0.168 | 0.0446 |
| -3.70 | 0.0745 | 0.019 | 0.131 | 0.0601 |
| -3.45 | 0.0619 | 0.0233 | 0.122 | 0.0841 |
| -3.20 | 0.0728 | 0.0288 | 0.138 | 0.119 |
| -2.95 | 0.101 | 0.0373 | 0.171 | 0.168 |
| -2.70 | 0.133 | 0.0515 | 0.208 | 0.247 |
| -2.45 | 0.155 | 0.0791 | 0.242 | 0.375 |
| -2.20 | 0.17 | 0.135 | 0.278 | 0.558 |
| -1.95 | 0.192 | 0.236 | 0.304 | 0.792 |
| -1.70 | 0.223 | 0.362 | 0.308 | 1.05 |
| -1.45 | 0.259 | 0.447 | 0.31 | 1.24 |
| -1.20 | 0.298 | 0.457 | 0.338 | 1.24 |
| -0.95 | 0.347 | 0.472 | 0.387 | 1.08 |
| -0.70 | 0.422 | 0.569 | 0.432 | 0.862 |
| -0.45 | 0.537 | 0.726 | 0.468 | 0.682 |
| -0.20 | 0.685 | 0.888 | 0.496 | 0.565 |
| +0.05 | 0.833 | 1.02 | 0.51 | 0.507 |
| +0.30 | 0.978 | 1.12 | 0.521 | 0.477 |
| +0.55 | 1.15 | 1.28 | 0.561 | 0.449 |
| +0.80 | 1.35 | 1.62 | 0.682 | 0.424 |
| +1.05 | 1.51 | 1.93 | 0.894 | 0.416 |
| +1.30 | 1.57 | 1.83 | 1.12 | 0.443 |
| +1.55 | 1.51 | 1.31 | 1.24 | 0.508 |
| +1.80 | 1.37 | 0.838 | 1.23 | 0.585 |
| +2.05 | 1.24 | 0.718 | 1.16 | 0.657 |
| +2.30 | 1.21 | 0.879 | 1.09 | 0.735 |
| +2.55 | 1.28 | 1.09 | 1.12 | 0.82 |
| +2.80 | 1.33 | 1.21 | 1.26 | 0.887 |
| +3.05 | 1.25 | 1.25 | 1.45 | 0.929 |
| +3.30 | 1.07 | 1.25 | 1.54 | 0.942 |
| +3.55 | 0.871 | 1.18 | 1.4 | 0.936 |
| +3.80 | 0.717 | 1.02 | 1.07 | 0.954 |
| +4.05 | 0.608 | 0.839 | 0.744 | 1.04 |
| +4.30 | 0.534 | 0.702 | 0.541 | 1.18 |
| +4.55 | 0.492 | 0.625 | 0.45 | 1.34 |
| +4.80 | 0.47 | 0.587 | 0.423 | 1.45 |
| +5.05 | 0.455 | 0.565 | 0.425 | 1.43 |
| +5.30 | 0.444 | 0.549 | 0.434 | 1.28 |
| +5.55 | 0.444 | 0.553 | 0.431 | 1.09 |
| +5.80 | 0.455 | 0.579 | 0.415 | 0.955 |
| +6.05 | 0.467 | 0.606 | 0.397 | 0.918 |
| +6.30 | 0.473 | 0.611 | 0.384 | 0.882 |
| +6.55 | 0.47 | 0.595 | 0.376 | 0.764 |
| +6.80 | 0.462 | 0.57 | 0.38 | 0.586 |
| +7.05 | 0.457 | 0.544 | 0.396 | 0.422 |
| +7.30 | 0.458 | 0.519 | 0.418 | 0.309 |
| +7.55 | 0.464 | 0.507 | 0.434 | 0.243 |
| +7.80 | 0.471 | 0.509 | 0.448 | 0.208 |
| +8.05 | 0.479 | 0.522 | 0.474 | 0.188 |
| +8.30 | 0.491 | 0.532 | 0.519 | 0.176 |
| +8.55 | 0.509 | 0.538 | 0.571 | 0.172 |
| +8.80 | 0.533 | 0.557 | 0.606 | 0.177 |
| +9.05 | 0.559 | 0.59 | 0.622 | 0.185 |
| +9.30 | 0.587 | 0.611 | 0.635 | 0.186 |
| +9.55 | 0.618 | 0.6 | 0.66 | 0.174 |
| +9.80 | 0.648 | 0.565 | 0.7 | 0.155 |
| +10.05 | 0.673 | 0.529 | 0.746 | 0.145 |
| +10.30 | 0.682 | 0.5 | 0.775 | 0.15 |
| +10.55 | 0.671 | 0.477 | 0.775 | 0.164 |
| +10.80 | 0.639 | 0.46 | 0.752 | 0.176 |
| +11.05 | 0.6 | 0.447 | 0.715 | 0.188 |
| +11.30 | 0.562 | 0.435 | 0.677 | 0.203 |
| +11.55 | 0.529 | 0.419 | 0.646 | 0.222 |
| +11.80 | 0.499 | 0.402 | 0.619 | 0.239 |
| +12.05 | 0.47 | 0.395 | 0.587 | 0.245 |
| +12.30 | 0.444 | 0.398 | 0.548 | 0.242 |
| +12.55 | 0.423 | 0.401 | 0.506 | 0.242 |
| +12.80 | 0.404 | 0.396 | 0.473 | 0.249 |
| +13.05 | 0.388 | 0.385 | 0.451 | 0.264 |
| +13.30 | 0.374 | 0.367 | 0.432 | 0.282 |
| +13.55 | 0.365 | 0.348 | 0.412 | 0.297 |
| +13.80 | 0.36 | 0.335 | 0.392 | 0.316 |
| +14.05 |  | 0.327 |  | 0.344 |
| +14.30 |  | 0.319 |  |  |
| +14.55 |  | 0.309 |  |  |
| +14.80 |  | 0.302 |  |  |
| +15.05 |  | 0.307 |  |  |
| +15.30 |  | 0.323 |  |  |
| +15.55 |  | 0.347 |  |  |
| +15.80 |  | 0.37 |  |  |
| +16.05 |  | 0.382 |  |  |
| +16.30 |  | 0.378 |  |  |
| +16.55 |  | 0.361 |  |  |

#### S

The curves' zero, the half height of SnS2O8's, lies at 61.75 eV on the scale with the file's constant. The cross-sections are in Mb per atom.

| Energy (eV) | Ti2Sn3S7O28 (F1) | SnS2O8 | TiSO5 | S |
| --- | --- | --- | --- | --- |
| -12.60 | 0 | 0 | 0 | 0.00564 |
| -12.35 | 0 | 0 | 0 | 0.00663 |
| -12.10 | 0 | 0 | 0 | 0.00789 |
| -11.85 | 0 | 0 | 0 | 0.00957 |
| -11.60 | 0 | 0 | 0 | 0.0119 |
| -11.35 | 0 | 0 | 0 | 0.0151 |
| -11.10 | 0 | 0 | 0 | 0.0202 |
| -10.85 | 0 | 0 | 0 | 0.0288 |
| -10.60 | 0 | 0 | 0 | 0.0457 |
| -10.35 | 0 | 0 | 0 | 0.0845 |
| -10.10 | 0 | 0 | 0 | 0.169 |
| -9.85 | 0 | 0 | 0 | 0.305 |
| -9.60 | 0.00106 | 0 | 0 | 0.444 |
| -9.35 | 0.00133 | 0 | 0 | 0.536 |
| -9.10 | 0.00174 | 0 | 0 | 0.555 |
| -8.85 | 0.00237 | 0 | 0 | 0.471 |
| -8.60 | 0.00345 | 0 | 0 | 0.333 |
| -8.35 | 0.0056 | 0 | 0 | 0.237 |
| -8.10 | 0.0107 | 0 | 0 | 0.191 |
| -7.85 | 0.0232 | 0 | 0 | 0.164 |
| -7.60 | 0.0469 | 0 | 0 | 0.141 |
| -7.35 | 0.0715 | 0 | 0 | 0.119 |
| -7.10 | 0.0738 | 0 | 0 | 0.0959 |
| -6.85 | 0.0513 | 0 | 0 | 0.0761 |
| -6.60 | 0.0265 | 0 | 0 | 0.0622 |
| -6.35 | 0.0127 | 0 | 0 | 0.0527 |
| -6.10 | 0.00709 | 0 | 0 | 0.0447 |
| -5.85 | 0.005 | 0 | 0 | 0.0368 |
| -5.60 | 0.00426 | 0.00123 | 0 | 0.0293 |
| -5.35 | 0.00402 | 0.00182 | 0.00119 | 0.0231 |
| -5.10 | 0.00405 | 0.00286 | 0.0016 | 0.0191 |
| -4.85 | 0.00447 | 0.00374 | 0.00199 | 0.0183 |
| -4.60 | 0.00525 | 0.00485 | 0.00244 | 0.0213 |
| -4.35 | 0.0063 | 0.00587 | 0.0029 | 0.0273 |
| -4.10 | 0.00756 | 0.00672 | 0.00362 | 0.0354 |
| -3.85 | 0.0092 | 0.0076 | 0.00509 | 0.0458 |
| -3.60 | 0.0114 | 0.00929 | 0.0065 | 0.0577 |
| -3.35 | 0.0146 | 0.0109 | 0.00793 | 0.071 |
| -3.10 | 0.0202 | 0.0127 | 0.00944 | 0.0842 |
| -2.85 | 0.0309 | 0.0148 | 0.0112 | 0.095 |
| -2.60 | 0.049 | 0.0175 | 0.0134 | 0.103 |
| -2.35 | 0.0726 | 0.0213 | 0.0164 | 0.111 |
| -2.10 | 0.0952 | 0.0266 | 0.021 | 0.123 |
| -1.85 | 0.112 | 0.0351 | 0.0295 | 0.137 |
| -1.60 | 0.128 | 0.0506 | 0.0465 | 0.145 |
| -1.35 | 0.155 | 0.0823 | 0.0771 | 0.145 |
| -1.10 | 0.193 | 0.144 | 0.117 | 0.138 |
| -0.85 | 0.234 | 0.241 | 0.153 | 0.128 |
| -0.60 | 0.273 | 0.358 | 0.181 | 0.117 |
| -0.35 | 0.321 | 0.459 | 0.221 | 0.106 |
| -0.10 | 0.383 | 0.538 | 0.297 | 0.096 |
| +0.15 | 0.439 | 0.656 | 0.399 | 0.0903 |
| +0.40 | 0.473 | 0.856 | 0.484 | 0.089 |
| +0.65 | 0.523 | 1.05 | 0.521 | 0.0893 |
| +0.90 | 0.627 | 1.12 | 0.523 | 0.088 |
| +1.15 | 0.758 | 1.04 | 0.543 | 0.0834 |
| +1.40 | 0.845 | 0.869 | 0.644 | 0.0773 |
| +1.65 | 0.856 | 0.673 | 0.859 | 0.0732 |
| +1.90 | 0.806 | 0.58 | 1.1 | 0.0723 |
| +2.15 | 0.716 | 0.599 | 1.18 | 0.0725 |
| +2.40 | 0.6 | 0.568 | 1.02 | 0.0723 |
| +2.65 | 0.483 | 0.407 | 0.783 | 0.073 |
| +2.90 | 0.382 | 0.227 | 0.576 | 0.0756 |
| +3.15 | 0.299 | 0.12 | 0.433 | 0.079 |
| +3.40 | 0.224 | 0.075 | 0.339 | 0.0829 |
| +3.65 | 0.157 | 0.0603 | 0.275 | 0.0871 |
| +3.90 | 0.109 | 0.0589 | 0.225 | 0.0906 |
| +4.15 | 0.0827 | 0.0624 | 0.175 | 0.0937 |
| +4.40 | 0.0701 | 0.0651 | 0.122 | 0.0965 |
| +4.65 | 0.0643 | 0.0648 | 0.0783 | 0.0996 |
| +4.90 | 0.0609 | 0.0627 | 0.0515 | 0.104 |
| +5.15 | 0.0577 | 0.0598 | 0.0389 | 0.108 |
| +5.40 | 0.0546 | 0.0562 | 0.0342 | 0.11 |
| +5.65 | 0.0526 | 0.0518 | 0.0335 | 0.11 |
| +5.90 | 0.0517 | 0.0476 | 0.0345 | 0.108 |
| +6.15 | 0.0515 | 0.0445 | 0.0354 | 0.104 |
| +6.40 | 0.0515 | 0.0424 | 0.0354 | 0.101 |
| +6.65 | 0.0525 | 0.0411 | 0.0346 | 0.0989 |
| +6.90 | 0.0551 | 0.0403 | 0.0339 | 0.0993 |
| +7.15 | 0.0586 | 0.0397 | 0.0345 | 0.102 |
| +7.40 | 0.0616 | 0.0392 | 0.0378 | 0.104 |
| +7.65 | 0.0631 | 0.0402 | 0.0445 | 0.104 |
| +7.90 | 0.0638 | 0.0427 | 0.0549 | 0.103 |
| +8.15 | 0.0649 | 0.0462 | 0.0671 | 0.103 |
| +8.40 | 0.0674 | 0.0504 | 0.078 | 0.103 |
| +8.65 | 0.0711 | 0.0561 | 0.0838 | 0.103 |
| +8.90 | 0.0753 | 0.0619 | 0.0847 | 0.103 |
| +9.15 | 0.0796 | 0.0683 | 0.0851 | 0.103 |
| +9.40 | 0.0838 | 0.0777 | 0.089 |  |
| +9.65 | 0.0874 | 0.0909 | 0.0958 |  |
| +9.90 | 0.0898 | 0.106 | 0.102 |  |
| +10.15 | 0.0907 | 0.122 | 0.106 |  |
| +10.40 | 0.0913 | 0.135 | 0.108 |  |
| +10.65 | 0.0932 | 0.145 | 0.108 |  |
| +10.90 | 0.0975 | 0.154 | 0.103 |  |
| +11.15 | 0.103 | 0.159 | 0.0968 |  |
| +11.40 | 0.109 | 0.162 | 0.0906 |  |
| +11.65 | 0.115 | 0.163 | 0.0848 |  |
| +11.90 |  | 0.163 | 0.0794 |  |
| +12.15 |  | 0.162 | 0.0749 |  |
| +12.40 |  | 0.159 | 0.0712 |  |
| +12.65 |  | 0.154 | 0.0697 |  |
| +12.90 |  | 0.15 | 0.0723 |  |
| +13.15 |  | 0.147 | 0.0794 |  |
| +13.40 |  | 0.144 | 0.0899 |  |
| +13.65 |  | 0.143 | 0.103 |  |
| +13.90 |  | 0.142 | 0.117 |  |
| +14.15 |  | 0.141 | 0.131 |  |
| +14.40 |  | 0.138 | 0.142 |  |
| +14.65 |  | 0.132 | 0.149 |  |
| +14.90 |  | 0.125 | 0.152 |  |
| +15.15 |  | 0.12 | 0.15 |  |
| +15.40 |  | 0.121 | 0.145 |  |
| +15.65 |  | 0.124 | 0.141 |  |
| +15.90 |  | 0.127 | 0.139 |  |
| +16.15 |  | 0.128 | 0.144 |  |

#### Ti

The curves' zero, the half height of TiSO5's, lies at -92.60 eV on the scale with the file's constant. The cross-sections are in Mb per atom.

| Energy (eV) | Ti2Sn3S7O28 (F1) | TiSO5 |
| --- | --- | --- |
| -17.50 | 0 | 0 |
| -17.25 | 0 | 0 |
| -17.00 | 0 | 0 |
| -16.75 | 0 | 0 |
| -16.50 | 0 | 0 |
| -16.25 | 0 | 0 |
| -16.00 | 0.0001 | 0.000089 |
| -15.75 | 0.000122 | 0.000107 |
| -15.50 | 0.000154 | 0.000131 |
| -15.25 | 0.00021 | 0.000164 |
| -15.00 | 0.000314 | 0.000211 |
| -14.75 | 0.000506 | 0.000279 |
| -14.50 | 0.000812 | 0.000363 |
| -14.25 | 0.00124 | 0.000444 |
| -14.00 | 0.00168 | 0.00054 |
| -13.75 | 0.00189 | 0.000733 |
| -13.50 | 0.00183 | 0.0012 |
| -13.25 | 0.00185 | 0.00223 |
| -13.00 | 0.00211 | 0.0039 |
| -12.75 | 0.00253 | 0.00575 |
| -12.50 | 0.00353 | 0.00707 |
| -12.25 | 0.00601 | 0.00784 |
| -12.00 | 0.00988 | 0.00839 |
| -11.75 | 0.0125 | 0.00866 |
| -11.50 | 0.0112 | 0.00848 |
| -11.25 | 0.0074 | 0.00791 |
| -11.00 | 0.00449 | 0.0068 |
| -10.75 | 0.00355 | 0.0053 |
| -10.50 | 0.00386 | 0.00412 |
| -10.25 | 0.00435 | 0.00384 |
| -10.00 | 0.00439 | 0.00442 |
| -9.75 | 0.00426 | 0.00535 |
| -9.50 | 0.00419 | 0.00602 |
| -9.25 | 0.00384 | 0.00622 |
| -9.00 | 0.00324 | 0.00611 |
| -8.75 | 0.00288 | 0.00583 |
| -8.50 | 0.00292 | 0.00533 |
| -8.25 | 0.00324 | 0.00457 |
| -8.00 | 0.00379 | 0.00379 |
| -7.75 | 0.00463 | 0.00328 |
| -7.50 | 0.00575 | 0.00312 |
| -7.25 | 0.0073 | 0.00331 |
| -7.00 | 0.00951 | 0.00401 |
| -6.75 | 0.0125 | 0.00538 |
| -6.50 | 0.0165 | 0.00744 |
| -6.25 | 0.0214 | 0.0102 |
| -6.00 | 0.0262 | 0.014 |
| -5.75 | 0.0297 | 0.0186 |
| -5.50 | 0.0311 | 0.0234 |
| -5.25 | 0.0304 | 0.027 |
| -5.00 | 0.0277 | 0.0284 |
| -4.75 | 0.0236 | 0.0271 |
| -4.50 | 0.0191 | 0.0236 |
| -4.25 | 0.0153 | 0.0191 |
| -4.00 | 0.0125 | 0.0151 |
| -3.75 | 0.0108 | 0.0121 |
| -3.50 | 0.00998 | 0.0102 |
| -3.25 | 0.00995 | 0.00954 |
| -3.00 | 0.0105 | 0.00961 |
| -2.75 | 0.0116 | 0.00997 |
| -2.50 | 0.013 | 0.0105 |
| -2.25 | 0.0147 | 0.0112 |
| -2.00 | 0.0166 | 0.0123 |
| -1.75 | 0.0185 | 0.0134 |
| -1.50 | 0.0205 | 0.0149 |
| -1.25 | 0.023 | 0.0176 |
| -1.00 | 0.0262 | 0.022 |
| -0.75 | 0.0303 | 0.0278 |
| -0.50 | 0.035 | 0.034 |
| -0.25 | 0.0403 | 0.0396 |
| +0.00 | 0.0464 | 0.0438 |
| +0.25 | 0.0528 | 0.0474 |
| +0.50 | 0.0585 | 0.0505 |
| +0.75 | 0.0629 | 0.0522 |
| +1.00 | 0.0663 | 0.0521 |
| +1.25 | 0.0694 | 0.0517 |
| +1.50 | 0.0724 | 0.0538 |
| +1.75 | 0.0754 | 0.0597 |
| +2.00 | 0.0786 | 0.0689 |
| +2.25 | 0.0818 | 0.0779 |
| +2.50 | 0.0838 | 0.0833 |
| +2.75 | 0.0834 | 0.0846 |
| +3.00 | 0.081 | 0.0845 |
| +3.25 | 0.0779 | 0.0851 |
| +3.50 | 0.0744 | 0.0861 |
| +3.75 | 0.0708 | 0.0869 |
| +4.00 | 0.0676 | 0.0867 |
| +4.25 | 0.0649 | 0.0848 |

#### Sn

The curves' zero, the half height of SnS2O8's, lies at 264.19 eV on the scale with the file's constant. The cross-sections are in Mb per atom.

| Energy (eV) | Ti2Sn3S7O28 (F1) | SnS2O8 | SnO2 |
| --- | --- | --- | --- |
| -8.65 | 0.000287 | 0 | 0 |
| -8.40 | 0.000346 | 0 | 0 |
| -8.15 | 0.000405 | 0 | 0 |
| -7.90 | 0.000464 | 0 | 0 |
| -7.65 | 0.00053 | 0 | 0 |
| -7.40 | 0.000612 | 0 | 0 |
| -7.15 | 0.000713 | 0 | 0 |
| -6.90 | 0.000847 | 0 | 0 |
| -6.65 | 0.00103 | 0 | 0 |
| -6.40 | 0.00127 | 0 | 0.0000882 |
| -6.15 | 0.00161 | 0 | 0.000129 |
| -5.90 | 0.00215 | 0 | 0.000158 |
| -5.65 | 0.00308 | 0 | 0.000186 |
| -5.40 | 0.00498 | 0.000155 | 0.000218 |
| -5.15 | 0.00929 | 0.000271 | 0.000262 |
| -4.90 | 0.0181 | 0.000411 | 0.000319 |
| -4.65 | 0.0309 | 0.000519 | 0.000386 |
| -4.40 | 0.0423 | 0.000606 | 0.000489 |
| -4.15 | 0.0473 | 0.000644 | 0.000633 |
| -3.90 | 0.0472 | 0.00066 | 0.000825 |
| -3.65 | 0.0447 | 0.000702 | 0.00111 |
| -3.40 | 0.0415 | 0.00079 | 0.00146 |
| -3.15 | 0.0391 | 0.00092 | 0.0018 |
| -2.90 | 0.0383 | 0.00111 | 0.00219 |
| -2.65 | 0.0367 | 0.0014 | 0.00278 |
| -2.40 | 0.0306 | 0.00188 | 0.00374 |
| -2.15 | 0.0212 | 0.00271 | 0.00535 |
| -1.90 | 0.013 | 0.00401 | 0.00786 |
| -1.65 | 0.00872 | 0.00577 | 0.0115 |
| -1.40 | 0.00774 | 0.00773 | 0.0164 |
| -1.15 | 0.00895 | 0.00944 | 0.0227 |
| -0.90 | 0.0109 | 0.0111 | 0.0302 |
| -0.65 | 0.0122 | 0.0142 | 0.037 |
| -0.40 | 0.0129 | 0.0217 | 0.0387 |
| -0.15 | 0.0152 | 0.0389 | 0.0328 |
| +0.10 | 0.0194 | 0.0667 | 0.0241 |
| +0.35 | 0.0231 | 0.0946 | 0.0196 |
| +0.60 | 0.0247 | 0.107 | 0.022 |
| +0.85 | 0.0244 | 0.0943 | 0.0304 |
| +1.10 | 0.0231 | 0.0643 | 0.0424 |
| +1.35 | 0.0207 | 0.0357 | 0.0537 |
| +1.60 | 0.0167 | 0.0198 | 0.0564 |
| +1.85 | 0.0122 | 0.0146 | 0.0469 |
| +2.10 | 0.00925 | 0.0141 | 0.0328 |
| +2.35 | 0.00793 | 0.0145 | 0.0242 |
| +2.60 | 0.0075 | 0.0148 | 0.0224 |
| +2.85 | 0.00747 | 0.0151 | 0.0238 |
| +3.10 | 0.00771 | 0.0156 | 0.026 |
| +3.35 | 0.00813 | 0.0163 | 0.0285 |
| +3.60 | 0.00872 | 0.0169 | 0.0299 |
| +3.85 | 0.00942 | 0.0172 | 0.0289 |
| +4.10 | 0.0102 | 0.0169 | 0.0266 |
| +4.35 | 0.0111 | 0.016 | 0.0238 |
| +4.60 | 0.0121 | 0.015 | 0.0203 |
| +4.85 | 0.0131 | 0.0143 | 0.0168 |
| +5.10 | 0.0132 | 0.0136 | 0.0143 |
| +5.35 | 0.0124 | 0.0128 | 0.0132 |
| +5.60 | 0.0113 | 0.0118 | 0.0126 |
| +5.85 | 0.0104 | 0.011 | 0.0117 |
| +6.10 | 0.00967 | 0.0106 | 0.0106 |
| +6.35 | 0.00917 | 0.0103 | 0.00952 |
| +6.60 | 0.00889 | 0.0102 | 0.00887 |
| +6.85 | 0.00882 | 0.0101 | 0.00858 |
| +7.10 | 0.00893 | 0.00974 | 0.00837 |
| +7.35 | 0.00911 | 0.00931 | 0.00804 |
| +7.60 | 0.00927 | 0.00894 | 0.00781 |
| +7.85 | 0.00941 | 0.00863 | 0.00805 |
| +8.10 | 0.00952 | 0.00833 | 0.00863 |
| +8.35 | 0.00958 | 0.00814 | 0.0089 |
| +8.60 | 0.00955 | 0.00819 | 0.00848 |
| +8.85 | 0.00947 | 0.00857 | 0.00773 |
| +9.10 | 0.00946 | 0.0092 | 0.00737 |
| +9.35 | 0.00955 | 0.00984 | 0.00754 |
| +9.60 | 0.00961 | 0.0103 | 0.00763 |
| +9.85 | 0.00954 | 0.0108 | 0.00715 |
| +10.10 | 0.00939 | 0.0113 | 0.00656 |
| +10.35 | 0.00923 | 0.0115 | 0.00651 |
| +10.60 | 0.0091 | 0.0113 | 0.00704 |
| +10.85 | 0.00894 | 0.0108 | 0.00769 |
| +11.10 | 0.00874 | 0.0103 | 0.008 |
| +11.35 | 0.00852 | 0.00982 | 0.00813 |
| +11.60 | 0.00832 | 0.00932 | 0.00865 |
| +11.85 | 0.00819 | 0.00885 | 0.00956 |
| +12.10 | 0.00817 | 0.00852 | 0.0103 |
| +12.35 | 0.00817 | 0.00841 | 0.0106 |
| +12.60 | 0.00809 | 0.00844 | 0.0102 |
| +12.85 | 0.00797 | 0.00832 | 0.00947 |
| +13.10 | 0.00789 | 0.00794 | 0.00913 |
| +13.35 | 0.0079 | 0.00758 |  |
| +13.60 | 0.00788 | 0.00765 |  |
| +13.85 | 0.00778 | 0.00815 |  |
| +14.10 | 0.00764 | 0.00879 |  |
| +14.35 |  | 0.00919 |  |

| Element | Phase | Reference | Up to five most prominent maxima, in eV (height in Mb) | Misfit to the reference (%) | Shift that aligns them (eV) |
| --- | --- | --- | --- | --- | --- |
| O | Ti2Sn3S7O28 (F1) | SnS2O8 | -4.4 (0.18), +1.3 (1.57), +2.8 (1.33), +10.3 (0.682) | 22.8 | shapes differ |
| O | SnS2O8 | SnS2O8 | +1.1 (1.95), +3.2 (1.25), +6.2 (0.612), +9.3 (0.611) | the reference |  |
| O | TiSO5 | SnS2O8 | -4.4 (0.235), +1.6 (1.25), +3.3 (1.54), +10.4 (0.779) | 34.0 | shapes differ |
| O | SnO2 | SnS2O8 | -1.3 (1.26), +4.9 (1.46) | 55.7 | shapes differ |
| S | Ti2Sn3S7O28 (F1) | SnS2O8 | -7.2 (0.0766), +1.5 (0.86) | 21.4 | shapes differ |
| S | SnS2O8 | SnS2O8 | +0.9 (1.12), +11.9 (0.163) | the reference |  |
| S | TiSO5 | SnS2O8 | +2.1 (1.18), +10.4 (0.108) | 23.4 | shapes differ |
| S | S | SnS2O8 | -9.1 (0.559), -1.5 (0.146) | 92.5 | shapes differ |
| Ti | Ti2Sn3S7O28 (F1) | TiSO5 | -11.7 (0.0126), -5.4 (0.0311), +2.6 (0.084) | none | a curve ends too soon |
| Ti | TiSO5 | TiSO5 | -11.7 (0.00866), -5.0 (0.0284), +3.8 (0.087) | the reference |  |
| Sn | Ti2Sn3S7O28 (F1) | SnS2O8 | -4.1 (0.0477), +0.6 (0.0248), +5.0 (0.0133) | 48.3 | shapes differ |
| Sn | SnS2O8 | SnS2O8 | +0.6 (0.107), +10.4 (0.0115) | the reference |  |
| Sn | SnO2 | SnS2O8 | -0.4 (0.039), +1.6 (0.0569), +3.6 (0.0299) | 52.3 | shapes differ |

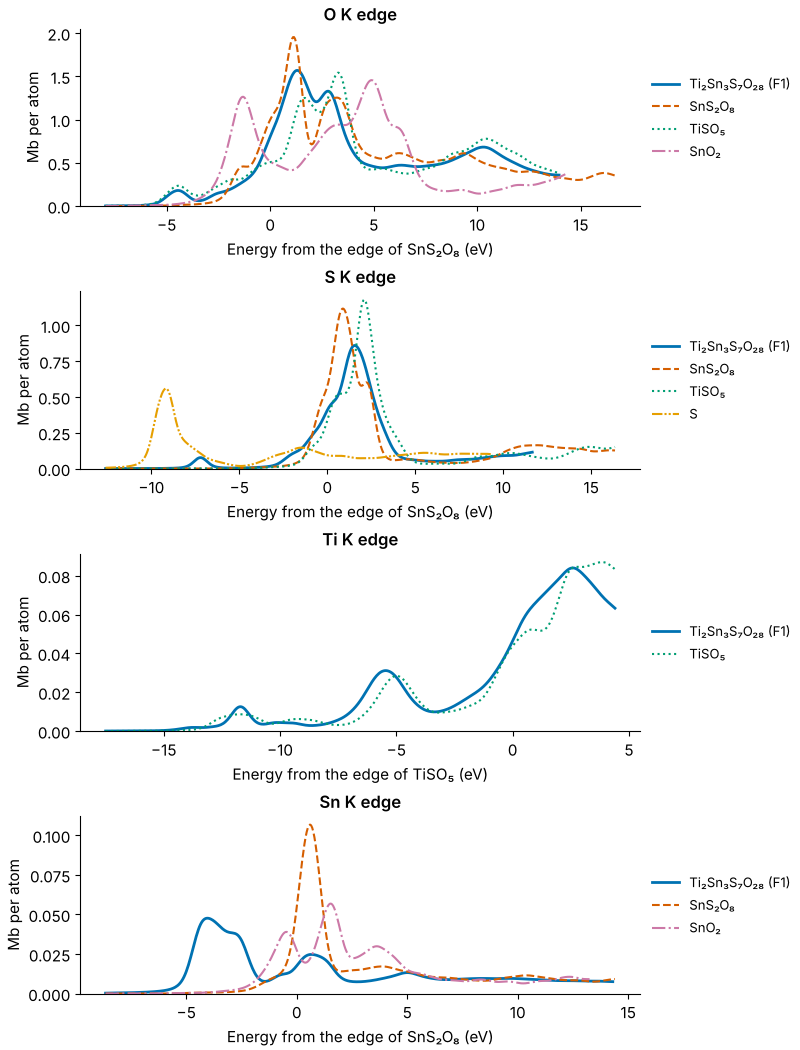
The K edges of a powder of Ti2Sn3S7O28 (F1) and of its competing phases, with a whole core hole, in r²SCAN. Lines are broadened by a Gaussian of 0.7 eV and a Lorentzian of 0.4 eV. The hole's lifetime isn't included, and would blur a heavy element's edge much more.

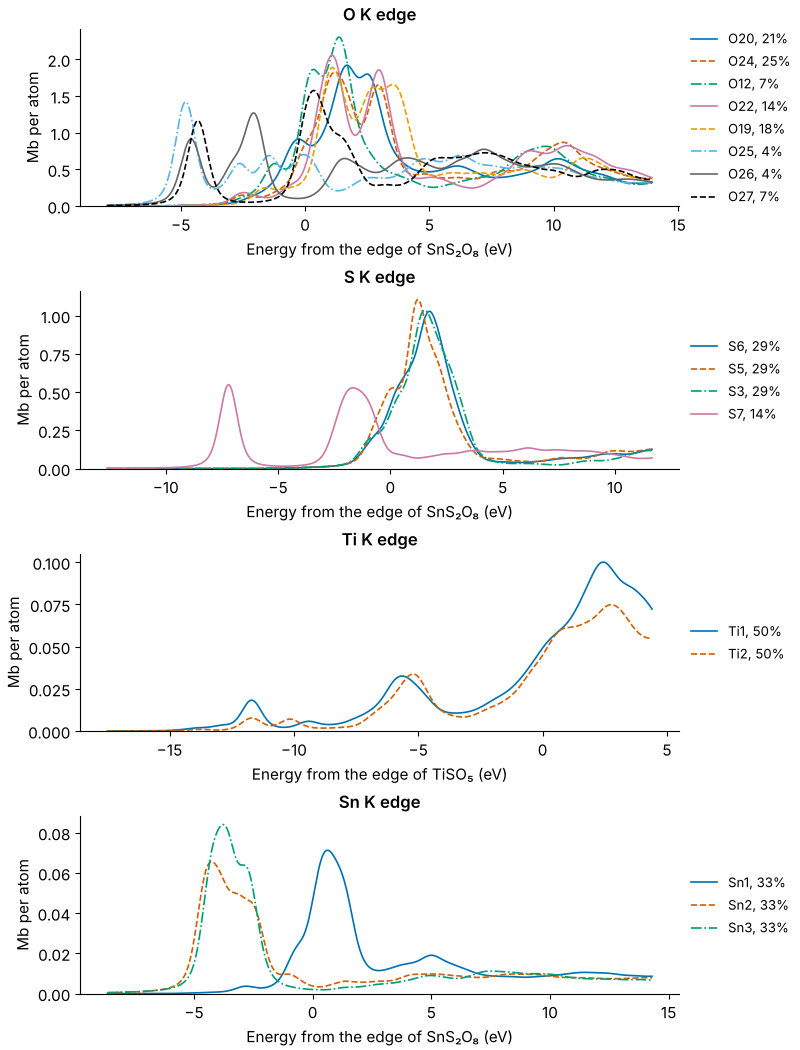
The K edges of single sites of Ti2Sn3S7O28 (F1-1), each with the share of the element's atoms that it stands for.

### Wall times

Each is the whole time from the start to the converged result. Like runs can differ several times over from one machine to another.

```
VASP, r²SCAN, ground state, a hole in O12's 1s and its K edge, Ti2Sn3S7O28 (F1-1), 80 atoms, 450 eV, 2×2×2 k-points, then 864 bands on 3×3×2: 27.5 min on 16 virtual CPU cores (AMD EPYC)
VASP, r²SCAN, ground state, a hole in O19's 1s and its K edge, Ti2Sn3S7O28 (F1-1), 80 atoms, 450 eV, 2×2×2 k-points, then 864 bands on 3×3×2: 27.9 min on 16 virtual CPU cores (AMD EPYC)
VASP, r²SCAN, ground state, a hole in O20's 1s and its K edge, Ti2Sn3S7O28 (F1-1), 80 atoms, 450 eV, 2×2×2 k-points, then 864 bands on 3×3×2: 35.9 min on 16 virtual CPU cores (AMD EPYC)
VASP, r²SCAN, ground state, a hole in O22's 1s and its K edge, Ti2Sn3S7O28 (F1-1), 80 atoms, 450 eV, 2×2×2 k-points, then 864 bands on 3×3×2: 24.8 min on 16 virtual CPU cores (AMD EPYC)
VASP, r²SCAN, ground state, a hole in O24's 1s and its K edge, Ti2Sn3S7O28 (F1-1), 80 atoms, 450 eV, 2×2×2 k-points, then 864 bands on 3×3×2: 29.6 min on 16 virtual CPU cores (AMD EPYC)
VASP, r²SCAN, ground state, a hole in O25's 1s and its K edge, Ti2Sn3S7O28 (F1-1), 80 atoms, 450 eV, 2×2×2 k-points, then 864 bands on 3×3×2: 13.1 min on 16 virtual CPU cores (AMD EPYC)
VASP, r²SCAN, ground state, a hole in O26's 1s and its K edge, Ti2Sn3S7O28 (F1-1), 80 atoms, 450 eV, 2×2×2 k-points, then 864 bands on 3×3×2: 25.7 min on 16 virtual CPU cores (AMD EPYC)
VASP, r²SCAN, ground state, a hole in O27's 1s and its K edge, Ti2Sn3S7O28 (F1-1), 80 atoms, 450 eV, 2×2×2 k-points, then 864 bands on 3×3×2: 29.2 min on 16 virtual CPU cores (AMD EPYC)
VASP, r²SCAN, ground state, a hole in S3's 1s and its K edge, Ti2Sn3S7O28 (F1-1), 80 atoms, 450 eV, 2×2×2 k-points, then 864 bands on 3×3×2: 32.5 min on 16 virtual CPU cores (AMD EPYC)
VASP, r²SCAN, ground state, a hole in S5's 1s and its K edge, Ti2Sn3S7O28 (F1-1), 80 atoms, 450 eV, 2×2×2 k-points, then 864 bands on 3×3×2: 24.7 min on 16 virtual CPU cores (AMD EPYC)
VASP, r²SCAN, ground state, a hole in S6's 1s and its K edge, Ti2Sn3S7O28 (F1-1), 80 atoms, 450 eV, 2×2×2 k-points, then 864 bands on 3×3×2: 12.5 min on 16 virtual CPU cores (AMD EPYC)
VASP, r²SCAN, ground state, a hole in S7's 1s and its K edge, Ti2Sn3S7O28 (F1-1), 80 atoms, 450 eV, 2×2×2 k-points, then 864 bands on 3×3×2: 11.6 min on 16 virtual CPU cores (AMD EPYC)
VASP, r²SCAN, ground state, a hole in Ti1's 1s and its K edge, Ti2Sn3S7O28 (F1-1), 80 atoms, 450 eV, 2×2×2 k-points, then 864 bands on 3×3×2: 40.5 min on 16 virtual CPU cores (Intel(R) Xeon(R) Processor)
VASP, r²SCAN, ground state, a hole in Ti2's 1s and its K edge, Ti2Sn3S7O28 (F1-1), 80 atoms, 450 eV, 2×2×2 k-points, then 864 bands on 3×3×2: 10.4 min on 16 virtual CPU cores (AMD EPYC)
VASP, r²SCAN, ground state, a hole in Sn1's 1s and its K edge, Ti2Sn3S7O28 (F1-1), 80 atoms, 450 eV, 2×2×2 k-points, then 864 bands on 3×3×2: 32.1 min on 16 virtual CPU cores (AMD EPYC)
VASP, r²SCAN, ground state, a hole in Sn2's 1s and its K edge, Ti2Sn3S7O28 (F1-1), 80 atoms, 450 eV, 2×2×2 k-points, then 864 bands on 3×3×2: 32.8 min on 16 virtual CPU cores (AMD EPYC)
VASP, r²SCAN, ground state, a hole in Sn3's 1s and its K edge, Ti2Sn3S7O28 (F1-1), 80 atoms, 450 eV, 2×2×2 k-points, then 864 bands on 3×3×2: 33.0 min on 16 virtual CPU cores (AMD EPYC)
VASP, r²SCAN, ground state, a hole in O3's 1s and its K edge, Ti2Sn3S7O28 (F1-2), 80 atoms, 450 eV, 2×2×2 k-points, then 864 bands on 3×3×2: 16.4 min on 16 virtual CPU cores (AMD EPYC)
VASP, r²SCAN, ground state, a hole in O11's 1s and its K edge, Ti2Sn3S7O28 (F1-2), 80 atoms, 450 eV, 2×2×2 k-points, then 864 bands on 3×3×2: 27.6 min on 16 virtual CPU cores (Intel(R) Xeon(R) Processor @ 2.80GHz)
VASP, r²SCAN, ground state, a hole in O12's 1s and its K edge, Ti2Sn3S7O28 (F1-2), 80 atoms, 450 eV, 2×2×2 k-points, then 864 bands on 3×3×2: 12.7 min on 16 virtual CPU cores (AMD EPYC)
VASP, r²SCAN, ground state, a hole in O20's 1s and its K edge, Ti2Sn3S7O28 (F1-2), 80 atoms, 450 eV, 2×2×2 k-points, then 864 bands on 3×3×2: 24.8 min on 16 virtual CPU cores (Intel(R) Xeon(R) Processor)
VASP, r²SCAN, ground state, a hole in O23's 1s and its K edge, Ti2Sn3S7O28 (F1-2), 80 atoms, 450 eV, 2×2×2 k-points, then 864 bands on 3×3×2: 28.5 min on 16 virtual CPU cores (AMD EPYC)
VASP, r²SCAN, ground state, a hole in O24's 1s and its K edge, Ti2Sn3S7O28 (F1-2), 80 atoms, 450 eV, 2×2×2 k-points, then 864 bands on 3×3×2: 25.9 min on 16 virtual CPU cores (AMD EPYC)
VASP, r²SCAN, ground state, a hole in O25's 1s and its K edge, Ti2Sn3S7O28 (F1-2), 80 atoms, 450 eV, 2×2×2 k-points, then 864 bands on 3×3×2: 23.6 min on 16 virtual CPU cores (AMD EPYC)
VASP, r²SCAN, ground state, a hole in O28's 1s and its K edge, Ti2Sn3S7O28 (F1-2), 80 atoms, 450 eV, 2×2×2 k-points, then 864 bands on 3×3×2: 20.8 min on 16 virtual CPU cores (AMD EPYC)
VASP, r²SCAN, ground state, a hole in S3's 1s and its K edge, Ti2Sn3S7O28 (F1-2), 80 atoms, 450 eV, 2×2×2 k-points, then 864 bands on 3×3×2: 12.1 min on 16 virtual CPU cores (AMD EPYC)
VASP, r²SCAN, ground state, a hole in S5's 1s and its K edge, Ti2Sn3S7O28 (F1-2), 80 atoms, 450 eV, 2×2×2 k-points, then 864 bands on 3×3×2: 27.9 min on 16 virtual CPU cores (AMD EPYC)
VASP, r²SCAN, ground state, a hole in S6's 1s and its K edge, Ti2Sn3S7O28 (F1-2), 80 atoms, 450 eV, 2×2×2 k-points, then 864 bands on 3×3×2: 30.5 min on 16 virtual CPU cores (AMD EPYC)
VASP, r²SCAN, ground state, a hole in S7's 1s and its K edge, Ti2Sn3S7O28 (F1-2), 80 atoms, 450 eV, 2×2×2 k-points, then 864 bands on 3×3×2: 29.5 min on 16 virtual CPU cores (AMD EPYC)
VASP, r²SCAN, ground state, a hole in Ti1's 1s and its K edge, Ti2Sn3S7O28 (F1-2), 80 atoms, 450 eV, 2×2×2 k-points, then 864 bands on 3×3×2: 31.9 min on 16 virtual CPU cores (AMD EPYC)
VASP, r²SCAN, ground state, a hole in Ti2's 1s and its K edge, Ti2Sn3S7O28 (F1-2), 80 atoms, 450 eV, 2×2×2 k-points, then 864 bands on 3×3×2: 31.5 min on 16 virtual CPU cores (AMD EPYC)
VASP, r²SCAN, ground state, a hole in Sn1's 1s and its K edge, Ti2Sn3S7O28 (F1-2), 80 atoms, 450 eV, 2×2×2 k-points, then 864 bands on 3×3×2: 15.1 min on 16 virtual CPU cores (AMD EPYC)
VASP, r²SCAN, ground state, a hole in Sn2's 1s and its K edge, Ti2Sn3S7O28 (F1-2), 80 atoms, 450 eV, 2×2×2 k-points, then 864 bands on 3×3×2: 17.0 min on 16 virtual CPU cores (AMD EPYC)
VASP, r²SCAN, ground state, a hole in Sn3's 1s and its K edge, Ti2Sn3S7O28 (F1-2), 80 atoms, 450 eV, 2×2×2 k-points, then 864 bands on 3×3×2: 23.5 min on 16 virtual CPU cores (Intel(R) Xeon(R) Processor)
VASP, r²SCAN, ground state, a hole in O5's 1s and its K edge, SnS2O8, 88 atoms, 450 eV, 2×2×2 k-points, then 880 bands on 3×3×2: 12.2 min on 16 virtual CPU cores (AMD EPYC)
VASP, r²SCAN, ground state, a hole in O8's 1s and its K edge, SnS2O8, 88 atoms, 450 eV, 2×2×2 k-points, then 880 bands on 3×3×2: 23.9 min on 16 virtual CPU cores (AMD EPYC)
VASP, r²SCAN, ground state, a hole in S2's 1s and its K edge, SnS2O8, 88 atoms, 450 eV, 2×2×2 k-points, then 880 bands on 3×3×2: 10.9 min on 16 virtual CPU cores (AMD EPYC)
VASP, r²SCAN, ground state, a hole in Sn1's 1s and its K edge, SnS2O8, 88 atoms, 450 eV, 2×2×2 k-points, then 880 bands on 3×3×2: 10.9 min on 16 virtual CPU cores (AMD EPYC)
VASP, r²SCAN, ground state, a hole in O2's 1s and its K edge, TiSO5, 84 atoms, 450 eV, 2×2×2 k-points, then 832 bands on 3×3×3: 24.8 min on 16 virtual CPU cores (Intel(R) Xeon(R) Processor)
VASP, r²SCAN, ground state, a hole in O6's 1s and its K edge, TiSO5, 84 atoms, 450 eV, 2×2×2 k-points, then 832 bands on 3×3×3: 33.0 min on 16 virtual CPU cores (Intel(R) Xeon(R) Processor)
VASP, r²SCAN, ground state, a hole in O8's 1s and its K edge, TiSO5, 84 atoms, 450 eV, 2×2×2 k-points, then 832 bands on 3×3×3: 24.1 min on 16 virtual CPU cores (Intel(R) Xeon(R) Processor)
VASP, r²SCAN, ground state, a hole in O10's 1s and its K edge, TiSO5, 84 atoms, 450 eV, 2×2×2 k-points, then 832 bands on 3×3×3: 29.2 min on 16 virtual CPU cores (AMD EPYC)
VASP, r²SCAN, ground state, a hole in S2's 1s and its K edge, TiSO5, 84 atoms, 450 eV, 2×2×2 k-points, then 832 bands on 3×3×3: 23.7 min on 16 virtual CPU cores (AMD EPYC)
VASP, r²SCAN, ground state, a hole in Ti1's 1s and its K edge, TiSO5, 84 atoms, 450 eV, 2×2×2 k-points, then 832 bands on 3×3×3: 41.0 min on 16 virtual CPU cores (Intel(R) Xeon(R) Processor)
VASP, r²SCAN, ground state, a hole in Ti2's 1s and its K edge, TiSO5, 84 atoms, 450 eV, 2×2×2 k-points, then 832 bands on 3×3×3: 16.3 min on 16 virtual CPU cores (AMD EPYC)
VASP, r²SCAN, ground state, a hole in O1's 1s and its K edge, SnO2, 48 atoms, 450 eV, 3×3×3 k-points, then 464 bands on 4×4×4: 16.2 min on 16 virtual CPU cores (Intel(R) Xeon(R) Processor @ 2.80GHz)
VASP, r²SCAN, ground state, a hole in Sn1's 1s and its K edge, SnO2, 48 atoms, 450 eV, 3×3×3 k-points, then 464 bands on 4×4×4: 16.3 min on 16 virtual CPU cores (AMD EPYC)
VASP, r²SCAN, ground state, a hole in S2's 1s and its K edge, S, 64 atoms, 450 eV, 2×2×2 k-points, then 1140 bands on 3×3×2: 11.8 min on 60 virtual CPU cores (AMD EPYC)
```

Further known sources of error: the choice of spin order or orbital filling.

